# Simulated properties of V2CrGeF20, polymorph S492 (part 1 of 2)

The nominal charges in V2CrGeF20 are V +5, Cr +6, Ge +4 and F -1. A structure search gave the polymorphs and their orderings their names. “The learned potential” is the interatomic potential of that search. PET-MAD and PET-OMat are open learned potentials, and are named wherever they're used. Our DFT code, like VASP, is a plane-wave DFT code. These logs supplement a report on the compound, whose other calculations supply the inputs that aren't derived here.

S492, an ordered state, as relaxed in r²SCAN+rVV10 with no U, in fractional coordinates:
P-1; a 4.806, b 5.219, c 11.708, α 99.2, β 90.9, γ 90.8
V 2i 0.022 0.326 0.210
Cr 1f 0.500 0.000 0.500
Ge 1d 0.500 0.000 0.000
F 2i 0.703 0.099 0.138
F 2i 0.800 0.800 0.939
F 2i 0.632 0.261 0.945
F 2i 0.654 0.728 0.538
F 2i 0.798 0.181 0.543
F 2i 0.629 0.923 0.362
F 2i 0.127 0.454 0.865
F 2i 0.160 0.588 0.667
F 2i 0.870 0.967 0.754
F 2i 0.682 0.503 0.748
V has 6 F at 1.69–2.01 Å; Cr has 6 F at 1.72–1.73 Å; Ge has 6 F at 1.71–1.87 Å.
By those neighbours, no two V share an anion; no two Cr share an anion; no two Ge share an anion. All the bonds between cations and anions together form isolated groups and chains.

A calculation below may use another cell or other axes, or relax the structure again.

## Charges and bonding of V2CrGeF20 in polymorph S492

It is one ordered structure, in space group P-1.

Bader's analysis divides space at the surfaces across which the electron density has no gradient, so that each nucleus has a basin. The basins were found in the density of all electrons, rebuilt from the projector-augmented waves, with the weights of Yu and Trinkle in critic2. The smooth valence density was then added up in them, since a grid can't resolve the cusps at the nuclei.

The cell has 24 atoms, and these vectors in Å, which fix the axes x, y and z and all fractional coordinates: a₁ = (4.8057, 0.0061, 0.0060); a₂ = (-0.0805, 5.2181, -0.0055); a₃ = (-0.1909, -1.8551, 11.5584). The density is that of r²SCAN+rVV10 in VASP at 600 eV, on a 5×5×2 mesh of k-points, and is tabulated on a grid of 72×80×180 points.

```
       N       E                     dE             d eps       ncg     rms          rms(c)
DAV:   1    -0.189014178553E+03   -0.18901E+03   -0.50176E+00 11560   0.580E+01    0.481E+01
DAV:   2    -0.266687133867E+03   -0.77673E+02   -0.22278E+02 10112   0.412E+02    0.734E+01
DAV:   3    -0.236599065536E+03    0.30088E+02   -0.12688E+02 11496   0.256E+02    0.423E+01
DAV:   4    -0.200653114211E+03    0.35946E+02   -0.18526E+01 11488   0.708E+01    0.281E+01
DAV:   5    -0.186645918453E+03    0.14007E+02   -0.14145E+01 11954   0.574E+01    0.137E+01
DAV:   6    -0.185403097155E+03    0.12428E+01   -0.28426E+00 12000   0.174E+01    0.125E+01
DAV:   7    -0.183777294623E+03    0.16258E+01   -0.73849E-01 12008   0.149E+01    0.878E+00
DAV:   8    -0.182518443773E+03    0.12589E+01   -0.61486E-01 11800   0.156E+01    0.578E+00
DAV:   9    -0.181882238528E+03    0.63621E+00   -0.79186E-01 11944   0.135E+01    0.406E+00
DAV:  10    -0.181790060960E+03    0.92178E-01   -0.27664E-01 11400   0.473E+00    0.316E+00
DAV:  11    -0.181741110043E+03    0.48951E-01   -0.25964E-02 12328   0.194E+00    0.307E+00
DAV:  12    -0.181549434358E+03    0.19168E+00   -0.38810E-02 11512   0.596E+00    0.216E+00
DAV:  13    -0.181428384481E+03    0.12105E+00   -0.88793E-02 12024   0.529E+00    0.172E+00
DAV:  14    -0.181395081577E+03    0.33303E-01   -0.43258E-02 12104   0.230E+00    0.146E+00
DAV:  15    -0.181369802999E+03    0.25279E-01   -0.66339E-03 12008   0.164E+00    0.139E+00
DAV:  16    -0.181299443637E+03    0.70359E-01   -0.24404E-02 11968   0.534E+00    0.115E+00
DAV:  17    -0.181276231325E+03    0.23212E-01   -0.55895E-02 11736   0.345E+00    0.844E-01
DAV:  18    -0.181269744650E+03    0.64867E-02   -0.23900E-02 12280   0.193E+00    0.410E-01
DAV:  19    -0.181268399488E+03    0.13452E-02   -0.71012E-03 11752   0.873E-01    0.291E-01
DAV:  20    -0.181268203898E+03    0.19559E-03   -0.11963E-03 12024   0.391E-01    0.292E-01
DAV:  21    -0.181267651993E+03    0.55191E-03   -0.27053E-04 10864   0.271E-01    0.220E-01
DAV:  22    -0.181266339681E+03    0.13123E-02   -0.28708E-03 11824   0.120E+00    0.793E-02
DAV:  23    -0.181266450269E+03   -0.11059E-03   -0.19202E-03 11656   0.398E-01    0.128E-01
DAV:  24    -0.181266455472E+03   -0.52032E-05   -0.22592E-04 11472   0.137E-01    0.113E-01
DAV:  25    -0.181266434786E+03    0.20686E-04   -0.35353E-05  6272   0.148E-01    0.926E-02
DAV:  26    -0.181266401427E+03    0.33359E-04   -0.32153E-05  6672   0.250E-01    0.632E-02
DAV:  27    -0.181266393415E+03    0.80122E-05   -0.98215E-05  9464   0.116E-01    0.376E-02
DAV:  28    -0.181266393711E+03   -0.29626E-06   -0.15066E-05  4624   0.387E-02
   1 F= -.18126639E+03 E0= -.18126639E+03  d E =-.225835E-54
```

This is critic2's table, with the atoms in order of atomic number. Volumes are in bohr³, each of 0.14818 Å³. The last column has the valence electrons in each basin, and the columns cp, ncp and mult, which label the sites, aren't used. Nor are Pop and Lap, the sums of the whole density and its Laplacian, which the cusps spoil.

```
* Integrated atomic properties
# Integrable properties 1 to 4
# Id   cp   ncp   Name  Z   mult     Volume            Pop             Lap          electrons
  1    1    1      F    9   --   8.41016237E+01  9.71344545E+00  6.76679774E+00  7.70681402E+00
  2    2    1      F    9   --   8.41016237E+01  9.71344545E+00  6.76679775E+00  7.70681402E+00
  3    3    2      F    9   --   8.11723931E+01  9.70800176E+00  1.49668956E-01  7.69933324E+00
  4    4    2      F    9   --   8.11723931E+01  9.70800176E+00  1.49668956E-01  7.69933324E+00
  5    5    3      F    9   --   9.30598551E+01  9.66208809E+00  6.53182231E-01  7.67387343E+00
  6    6    3      F    9   --   9.30598551E+01  9.66208809E+00  6.53182231E-01  7.67387343E+00
  7    7    4      F    9   --   9.06420925E+01  9.49381171E+00 -1.03268925E+00  7.43335396E+00
  8    8    4      F    9   --   9.06420925E+01  9.49381171E+00 -1.03268925E+00  7.43335396E+00
  9    9    5      F    9   --   9.08219043E+01  9.35669895E+00 -5.41585351E-02  7.42930010E+00
  10   10   5      F    9   --   9.08219043E+01  9.35669895E+00 -5.41585351E-02  7.42930010E+00
  11   11   6      F    9   --   9.16362453E+01  9.44345240E+00 -5.81713203E+00  7.42248792E+00
  12   12   6      F    9   --   9.16362453E+01  9.44345240E+00 -5.81713203E+00  7.42248792E+00
  13   13   7      F    9   --   9.16037675E+01  9.44102264E+00  1.53982840E-01  7.46212048E+00
  14   14   7      F    9   --   9.16037675E+01  9.44102264E+00  1.53982840E-01  7.46212048E+00
  15   15   8      F    9   --   9.37336921E+01  9.46973461E+00  1.10585206E-02  7.46620466E+00
  16   16   8      F    9   --   9.37336921E+01  9.46973461E+00  1.10585206E-02  7.46620466E+00
  17   17   9      F    9   --   9.17680391E+01  9.43954219E+00 -6.49692444E-02  7.50058755E+00
  18   18   9      F    9   --   9.17680391E+01  9.43954219E+00 -6.49692435E-02  7.50058755E+00
  19   19   10     F    9   --   9.13808170E+01  9.44316692E+00  6.34127502E-02  7.45394458E+00
  20   20   10     F    9   --   9.13808170E+01  9.44316692E+00  6.34127500E-02  7.45394458E+00
  21   21   11     V    23  --   4.04817485E+01  2.00782111E+01 -3.33596910E-02  1.04221337E+01
  22   22   11     V    23  --   4.04817485E+01  2.00782111E+01 -3.33596910E-02  1.04221337E+01
  23   23   12     Cr   24  --   3.67496564E+01  4.10174266E+01 -1.23095512E+00  1.14469675E+01
  24   24   13     Ge   32  --   3.81804521E+01  8.58876216E+01 -3.60633462E-01  1.12127236E+01
------------------------------------------------------------------------------------------------
  Sum                            1.95573446E+03  3.57403400E+02 -4.04932810E-10  1.93999998E+02
```

critic2 took 4.1 s, reading the grids included, with 16 threads (AMD EPYC).

The basins hold 194.000 of the cell's 194 valence electrons, and fill 289.81 of its 289.81 Å³. An atom's charge is the valence count that the calculation gives it, less the electrons N in its basin. Its radius is that of a sphere of the basin's volume.

| Site | Atoms | Fractional position | Valence | N | Charge (e) | Volume (Å³) | Radius (Å) |
| --- | --- | --- | --- | --- | --- | --- | --- |
| V | 2 | 0.022 0.326 0.210 | 13 | 10.422 | +2.578 | 6.00 | 1.13 |
| Cr | 1 | 0.500 0.000 0.500 | 14 | 11.447 | +2.553 | 5.45 | 1.09 |
| Ge | 1 | 0.500 0.000 0.000 | 14 | 11.213 | +2.787 | 5.66 | 1.11 |
| F1 | 2 | 0.703 0.099 0.138 | 7 | 7.707 | -0.707 | 12.46 | 1.44 |
| F2 | 2 | 0.800 0.800 0.939 | 7 | 7.699 | -0.699 | 12.03 | 1.42 |
| F3 | 2 | 0.632 0.261 0.945 | 7 | 7.674 | -0.674 | 13.79 | 1.49 |
| F4 | 2 | 0.654 0.728 0.538 | 7 | 7.433 | -0.433 | 13.43 | 1.47 |
| F5 | 2 | 0.798 0.181 0.543 | 7 | 7.429 | -0.429 | 13.46 | 1.48 |
| F6 | 2 | 0.629 0.923 0.362 | 7 | 7.423 | -0.423 | 13.58 | 1.48 |
| F7 | 2 | 0.127 0.454 0.865 | 7 | 7.462 | -0.462 | 13.57 | 1.48 |
| F8 | 2 | 0.160 0.588 0.667 | 7 | 7.466 | -0.466 | 13.89 | 1.49 |
| F9 | 2 | 0.870 0.967 0.754 | 7 | 7.501 | -0.501 | 13.60 | 1.48 |
| F10 | 2 | 0.682 0.503 0.748 | 7 | 7.454 | -0.454 | 13.54 | 1.48 |

For an error bar the charges were found again in r²SCAN with lighter settings: 500 eV, a 3×2×1 mesh, a grid of 60×64×144 points and no rVV10.

```
* Integrated atomic properties
# Integrable properties 1 to 4
# Id   cp   ncp   Name  Z   mult     Volume            Pop             Lap          electrons
  1    1    1      F    9   --   8.41950552E+01  9.73988040E+00 -4.52065464E+00  7.70815535E+00
  2    2    1      F    9   --   8.41950552E+01  9.73988040E+00 -4.52065464E+00  7.70815535E+00
  3    3    2      F    9   --   8.12135106E+01  9.81089321E+00  3.54797394E-01  7.70014330E+00
  4    4    2      F    9   --   8.12135106E+01  9.81089321E+00  3.54797394E-01  7.70014330E+00
  5    5    3      F    9   --   9.29300955E+01  9.78019308E+00  3.07646952E+00  7.67166588E+00
  6    6    3      F    9   --   9.29300955E+01  9.78019308E+00  3.07646952E+00  7.67166588E+00
  7    7    4      F    9   --   9.05769389E+01  9.29975266E+00  3.37521826E+00  7.43112612E+00
  8    8    4      F    9   --   9.05769389E+01  9.29975266E+00  3.37521826E+00  7.43112612E+00
  9    9    5      F    9   --   9.09220801E+01  9.39876031E+00  3.72670452E-01  7.42753643E+00
  10   10   5      F    9   --   9.09220801E+01  9.39876031E+00  3.72670452E-01  7.42753643E+00
  11   11   6      F    9   --   9.16409255E+01  9.51321404E+00  3.19263634E+00  7.42004987E+00
  12   12   6      F    9   --   9.16409255E+01  9.51321404E+00  3.19263634E+00  7.42004987E+00
  13   13   7      F    9   --   9.15261026E+01  9.36813525E+00  3.11195650E-01  7.45875160E+00
  14   14   7      F    9   --   9.15261026E+01  9.36813525E+00  3.11195650E-01  7.45875160E+00
  15   15   8      F    9   --   9.36273734E+01  9.40301390E+00 -1.08942692E-01  7.46257266E+00
  16   16   8      F    9   --   9.36273734E+01  9.40301390E+00 -1.08942692E-01  7.46257266E+00
  17   17   9      F    9   --   9.16695360E+01  9.44823956E+00  1.08454158E-01  7.49733334E+00
  18   18   9      F    9   --   9.16695360E+01  9.44823956E+00  1.08454158E-01  7.49733334E+00
  19   19   10     F    9   --   9.13677390E+01  9.47923100E+00  9.91553018E-02  7.45053930E+00
  20   20   10     F    9   --   9.13677390E+01  9.47923100E+00  9.91553019E-02  7.45053930E+00
  21   21   11     V    23  --   4.06438465E+01  1.99806048E+01 -3.26842660E-01  1.04340340E+01
  22   22   11     V    23  --   4.06438465E+01  1.99806048E+01 -3.26842660E-01  1.04340340E+01
  23   23   12     Cr   24  --   3.69100579E+01  5.94415830E+01 -1.63486260E+00  1.14633569E+01
  24   24   13     Ge   32  --   3.81980003E+01  1.36913902E+02 -1.02334516E+01  1.12128417E+01
------------------------------------------------------------------------------------------------
  Sum                            1.95573446E+03  4.26799321E+02 -1.42513557E-10  1.94000014E+02
```

critic2 took 1.3 s, reading the grids included, with 16 threads (AMD EPYC).

Then they were found with those settings in the hybrid HSE06.

```
       N       E                     dE             d eps       ncg     rms          rms(c)
DAV:   1    -0.168329639656E+03   -0.16833E+03   -0.23889E+00  1648   0.334E+01    0.502E+00
DAV:   2    -0.167937062765E+03    0.39258E+00   -0.81267E-01  1572   0.159E+01    0.189E+00
DAV:   3    -0.168023988788E+03   -0.86926E-01   -0.16539E-01  1724   0.527E+00    0.223E+00
DAV:   4    -0.167998741465E+03    0.25247E-01   -0.44601E-02  1580   0.414E+00    0.137E+00
DAV:   5    -0.167999799597E+03   -0.10581E-02   -0.22970E-02  1620   0.185E+00    0.832E-01
DAV:   6    -0.167999589777E+03    0.20982E-03   -0.22468E-03   800   0.111E+00    0.636E-01
DAV:   7    -0.167999034760E+03    0.55502E-03   -0.11774E-03   664   0.785E-01    0.473E-01
DAV:   8    -0.167999082319E+03   -0.47559E-04   -0.71333E-04   520   0.440E-01    0.362E-01
DAV:   9    -0.167999003976E+03    0.78344E-04   -0.53034E-04   504   0.414E-01    0.270E-01
DAV:  10    -0.167999014475E+03   -0.10499E-04   -0.34849E-04   476   0.265E-01    0.204E-01
DAV:  11    -0.167999012319E+03    0.21554E-05   -0.19869E-04   472   0.231E-01    0.154E-01
DAV:  12    -0.167999018557E+03   -0.62377E-05   -0.14852E-04   460   0.195E-01    0.116E-01
DAV:  13    -0.167999026270E+03   -0.77135E-05   -0.11822E-04   460   0.166E-01    0.877E-02
DAV:  14    -0.167999033939E+03   -0.76681E-05   -0.92311E-05   448   0.154E-01
   1 F= -.16799903E+03 E0= -.16799903E+03  d E =-.283575E-14
```

```
* Integrated atomic properties
# Integrable properties 1 to 4
# Id   cp   ncp   Name  Z   mult     Volume            Pop             Lap          electrons
  1    1    1      F    9   --   8.41943190E+01  9.75097526E+00 -4.96982786E+00  7.71937455E+00
  2    2    1      F    9   --   8.41943153E+01  9.75097528E+00 -4.96984692E+00  7.71937458E+00
  3    3    2      F    9   --   8.12503733E+01  9.82199991E+00  4.15825074E-01  7.71141967E+00
  4    4    2      F    9   --   8.12503768E+01  9.82199988E+00  4.15797049E-01  7.71141965E+00
  5    5    3      F    9   --   9.29680482E+01  9.78803258E+00  2.46845889E+00  7.68067703E+00
  6    6    3      F    9   --   9.29680508E+01  9.78803262E+00  2.46845251E+00  7.68067708E+00
  7    7    4      F    9   --   9.05787650E+01  9.31253158E+00  3.37828225E+00  7.44389517E+00
  8    8    4      F    9   --   9.05787644E+01  9.31253166E+00  3.37827508E+00  7.44389518E+00
  9    9    5      F    9   --   9.09178452E+01  9.41185815E+00  4.39903486E-01  7.44049770E+00
  10   10   5      F    9   --   9.09178481E+01  9.41185823E+00  4.39905609E-01  7.44049764E+00
  11   11   6      F    9   --   9.16533575E+01  9.52556517E+00  3.54404976E+00  7.43226432E+00
  12   12   6      F    9   --   9.16533561E+01  9.52556498E+00  3.54404166E+00  7.43226438E+00
  13   13   7      F    9   --   9.17337570E+01  9.38613590E+00  3.15169896E-01  7.47684057E+00
  14   14   7      F    9   --   9.17337586E+01  9.38613608E+00  3.15170569E-01  7.47684075E+00
  15   15   8      F    9   --   9.38001315E+01  9.42217999E+00 -1.13295146E-01  7.48171467E+00
  16   16   8      F    9   --   9.38001310E+01  9.42218009E+00 -1.13296133E-01  7.48171480E+00
  17   17   9      F    9   --   9.18331032E+01  9.46747015E+00  6.40778086E-02  7.51659002E+00
  18   18   9      F    9   --   9.18331012E+01  9.46747029E+00  6.40758080E-02  7.51659002E+00
  19   19   10     F    9   --   9.15320851E+01  9.49729784E+00  8.26066751E-02  7.46867021E+00
  20   20   10     F    9   --   9.15320800E+01  9.49729772E+00  8.26095414E-02  7.46867037E+00
  21   21   11     V    23  --   4.01646427E+01  1.98899001E+01 -3.07710575E-01  1.03433636E+01
  22   22   11     V    23  --   4.01646473E+01  1.98899009E+01 -3.07710752E-01  1.03433641E+01
  23   23   12     Cr   24  --   3.66637791E+01  5.93638954E+01 -8.63534500E-01  1.13786614E+01
  24   24   13     Ge   32  --   3.78178282E+01  1.36888885E+02 -9.77147976E+00  1.11907369E+01
------------------------------------------------------------------------------------------------
  Sum                            1.95573446E+03  4.26800675E+02  4.11901624E-11  1.94000014E+02
```

The error bar is the root of the sum of the squares of the two changes in each element's mean. It covers the settings and the choice between these two functionals, and not the choice of how to divide space.

| Element | First run (e) | Lighter settings (e) | HSE06 (e) | ± |
| --- | --- | --- | --- | --- |
| V | +2.578 | +2.566 | +2.657 | 0.091 |
| Cr | +2.553 | +2.537 | +2.621 | 0.086 |
| Ge | +2.787 | +2.787 | +2.809 | 0.022 |
| F | -0.525 | -0.523 | -0.537 | 0.015 |

Hirshfeld's rule divides space otherwise. It shares the density at each point among the atoms in proportion to their free, neutral densities, and usually gives smaller charges. Here it was applied to the smooth valence density of the first run.

```
* Integrated atomic properties
# Integrable properties 1 to 4
# Id   cp   ncp   Name  Z   mult     Volume            Pop             Lap          electrons
  1    1    1      F    9   --   6.06523179E+01  9.16929600E+00 -2.14495915E+00  7.17046819E+00
  2    2    1      F    9   --   6.06523179E+01  9.16929600E+00 -2.14495915E+00  7.17046819E+00
  3    3    2      F    9   --   5.90435856E+01  9.16227754E+00 -2.15010711E+00  7.16146945E+00
  4    4    2      F    9   --   5.90435856E+01  9.16227754E+00 -2.15010711E+00  7.16146945E+00
  5    5    3      F    9   --   7.07462329E+01  9.18931739E+00 -1.57856920E+00  7.21440753E+00
  6    6    3      F    9   --   7.07462329E+01  9.18931739E+00 -1.57856920E+00  7.21440753E+00
  7    7    4      F    9   --   7.42816964E+01  9.19949337E+00 -1.14817031E+00  7.14040900E+00
  8    8    4      F    9   --   7.42816964E+01  9.19949337E+00 -1.14817031E+00  7.14040900E+00
  9    9    5      F    9   --   7.47510501E+01  9.06720174E+00 -1.12897616E+00  7.14117740E+00
  10   10   5      F    9   --   7.47510501E+01  9.06720174E+00 -1.12897616E+00  7.14117740E+00
  11   11   6      F    9   --   7.50296982E+01  9.15232247E+00 -1.13621230E+00  7.13272646E+00
  12   12   6      F    9   --   7.50296982E+01  9.15232247E+00 -1.13621230E+00  7.13272646E+00
  13   13   7      F    9   --   7.23586489E+01  9.09836211E+00 -1.40408555E+00  7.12021175E+00
  14   14   7      F    9   --   7.23586489E+01  9.09836211E+00 -1.40408555E+00  7.12021175E+00
  15   15   8      F    9   --   7.36064109E+01  9.12070241E+00 -1.42961451E+00  7.11792258E+00
  16   16   8      F    9   --   7.36064109E+01  9.12070241E+00 -1.42961451E+00  7.11792258E+00
  17   17   9      F    9   --   7.15789981E+01  9.08453608E+00 -1.45373642E+00  7.14633430E+00
  18   18   9      F    9   --   7.15789981E+01  9.08453608E+00 -1.45373642E+00  7.14633430E+00
  19   19   10     F    9   --   7.18496568E+01  9.09229489E+00 -1.44466912E+00  7.10382175E+00
  20   20   10     F    9   --   7.18496568E+01  9.09229489E+00 -1.44466912E+00  7.10382175E+00
  21   21   11     V    23  --   1.48446159E+02  2.19928682E+01  7.99643510E+00  1.23337820E+01
  22   22   11     V    23  --   1.48446159E+02  2.19928682E+01  7.99643510E+00  1.23337820E+01
  23   23   12     Cr   24  --   1.25825905E+02  4.27162363E+01  6.53724813E+00  1.31375004E+01
  24   24   13     Ge   32  --   1.25219650E+02  8.80298190E+01  7.50808132E+00  1.32970372E+01
------------------------------------------------------------------------------------------------
  Sum                            1.95573446E+03  3.57403400E+02  1.36531941E-09  1.93999998E+02
```

critic2 took 8.3 s, reading the grids included, with 16 threads (AMD EPYC).

| Element | Valence | Mean N | Hirshfeld charge (e) | Bader charge (e) |
| --- | --- | --- | --- | --- |
| V | 13 | 12.334 | +0.666 | +2.578 |
| Cr | 14 | 13.137 | +0.863 | +2.553 |
| Ge | 14 | 13.297 | +0.703 | +2.787 |
| F | 7 | 7.145 | -0.145 | -0.525 |

The nominal charges are oxidation states that were assumed with the composition, and not calculated, so they need not be this structure's. Against them the mean Bader charges are V +2.58 for +5 (52%), Cr +2.55 for +6 (43%), Ge +2.79 for +4 (70%) and F -0.52 for -1 (52%).

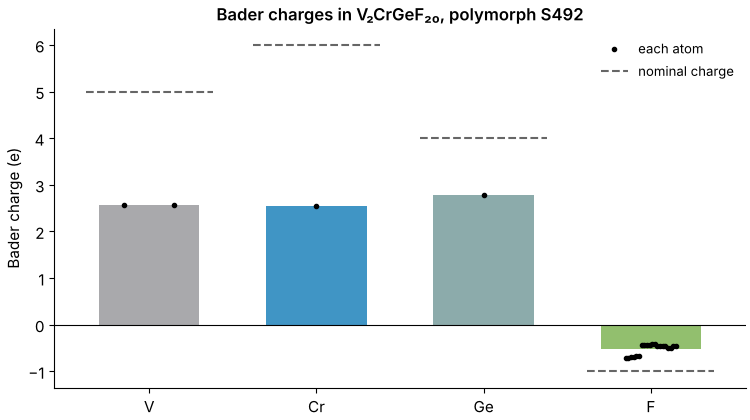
The Bader charge of each atom (dots) and each element's mean (bars), with the assumed nominal charges (dashed).

Neighbours are pairs with no third atom in the sphere that they span, and within 1.2 times either atom's nearest distance, with each distance scaled by the two covalent radii. A contact with under a fifth of the density of the densest one between the same elements is left out, as is one whose line dips twice. Along each pair's straight line the density of all electrons was interpolated, and its least value found. That lies close to the bond critical point of an unbent bond. It is low where closed shells touch, and higher where electrons are shared. Its place divides the distance into two radii.

| Pair | Distance (Å) | In the cell | Least density (e/Å³) | First radius (Å) | Second radius (Å) |
| --- | --- | --- | --- | --- | --- |
| Cr–F6 | 1.724 | 2 | 1.185 | 0.88 | 0.84 |
| Cr–F4 | 1.727 | 2 | 1.173 | 0.88 | 0.85 |
| Cr–F5 | 1.728 | 2 | 1.172 | 0.88 | 0.85 |
| V–F10 | 1.694 | 2 | 1.312 | 0.86 | 0.83 |
| V–F8 | 1.702 | 2 | 1.280 | 0.87 | 0.83 |
| V–F7 | 1.711 | 2 | 1.252 | 0.87 | 0.84 |
| V–F9 | 1.733 | 2 | 1.176 | 0.88 | 0.85 |
| V–F2 | 1.979 | 2 | 0.558 | 0.99 | 0.99 |
| V–F1 | 2.014 | 2 | 0.507 | 1.01 | 1.01 |
| Ge–F3 | 1.715 | 2 | 1.102 | 0.82 | 0.89 |
| Ge–F2 | 1.871 | 2 | 0.705 | 0.90 | 0.97 |
| Ge–F1 | 1.873 | 2 | 0.704 | 0.90 | 0.97 |

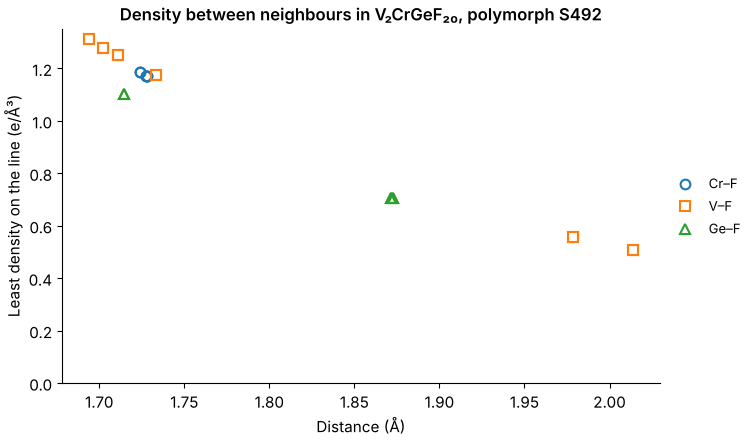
The least electron density on the straight line between each pair of neighbours, against their distance.

This is the density in e/Å³ along the densest contact of each pair of elements, against the share of the way from the first atom to the second.

| Share | Cr–F, 1.72 Å | V–F, 1.69 Å | Ge–F, 1.71 Å |
| --- | --- | --- | --- |
| 0.15 | 23.3 | 21.8 | 65.8 |
| 0.20 | 15.8 | 13 | 32.6 |
| 0.25 | 10.7 | 9.57 | 13.9 |
| 0.30 | 6.35 | 6.18 | 5.87 |
| 0.35 | 3.58 | 3.73 | 2.72 |
| 0.40 | 2.1 | 2.28 | 1.54 |
| 0.45 | 1.41 | 1.57 | 1.15 |
| 0.50 | 1.19 | 1.32 | 1.12 |
| 0.55 | 1.28 | 1.4 | 1.3 |
| 0.60 | 1.65 | 1.78 | 1.7 |
| 0.65 | 2.32 | 2.48 | 2.35 |
| 0.70 | 3.43 | 3.63 | 3.4 |
| 0.75 | 5.16 | 5.39 | 5 |
| 0.80 | 7.63 | 7.88 | 7.27 |
| 0.85 | 10.8 | 11 | 10.2 |

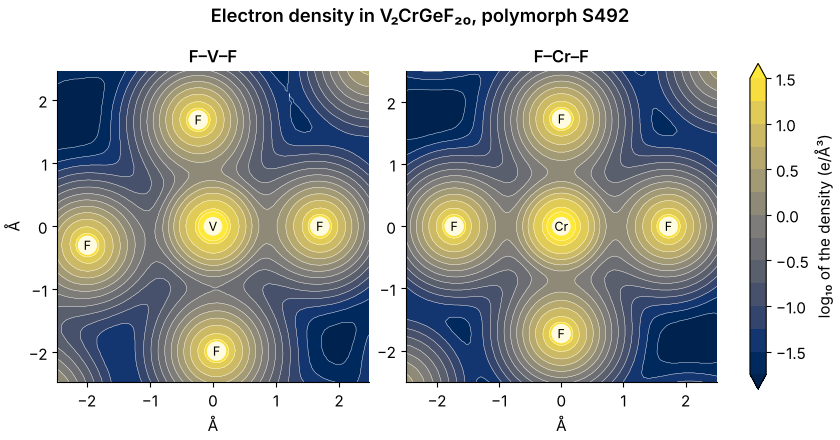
The density of all electrons in planes through F–V–F and F–Cr–F, with contours a quarter of a decade apart. Atoms within 0.35 Å of a plane are labelled.

The electron localisation function, ELF, is near 1 where electrons pair, 0.5 in a uniform gas, and near 0 between closed shells. It was found from the smooth valence orbitals on a grid of 30×32×70 points, so it is only qualitative near a nucleus, and means nothing inside the cores. These are its values along the same lines.

| Share | Cr–F | V–F | Ge–F |
| --- | --- | --- | --- |
| 0.25 | 0.75 | 0.76 | 0.03 |
| 0.30 | 0.71 | 0.74 | 0.08 |
| 0.35 | 0.57 | 0.64 | 0.15 |
| 0.40 | 0.38 | 0.45 | 0.21 |
| 0.45 | 0.22 | 0.28 | 0.28 |
| 0.50 | 0.21 | 0.24 | 0.41 |
| 0.55 | 0.37 | 0.39 | 0.58 |
| 0.60 | 0.61 | 0.61 | 0.72 |
| 0.65 | 0.77 | 0.76 | 0.78 |
| 0.70 | 0.80 | 0.79 | 0.78 |
| 0.75 | 0.77 | 0.76 | 0.73 |

| Pair | Mean ELF where the density is least |
| --- | --- |
| Cr–F | 0.23 |
| V–F | 0.21 |
| Ge–F | 0.28 |

Its maxima above 0.6 that lie over 0.45 Å from every nucleus mark bonding pairs, lone pairs, or the closed outer shell of an anion or a cation. One this close to a heavy atom can lie inside its core. In a void with almost no density the function is unreliable. Those over 0.5 Å beyond the nearest atom's covalent radius aren't listed. This is the highest beside each site.

| Nearest site | ELF | Fractional position | Distance (Å) | Next nearest | Its distance (Å) |
| --- | --- | --- | --- | --- | --- |
| F2 | 0.86 | 0.167 0.250 0.029 | 0.52 | Ge | 2.08 |
| F1 | 0.86 | 0.700 0.031 0.171 | 0.57 | V | 2.16 |
| F3 | 0.86 | 0.567 0.344 0.957 | 0.54 | Ge | 1.96 |
| F7 | 0.86 | 0.800 0.531 0.100 | 0.53 | V | 2.09 |
| F9 | 0.86 | 0.100 0.938 0.229 | 0.53 | V | 2.11 |
| F10 | 0.85 | 0.367 0.562 0.229 | 0.53 | V | 2.04 |
| F8 | 0.85 | 0.133 0.625 0.629 | 0.53 | V | 2.02 |
| F5 | 0.85 | 0.167 0.750 0.486 | 0.56 | Cr | 2.04 |
| F6 | 0.85 | 0.600 0.844 0.329 | 0.54 | Cr | 2.11 |
| F4 | 0.85 | 0.400 0.344 0.443 | 0.53 | Cr | 2.07 |
| V | 0.82 | 0.067 0.719 0.800 | 0.49 | F1 | 1.54 |
| Cr | 0.74 | 0.567 0.062 0.500 | 0.45 | F5 | 1.32 |

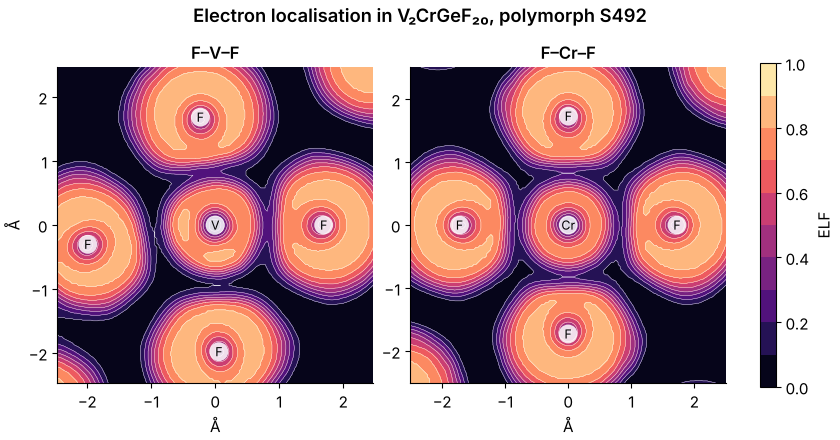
The electron localisation function of the valence electrons in planes through F–V–F and F–Cr–F. Atoms within 0.35 Å of a plane are labelled, and values inside their cores mean nothing. Any specks or ragged edges where the density is low are numerical noise.

VASP averages an electron's electrostatic energy in the smooth density over a small sphere round each nucleus. Between atoms of one element, a lower energy tends to bind the core electrons more tightly. It isn't a core level, which also feels exchange and correlation, and the true shape of the atom's own shells inside its sphere. So calculated core levels can split by more or less. These are VASP's values in eV, with the atoms in order of atomic number.

```
 average (electrostatic) potential at core
       1-121.6664       2-121.6664       3-121.7542       4-121.7542       5-120.3880
       6-120.3880       7-122.3326       8-122.3326       9-122.3237      10-122.3237
      11-122.3358      12-122.3358      13-121.9059      14-121.9059      15-122.4647
      16-122.4647      17-121.7809      18-121.7809      19-122.5304      20-122.5304
      21-109.5318      22-109.5318      23-108.3225      24 -39.1386
```

| Site | Energy at the core (eV) | Below the element's mean (eV) | Madelung potential of the Bader charges (V) | Of the nominal charges (V) |
| --- | --- | --- | --- | --- |
| V | -109.532 | 0.00 | -24.44 | -47.26 |
| Cr | -108.323 | 0.00 | -24.22 | -56.65 |
| Ge | -39.139 | 0.00 | -27.18 | -38.52 |
| F1 | -121.666 | -0.28 | +11.57 | +17.95 |
| F2 | -121.754 | -0.19 | +11.61 | +18.55 |
| F3 | -120.388 | -1.56 | +8.83 | +12.81 |
| F4 | -122.333 | +0.38 | +6.82 | +15.91 |
| F5 | -122.324 | +0.38 | +6.75 | +15.89 |
| F6 | -122.336 | +0.39 | +6.62 | +16.04 |
| F7 | -121.906 | -0.04 | +6.68 | +14.62 |
| F8 | -122.465 | +0.52 | +7.38 | +14.37 |
| F9 | -121.781 | -0.17 | +7.56 | +15.04 |
| F10 | -122.530 | +0.58 | +7.33 | +14.93 |

The Madelung potentials are Ewald sums over point charges at the other nuclei. A higher one binds electrons more tightly, but it leaves out the atom's own charge and the shapes of its neighbours, so it need not follow small shifts. Their energy, E = ½ Σ qV, is -7.35 eV per atom with the Bader charges and -26.64 with the nominal ones.

## Elastic constants of V2CrGeF20, polymorph S492

The elastic tensor says how hard the crystal is to deform in each way, and so whether it is mechanically stable, how stiff a polycrystal or a film of it would be, and how fast sound travels in it. It is found here by straining the cell a little, relaxing the atoms and reading the stress.

### The set-up

The calculations are in VASP, with the projector augmented-wave method, plane waves up to 600 eV and r²SCAN+rVV10. The cell has 24 atoms, and its k-mesh is 4×4×2, centred on Γ. There is no spin polarisation or spin–orbit coupling. Every distorted cell keeps that mesh and the same Fourier grids, of which the finer is 72×80×180, so that the errors of the grids cancel between cells. VASP calculates one fixed geometry at a time, which is called a point, and a quasi-Newton optimiser outside it moves the atoms between points, with a first guess at the curvatures that it corrects as it goes. The first point of a run starts from rough orbitals in PBE.

These settings move the minimum a little, so the cell was relaxed again, from where an earlier relaxation had ended, and then the atoms alone. The points' volumes were 289.81, 284.05, 288.75, 289.05, 288.40, 288.65, 288.65, 288.65, 288.65, 288.65, 288.65 and 288.65 Å³. The second is a deliberate change, which tests the stress against the energy. A soft crystal's stress depends strongly on where its atoms sit, so the limit on forces is 3 meV/Å, or 6 after eight points. VASP's input for the last of these points was:

```
ENCUT = 600
PREC = Normal
LASPH = True
GGA_COMPAT = False
LMAXMIX = 6
LREAL = False
ISIF = 2
ALGO = Normal
EDIFF = 1.2e-06
NELM = 100
NELMIN = 14
NBANDS = 119
ISMEAR = 0
SIGMA = 0.03
NGXF = 72
NGYF = 80
NGZF = 180
NGX = 30
NGY = 36
NGZ = 80
AMIX = 0.4
AMIX_MAG = 0.6
BMIX_MAG = 0.3
AMIN = 0.1
METAGGA = R2SCAN
LUSE_VDW = True
IVDW_NL = 2
BPARAM = 11.95
CPARAM = 0.0093
```

At the first point the electrons settled in these cycles, whose columns are the step, the energy in eV, its change, the change of the band energy, the number of evaluations, and the residuals of the orbitals and of the density:

```
DAV:   1    -0.187806948594E+03   -0.18781E+03   -0.46760E+00  8808   0.542E+01    0.477E+01
DAV:   2    -0.266987864319E+03   -0.79181E+02   -0.21940E+02  7912   0.372E+02    0.739E+01
DAV:   3    -0.236240552772E+03    0.30747E+02   -0.13118E+02  9072   0.254E+02    0.422E+01
DAV:   4    -0.200556743177E+03    0.35684E+02   -0.18010E+01  9024   0.691E+01    0.280E+01
DAV:   5    -0.186482030111E+03    0.14075E+02   -0.13733E+01  9112   0.572E+01    0.135E+01
DAV:   6    -0.185278180259E+03    0.12038E+01   -0.30487E+00  9344   0.179E+01    0.123E+01
DAV:   7    -0.183587442907E+03    0.16907E+01   -0.79482E-01  9352   0.156E+01    0.831E+00
DAV:   8    -0.182504391432E+03    0.10831E+01   -0.54283E-01  9208   0.139E+01    0.578E+00
DAV:   9    -0.181854678368E+03    0.64971E+00   -0.68813E-01  9152   0.132E+01    0.392E+00
DAV:  10    -0.181783886771E+03    0.70792E-01   -0.28074E-01  9024   0.439E+00    0.309E+00
DAV:  11    -0.181734820998E+03    0.49066E-01   -0.24665E-02  9480   0.192E+00    0.304E+00
DAV:  12    -0.181541314123E+03    0.19351E+00   -0.39638E-02  8992   0.601E+00    0.209E+00
DAV:  13    -0.181444238018E+03    0.97076E-01   -0.75672E-02  9432   0.418E+00    0.178E+00
DAV:  14    -0.181397623875E+03    0.46614E-01   -0.29187E-02  9200   0.258E+00    0.161E+00
DAV:  15    -0.181350736768E+03    0.46887E-01   -0.11973E-02  9272   0.285E+00    0.147E+00
DAV:  16    -0.181287774837E+03    0.62962E-01   -0.32528E-02  9360   0.519E+00    0.122E+00
DAV:  17    -0.181273267656E+03    0.14507E-01   -0.60171E-02  9176   0.265E+00    0.626E-01
DAV:  18    -0.181267996618E+03    0.52710E-02   -0.12311E-02  9488   0.145E+00    0.333E-01
DAV:  19    -0.181267707789E+03    0.28883E-03   -0.50270E-03  8896   0.641E-01    0.316E-01
DAV:  20    -0.181267837031E+03   -0.12924E-03   -0.56376E-04  9384   0.194E-01    0.346E-01
DAV:  21    -0.181267634318E+03    0.20271E-03   -0.45450E-05  9368   0.123E-01    0.327E-01
DAV:  22    -0.181267576321E+03    0.57997E-04   -0.17326E-05  8472   0.498E-02    0.359E-01
DAV:  23    -0.181267076733E+03    0.49959E-03   -0.22685E-04  8576   0.239E-01    0.187E-01
DAV:  24    -0.181265710760E+03    0.13660E-02   -0.11110E-03  9288   0.698E-01    0.197E-01
DAV:  25    -0.181265269765E+03    0.44099E-03   -0.16738E-03  9256   0.678E-01    0.420E-02
DAV:  26    -0.181265337607E+03   -0.67842E-04   -0.91510E-04  9104   0.254E-01    0.111E-01
DAV:  27    -0.181265337388E+03    0.21941E-06   -0.10425E-04  8296   0.149E-01    0.400E-02
DAV:  28    -0.181265338646E+03   -0.12582E-05   -0.64036E-05  8272   0.978E-02    0.785E-02
DAV:  29    -0.181265336646E+03    0.19998E-05   -0.16338E-05  7560   0.853E-02    0.125E-02
DAV:  30    -0.181265339826E+03   -0.31804E-05   -0.98672E-06  6680   0.428E-02    0.499E-02
DAV:  31    -0.181265339660E+03    0.16614E-06   -0.18421E-06  3024   0.232E-02
```

For each point the next listing has VASP's last cycle, its energy in eV and its stress, and then the largest force. The stress is in kbar, in the order xx, yy, zz, xy, yz, zx, and is positive in compression. Below, stresses are multiplied by −0.1, to be in GPa and positive in tension, and are put in the order xx, yy, zz, yz, xz, xy.

```
point 1
DAV:  31    -0.181265339660E+03    0.16614E-06   -0.18421E-06  3024   0.232E-02
   1 F= -.18126534E+03 E0= -.18126534E+03  d E =-.367201E-23
  in kB      -8.70231    -8.97791    -8.92995    -0.52002     0.14991    -0.19946
  largest force 37.5 meV/Å
point 2
DAV:  13    -0.181259181685E+03    0.63027E-06   -0.85164E-07  2880   0.156E-02
   1 F= -.18125918E+03 E0= -.18125918E+03  d E =-.216882E-19
  in kB      -4.91363    -5.09243    -4.44491    -0.43593     0.27456    -0.29263
  largest force 43.0 meV/Å
point 3
DAV:  13    -0.181264997963E+03    0.33647E-06   -0.23464E-06  3192   0.209E-02
   1 F= -.18126500E+03 E0= -.18126500E+03  d E =-.363361E-11
  in kB      -7.95580    -9.26738    -7.79589     0.34220     0.00361    -0.02835
  largest force 55.5 meV/Å
point 4
DAV:  12    -0.181268416376E+03   -0.54275E-06   -0.14230E-06  3200   0.180E-02
   1 F= -.18126842E+03 E0= -.18126842E+03  d E =-.476609E-89
  in kB      -8.23392    -7.82881    -7.68320     0.03246    -0.05767     0.00548
  largest force 14.1 meV/Å
point 5
DAV:  11    -0.181263322603E+03   -0.58571E-06   -0.41596E-06  4352   0.221E-02
   1 F= -.18126332E+03 E0= -.18126332E+03  d E =-.207601E-11
  in kB      -7.77814    -8.16840    -8.14917     0.42592    -0.00333     0.16559
  largest force 33.0 meV/Å
point 6
DAV:  12    -0.181268162852E+03   -0.17701E-06   -0.18778E-06  3104   0.200E-02
   1 F= -.18126816E+03 E0= -.18126816E+03  d E =-.662493E-11
  in kB      -7.64471    -7.73237    -7.62267     0.01955    -0.03159     0.06960
  largest force 9.3 meV/Å
point 7
DAV:   5    -0.181268163134E+03    0.11823E-08   -0.28471E-07  2880   0.923E-03
   1 F= -.18126816E+03 E0= -.18126816E+03  d E =-.638412E-11
  in kB      -7.63548    -7.71810    -7.60278     0.02142    -0.03867     0.07319
  largest force 9.0 meV/Å
point 8
DAV:  11    -0.181267481162E+03    0.26196E-06   -0.14597E-06  2936   0.158E-02
   1 F= -.18126748E+03 E0= -.18126748E+03  d E =-.889100E-11
  in kB      -8.16173    -7.04946    -7.43091    -0.17645     0.13770    -0.22904
  largest force 18.6 meV/Å
point 9
DAV:  10    -0.181268468150E+03    0.21943E-06   -0.48116E-06  4208   0.277E-02
   1 F= -.18126847E+03 E0= -.18126847E+03  d E =-.649673E-11
  in kB      -7.88607    -7.70002    -7.67810    -0.05425     0.02514     0.00749
  largest force 10.9 meV/Å
point 10
DAV:   8    -0.181268344108E+03    0.81601E-06   -0.10846E-05  7352   0.387E-02
   1 F= -.18126834E+03 E0= -.18126834E+03  d E =-.595355E-11
  in kB      -8.33386    -7.91107    -7.87858    -0.06784     0.07429    -0.06730
  largest force 6.6 meV/Å
point 11
DAV:  14    -0.181268492364E+03   -0.31752E-07   -0.12229E-07  2880   0.567E-03
   1 F= -.18126849E+03 E0= -.18126849E+03  d E =-.586571E-11
  in kB      -8.00866    -7.81505    -7.73625    -0.03932     0.03590    -0.01062
  largest force 2.5 meV/Å
point 12
DAV:  14    -0.181268492428E+03   -0.16735E-09   -0.62975E-09  2568   0.133E-03
   1 F= -.18126849E+03 E0= -.18126849E+03  d E =-.584650E-11
  in kB      -8.00689    -7.81602    -7.73470    -0.03862     0.03596    -0.01073
  largest force 1.9 meV/Å
```

The last point's cell, and its atoms' positions in Å and forces in eV/Å, follow. The atoms are in the order 20 F, 2 V, 1 Cr and 1 Ge.

```
  volume of cell :      288.65
      direct lattice vectors                 reciprocal lattice vectors
     4.795238082  0.003421913  0.005243376     0.208534417  0.002806646  0.003474208
    -0.069972227  5.209982490 -0.008911497    -0.000171219  0.191990444  0.031289117
    -0.167187089 -1.883592125 11.556831688    -0.000094745  0.000146771  0.086551457

 POSITION                                       TOTAL-FORCE (eV/Angst)
 -----------------------------------------------------------------------------------
      3.32871      0.27103      1.60126        -0.000306      0.001065     -0.000431
      1.22937      3.05879      9.95190         0.000306     -0.001065      0.000431
      3.62866      2.38907     10.86308         0.000074     -0.000356      0.000494
      0.92942      0.94074      0.69008        -0.000074      0.000356     -0.000494
      2.86169     -0.42246     10.91872         0.000082     -0.000586     -0.000922
      1.69639      3.75227      0.63444        -0.000082      0.000586      0.000922
      2.98844      2.77916      6.22876        -0.000047      0.000159     -0.000500
      1.56964      0.55066      5.32440         0.000047     -0.000159      0.000500
      3.72774     -0.08090      6.27977        -0.000835     -0.000238     -0.000531
      0.83033      3.41071      5.27339         0.000835      0.000238      0.000531
      2.90249      4.11062      4.18688         0.000201      0.000052     -0.000579
      1.65559     -0.78080      7.36628        -0.000201     -0.000052      0.000579
      0.44148      0.72070      9.96430        -0.000135     -0.001118     -0.000792
      4.11660      2.60912      1.58887         0.000135      0.001118      0.000792
      0.61614      1.82743      7.69208        -0.000066     -0.000705      0.000477
      3.94194      1.50238      3.86109         0.000066      0.000705     -0.000477
      3.97802      3.62428      8.72998         0.000828     -0.001596      0.000649
      0.58006     -0.29447      2.82319        -0.000828      0.001596     -0.000649
      3.10653      1.21739      8.63319         0.000441     -0.000610     -0.000325
      1.45155      2.11242      2.91998        -0.000441      0.000610      0.000325
      0.04775      1.30536      2.42489         0.000303     -0.001678      0.000628
      4.51033      2.02445      9.12827        -0.000303      0.001678     -0.000628
      2.31403     -0.94009      5.78104        -0.000000     -0.000000     -0.000000
      2.39762      0.00171      0.00262        -0.000000     -0.000000     -0.000000
 -----------------------------------------------------------------------------------
    total drift:                                0.000000      0.000000      0.000000
```

This is the unstrained structure of polymorph S492. Reduced by its symmetry, with the conventional cell in Å and degrees and one atom of each site, it is:

```
P-1; a 4.795, b 5.210, c 11.711, α 99.3, β 90.8, γ 90.7
V 2i 0.022 0.326 0.210
Cr 1f 0.500 0.000 0.500
Ge 1d 0.500 0.000 0.000
F 2i 0.700 0.102 0.138
F 2i 0.801 0.798 0.940
F 2i 0.634 0.260 0.945
F 2i 0.653 0.728 0.539
F 2i 0.799 0.180 0.543
F 2i 0.631 0.920 0.363
F 2i 0.129 0.450 0.862
F 2i 0.160 0.591 0.666
F 2i 0.870 0.968 0.756
F 2i 0.681 0.503 0.747
V has 6 F at 1.69–2.01 Å; Cr has 6 F at 1.72–1.73 Å; Ge has 6 F at 1.71–1.87 Å.
```

Tensors and directions refer to the frame that has x along a and y in the plane of a and b. In it the conventional cell's vectors, in Å, are:

```
a = 4.7952 0.0034 0.0052
b = -0.0700 5.2100 -0.0089
c = -0.1672 -1.8836 11.5568
```

### The strained cells

Hooke's law in Voigt's notation is σ = C ε, where the indices 1 to 6 stand for xx, yy, zz, yz, xz and xy, and a shear is the engineering strain, twice the tensor's entry. The symmetry of this cell leaves 21 independent constants. Each strain gives six stresses, and 6 strains fix them all. Each is taken with both signs, and half the difference of the two stresses is used, which cancels the stress at rest and the term of second order. In each run the first point has the atoms carried along by the strain, and the later ones relax them at a fixed cell. The last geometry is calculated again, from its own orbitals, since the stress settles later than the energy. The forces' change between such repeats is their noise, and can take them a little over the limit.

Strain 1 is ε₁ = 1%.

```
point 1
DAV:  31    -0.181248188587E+03    0.11747E-05   -0.56638E-07  2880   0.162E-02
   1 F= -.18124819E+03 E0= -.18124819E+03  d E =-.116330E-19
  in kB     -30.68065   -17.15230   -17.12267    -2.33980    -1.33108    -1.09065
  largest force 390.8 meV/Å
point 2
DAV:  19    -0.181263116004E+03   -0.70047E-06   -0.53059E-07  2880   0.107E-02
   1 F= -.18126312E+03 E0= -.18126312E+03  d E =-.496829E-21
  in kB     -10.11466    -9.49207   -10.14449    -0.54989     1.08999     0.25723
  largest force 61.9 meV/Å
point 3
DAV:  11    -0.181263430592E+03    0.26176E-06   -0.93152E-06  6720   0.438E-02
   1 F= -.18126343E+03 E0= -.18126343E+03  d E =-.467850E-23
  in kB      -8.70610    -6.07667    -7.23076     0.48286     0.18997    -0.50343
  largest force 75.6 meV/Å
point 4
DAV:  11    -0.181265501379E+03    0.15865E-07   -0.15469E-06  3104   0.207E-02
   1 F= -.18126550E+03 E0= -.18126550E+03  d E =-.371156E-22
  in kB     -11.27317    -8.23333    -8.98276    -0.01671     0.13692    -0.14246
  largest force 11.0 meV/Å
point 5
DAV:  14    -0.181265513380E+03   -0.16193E-07   -0.21473E-07  2880   0.661E-03
   1 F= -.18126551E+03 E0= -.18126551E+03  d E =-.873835E-22
  in kB     -11.30173    -8.51151    -9.30379    -0.10270     0.43583    -0.12298
  largest force 6.1 meV/Å
point 6
DAV:  14    -0.181265506194E+03   -0.23225E-07   -0.93318E-08  2880   0.474E-03
   1 F= -.18126551E+03 E0= -.18126551E+03  d E =-.690659E-22
  in kB     -11.13336    -8.43312    -9.20698    -0.05884     0.41477    -0.13651
  largest force 5.0 meV/Å
point 7
DAV:  14    -0.181265524676E+03   -0.16033E-07   -0.19186E-07  2856   0.707E-03
   1 F= -.18126552E+03 E0= -.18126552E+03  d E =-.474113E-22
  in kB     -10.88684    -8.25623    -8.92229     0.02002     0.25435    -0.18113
  largest force 7.0 meV/Å
point 8
DAV:  14    -0.181265542640E+03   -0.75306E-09   -0.97943E-08  2880   0.503E-03
   1 F= -.18126554E+03 E0= -.18126554E+03  d E =-.574332E-22
  in kB     -11.22396    -8.40879    -9.11001    -0.05311     0.32271    -0.13992
  largest force 3.2 meV/Å
point 9
DAV:  14    -0.181265543205E+03   -0.93169E-08   -0.12988E-07  2760   0.545E-03
   1 F= -.18126554E+03 E0= -.18126554E+03  d E =-.708215E-22
  in kB     -11.35561    -8.43102    -9.18208    -0.06752     0.32247    -0.20394
  largest force 2.7 meV/Å
point 10
DAV:  14    -0.181265543246E+03   -0.28667E-08   -0.10706E-08  2616   0.153E-03
   1 F= -.18126554E+03 E0= -.18126554E+03  d E =-.701839E-22
  in kB     -11.37096    -8.44578    -9.19695    -0.06863     0.32260    -0.20563
  largest force 2.4 meV/Å
```

The last point's cell, positions and forces are:

```
  volume of cell :      291.54
      direct lattice vectors                 reciprocal lattice vectors
     4.843190500  0.003421900  0.005243400     0.206469719  0.002806644  0.003474209
    -0.070671900  5.209982500 -0.008911500    -0.000169523  0.191990444  0.031289117
    -0.168859000 -1.883592100 11.556831700    -0.000093807  0.000146771  0.086551457

 POSITION                                       TOTAL-FORCE (eV/Angst)
 -----------------------------------------------------------------------------------
      3.36496      0.28556      1.59158        -0.000346     -0.000622     -0.000072
      1.23870      3.04425      9.96159         0.000346      0.000622      0.000072
      3.65782      2.40125     10.85979        -0.000385     -0.000190     -0.000097
      0.94584      0.92856      0.69337         0.000385      0.000190      0.000097
      2.86564     -0.41981     10.90653        -0.000715     -0.000534      0.000646
      1.73802      3.74962      0.64663         0.000715      0.000534     -0.000646
      3.01949      2.77988      6.21738        -0.000467      0.000284      0.000309
      1.58417      0.54993      5.33578         0.000467     -0.000284     -0.000309
      3.75484     -0.07955      6.26679        -0.001756      0.000176     -0.000147
      0.84882      3.40936      5.28638         0.001756     -0.000176      0.000147
      2.90852      4.11706      4.17931        -0.001138     -0.001481      0.000031
      1.69514     -0.78724      7.37385         0.001138      0.001481     -0.000031
      0.41857      0.71920      9.98739        -0.000692      0.000605     -0.001048
      4.18509      2.61061      1.56578         0.000692     -0.000605      0.001048
      0.62405      1.81176      7.70794        -0.000806     -0.000189      0.000876
      3.97961      1.51805      3.84522         0.000806      0.000189     -0.000876
      4.04351      3.62836      8.72995         0.000222     -0.000575     -0.000262
      0.56015     -0.29855      2.82322        -0.000222      0.000575      0.000262
      3.14952      1.22930      8.62834         0.002241      0.000686     -0.000728
      1.45414      2.10051      2.92483        -0.002241     -0.000686      0.000728
      0.04738      1.30561      2.41748        -0.000028     -0.001150     -0.000118
      4.55628      2.02420      9.13568         0.000028      0.001150      0.000118
      2.33717     -0.94009      5.78104        -0.000000      0.000000     -0.000000
      2.42160      0.00171      0.00262        -0.000000      0.000000     -0.000000
 -----------------------------------------------------------------------------------
    total drift:                                0.000000      0.000000      0.000000
```

Strain 1 reversed is ε₁ = −1%.

```
point 1
DAV:  32    -0.181247101075E+03   -0.81150E-06   -0.89293E-06  5632   0.243E-02
   1 F= -.18124710E+03 E0= -.18124710E+03  d E =-.929342E-16
  in kB      15.53273     1.74012     1.91918     2.59460     1.60164     1.26080
  largest force 414.4 meV/Å
point 2
DAV:  17    -0.181258408173E+03    0.36440E-06   -0.76637E-07  2880   0.134E-02
   1 F= -.18125841E+03 E0= -.18125841E+03  d E =-.145973E-11
  in kB      -7.74379    -8.07293    -6.51030     0.72972    -0.52107    -0.64415
  largest force 50.1 meV/Å
point 3
DAV:  14    -0.181260317429E+03    0.44010E-06   -0.26637E-06  3576   0.177E-02
   1 F= -.18126032E+03 E0= -.18126032E+03  d E =-.170052E-12
  in kB      -7.06275    -9.23866    -8.46301    -0.47197    -0.45199     1.23010
  largest force 97.9 meV/Å
point 4
DAV:  12    -0.181264224511E+03   -0.63172E-06   -0.93278E-06  7392   0.275E-02
   1 F= -.18126422E+03 E0= -.18126422E+03  d E =-.762723E-14
  in kB      -2.68825    -6.14284    -5.41394     0.07430    -0.11378     0.06926
  largest force 27.4 meV/Å
point 5
DAV:  14    -0.181264355427E+03   -0.77205E-07   -0.61752E-07  2880   0.146E-02
   1 F= -.18126436E+03 E0= -.18126436E+03  d E =-.403224E-13
  in kB      -3.80981    -6.90262    -5.87243     0.16205    -0.37094     0.24757
  largest force 23.3 meV/Å
point 6
DAV:  14    -0.181264864400E+03   -0.55403E-07   -0.57007E-07  2880   0.109E-02
   1 F= -.18126486E+03 E0= -.18126486E+03  d E =-.247906E-13
  in kB      -4.10953    -7.15949    -5.95470     0.05778    -0.27914     0.34067
  largest force 4.3 meV/Å
point 7
DAV:  14    -0.181264795670E+03   -0.25000E-07   -0.15868E-07  2880   0.640E-03
   1 F= -.18126480E+03 E0= -.18126480E+03  d E =-.125276E-13
  in kB      -3.98260    -7.02649    -6.35186     0.03444    -0.26094     0.29216
  largest force 4.5 meV/Å
point 8
DAV:  14    -0.181264899667E+03   -0.92332E-08   -0.10236E-07  2880   0.513E-03
   1 F= -.18126490E+03 E0= -.18126490E+03  d E =-.157701E-13
  in kB      -3.99554    -6.99814    -6.31600     0.05669    -0.30273     0.24503
  largest force 3.1 meV/Å
point 9
DAV:  14    -0.181264547392E+03   -0.38628E-07   -0.32562E-07  2880   0.946E-03
   1 F= -.18126455E+03 E0= -.18126455E+03  d E =-.746861E-13
  in kB      -4.27687    -7.20238    -5.67688     0.15998    -0.31609     0.29754
  largest force 11.8 meV/Å
point 10
DAV:  14    -0.181264967520E+03   -0.21828E-07   -0.25867E-07  2880   0.716E-03
   1 F= -.18126497E+03 E0= -.18126497E+03  d E =-.283001E-13
  in kB      -4.09776    -7.06576    -6.06750     0.05412    -0.26301     0.23829
  largest force 4.2 meV/Å
point 11
DAV:  14    -0.181264967545E+03   -0.13861E-08   -0.95631E-09  2712   0.134E-03
   1 F= -.18126497E+03 E0= -.18126497E+03  d E =-.281850E-13
  in kB      -4.08489    -7.05331    -6.05490     0.05296    -0.26398     0.23708
  largest force 1.7 meV/Å
```

The last point's cell, positions and forces are:

```
  volume of cell :      285.77
      direct lattice vectors                 reciprocal lattice vectors
     4.747285700  0.003421900  0.005243400     0.210640826  0.002806646  0.003474208
    -0.069272500  5.209982500 -0.008911500    -0.000172948  0.191990444  0.031289117
    -0.165515200 -1.883592100 11.556831700    -0.000095702  0.000146771  0.086551457

 POSITION                                       TOTAL-FORCE (eV/Angst)
 -----------------------------------------------------------------------------------
      3.29321      0.26051      1.60928        -0.000471     -0.000108      0.000084
      1.21929      3.06930      9.94388         0.000471      0.000108     -0.000084
      3.59806      2.37479     10.86680         0.000475      0.000017     -0.000290
      0.91444      0.95502      0.68636        -0.000475     -0.000017      0.000290
      2.85709     -0.42674     10.92718        -0.000131     -0.000535      0.000048
      1.65541      3.75655      0.62598         0.000131      0.000535     -0.000048
      2.95950      2.77824      6.23559         0.000554     -0.001029     -0.000071
      1.55299      0.55157      5.31757        -0.000554      0.001029      0.000071
      3.69997     -0.08180      6.29306         0.001679      0.000143     -0.000221
      0.81253      3.41161      5.26011        -0.001679     -0.000143      0.000221
      2.89497      4.10928      4.19347         0.000506     -0.000541     -0.000457
      1.61753     -0.77947      7.35970        -0.000506      0.000541      0.000457
      0.46319      0.71891      9.94557        -0.000793     -0.000041     -0.000026
      4.04931      2.61090      1.60760         0.000793      0.000041      0.000026
      0.61025      1.83736      7.67969         0.000391     -0.000048     -0.000970
      3.90225      1.49246      3.87347        -0.000391      0.000048      0.000970
      3.91301      3.61495      8.73019        -0.000397     -0.000288     -0.001061
      0.59949     -0.28514      2.82298         0.000397      0.000288      0.001061
      3.06526      1.19998      8.63819        -0.001058      0.000184     -0.000284
      1.44724      2.12984      2.91497         0.001058     -0.000184      0.000284
      0.04793      1.30962      2.43049        -0.000846     -0.000530     -0.000391
      4.46457      2.02019      9.12267         0.000846      0.000530      0.000391
      2.29089     -0.94009      5.78104         0.000000     -0.000000      0.000000
      2.37364      0.00171      0.00262         0.000000     -0.000000      0.000000
 -----------------------------------------------------------------------------------
    total drift:                                0.000000     -0.000000      0.000000
```

Strain 2 is ε₂ = 1%.

```
point 1
DAV:  31    -0.181242683903E+03    0.15892E-06   -0.95309E-07  2936   0.155E-02
   1 F= -.18124268E+03 E0= -.18124268E+03  d E =-.831599E-49
  in kB     -17.16977   -36.34924   -15.19164     1.55678     4.66771    -1.65571
  largest force 424.7 meV/Å
point 2
DAV:  15    -0.181265337896E+03   -0.88348E-06   -0.89442E-07  2880   0.182E-02
   1 F= -.18126534E+03 E0= -.18126534E+03  d E =-.265991E-21
  in kB      -8.79044   -11.06523    -9.15734     0.20441     0.14308    -0.50721
  largest force 36.8 meV/Å
point 3
DAV:  10    -0.181265651382E+03    0.59867E-07   -0.46437E-06  5112   0.218E-02
   1 F= -.18126565E+03 E0= -.18126565E+03  d E =-.137560E-19
  in kB      -8.34664   -10.27998    -8.71471    -0.19557    -0.32232     0.11629
  largest force 8.9 meV/Å
point 4
DAV:   8    -0.181265715227E+03   -0.26037E-07   -0.11490E-06  3552   0.306E-02
   1 F= -.18126572E+03 E0= -.18126572E+03  d E =-.254634E-19
  in kB      -8.48971   -10.58934    -8.96787    -0.24072    -0.27952     0.07930
  largest force 6.0 meV/Å
point 5
DAV:  14    -0.181265717268E+03    0.64683E-08   -0.93494E-08  2880   0.481E-03
   1 F= -.18126572E+03 E0= -.18126572E+03  d E =-.317074E-19
  in kB      -8.70201   -10.76435    -9.00581    -0.17101    -0.21003     0.02372
  largest force 2.6 meV/Å
point 6
DAV:  14    -0.181265726113E+03   -0.14916E-08   -0.12039E-07  2880   0.573E-03
   1 F= -.18126573E+03 E0= -.18126573E+03  d E =-.254742E-19
  in kB      -8.61032   -10.70851    -8.99015    -0.18012    -0.25113     0.05188
  largest force 1.9 meV/Å
point 7
DAV:  14    -0.181265733980E+03   -0.21759E-07   -0.14789E-07  2808   0.618E-03
   1 F= -.18126573E+03 E0= -.18126573E+03  d E =-.234044E-19
  in kB      -8.62711   -10.66501    -9.04749    -0.18973    -0.29845     0.02077
  largest force 3.0 meV/Å
point 8
DAV:  14    -0.181265736007E+03   -0.13421E-07   -0.14518E-07  2712   0.589E-03
   1 F= -.18126574E+03 E0= -.18126574E+03  d E =-.263985E-19
  in kB      -8.64256   -10.70950    -9.03703    -0.18408    -0.25027     0.03254
  largest force 2.8 meV/Å
point 9
DAV:  14    -0.181265648052E+03   -0.22552E-07   -0.15257E-07  2880   0.633E-03
   1 F= -.18126565E+03 E0= -.18126565E+03  d E =-.333695E-19
  in kB      -8.70145   -10.84565    -8.98332    -0.18169    -0.06631    -0.00224
  largest force 7.8 meV/Å
point 10
DAV:  14    -0.181265733319E+03   -0.12198E-07   -0.21419E-07  2880   0.654E-03
   1 F= -.18126573E+03 E0= -.18126573E+03  d E =-.253930E-19
  in kB      -8.62873   -10.74172    -9.02360    -0.18414    -0.21313     0.02536
  largest force 1.8 meV/Å
point 11
DAV:  14    -0.181265733367E+03   -0.12333E-08   -0.16812E-08  2544   0.204E-03
   1 F= -.18126573E+03 E0= -.18126573E+03  d E =-.256210E-19
  in kB      -8.62685   -10.73922    -9.02267    -0.18519    -0.21476     0.02579
  largest force 1.4 meV/Å
```

The last point's cell, positions and forces are:

```
  volume of cell :      291.54
      direct lattice vectors                 reciprocal lattice vectors
     4.795238100  0.003456100  0.005243400     0.208534417  0.002778857  0.003474208
    -0.069972200  5.262082300 -0.008911500    -0.000171218  0.190089549  0.031289117
    -0.167187100 -1.902428000 11.556831700    -0.000094745  0.000145318  0.086551457

 POSITION                                       TOTAL-FORCE (eV/Angst)
 -----------------------------------------------------------------------------------
      3.33091      0.27892      1.59857         0.000056      0.000511      0.000427
      1.22717      3.08419      9.95459        -0.000056     -0.000511     -0.000427
      3.62573      2.41509     10.86532        -0.000083     -0.000302     -0.000220
      0.93234      0.94802      0.68784         0.000083      0.000302      0.000220
      2.86100     -0.44375     10.91124         0.000176     -0.000088     -0.000330
      1.69707      3.80687      0.64192        -0.000176      0.000088      0.000330
      2.98573      2.81927      6.22553        -0.000191      0.000347     -0.000487
      1.57235      0.54384      5.32764         0.000191     -0.000347      0.000487
      3.72788     -0.09260      6.28377        -0.000420     -0.000375      0.000416
      0.83020      3.45571      5.26940         0.000420      0.000375     -0.000416
      2.90419      4.15639      4.18706        -0.000256      0.000088      0.000685
      1.65389     -0.79328      7.36611         0.000256     -0.000088     -0.000685
      0.43964      0.74352      9.97366        -0.000471     -0.000040     -0.001359
      4.11844      2.61959      1.57950         0.000471      0.000040      0.001359
      0.61875      1.84508      7.69780        -0.000327      0.000093      0.000379
      3.93933      1.51803      3.85536         0.000327     -0.000093     -0.000379
      3.97710      3.64357      8.73000        -0.000036     -0.000791     -0.000267
      0.58098     -0.28046      2.82317         0.000036      0.000791      0.000267
      3.10888      1.23342      8.63612         0.000401      0.000131     -0.000987
      1.44920      2.12969      2.91705        -0.000401     -0.000131      0.000987
      0.04798      1.31809      2.42121        -0.000884     -0.000124     -0.000364
      4.51009      2.04502      9.13195         0.000884      0.000124      0.000364
      2.31403     -0.94949      5.78104        -0.000000      0.000000      0.000000
      2.39762      0.00173      0.00262        -0.000000      0.000000      0.000000
 -----------------------------------------------------------------------------------
    total drift:                                0.000000      0.000000     -0.000000
```

Strain 2 reversed is ε₂ = −1%.

```
point 1
DAV:  34    -0.181240797049E+03    0.13399E-07   -0.12607E-06  2920   0.175E-02
   1 F= -.18124080E+03 E0= -.18124080E+03  d E =-.536024E-42
  in kB       1.70218    22.48233    -0.04845    -1.85189    -5.17803     1.79304
  largest force 458.4 meV/Å
point 2
DAV:  15    -0.181263536219E+03    0.37579E-06   -0.13527E-06  2880   0.251E-02
   1 F= -.18126354E+03 E0= -.18126354E+03  d E =-.824313E-15
  in kB      -7.16125    -3.22116    -5.77608    -0.28582    -0.70243     0.50604
  largest force 60.5 meV/Å
point 3
DAV:  11    -0.181262097328E+03    0.10690E-05   -0.18068E-06  2888   0.265E-02
   1 F= -.18126210E+03 E0= -.18126210E+03  d E =-.590495E-12
  in kB      -7.37104    -6.06553    -7.45812    -0.27402     1.61021     0.15740
  largest force 51.2 meV/Å
point 4
DAV:  11    -0.181264679711E+03    0.11878E-05   -0.38133E-06  4360   0.257E-02
   1 F= -.18126468E+03 E0= -.18126468E+03  d E =-.267046E-15
  in kB      -7.49346    -4.50675    -6.32894     0.15516     0.27058    -0.04764
  largest force 4.2 meV/Å
point 5
DAV:  14    -0.181264764607E+03   -0.17691E-07   -0.75666E-08  2880   0.471E-03
   1 F= -.18126476E+03 E0= -.18126476E+03  d E =-.173419E-15
  in kB      -7.23903    -4.34308    -6.34159     0.21278     0.30869    -0.05375
  largest force 4.8 meV/Å
point 6
DAV:  14    -0.181262235006E+03    0.17466E-07   -0.49049E-07  2880   0.964E-03
   1 F= -.18126224E+03 E0= -.18126224E+03  d E =-.457238E-17
  in kB      -5.36857    -2.87799    -6.69709     0.77186     0.66909    -0.04879
  largest force 44.7 meV/Å
point 7
DAV:  14    -0.181264804982E+03   -0.41004E-07   -0.53015E-07  2880   0.129E-02
   1 F= -.18126480E+03 E0= -.18126480E+03  d E =-.976855E-16
  in kB      -7.10576    -4.11951    -6.32467     0.26340     0.31209    -0.06379
  largest force 7.3 meV/Å
point 8
DAV:  14    -0.181264794425E+03   -0.53788E-07   -0.20465E-07  2880   0.619E-03
   1 F= -.18126479E+03 E0= -.18126479E+03  d E =-.111515E-15
  in kB      -7.01133    -4.03579    -6.26682     0.26260     0.34856    -0.03762
  largest force 9.4 meV/Å
point 9
DAV:  14    -0.181264812058E+03   -0.33466E-07   -0.13792E-07  2880   0.560E-03
   1 F= -.18126481E+03 E0= -.18126481E+03  d E =-.131429E-15
  in kB      -7.13987    -4.15420    -6.26731     0.25450     0.35674    -0.04186
  largest force 6.0 meV/Å
point 10
DAV:  14    -0.181264812103E+03   -0.12224E-08   -0.95844E-09  2616   0.138E-03
   1 F= -.18126481E+03 E0= -.18126481E+03  d E =-.131900E-15
  in kB      -7.14852    -4.16355    -6.27624     0.25484     0.35788    -0.04362
  largest force 6.1 meV/Å
```

The last point's cell, positions and forces are:

```
  volume of cell :      285.77
      direct lattice vectors                 reciprocal lattice vectors
     4.795238100  0.003387700  0.005243400     0.208534417  0.002834995  0.003474208
    -0.069972200  5.157882700 -0.008911500    -0.000171219  0.193929740  0.031289117
    -0.167187100 -1.864756200 11.556831700    -0.000094745  0.000148253  0.086551457

 POSITION                                       TOTAL-FORCE (eV/Angst)
 -----------------------------------------------------------------------------------
      3.32538      0.26543      1.60388         0.000466     -0.001956      0.001433
      1.23270      3.03109      9.94928        -0.000466      0.001956     -0.001433
      3.63244      2.36286     10.86311         0.001451     -0.002567      0.000259
      0.92564      0.93365      0.69005        -0.001451      0.002567     -0.000259
      2.86284     -0.40237     10.92464        -0.000034      0.005898     -0.001362
      1.69524      3.69888      0.62853         0.000034     -0.005898      0.001362
      2.99074      2.73883      6.23131         0.001794     -0.003125     -0.000190
      1.56734      0.55768      5.32185        -0.001794      0.003125      0.000190
      3.72798     -0.07033      6.27583         0.002568      0.003614      0.001716
      0.83010      3.36684      5.27733        -0.002568     -0.003614     -0.001716
      2.90013      4.06555      4.18624         0.001134     -0.001007      0.001587
      1.65794     -0.76903      7.36692        -0.001134      0.001007     -0.001587
      0.44283      0.69720      9.95497        -0.001696      0.000120     -0.000580
      4.11525      2.59932      1.59819         0.001696     -0.000120      0.000580
      0.61107      1.81023      7.68659         0.001670     -0.003473     -0.001288
      3.94701      1.48629      3.86657        -0.001670      0.003473      0.001288
      3.97880      3.60552      8.73331         0.001356     -0.003233     -0.004960
      0.57927     -0.30901      2.81985        -0.001356      0.003233      0.004960
      3.10219      1.20301      8.63274         0.001130     -0.003597     -0.002907
      1.45589      2.09350      2.92043        -0.001130      0.003597      0.002907
      0.04824      1.29258      2.42732         0.000805     -0.001725     -0.005069
      4.50984      2.00394      9.12584        -0.000805      0.001725      0.005069
      2.31403     -0.93068      5.78104        -0.000000     -0.000000      0.000000
      2.39762      0.00169      0.00262        -0.000000     -0.000000      0.000000
 -----------------------------------------------------------------------------------
    total drift:                                0.000000      0.000000     -0.000000
```

Strain 3 is ε₃ = 1%.

```
point 1
DAV:  33    -0.181247443777E+03    0.10643E-05   -0.22741E-06  4312   0.228E-02
   1 F= -.18124744E+03 E0= -.18124744E+03  d E =-.887705E-15
  in kB     -17.18372   -15.16978   -31.19184     0.54219    -0.21767     3.02606
  largest force 401.2 meV/Å
point 2
DAV:  13    -0.181265029033E+03    0.38389E-06   -0.21782E-06  3320   0.194E-02
   1 F= -.18126503E+03 E0= -.18126503E+03  d E =-.263777E-16
  in kB     -10.01755    -9.43235   -10.99161     0.04190    -0.55783     0.23375
  largest force 38.5 meV/Å
point 3
DAV:  10    -0.181265461963E+03    0.50539E-06   -0.82002E-06  6440   0.314E-02
   1 F= -.18126546E+03 E0= -.18126546E+03  d E =-.571563E-16
  in kB      -9.10485    -8.64773    -9.81181    -0.15312    -0.08180    -0.24722
  largest force 19.1 meV/Å
point 4
DAV:   9    -0.181265475585E+03    0.27362E-06   -0.91094E-06  7448   0.360E-02
   1 F= -.18126548E+03 E0= -.18126548E+03  d E =-.363576E-16
  in kB      -9.18959    -8.81086   -10.24916    -0.13023    -0.04187    -0.11525
  largest force 15.4 meV/Å
point 5
DAV:  14    -0.181265655269E+03    0.71632E-08   -0.22269E-07  2880   0.794E-03
   1 F= -.18126566E+03 E0= -.18126566E+03  d E =-.247482E-16
  in kB      -9.57642    -9.06958   -10.93563    -0.10753    -0.28929    -0.22222
  largest force 7.8 meV/Å
point 6
DAV:  14    -0.181265679005E+03   -0.85856E-07   -0.20923E-07  2880   0.745E-03
   1 F= -.18126568E+03 E0= -.18126568E+03  d E =-.193973E-16
  in kB      -9.26094    -8.94817   -11.00784    -0.17314    -0.19508    -0.23063
  largest force 4.3 meV/Å
point 7
DAV:  14    -0.181265685831E+03   -0.45839E-08   -0.12565E-07  2880   0.448E-03
   1 F= -.18126569E+03 E0= -.18126569E+03  d E =-.305124E-16
  in kB      -9.48321    -9.00783   -10.85368    -0.15916    -0.20035    -0.26518
  largest force 2.4 meV/Å
point 8
DAV:  14    -0.181265658984E+03   -0.12209E-07   -0.15283E-07  2832   0.549E-03
   1 F= -.18126566E+03 E0= -.18126566E+03  d E =-.332029E-16
  in kB      -9.53108    -8.97915   -10.73054    -0.15118    -0.20462    -0.22958
  largest force 4.0 meV/Å
point 9
DAV:  14    -0.181265682581E+03   -0.27620E-07   -0.13215E-07  2760   0.518E-03
   1 F= -.18126568E+03 E0= -.18126568E+03  d E =-.275582E-16
  in kB      -9.46563    -8.99846   -10.73022    -0.14479    -0.20746    -0.23557
  largest force 2.1 meV/Å
point 10
DAV:  14    -0.181265682632E+03   -0.32742E-10   -0.11092E-08  2544   0.168E-03
   1 F= -.18126568E+03 E0= -.18126568E+03  d E =-.276533E-16
  in kB      -9.47823    -9.01307   -10.74268    -0.14433    -0.20759    -0.23635
  largest force 1.3 meV/Å
```

The last point's cell, positions and forces are:

```
  volume of cell :      291.54
      direct lattice vectors                 reciprocal lattice vectors
     4.795238100  0.003421900  0.005295800     0.208534417  0.002806645  0.003439810
    -0.069972200  5.209982500 -0.009000600    -0.000171218  0.191990444  0.030979324
    -0.167187100 -1.883592100 11.672400000    -0.000094745  0.000146771  0.085694511

 POSITION                                       TOTAL-FORCE (eV/Angst)
 -----------------------------------------------------------------------------------
      3.33675      0.26179      1.60039        -0.000534      0.000606      0.000710
      1.22133      3.06803     10.06831         0.000534     -0.000606     -0.000710
      3.62136      2.38527     10.96740         0.000582      0.001106     -0.000319
      0.93672      0.94454      0.70130        -0.000582     -0.001106      0.000319
      2.86551     -0.42327     11.03653        -0.000720      0.000031     -0.000545
      1.69257      3.75308      0.63216         0.000720     -0.000031      0.000545
      2.99163      2.78358      6.29661        -0.000265     -0.000930     -0.000575
      1.56645      0.54623      5.37208         0.000265      0.000930      0.000575
      3.72178     -0.07364      6.34230         0.000448     -0.000360     -0.000386
      0.83630      3.40345      5.32640        -0.000448      0.000360      0.000386
      2.91131      4.10681      4.24842        -0.000006     -0.000031     -0.000408
      1.64677     -0.77700      7.42028         0.000006      0.000031      0.000408
      0.44435      0.72562     10.06804        -0.000267      0.000518      0.000681
      4.11372      2.60420      1.60065         0.000267     -0.000518     -0.000681
      0.62212      1.83897      7.79911        -0.000621     -0.001049      0.000116
      3.93596      1.49084      3.86958         0.000621      0.001049     -0.000116
      3.97194      3.62678      8.83459        -0.000000     -0.000635     -0.000784
      0.58614     -0.29697      2.83411         0.000000      0.000635      0.000784
      3.11279      1.21639      8.73083         0.000083     -0.000670      0.000376
      1.44529      2.11343      2.93786        -0.000083      0.000670     -0.000376
      0.04715      1.30046      2.43540        -0.000157     -0.000250      0.000603
      4.51093      2.02935      9.23330         0.000157      0.000250     -0.000603
      2.31403     -0.94009      5.83885         0.000000      0.000000      0.000000
      2.39762      0.00171      0.00265         0.000000      0.000000      0.000000
 -----------------------------------------------------------------------------------
    total drift:                                0.000000     -0.000000      0.000000
```

Strain 3 reversed is ε₃ = −1%.

```
point 1
DAV:  32    -0.181245310465E+03   -0.29423E-06   -0.70321E-06  5504   0.582E-02
   1 F= -.18124531E+03 E0= -.18124531E+03  d E =-.700476E-20
  in kB       2.12728     0.25167    17.69013    -0.69366     0.40526    -3.48438
  largest force 443.2 meV/Å
point 2
DAV:  20    -0.181262393895E+03    0.98630E-06   -0.92757E-07  2944   0.260E-02
   1 F= -.18126239E+03 E0= -.18126239E+03  d E =-.110035E-18
  in kB      -6.15089    -5.50500    -2.78816    -0.22222     0.21738    -0.80067
  largest force 59.2 meV/Å
point 3
DAV:  14    -0.181258239321E+03   -0.17699E-06   -0.49095E-06  4520   0.223E-02
   1 F= -.18125824E+03 E0= -.18125824E+03  d E =-.396192E-16
  in kB      -8.06483    -8.50763    -8.22412     0.15539     0.91474     1.76326
  largest force 127.8 meV/Å
point 4
DAV:  13    -0.181264604261E+03    0.10297E-05   -0.16862E-06  2912   0.242E-02
   1 F= -.18126460E+03 E0= -.18126460E+03  d E =-.253678E-18
  in kB      -6.09014    -6.15345    -3.72156     0.13670     0.26117     0.12038
  largest force 10.7 meV/Å
point 5
DAV:  14    -0.181264710987E+03    0.13682E-07   -0.20278E-07  2880   0.781E-03
   1 F= -.18126471E+03 E0= -.18126471E+03  d E =-.358974E-18
  in kB      -6.34272    -6.24070    -4.20937     0.04049     0.23939     0.20332
  largest force 6.2 meV/Å
point 6
DAV:  14    -0.181264743107E+03    0.31447E-07   -0.30755E-07  2880   0.739E-03
   1 F= -.18126474E+03 E0= -.18126474E+03  d E =-.255377E-18
  in kB      -6.54429    -6.41039    -4.56424     0.04523     0.17835     0.25709
  largest force 7.3 meV/Å
point 7
DAV:  14    -0.181264753938E+03   -0.81600E-08   -0.80045E-08  2880   0.423E-03
   1 F= -.18126475E+03 E0= -.18126475E+03  d E =-.296134E-18
  in kB      -6.44379    -6.33404    -4.34111     0.06666     0.20209     0.25363
  largest force 3.3 meV/Å
point 8
DAV:  14    -0.181264758463E+03   -0.26146E-07   -0.16537E-07  2856   0.685E-03
   1 F= -.18126476E+03 E0= -.18126476E+03  d E =-.231670E-18
  in kB      -6.35653    -6.29039    -4.16130     0.08775     0.19168     0.19212
  largest force 1.7 meV/Å
point 9
DAV:  14    -0.181264758500E+03    0.35143E-08   -0.12540E-08  2544   0.166E-03
   1 F= -.18126476E+03 E0= -.18126476E+03  d E =-.231641E-18
  in kB      -6.37293    -6.31097    -4.18034     0.08882     0.19156     0.19104
  largest force 2.1 meV/Å
```

The last point's cell, positions and forces are:

```
  volume of cell :      285.77
      direct lattice vectors                 reciprocal lattice vectors
     4.795238100  0.003421900  0.005191000     0.208534416  0.002806645  0.003509301
    -0.069972200  5.209982500 -0.008822400    -0.000171219  0.191990444  0.031605169
    -0.167187100 -1.883592100 11.441263400    -0.000094746  0.000146771  0.087425714

 POSITION                                       TOTAL-FORCE (eV/Angst)
 -----------------------------------------------------------------------------------
      3.32102      0.28139      1.60118         0.000189      0.000456     -0.000200
      1.23705      3.04843      9.83645        -0.000189     -0.000456      0.000200
      3.63529      2.39024     10.76040        -0.000176      0.000266      0.000031
      0.92279      0.93957      0.67723         0.000176     -0.000266     -0.000031
      2.85937     -0.42291     10.79959        -0.000005      0.000437      0.000021
      1.69871      3.75273      0.63804         0.000005     -0.000437     -0.000021
      2.98357      2.77455      6.16240         0.000430     -0.000157      0.001216
      1.57451      0.55526      5.27523        -0.000430      0.000157     -0.001216
      3.73324     -0.08891      6.21925         0.000176      0.000922     -0.000175
      0.82484      3.41872      5.21839        -0.000176     -0.000922      0.000175
      2.89627      4.11371      4.12663         0.001143     -0.000844     -0.000785
      1.66181     -0.78390      7.31100        -0.001143      0.000844      0.000785
      0.43929      0.71445      9.85907        -0.000418     -0.000374      0.002041
      4.11879      2.61536      1.57856         0.000418      0.000374     -0.002041
      0.60837      1.81778      7.58559         0.001885     -0.000247     -0.000711
      3.94970      1.51204      3.85204        -0.001885      0.000247      0.000711
      3.98284      3.62148      8.62884        -0.000278     -0.000142     -0.000317
      0.57524     -0.29166      2.80880         0.000278      0.000142      0.000317
      3.09959      1.21767      8.53676        -0.000374     -0.000662      0.000194
      1.45849      2.11215      2.90087         0.000374      0.000662     -0.000194
      0.04935      1.31076      2.41317         0.000787      0.000196      0.001033
      4.50873      2.01906      9.02447        -0.000787     -0.000196     -0.001033
      2.31403     -0.94009      5.72323         0.000000     -0.000000      0.000000
      2.39762      0.00171      0.00260         0.000000     -0.000000      0.000000
 -----------------------------------------------------------------------------------
    total drift:                                0.000000      0.000000     -0.000000
```

Strain 4 is ε₄ = 1.5%.

```
point 1
DAV:  40    -0.181251217940E+03   -0.32542E-06   -0.24600E-06  3448   0.194E-02
   1 F= -.18125122E+03 E0= -.18125122E+03  d E =-.341994E-22
  in kB     -10.26859    -0.47637    -8.27673    -2.54487   -12.62135     0.97585
  largest force 303.3 meV/Å
point 2
DAV:  12    -0.181262667210E+03   -0.51748E-06   -0.13642E-06  3016   0.187E-02
   1 F= -.18126267E+03 E0= -.18126267E+03  d E =-.527592E-12
  in kB      -6.15541    -7.04374    -8.64237    -1.03485    -1.86131     0.30519
  largest force 56.8 meV/Å
point 3
DAV:  13    -0.181258723838E+03   -0.59876E-06   -0.12733E-06  2880   0.221E-02
   1 F= -.18125872E+03 E0= -.18125872E+03  d E =-.521630E-23
  in kB      -9.54256   -10.98520    -7.90399     0.75629    -0.39400    -1.50031
  largest force 91.7 meV/Å
point 4
DAV:  12    -0.181264540499E+03   -0.44301E-06   -0.30977E-06  3632   0.203E-02
   1 F= -.18126454E+03 E0= -.18126454E+03  d E =-.157714E-12
  in kB      -6.80418    -7.81385    -7.76819    -0.20189    -2.78308     0.04398
  largest force 15.4 meV/Å
point 5
DAV:  14    -0.181264686882E+03   -0.38232E-07   -0.21495E-07  2880   0.681E-03
   1 F= -.18126469E+03 E0= -.18126469E+03  d E =-.321310E-12
  in kB      -7.51738    -8.17194    -7.70882    -0.08751    -2.33219    -0.52516
  largest force 6.2 meV/Å
point 6
DAV:  14    -0.181264775374E+03    0.24505E-07   -0.17368E-07  2880   0.687E-03
   1 F= -.18126478E+03 E0= -.18126478E+03  d E =-.255017E-12
  in kB      -7.43439    -8.21558    -7.80071    -0.09719    -2.39431    -0.32288
  largest force 4.5 meV/Å
point 7
DAV:  14    -0.181264795598E+03   -0.95315E-08   -0.17432E-07  2856   0.613E-03
   1 F= -.18126480E+03 E0= -.18126480E+03  d E =-.211549E-12
  in kB      -7.48475    -7.95924    -7.83812    -0.11332    -2.55961    -0.24479
  largest force 3.2 meV/Å
point 8
DAV:  14    -0.181264802987E+03   -0.20507E-07   -0.17327E-07  2808   0.588E-03
   1 F= -.18126480E+03 E0= -.18126480E+03  d E =-.251972E-12
  in kB      -7.40688    -8.04694    -7.85387    -0.12704    -2.52216    -0.23832
  largest force 2.2 meV/Å
point 9
DAV:  14    -0.181264802341E+03    0.55516E-08   -0.13607E-07  2760   0.585E-03
   1 F= -.18126480E+03 E0= -.18126480E+03  d E =-.215344E-12
  in kB      -7.40404    -8.09136    -7.81912    -0.09438    -2.48740    -0.25059
  largest force 3.7 meV/Å
point 10
DAV:  14    -0.181264802358E+03    0.22155E-08   -0.89140E-09  2568   0.107E-03
   1 F= -.18126480E+03 E0= -.18126480E+03  d E =-.214089E-12
  in kB      -7.41248    -8.10008    -7.82748    -0.09457    -2.48715    -0.25073
  largest force 1.4 meV/Å
```

The last point's cell, positions and forces are:

```
  volume of cell :      288.64
      direct lattice vectors                 reciprocal lattice vectors
     4.795238100  0.003461200  0.005269100     0.208534417  0.002780745  0.003453353
    -0.069972200  5.209915700  0.030163400    -0.000171218  0.191766561  0.029850868
    -0.167187100 -1.796915900 11.542704800    -0.000094746 -0.000502394  0.086555224

 POSITION                                       TOTAL-FORCE (eV/Angst)
 -----------------------------------------------------------------------------------
      3.32934      0.27722      1.59977        -0.000365      0.000075      0.000213
      1.22874      3.13924      9.97836         0.000365     -0.000075     -0.000213
      3.62677      2.47550     10.88470         0.000071      0.000669     -0.000295
      0.93131      0.94096      0.69344        -0.000071     -0.000669      0.000295
      2.85914     -0.33610     10.90163        -0.000194     -0.000091     -0.000388
      1.69894      3.75256      0.67650         0.000194      0.000091      0.000388
      2.98959      2.82305      6.26110        -0.000744     -0.000649      0.000034
      1.56849      0.59341      5.31704         0.000744      0.000649     -0.000034
      3.72803     -0.03591      6.26904         0.000667     -0.000294      0.000315
      0.83005      3.45237      5.30910        -0.000667      0.000294     -0.000315
      2.89864      4.14899      4.21790         0.000125     -0.000681     -0.000718
      1.65944     -0.73253      7.36024        -0.000125      0.000681      0.000718
      0.43758      0.80208      9.99319        -0.000320      0.000138      0.000006
      4.12050      2.61438      1.58495         0.000320     -0.000138     -0.000006
      0.61714      1.89599      7.71805         0.000193     -0.000438     -0.000307
      3.94094      1.52047      3.86009        -0.000193      0.000438      0.000307
      3.98416      3.70462      8.75031        -0.000808     -0.000937     -0.000691
      0.57392     -0.28816      2.82783         0.000808      0.000937      0.000691
      3.10588      1.29838      8.65361         0.000409     -0.001228      0.000295
      1.45220      2.11808      2.92453        -0.000409      0.001228     -0.000295
      0.04860      1.31308      2.42644        -0.000989     -0.000480      0.000589
      4.50948      2.10338      9.15170         0.000989      0.000480     -0.000589
      2.31403     -0.89673      5.77399        -0.000000      0.000000      0.000000
      2.39762      0.00173      0.00263         0.000000      0.000000      0.000000
 -----------------------------------------------------------------------------------
    total drift:                               -0.000000      0.000000     -0.000000
```

Strain 4 reversed is ε₄ = −1.5%.

```
point 1
DAV:  27    -0.181250956508E+03    0.17776E-06   -0.67404E-06  5752   0.344E-02
   1 F= -.18125096E+03 E0= -.18125096E+03  d E =-.102835E-12
  in kB      -5.76132   -15.18377    -7.28496     2.41364    12.57882    -0.94457
  largest force 287.4 meV/Å
point 2
DAV:  11    -0.181264032159E+03    0.95026E-06   -0.22084E-06  3248   0.192E-02
   1 F= -.18126403E+03 E0= -.18126403E+03  d E =-.111062E-10
  in kB      -8.42288    -8.15523    -7.23908     0.91836     2.46723    -0.04337
  largest force 36.1 meV/Å
point 3
DAV:  10    -0.181264147593E+03    0.36756E-06   -0.21208E-06  3264   0.189E-02
   1 F= -.18126415E+03 E0= -.18126415E+03  d E =-.657296E-88
  in kB      -8.29791    -6.83880    -6.96401    -0.05167     2.28944     0.38034
  largest force 13.8 meV/Å
point 4
DAV:  10    -0.181264469648E+03    0.22903E-06   -0.24507E-06  3552   0.172E-02
   1 F= -.18126447E+03 E0= -.18126447E+03  d E =-.166538E-23
  in kB      -8.17389    -7.12077    -7.35234    -0.02140     2.60800     0.28428
  largest force 5.2 meV/Å
point 5
DAV:  14    -0.181264229405E+03   -0.62631E-07   -0.55139E-07  2880   0.118E-02
   1 F= -.18126423E+03 E0= -.18126423E+03  d E =-.322322E-23
  in kB      -8.38368    -7.47079    -7.61032     0.11768     2.67437     0.06537
  largest force 7.0 meV/Å
point 6
DAV:  14    -0.181264467164E+03   -0.49647E-07   -0.27064E-07  2880   0.806E-03
   1 F= -.18126447E+03 E0= -.18126447E+03  d E =-.235063E-23
  in kB      -8.19311    -7.31560    -7.32134     0.09263     2.66766     0.20692
  largest force 5.7 meV/Å
point 7
DAV:  14    -0.181264463412E+03   -0.12515E-07   -0.10612E-07  2880   0.507E-03
   1 F= -.18126446E+03 E0= -.18126446E+03  d E =-.340083E-23
  in kB      -8.43098    -7.49696    -7.33898     0.19717     2.67524     0.13944
  largest force 6.9 meV/Å
point 8
DAV:  14    -0.181264493658E+03   -0.11834E-07   -0.14310E-07  2880   0.667E-03
   1 F= -.18126449E+03 E0= -.18126449E+03  d E =-.197210E-23
  in kB      -8.29876    -7.30045    -7.35488     0.07262     2.61968     0.25574
  largest force 1.6 meV/Å
point 9
DAV:  14    -0.181264493713E+03    0.39654E-09   -0.90416E-09  2664   0.158E-03
   1 F= -.18126449E+03 E0= -.18126449E+03  d E =-.198523E-23
  in kB      -8.29828    -7.30175    -7.35532     0.07225     2.62016     0.25755
  largest force 1.7 meV/Å
```

The last point's cell, positions and forces are:

```
  volume of cell :      288.64
      direct lattice vectors                 reciprocal lattice vectors
     4.795238100  0.003382600  0.005217700     0.208534417  0.002832861  0.003495455
    -0.069972200  5.210049300 -0.047986400    -0.000171219  0.192235927  0.032730886
    -0.167187100 -1.970268300 11.570958600    -0.000094745  0.000795952  0.086557427

 POSITION                                       TOTAL-FORCE (eV/Angst)
 -----------------------------------------------------------------------------------
      3.32613      0.26630      1.60331         0.000890     -0.000294     -0.000878
      1.23195      2.97686      9.92488        -0.000890      0.000294      0.000878
      3.63219      2.30423     10.84286        -0.000337     -0.000772     -0.000292
      0.92588      0.93894      0.68533         0.000337      0.000772      0.000292
      2.86319     -0.50826     10.93614         0.000051      0.000099      0.000523
      1.69489      3.75143      0.59205        -0.000051     -0.000099     -0.000523
      2.98828      2.73594      6.19684        -0.000323     -0.000341      0.000159
      1.56980      0.50722      5.33135         0.000323      0.000341     -0.000159
      3.72761     -0.12504      6.28809        -0.000185     -0.000444      0.000733
      0.83047      3.36820      5.24009         0.000185      0.000444     -0.000733
      2.90473      4.07121      4.15532        -0.000148      0.000487     -0.000755
      1.65335     -0.82805      7.37287         0.000148     -0.000487      0.000755
      0.44337      0.63924      9.93369         0.000549      0.000493      0.000264
      4.11471      2.60392      1.59450        -0.000549     -0.000493     -0.000264
      0.61289      1.76014      7.66549        -0.000203      0.000376      0.001005
      3.94519      1.48302      3.86270         0.000203     -0.000376     -0.001005
      3.97394      3.54709      8.71166        -0.000670     -0.000882      0.001267
      0.58414     -0.30393      2.81653         0.000670      0.000882     -0.001267
      3.10463      1.14155      8.61361         0.000809     -0.000437      0.000918
      1.45345      2.10161      2.91458        -0.000809      0.000437     -0.000918
      0.04747      1.29564      2.42314         0.000363     -0.000424     -0.000347
      4.51061      1.94753      9.10505        -0.000363      0.000424      0.000347
      2.31403     -0.98344      5.78809        -0.000000     -0.000000     -0.000000
      2.39762      0.00169      0.00261        -0.000000     -0.000000      0.000000
 -----------------------------------------------------------------------------------
    total drift:                                0.000000      0.000000     -0.000000
```

Strain 5 is ε₅ = 1.5%.

```
point 1
DAV:  31    -0.181247363866E+03   -0.59395E-06   -0.10502E-05  6408   0.305E-02
   1 F= -.18124736E+03 E0= -.18124736E+03  d E =-.573028E-13
  in kB      -9.28071   -10.03823    -2.26975    -2.18394     1.10712   -15.53818
  largest force 355.5 meV/Å
point 2
DAV:  11    -0.181263289833E+03   -0.79514E-06   -0.10265E-05  7360   0.325E-02
   1 F= -.18126329E+03 E0= -.18126329E+03  d E =-.255268E-12
  in kB      -7.27518    -8.50185    -7.14183    -0.73363     0.20547    -2.50584
  largest force 53.0 meV/Å
point 3
DAV:  14    -0.181260849982E+03   -0.50571E-06   -0.77830E-07  2880   0.155E-02
   1 F= -.18126085E+03 E0= -.18126085E+03  d E =-.444373E-12
  in kB      -9.66957    -7.14918    -8.35469     0.42035    -0.75306    -0.23034
  largest force 66.2 meV/Å
point 4
DAV:  13    -0.181265295794E+03    0.62598E-06   -0.53700E-07  2896   0.174E-02
   1 F= -.18126530E+03 E0= -.18126530E+03  d E =-.178467E-12
  in kB      -7.93837    -7.55107    -7.74330    -0.18961    -0.29880    -2.13927
  largest force 10.0 meV/Å
point 5
DAV:  14    -0.181265303327E+03    0.10805E-08   -0.19180E-07  2880   0.580E-03
   1 F= -.18126530E+03 E0= -.18126530E+03  d E =-.249193E-12
  in kB      -7.95782    -7.63994    -7.83459    -0.20624    -0.16286    -2.26983
  largest force 3.6 meV/Å
point 6
DAV:  14    -0.181265324965E+03   -0.11507E-07   -0.26586E-07  2856   0.754E-03
   1 F= -.18126532E+03 E0= -.18126532E+03  d E =-.298343E-12
  in kB      -8.20682    -7.71766    -7.91964    -0.21937    -0.20844    -2.25386
  largest force 5.6 meV/Å
point 7
DAV:  14    -0.181265317060E+03   -0.19354E-07   -0.86207E-08  2880   0.470E-03
   1 F= -.18126532E+03 E0= -.18126532E+03  d E =-.155972E-12
  in kB      -8.07218    -7.66749    -8.01340    -0.21393    -0.26329    -2.22039
  largest force 2.9 meV/Å
point 8
DAV:  14    -0.181265324378E+03   -0.14046E-07   -0.96465E-08  2856   0.478E-03
   1 F= -.18126532E+03 E0= -.18126532E+03  d E =-.223778E-12
  in kB      -8.12877    -7.62874    -7.84488    -0.19006    -0.20558    -2.26552
  largest force 4.0 meV/Å
point 9
DAV:  14    -0.181265335971E+03   -0.17757E-07   -0.21314E-07  2760   0.683E-03
   1 F= -.18126534E+03 E0= -.18126534E+03  d E =-.240824E-12
  in kB      -8.11907    -7.66459    -7.88313    -0.20720    -0.23848    -2.28063
  largest force 2.0 meV/Å
point 10
DAV:  14    -0.181265336021E+03    0.38126E-08   -0.16561E-08  2592   0.200E-03
   1 F= -.18126534E+03 E0= -.18126534E+03  d E =-.241754E-12
  in kB      -8.13251    -7.68144    -7.89790    -0.20718    -0.23903    -2.28034
  largest force 1.4 meV/Å
```

The last point's cell, positions and forces are:

```
  volume of cell :      288.64
      direct lattice vectors                 reciprocal lattice vectors
     4.795277400  0.003421900  0.041207700     0.208520090  0.002806644  0.001910308
    -0.070039000  5.209982500 -0.009436300    -0.000405910  0.191990444  0.031292161
    -0.080510900 -1.883592100 11.555577800    -0.000743923  0.000146771  0.086557036

 POSITION                                       TOTAL-FORCE (eV/Angst)
 -----------------------------------------------------------------------------------
      3.32133      0.27297      1.62490         0.000206     -0.000287      0.000253
      1.32340      3.05684      9.96245        -0.000206      0.000287     -0.000253
      3.71843      2.38597     10.89223        -0.000405     -0.000363     -0.000181
      0.92630      0.94384      0.69512         0.000405      0.000363      0.000181
      2.95388     -0.42397     10.93782         0.000369     -0.000205     -0.000508
      1.69084      3.75378      0.64953        -0.000369      0.000205      0.000508
      3.03893      2.78562      6.25458         0.000191      0.000217     -0.000409
      1.60580      0.54419      5.33277        -0.000191     -0.000217      0.000409
      3.77182     -0.07271      6.28077        -0.000123     -0.000016      0.000509
      0.87291      3.40253      5.30658         0.000123      0.000016     -0.000509
      2.93390      4.09789      4.20017         0.000196      0.000725     -0.000072
      1.71083     -0.76808      7.38718        -0.000196     -0.000725      0.000072
      0.53696      0.71806      9.96647         0.000358      0.000303      0.000651
      4.10777      2.61175      1.62088        -0.000358     -0.000303     -0.000651
      0.72091      1.82557      7.69590         0.000764      0.000081      0.000295
      3.92382      1.50424      3.89145        -0.000764     -0.000081     -0.000295
      4.07454      3.61949      8.75980        -0.000545     -0.000684     -0.000309
      0.57019     -0.28968      2.82754         0.000545      0.000684      0.000309
      3.20868      1.21178      8.66019         0.000593     -0.001328     -0.000003
      1.43605      2.11803      2.92716        -0.000593      0.001328      0.000003
      0.03674      1.30839      2.42384         0.000515      0.000303     -0.000207
      4.60799      2.02142      9.16351        -0.000515     -0.000303      0.000207
      2.35738     -0.94009      5.79839        -0.000000      0.000000     -0.000000
      2.39764      0.00171      0.02060        -0.000000      0.000000     -0.000000
 -----------------------------------------------------------------------------------
    total drift:                               -0.000000     -0.000000      0.000000
```

Strain 5 reversed is ε₅ = −1.5%.

```
point 1
DAV:  36    -0.181247541336E+03    0.51920E-06   -0.71621E-06  5528   0.185E-02
   1 F= -.18124754E+03 E0= -.18124754E+03  d E =-.305165E-23
  in kB      -6.18234    -5.33709   -12.48055     2.12043    -0.82697    15.36360
  largest force 335.6 meV/Å
point 2
DAV:  11    -0.181262910084E+03   -0.17139E-06   -0.11832E-05  7856   0.378E-02
   1 F= -.18126291E+03 E0= -.18126291E+03  d E =-.180693E-23
  in kB      -8.15382    -6.85123    -8.73058     0.72797    -0.06654     2.23550
  largest force 51.7 meV/Å
point 3
DAV:  13    -0.181262768368E+03   -0.18298E-06   -0.39642E-06  4776   0.174E-02
   1 F= -.18126277E+03 E0= -.18126277E+03  d E =-.318238E-23
  in kB      -6.58872    -7.92309    -5.25001    -0.12587     0.49213     0.30575
  largest force 66.3 meV/Å
point 4
DAV:  13    -0.181264895004E+03   -0.55752E-06   -0.26306E-06  3904   0.235E-02
   1 F= -.18126490E+03 E0= -.18126490E+03  d E =-.481836E-23
  in kB      -7.58332    -7.13892    -7.09843     0.21169     0.08593     1.75927
  largest force 8.4 meV/Å
point 5
DAV:  14    -0.181265104485E+03   -0.30414E-08   -0.36394E-07  2880   0.102E-02
   1 F= -.18126510E+03 E0= -.18126510E+03  d E =-.177980E-23
  in kB      -7.81796    -7.55413    -7.07399     0.26473     0.16275     2.31844
  largest force 8.2 meV/Å
point 6
DAV:  14    -0.181262054688E+03   -0.81014E-07   -0.56427E-07  2880   0.116E-02
   1 F= -.18126205E+03 E0= -.18126205E+03  d E =-.920155E-11
  in kB      -8.33317    -8.98837    -7.55928     0.51066     0.33581     4.44901
  largest force 38.7 meV/Å
point 7
DAV:  14    -0.181265193161E+03   -0.73775E-07   -0.64131E-07  2880   0.115E-02
   1 F= -.18126519E+03 E0= -.18126519E+03  d E =-.559276E-88
  in kB      -7.87555    -7.86489    -7.35760     0.37006     0.18361     2.82805
  largest force 8.1 meV/Å
point 8
DAV:  14    -0.181265255070E+03   -0.85201E-08   -0.18699E-07  2880   0.755E-03
   1 F= -.18126526E+03 E0= -.18126526E+03  d E =-.510608E-88
  in kB      -7.88337    -7.95836    -7.55742     0.34704     0.19237     2.76623
  largest force 10.0 meV/Å
point 9
DAV:  14    -0.181265321935E+03   -0.64749E-07   -0.26095E-07  2880   0.794E-03
   1 F= -.18126532E+03 E0= -.18126532E+03  d E =-.303283E-23
  in kB      -7.58256    -7.71221    -7.13042     0.28160     0.23225     2.26716
  largest force 4.1 meV/Å
point 10
DAV:  14    -0.181265321460E+03   -0.37999E-07   -0.19022E-07  2880   0.690E-03
   1 F= -.18126532E+03 E0= -.18126532E+03  d E =-.286556E-23
  in kB      -7.52713    -7.65160    -7.17902     0.27274     0.22543     2.33879
  largest force 3.8 meV/Å
point 11
DAV:  14    -0.181265325289E+03    0.22032E-07   -0.14636E-07  2784   0.580E-03
   1 F= -.18126533E+03 E0= -.18126533E+03  d E =-.250794E-87
  in kB      -7.59500    -7.69497    -7.22800     0.29362     0.19531     2.42356
  largest force 2.4 meV/Å
point 12
DAV:  14    -0.181265325243E+03    0.40018E-10   -0.65503E-09  2520   0.141E-03
   1 F= -.18126533E+03 E0= -.18126533E+03  d E =-.249153E-87
  in kB      -7.59218    -7.68878    -7.22390     0.29275     0.19533     2.42378
  largest force 1.8 meV/Å
```

The last point's cell, positions and forces are:

```
  volume of cell :      288.64
      direct lattice vectors                 reciprocal lattice vectors
     4.795198800  0.003421900 -0.030720900     0.208572204  0.002806647  0.005038499
    -0.069905400  5.209982500 -0.008386700     0.000063454  0.191990444  0.031289593
    -0.253863300 -1.883592100 11.558085600     0.000554422  0.000146771  0.086555615

 POSITION                                       TOTAL-FORCE (eV/Angst)
 -----------------------------------------------------------------------------------
      3.33540      0.27247      1.57655         0.000746     -0.000351      0.000225
      1.13603      3.05735      9.94242        -0.000746      0.000351     -0.000225
      3.53881      2.39007     10.83565        -0.000322      0.000347      0.000113
      0.93262      0.93974      0.68333         0.000322     -0.000347     -0.000113
      2.76976     -0.42219     10.89716        -0.000663      0.000284      0.000299
      1.70167      3.75200      0.62182         0.000663     -0.000284     -0.000299
      2.94066      2.77339      6.20027        -0.000819      0.000216      0.000173
      1.53077      0.55643      5.31870         0.000819     -0.000216     -0.000173
      3.68296     -0.08782      6.27743         0.000397     -0.001147      0.000093
      0.78847      3.41764      5.24155        -0.000397      0.001147     -0.000093
      2.86923      4.12588      4.17275        -0.000445     -0.000689      0.000435
      1.60220     -0.79607      7.34623         0.000445      0.000689     -0.000435
      0.34567      0.71977      9.96451        -0.001111      0.001254     -0.000106
      4.12576      2.61004      1.55447         0.001111     -0.001254      0.000106
      0.51357      1.82641      7.69189        -0.001482      0.000421      0.000720
      3.95786      1.50341      3.82709         0.001482     -0.000421     -0.000720
      3.88162      3.62541      8.70214        -0.001258      0.000805      0.000243
      0.58981     -0.29560      2.81684         0.001258     -0.000805     -0.000243
      3.00518      1.21960      8.60656        -0.000327      0.000232     -0.000267
      1.46625      2.11021      2.91242         0.000327     -0.000232      0.000267
      0.05875      1.30571      2.42372         0.000433     -0.000071      0.001714
      4.41268      2.02410      9.09526        -0.000433      0.000071     -0.001714
      2.27067     -0.94009      5.76368        -0.000000     -0.000000      0.000000
      2.39760      0.00171     -0.01536        -0.000000     -0.000000     -0.000000
 -----------------------------------------------------------------------------------
    total drift:                                0.000000      0.000000      0.000000
```

Strain 6 is ε₆ = 1.5%.

```
point 1
DAV:  34    -0.181247228769E+03   -0.72580E-06   -0.55034E-06  4472   0.263E-02
   1 F= -.18124723E+03 E0= -.18124723E+03  d E =-.397561E-71
  in kB     -11.48657    -4.95030    -6.74254   -15.65914    -2.46826    -2.09790
  largest force 309.1 meV/Å
point 2
DAV:  11    -0.181264514303E+03    0.79685E-06   -0.20251E-06  3168   0.181E-02
   1 F= -.18126451E+03 E0= -.18126451E+03  d E =-.482583E-22
  in kB      -9.15235    -7.27777    -7.48941    -2.61861    -1.09380    -0.65320
  largest force 46.9 meV/Å
point 3
DAV:  11    -0.181264160584E+03    0.34496E-06   -0.15931E-06  2984   0.275E-02
   1 F= -.18126416E+03 E0= -.18126416E+03  d E =-.232816E-22
  in kB      -6.92956    -7.37434    -8.21129    -1.53185     0.37043     0.14045
  largest force 29.2 meV/Å
point 4
DAV:  10    -0.181265385803E+03    0.79403E-06   -0.34890E-06  4608   0.346E-02
   1 F= -.18126539E+03 E0= -.18126539E+03  d E =-.137352E-21
  in kB      -8.00739    -7.77824    -7.58352    -2.17987    -0.20791    -0.34463
  largest force 8.9 meV/Å
point 5
DAV:  14    -0.181265188368E+03   -0.15589E-07   -0.24752E-07  2880   0.690E-03
   1 F= -.18126519E+03 E0= -.18126519E+03  d E =-.198266E-21
  in kB      -7.81665    -8.17810    -7.98936    -2.10497     0.04406     0.21899
  largest force 10.0 meV/Å
point 6
DAV:  14    -0.181265458740E+03   -0.54642E-08   -0.17835E-07  2880   0.717E-03
   1 F= -.18126546E+03 E0= -.18126546E+03  d E =-.134330E-21
  in kB      -8.08994    -7.96915    -7.80336    -2.19298    -0.13561    -0.18960
  largest force 3.4 meV/Å
point 7
DAV:  14    -0.181265455031E+03    0.68394E-09   -0.16128E-07  2848   0.578E-03
   1 F= -.18126546E+03 E0= -.18126546E+03  d E =-.107538E-21
  in kB      -7.92806    -7.94933    -7.82218    -2.19593    -0.09315    -0.10092
  largest force 2.7 meV/Å
point 8
DAV:  14    -0.181265460374E+03   -0.58535E-08   -0.12932E-07  2832   0.599E-03
   1 F= -.18126546E+03 E0= -.18126546E+03  d E =-.132375E-21
  in kB      -8.02695    -7.94480    -7.82643    -2.19456    -0.11890    -0.16596
  largest force 1.8 meV/Å
point 9
DAV:  14    -0.181265460414E+03    0.15425E-08   -0.99555E-09  2624   0.127E-03
   1 F= -.18126546E+03 E0= -.18126546E+03  d E =-.132497E-21
  in kB      -8.03790    -7.95781    -7.83666    -2.19545    -0.11878    -0.16681
  largest force 1.3 meV/Å
```

The last point's cell, positions and forces are:

```
  volume of cell :      288.64
      direct lattice vectors                 reciprocal lattice vectors
     4.795263800  0.039386200  0.005243400     0.208525095  0.001242706  0.003474207
    -0.030897300  5.209457700 -0.008911500    -0.001611238  0.192002528  0.031289117
    -0.181314000 -1.884846000 11.556831700    -0.000095851  0.000147490  0.086551457

 POSITION                                       TOTAL-FORCE (eV/Angst)
 -----------------------------------------------------------------------------------
      3.32845      0.30148      1.60019         0.000145     -0.000052     -0.000616
      1.25460      3.06251      9.95297        -0.000145      0.000052      0.000616
      3.65654      2.40999     10.86490        -0.000186     -0.000170     -0.000193
      0.92652      0.95401      0.68826         0.000186      0.000170      0.000193
      2.84549     -0.40608     10.91500        -0.000029      0.000204      0.000252
      1.73756      3.77007      0.63816         0.000029     -0.000204     -0.000252
      3.02106      2.79591      6.22742         0.000719      0.000337     -0.000476
      1.56199      0.56809      5.32574        -0.000719     -0.000337      0.000476
      3.71997     -0.06294      6.28022         0.000245      0.000456     -0.000363
      0.86308      3.42694      5.27294        -0.000245     -0.000456      0.000363
      2.93427      4.12937      4.18633        -0.000552      0.000463     -0.000825
      1.64878     -0.76537      7.36684         0.000552     -0.000463      0.000825
      0.47085      0.71846      9.95919        -0.000742      0.000370      0.000750
      4.11221      2.64554      1.59397         0.000742     -0.000370     -0.000750
      0.64446      1.83586      7.69018         0.000452      0.000287      0.000175
      3.93860      1.52814      3.86298        -0.000452     -0.000287     -0.000175
      3.99941      3.65848      8.73585        -0.000213      0.000567      0.000437
      0.58364     -0.29448      2.81732         0.000213     -0.000567     -0.000437
      3.13757      1.24854      8.62892        -0.000277      0.000439      0.000200
      1.44549      2.11546      2.92424         0.000277     -0.000439     -0.000200
      0.04501      1.30437      2.42596        -0.000913      0.000813     -0.000379
      4.53804      2.05963      9.12720         0.000913     -0.000813      0.000379
      2.30697     -0.92273      5.78104        -0.000000     -0.000000      0.000000
      2.39763      0.01969      0.00262        -0.000000     -0.000000      0.000000
 -----------------------------------------------------------------------------------
    total drift:                                0.000000     -0.000000     -0.000000
```

Strain 6 reversed is ε₆ = −1.5%.

```
point 1
DAV:  38    -0.181247388335E+03    0.44786E-06   -0.12707E-06  3064   0.217E-02
   1 F= -.18124739E+03 E0= -.18124739E+03  d E =-.928410E-27
  in kB      -3.98292    -9.92865    -8.46314    15.67936     2.51295     2.23072
  largest force 326.3 meV/Å
point 2
DAV:  11    -0.181265086376E+03    0.17895E-07   -0.22282E-06  3248   0.205E-02
   1 F= -.18126509E+03 E0= -.18126509E+03  d E =-.891087E-14
  in kB      -6.83326    -7.94118    -7.70145     2.88559     0.88744     0.84156
  largest force 55.6 meV/Å
point 3
DAV:  11    -0.181265326997E+03    0.91908E-06   -0.23693E-06  3776   0.207E-02
   1 F= -.18126533E+03 E0= -.18126533E+03  d E =-.150352E-13
  in kB      -8.09206    -7.36071    -7.50068     2.13845    -0.07763     0.15715
  largest force 16.3 meV/Å
point 4
DAV:   8    -0.181265349220E+03    0.68387E-06   -0.27792E-06  3632   0.318E-02
   1 F= -.18126535E+03 E0= -.18126535E+03  d E =-.148797E-13
  in kB      -8.22447    -7.26133    -7.36660     2.18036    -0.09305    -0.03546
  largest force 10.0 meV/Å
point 5
DAV:  14    -0.181265403798E+03   -0.41509E-07   -0.21422E-07  2880   0.775E-03
   1 F= -.18126540E+03 E0= -.18126540E+03  d E =-.551336E-14
  in kB      -7.96348    -7.44977    -7.43318     2.38972     0.09625     0.00569
  largest force 23.9 meV/Å
point 6
DAV:  14    -0.181265487258E+03   -0.27314E-07   -0.34637E-07  2880   0.782E-03
   1 F= -.18126549E+03 E0= -.18126549E+03  d E =-.780378E-14
  in kB      -7.94868    -7.46618    -7.51027     2.26145     0.09658     0.20589
  largest force 5.4 meV/Å
point 7
DAV:  14    -0.181265492748E+03   -0.18339E-07   -0.17591E-07  2880   0.652E-03
   1 F= -.18126549E+03 E0= -.18126549E+03  d E =-.980714E-14
  in kB      -7.97698    -7.45685    -7.46535     2.22534     0.05598     0.26176
  largest force 3.0 meV/Å
point 8
DAV:  14    -0.181265499242E+03   -0.15410E-07   -0.15365E-07  2808   0.599E-03
   1 F= -.18126550E+03 E0= -.18126550E+03  d E =-.870384E-14
  in kB      -7.93660    -7.39614    -7.49610     2.23284     0.04836     0.22480
  largest force 2.1 meV/Å
point 9
DAV:  14    -0.181265499836E+03   -0.31570E-07   -0.17989E-07  2880   0.614E-03
   1 F= -.18126550E+03 E0= -.18126550E+03  d E =-.758322E-14
  in kB      -7.93046    -7.41359    -7.47252     2.26474     0.08000     0.23481
  largest force 3.4 meV/Å
point 10
DAV:  14    -0.181265499889E+03    0.23647E-08   -0.11119E-08  2616   0.144E-03
   1 F= -.18126550E+03 E0= -.18126550E+03  d E =-.746645E-14
  in kB      -7.94157    -7.42802    -7.48679     2.26578     0.08118     0.23386
  largest force 3.2 meV/Å
```

The last point's cell, positions and forces are:

```
  volume of cell :      288.64
      direct lattice vectors                 reciprocal lattice vectors
     4.795212400 -0.032542400  0.005243400     0.208567200  0.004370900  0.003474209
    -0.109047100  5.210507300 -0.008911500     0.001268782  0.191999959  0.031289117
    -0.153060200 -1.882338200 11.556831700    -0.000093650  0.000146069  0.086551457

 POSITION                                       TOTAL-FORCE (eV/Angst)
 -----------------------------------------------------------------------------------
      3.32830      0.24113      1.60244         0.001497     -0.000437     -0.000037
      1.20480      3.05449      9.95072        -0.001497      0.000437      0.000037
      3.60106      2.36726     10.86189        -0.000036      0.000118     -0.000137
      0.93204      0.92837      0.69128         0.000036     -0.000118      0.000137
      2.87848     -0.43948     10.92225         0.001445      0.001642     -0.000485
      1.65462      3.73511      0.63092        -0.001445     -0.001642      0.000485
      2.95484      2.76235      6.23155        -0.000120      0.000912      0.000015
      1.57827      0.53328      5.32161         0.000120     -0.000912     -0.000015
      3.73516     -0.09912      6.28035        -0.000072      0.000093      0.000661
      0.79794      3.39474      5.27282         0.000072     -0.000093     -0.000661
      2.87247      4.09086      4.18825         0.000089      0.001318     -0.000122
      1.66063     -0.79524      7.36491        -0.000089     -0.001318      0.000122
      0.41335      0.72263      9.96793         0.000254      0.000332     -0.001764
      4.11975      2.57299      1.58524        -0.000254     -0.000332      0.001764
      0.58739      1.81982      7.69376        -0.000712      0.001110      0.000261
      3.94571      1.47581      3.85940         0.000712     -0.001110     -0.000261
      3.95619      3.58995      8.72525         0.000766     -0.000624     -0.000868
      0.57692     -0.29432      2.82791        -0.000766      0.000624      0.000868
      3.07570      1.18547      8.63800         0.001819      0.000988     -0.000754
      1.45741      2.11016      2.91516        -0.001819     -0.000988      0.000754
      0.05058      1.30635      2.42374         0.000145      0.002162     -0.002420
      4.48253      1.98927      9.12942        -0.000145     -0.002162      0.002420
      2.32108     -0.95744      5.78104         0.000000     -0.000000      0.000000
      2.39761     -0.01627      0.00262         0.000000     -0.000000      0.000000
 -----------------------------------------------------------------------------------
    total drift:                                0.000000      0.000000      0.000000
```

### From the stresses to their changes

With a finite basis, VASP's normal stresses carry an offset, which its energies don't, and which falls as one over the volume. It can be read from any strain that changes the volume, provided that both its cells settled and stayed in the same state. Between the two signs, Simpson's rule gives the work per volume as (σ₊ + 4σ₀ + σ₋)·ε/3, and the excess of that over the rise in energy per volume, divided by the change in relative volume, is the offset.

| strain | work (MPa) | rise in energy (MPa) | change in relative volume | offset (GPa) |
| --- | --- | --- | --- | --- |
| 1 | 15.83 | -0.32 | 0.020 | 0.807 |
| 2 | 15.39 | -0.51 | 0.020 | 0.795 |
| 3 | 15.29 | -0.51 | 0.020 | 0.790 |

Their median, 0.795 GPa, times the unstrained volume over the cell's own, is taken off every normal stress from here on. The values span 0.017 GPa. That leaves the unstrained cell with a stress of 0.006 -0.013 -0.022 -0.004 0.001 0.004 GPa.

Strain 1. Less the offset, the relaxed stress is 0.350 0.057 0.133 -0.032 0.021 0.007 GPa, and the opposite strain's -0.395 -0.098 -0.198 0.026 -0.024 -0.005. Half their difference is 0.372 0.078 0.165 -0.029 0.022 0.006 GPa. From the first points, with the atoms clamped, it is 2.319 0.953 0.960 0.147 0.118 0.247 GPa. The atoms relaxed away from where the strain put them. Taking half the difference between the two signs, the root mean square and the largest shift of each element are, in mÅ: F 21.6 and 33.9; V 6.8 and 6.8; Cr 0.0 and 0.0; Ge 0.0 and 0.0.

Strain 2. Less the offset, the relaxed stress is 0.076 0.287 0.115 0.021 -0.003 0.019 GPa, and the opposite strain's -0.088 -0.387 -0.175 -0.036 0.004 -0.025. Half their difference is 0.082 0.337 0.145 0.029 -0.003 0.022 GPa. From the first points, with the atoms clamped, it is 0.952 2.950 0.765 -0.492 0.172 -0.170 GPa. The atoms relaxed away from where the strain put them. Taking half the difference between the two signs, the root mean square and the largest shift of each element are, in mÅ: F 11.8 and 18.6; V 3.1 and 3.1; Cr 0.0 and 0.0; Ge 0.0 and 0.0.

Strain 3. Less the offset, the relaxed stress is 0.161 0.114 0.287 0.021 0.024 0.014 GPa, and the opposite strain's -0.166 -0.172 -0.385 -0.019 -0.019 -0.009. Half their difference is 0.163 0.143 0.336 0.020 0.021 0.012 GPa. From the first points, with the atoms clamped, it is 0.974 0.779 2.452 0.031 -0.326 -0.062 GPa. The atoms relaxed away from where the strain put them. Taking half the difference between the two signs, the root mean square and the largest shift of each element are, in mÅ: F 16.5 and 32.4; V 14.1 and 14.1; Cr 0.0 and 0.0; Ge 0.0 and 0.0.

Strain 4. Less the offset, the relaxed stress is -0.054 0.015 -0.012 0.249 0.025 0.009 GPa, and the opposite strain's 0.035 -0.065 -0.060 -0.262 -0.026 -0.007. Half their difference is -0.044 0.040 0.024 0.255 0.025 0.008 GPa. From the first points, with the atoms clamped, it is 0.225 -0.735 0.050 1.260 -0.096 0.248 GPa. The atoms relaxed away from where the strain put them. Taking half the difference between the two signs, the root mean square and the largest shift of each element are, in mÅ: F 14.4 and 25.4; V 12.5 and 12.5; Cr 0.0 and 0.0; Ge 0.0 and 0.0.

Strain 5. Less the offset, the relaxed stress is 0.018 -0.027 -0.005 0.024 0.228 0.021 GPa, and the opposite strain's -0.036 -0.026 -0.073 -0.020 -0.242 -0.029. Half their difference is 0.027 0.000 0.034 0.022 0.235 0.025 GPa. From the first points, with the atoms clamped, it is 0.155 0.235 -0.511 -0.097 1.545 0.215 GPa. The atoms relaxed away from where the strain put them. Taking half the difference between the two signs, the root mean square and the largest shift of each element are, in mÅ: F 25.6 and 46.1; V 29.2 and 29.2; Cr 0.0 and 0.0; Ge 0.0 and 0.0.

Strain 6. Less the offset, the relaxed stress is 0.009 0.001 -0.011 0.012 0.017 0.220 GPa, and the opposite strain's -0.001 -0.052 -0.046 -0.008 -0.023 -0.227. Half their difference is 0.005 0.026 0.017 0.010 0.020 0.223 GPa. From the first points, with the atoms clamped, it is 0.375 -0.249 -0.086 0.249 0.216 1.567 GPa. The atoms relaxed away from where the strain put them. Taking half the difference between the two signs, the root mean square and the largest shift of each element are, in mÅ: F 14.8 and 24.4; V 12.7 and 12.7; Cr 0.0 and 0.0; Ge 0.0 and 0.0.

### Checks

The energies give a second estimate of each strain's stiffness, ε·Cε/|ε|², which owes nothing to the stresses. It can be much noisier, since the number of plane waves changes in steps with the cell, and so is only a check against gross errors. The sag is the work done on a cell, by the trapezoid rule, less its rise in energy, as a mean over the two signs. It is near zero if the response is linear, and large if the atoms or electrons fell into another state.

| strain | stiffness from the stresses (GPa) | from the energies (GPa) | mean sag (meV/atom) | largest shift of an atom (mÅ) | largest stress that the fit misses (GPa) |
| --- | --- | --- | --- | --- | --- |
| 1 | 37.2 | 35.9 | 0.005 | 35.8 | 0.003 |
| 2 | 33.7 | 35.7 | -0.008 | 18.8 | 0.003 |
| 3 | 33.6 | 36.3 | -0.010 | 32.8 | 0.003 |
| 4 | 17.0 | 19.0 | -0.016 | 26.1 | 0.002 |
| 5 | 15.7 | 15.6 | 0.001 | 47.1 | 0.002 |
| 6 | 14.9 | 14.9 | 0.000 | 25.1 | 0.002 |

To test the k-mesh, strain 1's relaxed cells were calculated again on a 6×5×3 mesh, without relaxing further. Less the offset, the stress came out, in GPa, as:

```
strain 1          0.3494 0.0575 0.1321 -0.0316 0.0209 0.0065
strain 1 reversed -0.3955 -0.0965 -0.1959 0.0259 -0.0242 -0.0050
```

Divided by the strain's smallest component, 1%, the change in half their difference moves a constant by at most 0.11 GPa.

To test the strain's size, strain 6 was repeated at half of it.

For ε₆ = 0.75%, the points were:

```
point 1
DAV:  47    -0.181263158093E+03    0.53415E-06   -0.14760E-06  3160   0.392E-02
   1 F= -.18126316E+03 E0= -.18126316E+03  d E =-.887496E-17
  in kB      -9.71105    -6.42233    -7.19878    -7.88195    -1.18193    -1.06381
  largest force 157.7 meV/Å
point 2
DAV:  10    -0.181267459562E+03   -0.25969E-06   -0.34259E-06  3488   0.248E-02
   1 F= -.18126746E+03 E0= -.18126746E+03  d E =-.404245E-87
  in kB      -8.39545    -7.39049    -7.32775    -1.39617    -0.43253    -0.34953
  largest force 32.1 meV/Å
point 3
DAV:  10    -0.181267195251E+03    0.92832E-06   -0.31238E-06  3896   0.338E-02
   1 F= -.18126720E+03 E0= -.18126720E+03  d E =-.230352E-23
  in kB      -6.98778    -7.78592    -7.93421    -0.88715     0.31280    -0.02710
  largest force 29.9 meV/Å
point 4
DAV:  11    -0.181267646574E+03    0.87316E-06   -0.18571E-06  3568   0.164E-02
   1 F= -.18126765E+03 E0= -.18126765E+03  d E =-.502011E-23
  in kB      -8.11480    -7.84664    -7.66730    -1.34467    -0.04908    -0.36568
  largest force 6.1 meV/Å
point 5
DAV:  14    -0.181267682083E+03    0.10550E-09   -0.12455E-07  2880   0.557E-03
   1 F= -.18126768E+03 E0= -.18126768E+03  d E =-.298176E-23
  in kB      -8.10760    -7.89858    -7.76029    -1.09541    -0.01799    -0.17770
  largest force 4.7 meV/Å
point 6
DAV:  14    -0.181267694278E+03   -0.27434E-07   -0.27650E-07  2880   0.728E-03
   1 F= -.18126769E+03 E0= -.18126769E+03  d E =-.263858E-87
  in kB      -8.06629    -8.01429    -7.87818    -0.93183    -0.09646     0.00010
  largest force 4.9 meV/Å
point 7
DAV:  14    -0.181267713347E+03   -0.15370E-07   -0.13898E-07  2856   0.595E-03
   1 F= -.18126771E+03 E0= -.18126771E+03  d E =-.204735E-23
  in kB      -8.09466    -7.90297    -7.81206    -1.09996    -0.09151    -0.11939
  largest force 3.3 meV/Å
point 8
DAV:  14    -0.181267712744E+03   -0.21770E-07   -0.13496E-07  2856   0.552E-03
   1 F= -.18126771E+03 E0= -.18126771E+03  d E =-.259468E-23
  in kB      -8.00638    -7.84387    -7.80562    -1.13805    -0.05536    -0.12381
  largest force 2.3 meV/Å
point 9
DAV:  14    -0.181267715968E+03   -0.24240E-07   -0.24988E-07  2784   0.699E-03
   1 F= -.18126772E+03 E0= -.18126772E+03  d E =-.221523E-23
  in kB      -7.97971    -7.90201    -7.77690    -1.05976    -0.06077    -0.01240
  largest force 1.5 meV/Å
point 10
DAV:  14    -0.181267716055E+03   -0.11496E-08   -0.15745E-08  2544   0.189E-03
   1 F= -.18126772E+03 E0= -.18126772E+03  d E =-.224041E-23
  in kB      -7.99405    -7.91472    -7.79102    -1.05903    -0.06129    -0.01035
  largest force 1.6 meV/Å
```

For ε₆ = −0.75%, the points were:

```
point 1
DAV:  30    -0.181263088173E+03   -0.45414E-06   -0.65085E-06  4728   0.284E-02
   1 F= -.18126309E+03 E0= -.18126309E+03  d E =-.507907E-18
  in kB      -6.03552    -8.93366    -8.09703     7.79733     1.27492     1.09957
  largest force 160.7 meV/Å
point 2
DAV:  10    -0.181267521589E+03   -0.49350E-06   -0.27314E-06  3464   0.232E-02
   1 F= -.18126752E+03 E0= -.18126752E+03  d E =-.232953E-12
  in kB      -7.38915    -7.90866    -7.76346     1.40347     0.45658     0.40910
  largest force 31.2 meV/Å
point 3
DAV:   9    -0.181267556767E+03    0.89196E-06   -0.79130E-06  5936   0.337E-02
   1 F= -.18126756E+03 E0= -.18126756E+03  d E =-.269882E-12
  in kB      -8.15758    -7.64623    -7.59130     1.13149    -0.02756     0.17385
  largest force 8.2 meV/Å
point 4
DAV:   9    -0.181267562797E+03    0.15383E-06   -0.36327E-06  4696   0.246E-02
   1 F= -.18126756E+03 E0= -.18126756E+03  d E =-.213161E-12
  in kB      -7.99569    -7.64358    -7.62734     1.09550    -0.07847     0.32269
  largest force 18.5 meV/Å
point 5
DAV:  14    -0.181267585057E+03   -0.57149E-07   -0.32490E-07  2880   0.755E-03
   1 F= -.18126759E+03 E0= -.18126759E+03  d E =-.217547E-12
  in kB      -7.79288    -7.57220    -7.68106     1.14015     0.15466     0.15363
  largest force 6.8 meV/Å
point 6
DAV:  14    -0.181267605390E+03   -0.35554E-07   -0.13777E-07  2880   0.537E-03
   1 F= -.18126761E+03 E0= -.18126761E+03  d E =-.221640E-12
  in kB      -7.96866    -7.64484    -7.55951     1.09204     0.04280     0.11712
  largest force 2.4 meV/Å
point 7
DAV:  14    -0.181267605189E+03   -0.13824E-07   -0.15014E-07  2784   0.627E-03
   1 F= -.18126761E+03 E0= -.18126761E+03  d E =-.199183E-12
  in kB      -7.91012    -7.61027    -7.61215     1.09814     0.04215     0.16519
  largest force 2.5 meV/Å
point 8
DAV:  14    -0.181267605227E+03    0.82800E-08   -0.96114E-09  2712   0.160E-03
   1 F= -.18126761E+03 E0= -.18126761E+03  d E =-.199782E-12
  in kB      -7.90999    -7.60923    -7.61369     1.09907     0.04294     0.16544
  largest force 1.5 meV/Å
```

Less the offset, the relaxed stress is 0.004 -0.004 -0.016 0.006 0.001 0.106 GPa, and the opposite strain's -0.004 -0.034 -0.034 -0.004 -0.017 -0.110. Half their difference is 0.004 0.015 0.009 0.005 0.009 0.108 GPa. Doubled, that is 0.008 0.031 0.018 0.010 0.018 0.216 GPa, against the whole strain's 0.005 0.026 0.017 0.010 0.020 0.223. The difference has a part of 0.0026 GPa that is common to the three normal stresses, and at most 0.0073 GPa besides. The first is read as noise in the pressure, which any strain would have, and over a normal strain of 1% it is 0.26 GPa in a constant. The second holds noise as well as any curvature, and over the whole strain's smallest component, 1.5%, it is 0.48 GPa.

### The tensor

A least-squares fit of a tensor with the crystal's symmetry to all these stresses has 15 to spare. It leaves at most 0.30 GPa unexplained in a constant, and a standard deviation of 0.21 GPa. With the atoms relaxed it is, in GPa:

```
    37.2      8.0     16.4     -2.9      1.9      0.4
     8.0     33.7     14.4      2.7     -0.1      1.9
    16.4     14.4     33.6      1.7      2.2      1.2
    -2.9      2.7      1.7     17.0      1.6      0.6
     1.9     -0.1      2.2      1.6     15.7      1.5
     0.4      1.9      1.2      0.6      1.5     14.9
```

With the atoms clamped it is:

```
   231.9     95.2     96.7     14.9     10.8     24.9
    95.2    295.0     77.2    -49.1     16.2    -16.7
    96.7     77.2    245.2      3.2    -33.6     -5.9
    14.9    -49.1      3.2     84.0     -6.4     16.6
    10.8     16.2    -33.6     -6.4    103.0     14.4
    24.9    -16.7     -5.9     16.6     14.4    104.5
```

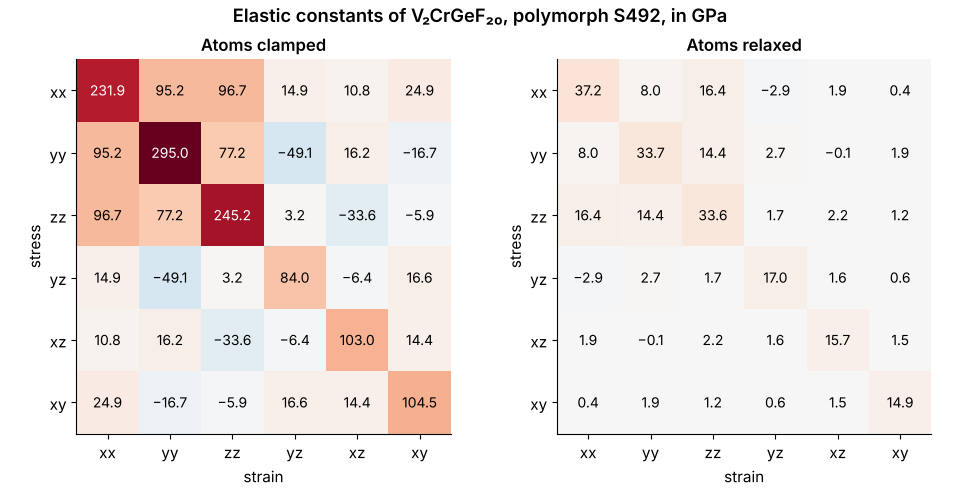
The elastic constants of polymorph S492 in GPa, with the atoms carried along by the strain (left) and after they relax (right). The atoms' own relaxation lowers the six diagonal constants by 80 to 89%.

The error bar of a constant is taken as the root of the summed squares of the fit's scatter, the change with the mesh and the change with the size of the strain, which is √(0.21² + 0.11² + 0.48²) = 0.54 GPa. A constant with an index of 1, 2 or 3 also has the noise in the pressure, which makes √(0.54² + 0.26²) = 0.60 GPa. It covers those alone, as far as the runs here test them. It leaves out the cutoff, the Fourier grids, the limit on forces, the stress left in the unstrained cell, the functional's error and the effect of temperature.

A crystal is mechanically stable if every strain costs energy, which needs all six eigenvalues to be positive in Kelvin's form, where each shear's row and column is multiplied by √2. They are 15.8, 22.4, 28.7, 32.4, 38.6 and 61.8 GPa. It is mechanically stable, since the tensor's least eigenvalue is 15.8 GPa, for a strain in the proportions ε₁ = −0.59, ε₂ = −0.52, ε₃ = 1, ε₄ = −0.21, ε₅ = −0.11, ε₆ = 0.05. This tests uniform strains only. The atoms relax within each strained cell's own size and symmetry, so an unstable vibration need not show.

### A polycrystal's moduli

The compliance is the tensor's inverse. In 1/TPa it is:

```
   35.47    -1.95   -16.74     8.37    -2.90     0.53
   -1.95    37.13   -14.82    -4.98     3.48    -3.67
  -16.74   -14.82    44.80    -4.63    -3.86    -0.58
    8.37    -4.98    -4.63    62.09    -6.53    -1.12
   -2.90     3.48    -3.86    -6.53    65.98    -6.45
    0.53    -3.67    -0.58    -1.12    -6.45    68.44
```

Voigt's bound gives every grain the same strain. With A = C₁₁ + C₂₂ + C₃₃ = 104.5, B = C₁₂ + C₁₃ + C₂₃ = 38.8 and D = C₄₄ + C₅₅ + C₆₆ = 47.6 GPa, the bulk modulus is (A + 2B)/9 = 20.2 GPa and the shear modulus (A − B + 3D)/15 = 13.9 GPa. Reuss's bound gives every grain the same stress. The same sums of the compliance are A′ = 117.40, B′ = -33.51 and D′ = 196.51 per TPa, so the bulk modulus is 1/(A′ + 2B′) = 19.9 GPa and the shear modulus 15/(4A′ − 4B′ + 3D′) = 12.6 GPa.

Hill's means of the two bounds are K = 20.0 GPa and G = 13.2 GPa. Young's modulus is then 9KG/(3K + G) = 32.5 GPa, and Poisson's ratio (3K − 2G)/(6K + 2G) = 0.229. The universal index of anisotropy comes from the ratios of the bounds, as 5 × 13.895/12.572 + 20.234/19.852 − 6 = 0.55, where an isotropic solid has 0.

Pugh's ratio K/G is 1.51. The larger it is, the more easily the crystal shears for its resistance to compression.

### How it depends on direction

Written with four indices, C_ijkl is the entry of Voigt's matrix, and S_ijkl is that of the compliance above, halved for each of its two pairs of indices that is a shear. Along a unit vector n, Young's modulus is 1/(S_ijkl n_i n_j n_k n_l), and the linear compressibility, by which a pressure shortens that direction, is S_ijkk n_i n_j. The shear modulus and Poisson's ratio also depend on a second direction at right angles, so the table has their ranges. The squares of the three sound speeds are the eigenvalues of C_ijkl n_j n_l over the density. The directions are those of the conventional cell.

| direction | Young's modulus (GPa) | linear compressibility (1/TPa) | shear modulus (GPa) | Poisson's ratio | sound speeds (km/s) |
| --- | --- | --- | --- | --- | --- |
| [1 0 0] | 28.2 | 16.77 | 13.6 to 16.5 | 0.02 to 0.50 | 1.98, 2.19, 3.28 |
| [0 1 0] | 26.9 | 20.41 | 14.6 to 16.1 | 0.05 to 0.40 | 2.05, 2.18, 3.13 |
| [0 0 1] | 22.3 | 13.66 | 13.2 to 16.8 | 0.30 to 0.39 | 1.98, 2.23, 3.09 |
| [1 1 0] | 30.7 | 16.90 | 12.7 to 17.8 | -0.01 to 0.49 | 1.95, 2.28, 3.35 |
| [1 −1 0] | 27.7 | 20.54 | 11.5 to 16.9 | 0.00 to 0.43 | 1.82, 2.21, 3.13 |
| [1 0 1] | 27.6 | 13.14 | 10.8 to 15.7 | 0.27 to 0.37 | 1.81, 2.18, 3.37 |
| [1 0 −1] | 25.6 | 15.05 | 10.7 to 14.7 | 0.25 to 0.36 | 1.81, 2.09, 3.18 |
| [0 1 1] | 26.0 | 13.54 | 13.0 to 16.2 | 0.30 to 0.35 | 2.02, 2.15, 3.34 |
| [0 1 −1] | 27.0 | 15.74 | 9.6 to 14.3 | 0.13 to 0.44 | 1.70, 2.05, 3.22 |
| [1 1 1] | 32.8 | 12.48 | 10.5 to 16.6 | 0.23 to 0.36 | 1.78, 2.21, 3.59 |
| [1 1 −1] | 30.3 | 16.13 | 9.8 to 11.6 | 0.12 to 0.39 | 1.73, 1.83, 3.31 |
| [1 −1 1] | 29.1 | 15.58 | 9.1 to 14.9 | 0.12 to 0.42 | 1.67, 2.09, 3.29 |
| [1 −1 −1] | 27.4 | 15.44 | 10.1 to 17.6 | 0.24 to 0.34 | 1.79, 2.27, 3.22 |

Over all directions, given as Cartesian unit vectors, Young's modulus runs from 22.0 GPa along (-0.06, -0.07, 1.00) to 46.3 GPa along (0.41, 0.64, 0.66), and the linear compressibility runs from 12.38 per TPa along (0.41, 0.16, 0.90) to 21.15 per TPa along (-0.39, 0.92, 0.01). The shear modulus runs from 8.6 to 18.0 GPa, and Poisson's ratio from -0.03 to 0.51.

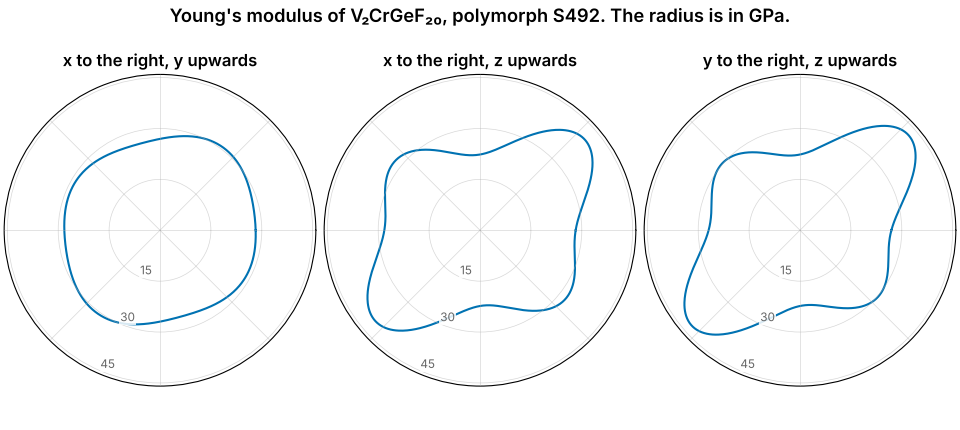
Young's modulus of polymorph S492 along each direction in the three Cartesian planes. An isotropic solid would give three equal circles. Over all directions, in these planes or not, it runs from 22.0 to 46.3 GPa.

### Sound and the Debye temperature

With the standard atomic masses, the cell's 606.48 u in 288.65 Å³ make a density ρ of 3.489 g/cm³. In a polycrystal the longitudinal speed is √((K + 4G/3)/ρ) = 3.287 km/s and the transverse √(G/ρ) = 1.948 km/s. With these as v_l and v_t, Debye's mean speed is v = [(2/v_t³ + 1/v_l³)/3]^(−1/3) = 2.157 km/s. Averaging the single crystal's own 1/v³ over directions gives 2.142 km/s instead. With 24 atoms in the cell, Debye's wave number is k_D = (6π² N/V)^(1/3) = 1.7012 per Å, and the Debye temperature is ħ k_D v/k_B = 280 K. It governs the lattice's heat capacity at low temperatures, and ignores the optical branches.

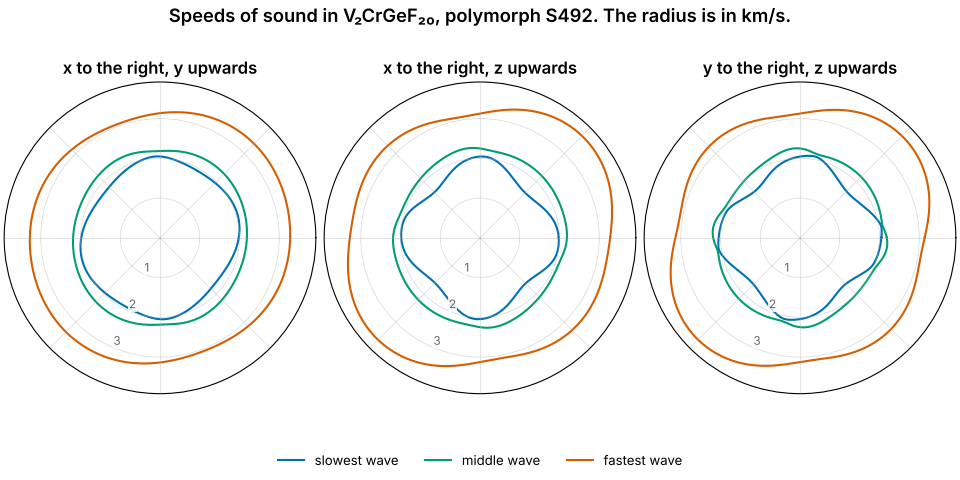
The phase speeds of the three sound waves of polymorph S492 along each direction in the three Cartesian planes. In these planes the slowest falls to 1.60 km/s, and the fastest reaches 3.63 km/s.

For error bars, the working above was repeated on 1,000 tensors. In each, every independent constant was shifted by a Gaussian draw with a standard deviation of 0.54 GPa. The noise in the pressure, 0.26 GPa, was drawn once for all the constants whose indices are both at most 3, and separately for each that has one such index. Half the range that holds the middle 68% of the results gives K = 20.0 ± 0.3 GPa, G = 13.2 ± 0.2 GPa, a Young's modulus of 32.5 ± 0.4 GPa, a Poisson's ratio of 0.229 ± 0.006, a longitudinal speed of 3.29 ± 0.02 km/s, a transverse speed of 1.95 ± 0.02 km/s and a Debye temperature of 280 ± 2 K. These leave out the uncertainty of Hill's mean itself, which the bounds put within ±0.2 GPa for K and ±0.7 GPa for G.

### Films

A film that is held to a substrate has an equal strain e in its plane and no stress on its faces. Its energy per volume is M e², where M is the plane's biaxial modulus, and its strain along the normal is proportional to e. The tensor gives these for the low-index planes:

| plane | biaxial modulus (GPa) | normal strain over e | energy at a misfit of 2% (meV/atom) |
| --- | --- | --- | --- |
| (1 0 0) | 39.7 | -0.65 | 1.2 |
| (0 1 0) | 45.7 | -0.61 | 1.4 |
| (0 0 1) | 29.2 | -0.92 | 0.9 |
| (1 1 0) | 40.7 | -0.58 | 1.2 |
| (1 0 1) | 41.3 | -0.53 | 1.2 |
| (1 0 −1) | 43.0 | -0.61 | 1.3 |
| (1 −1 0) | 46.7 | -0.60 | 1.4 |
| (0 1 1) | 50.5 | -0.36 | 1.5 |
| (0 1 −1) | 43.6 | -0.70 | 1.3 |
| (1 1 1) | 42.8 | -0.47 | 1.3 |
| (1 1 −1) | 41.6 | -0.60 | 1.2 |
| (1 −1 1) | 45.7 | -0.60 | 1.4 |
| (1 −1 −1) | 48.5 | -0.53 | 1.5 |

### How far to trust it

These are the constants of a perfect crystal at 0 K without vibrations. Warming usually softens a crystal, and pores soften a polycrystal much more. No error bar here covers the functional's own error.

## Compression and biaxial strain of V2CrGeF20, polymorph S492

The elastic constants hold for small strains. These calculations go further, to see how the crystal stiffens under pressure, which of its bonds give way, and what it would cost to hold it to a substrate. They also follow its gap.

### The set-up

The settings and the unstrained structure are those of the elastic constants: VASP with plane waves up to 600 eV and r²SCAN+rVV10, in a cell of 24 atoms with a 4×4×2 k-mesh. There is no spin polarisation or spin–orbit coupling. Normal stresses first have the finite basis's offset taken off, which the strained cells put at 0.795 GPa, with tension positive, times the unstrained volume over the cell's own. The unstrained cell keeps a stress of 0.006 -0.013 -0.022 -0.004 0.001 0.004 GPa, with tension positive and in the order xx, yy, zz, yz, xz, xy. All pressures, stresses and energies here are counted from the unstrained cell's. A gap is the least over the k-mesh and the two k-points at which an earlier k-mesh had its band edges, so an edge that moved elsewhere, or to another k-point that was equivalent before the strain, would be missed. The k-points are in the calculated cell's reciprocal vectors. A relaxation starts from a guess in the open learned potential PET-OMat, as far as that stays near the start, and DFT takes it to forces under 10 meV/Å, or 20 after eight points. One that doesn't get there may end by repeating its best geometry. For each point the listings have VASP's last cycle, its energy in eV and its stress, and then the largest force. The stress is in kbar, in the order xx, yy, zz, xy, yz, zx, and is positive in compression, so a tenth of the mean of the first three is a pressure in GPa. The unstrained cell's last point was:

```
DAV:  14    -0.181268492428E+03   -0.16735E-09   -0.62975E-09  2568   0.133E-03
   1 F= -.18126849E+03 E0= -.18126849E+03  d E =-.584650E-11
  in kB      -8.00689    -7.81602    -7.73470    -0.03862     0.03596    -0.01073
```

The levels, in eV, are:

```
on the mesh  k = 0.0000 0.5000 0.5000  highest filled -1.9255  lowest empty -0.6356
on the mesh  k = 0.0000 0.0000 0.0000  highest filled -2.0185  lowest empty -0.7072
at an edge   k = 0.0000 -0.5000 0.5000  highest filled -1.9252  lowest empty -0.6359
at an edge   k = 0.0000 0.0000 0.0000  highest filled -2.0181  lowest empty -0.7075
```

The gap is -0.7075 − (-1.9252) = 1.2177 eV.

### Under pressure

At each pressure the cell and the atoms relax to the least enthalpy, E + PV. The cell keeps its atoms and whatever symmetry it has, so a transition that needs a larger or less symmetric one would not show. Space groups are those found within 0.01 Å.

At a target of 2.00 GPa the points were:

```
point 1
DAV:  15    -0.180679788407E+03    0.38849E-06   -0.85725E-06  5872   0.286E-02
   1 F= -.18067979E+03 E0= -.18067979E+03  d E =-.211679E-52
  in kB      -8.72170     0.98325    13.18269    -0.07588    -9.51223    -1.80467
  largest force 636.0 meV/Å
point 2
DAV:  12    -0.180899502276E+03   -0.80225E-06   -0.59178E-06  5592   0.266E-02
   1 F= -.18089950E+03 E0= -.18089950E+03  d E =-.291064E-32
  in kB       1.42890     3.77552     7.48007     2.76023     0.60911    -0.39800
  largest force 240.5 meV/Å
point 3
DAV:  13    -0.180977807107E+03    0.69105E-06   -0.16874E-06  3552   0.233E-02
   1 F= -.18097781E+03 E0= -.18097781E+03  d E =-.221339E-43
  in kB       1.86503    -0.26351    -2.22548     1.82402     2.25073     3.30459
  largest force 321.2 meV/Å
point 4
DAV:  14    -0.181012156580E+03   -0.31971E-06   -0.39062E-06  3944   0.231E-02
   1 F= -.18101216E+03 E0= -.18101216E+03  d E =-.660454E-18
  in kB      12.52697     6.03536    -1.42989     0.28206     0.50789     4.43980
  largest force 328.6 meV/Å
point 5
DAV:  14    -0.181064820748E+03    0.10361E-07   -0.15726E-06  2936   0.198E-02
   1 F= -.18106482E+03 E0= -.18106482E+03  d E =-.664443E-21
  in kB      16.12921     7.85776     6.48788    -2.41281     0.45223    -1.38949
  largest force 164.2 meV/Å
point 6
DAV:  12    -0.181100490102E+03   -0.10508E-05   -0.54452E-06  4984   0.328E-02
   1 F= -.18110049E+03 E0= -.18110049E+03  d E =-.131647E-66
  in kB      13.09705     9.35656     6.38376    -1.77117    -1.22574     0.16824
  largest force 177.3 meV/Å
point 7
DAV:  13    -0.181128276473E+03    0.10453E-05   -0.14234E-06  2888   0.312E-02
   1 F= -.18112828E+03 E0= -.18112828E+03  d E =-.363655E-20
  in kB      11.28926    11.20595    12.79006    -3.67314    -1.87114    -1.39921
  largest force 422.6 meV/Å
point 8
DAV:  13    -0.181113547546E+03    0.61371E-06   -0.18305E-06  3352   0.285E-02
   1 F= -.18111355E+03 E0= -.18111355E+03  d E =-.230598E-19
  in kB      22.35846    16.25871    19.26677     3.12661     2.78122    -3.70925
  largest force 545.9 meV/Å
point 9
DAV:  15    -0.181018356966E+03    0.94172E-06   -0.20954E-06  3336   0.244E-02
   1 F= -.18101836E+03 E0= -.18101836E+03  d E =-.337384E-39
  in kB     -11.42714   -16.77304    -4.13792    -1.07343    -0.43425    -2.17488
  largest force 996.9 meV/Å
point 10
DAV:  13    -0.181149217077E+03   -0.57507E-06   -0.77729E-06  5416   0.287E-02
   1 F= -.18114922E+03 E0= -.18114922E+03  d E =-.255448E-26
  in kB      10.91306    16.04713    12.63826    -1.31945    -1.75417     0.65626
  largest force 194.4 meV/Å
point 11
DAV:  12    -0.181156603927E+03    0.82048E-06   -0.18606E-06  3072   0.226E-02
   1 F= -.18115660E+03 E0= -.18115660E+03  d E =-.236312E-17
  in kB       9.24710     8.78418    14.02936    -1.45216    -0.42785    -0.88533
  largest force 166.2 meV/Å
point 12
DAV:  10    -0.181158661237E+03    0.41768E-06   -0.89898E-06  6880   0.474E-02
   1 F= -.18115866E+03 E0= -.18115866E+03  d E =-.100470E-17
  in kB      11.84604     6.28616     8.76466     0.68170     0.30656    -0.31463
  largest force 148.0 meV/Å
point 13
DAV:  11    -0.181151712391E+03   -0.85507E-07   -0.12177E-06  2896   0.204E-02
   1 F= -.18115171E+03 E0= -.18115171E+03  d E =-.140643E-26
  in kB      10.05492    13.59774    11.46864    -0.50929    -0.54586    -0.11587
  largest force 106.4 meV/Å
point 14
DAV:  11    -0.181155019579E+03    0.25194E-06   -0.96622E-07  2880   0.180E-02
   1 F= -.18115502E+03 E0= -.18115502E+03  d E =-.182186E-18
  in kB      12.05871    12.21060    13.18514    -0.30861     0.36300     0.43821
  largest force 52.8 meV/Å
point 15
DAV:   9    -0.181157522000E+03    0.17061E-06   -0.36390E-06  4448   0.471E-02
   1 F= -.18115752E+03 E0= -.18115752E+03  d E =-.771207E-20
  in kB      10.67744    10.67100    11.54970    -0.41023    -0.27191    -0.35032
  largest force 37.7 meV/Å
point 16
DAV:   9    -0.181156414191E+03   -0.10530E-06   -0.69774E-06  5600   0.429E-02
   1 F= -.18115641E+03 E0= -.18115641E+03  d E =-.312573E-20
  in kB      11.39375    11.29393    11.15257     0.14738     0.07167     0.16639
  largest force 21.2 meV/Å
point 17
DAV:   8    -0.181155744062E+03    0.54987E-06   -0.74986E-06  4208   0.370E-02
   1 F= -.18115574E+03 E0= -.18115574E+03  d E =-.750646E-19
  in kB      11.58343    12.19279    12.01502    -0.19222     0.10130    -0.01013
  largest force 24.9 meV/Å
point 18
DAV:   8    -0.181155663277E+03    0.57960E-06   -0.24504E-06  4296   0.405E-02
   1 F= -.18115566E+03 E0= -.18115566E+03  d E =-.150987E-20
  in kB      11.26319    11.53064    11.60366    -0.13353    -0.04263    -0.01844
  largest force 13.2 meV/Å
```

The last point's cell, positions and forces are:

```
  volume of cell :      268.35
      direct lattice vectors                 reciprocal lattice vectors
     4.680462801  0.014544990  0.014755617     0.213637167  0.002348095  0.003051828
    -0.055606364  5.060171703 -0.000713518    -0.000713644  0.197618362  0.031569424
    -0.141947761 -1.810430094 11.329726265    -0.000278282  0.000009387  0.088261399

 POSITION                                       TOTAL-FORCE (eV/Angst)
 -----------------------------------------------------------------------------------
      3.21936      0.25760      1.63223         0.002410      0.003774     -0.003498
      1.26355      3.00669      9.71154        -0.002410     -0.003774      0.003498
      3.61349      2.31339     10.68005        -0.002361      0.002105     -0.002798
      0.86942      0.95090      0.66371         0.002361     -0.002105      0.002798
      2.86581     -0.34807     10.72977        -0.000037      0.002887     -0.000413
      1.61710      3.61236      0.61400         0.000037     -0.002887      0.000413
      2.94623      2.67166      6.13824         0.000453     -0.005444      0.004869
      1.53668      0.59263      5.20553        -0.000453      0.005444     -0.004869
      3.68115     -0.04593      6.18121        -0.000653     -0.000129      0.000984
      0.80176      3.31022      5.16255         0.000653      0.000129     -0.000984
      2.88630      3.99584      4.09541         0.002061     -0.001560     -0.005496
      1.59660     -0.73155      7.24835        -0.002061      0.001560      0.005496
      0.52223      0.65587      9.70552         0.000199      0.002330     -0.000755
      3.96068      2.60842      1.63825        -0.000199     -0.002330      0.000755
      0.62361      1.79124      7.45411        -0.002130      0.001518      0.005040
      3.85930      1.47304      3.88965         0.002130     -0.001518     -0.005040
      3.87460      3.56687      8.54767        -0.000536     -0.010064      0.000786
      0.60831     -0.30258      2.79610         0.000536      0.010064     -0.000786
      3.02622      1.15872      8.46305        -0.000445      0.004608      0.000914
      1.45669      2.10557      2.88072         0.000445     -0.004608     -0.000914
      0.04710      1.29302      2.42265        -0.004395     -0.012058      0.003007
      4.43580      1.97127      8.92112         0.004395      0.012058     -0.003007
      2.26926     -0.89794      5.67224         0.000000     -0.000000      0.000000
      2.34023      0.00727      0.00738        -0.000000      0.000000      0.000000
 -----------------------------------------------------------------------------------
    total drift:                               -0.000000     -0.000000     -0.000000
```

The levels, in eV, are:

```
on the mesh  k = 0.2500 0.2500 0.0000  highest filled -1.2823  lowest empty 0.1095
on the mesh  k = 0.0000 0.0000 0.0000  highest filled -1.3421  lowest empty -0.0518
at an edge   k = 0.0000 -0.5000 0.5000  highest filled -1.2853  lowest empty 0.0322
at an edge   k = 0.0000 0.0000 0.0000  highest filled -1.3425  lowest empty -0.0514
```

The gap is -0.0518 − (-1.2823) = 1.2305 eV.

At a target of 4.00 GPa the points were:

```
point 1
DAV:  23    -0.180636116753E+03   -0.29372E-06   -0.62105E-06  5848   0.215E-02
   1 F= -.18063612E+03 E0= -.18063612E+03  d E =-.719507E-86
  in kB      19.07914    33.92465    38.43191    -1.00702    -1.75221     2.61585
  largest force 925.1 meV/Å
point 2
DAV:  14    -0.180803751062E+03   -0.38825E-06   -0.17643E-06  3072   0.221E-02
   1 F= -.18080375E+03 E0= -.18080375E+03  d E =-.776413E-20
  in kB      22.01553    22.42056    23.74768     1.38765     4.34703     2.96470
  largest force 199.9 meV/Å
point 3
DAV:  14    -0.180805804244E+03   -0.59869E-06   -0.52782E-06  4480   0.218E-02
   1 F= -.18080580E+03 E0= -.18080580E+03  d E =-.151936E-11
  in kB      22.48094    18.43938    17.17210    -0.78393     1.12510     4.31560
  largest force 352.9 meV/Å
point 4
DAV:  12    -0.180796114323E+03    0.10223E-05   -0.95288E-06  6496   0.386E-02
   1 F= -.18079611E+03 E0= -.18079611E+03  d E =-.206485E-18
  in kB      30.48015    21.91618    20.83158    -1.88043    -1.16156     0.76082
  largest force 365.7 meV/Å
point 5
DAV:  13    -0.180808845876E+03    0.34132E-06   -0.15203E-06  3008   0.304E-02
   1 F= -.18080885E+03 E0= -.18080885E+03  d E =-.403465E-47
  in kB      40.41920    30.52720    34.79904    -0.16072    -0.40559    -5.04909
  largest force 229.8 meV/Å
point 6
DAV:  13    -0.180876594512E+03    0.10841E-05   -0.11397E-06  2896   0.210E-02
   1 F= -.18087659E+03 E0= -.18087659E+03  d E =-.319415E-19
  in kB      27.52074    25.26125    31.97660    -4.56550    -2.88001    -3.78382
  largest force 450.8 meV/Å
point 7
DAV:  12    -0.180960264151E+03    0.58477E-07   -0.36167E-06  3992   0.230E-02
   1 F= -.18096026E+03 E0= -.18096026E+03  d E =-.208367E-20
  in kB      25.25832    26.95665    28.20244    -4.65521    -3.54927    -1.54110
  largest force 380.0 meV/Å
point 8
DAV:  14    -0.180888053808E+03    0.68876E-06   -0.35406E-06  3736   0.252E-02
   1 F= -.18088805E+03 E0= -.18088805E+03  d E =-.605733E-12
  in kB      19.57083    25.54486    22.82280    -1.77289    -0.74960     3.32913
  largest force 282.0 meV/Å
point 9
DAV:  12    -0.180946693173E+03   -0.46905E-06   -0.72916E-06  5768   0.374E-02
   1 F= -.18094669E+03 E0= -.18094669E+03  d E =-.646906E-15
  in kB      36.20824    34.69992    31.82633     2.17468     0.05762     1.33349
  largest force 256.8 meV/Å
point 10
DAV:  12    -0.180918156926E+03   -0.41257E-06   -0.26942E-06  3064   0.238E-02
   1 F= -.18091816E+03 E0= -.18091816E+03  d E =-.763602E-19
  in kB      26.05575    26.32657    33.58154    -0.38814     1.08893    -4.73575
  largest force 315.6 meV/Å
point 11
DAV:  11    -0.180933835128E+03   -0.68594E-07   -0.40492E-06  4136   0.269E-02
   1 F= -.18093384E+03 E0= -.18093384E+03  d E =-.314321E-17
  in kB      29.62777    32.88593    30.09131    -0.95763    -1.17204     0.28788
  largest force 128.7 meV/Å
point 12
DAV:  12    -0.180938009237E+03    0.55442E-06   -0.16621E-06  3096   0.215E-02
   1 F= -.18093801E+03 E0= -.18093801E+03  d E =-.168599E-12
  in kB      32.90123    28.15413    30.87544     0.44198     1.24198     0.70166
  largest force 108.7 meV/Å
point 13
DAV:  12    -0.180938283345E+03   -0.21691E-06   -0.13908E-06  2928   0.198E-02
   1 F= -.18093828E+03 E0= -.18093828E+03  d E =-.221351E-16
  in kB      31.90211    32.72651    32.47359     0.20084    -0.13794     0.08557
  largest force 57.2 meV/Å
point 14
DAV:  10    -0.180934082501E+03   -0.35457E-06   -0.34077E-06  3712   0.319E-02
   1 F= -.18093408E+03 E0= -.18093408E+03  d E =-.186757E-18
  in kB      28.84964    30.87249    29.98121    -0.29877    -0.24359    -0.47392
  largest force 87.0 meV/Å
point 15
DAV:  10    -0.180937951141E+03    0.30646E-06   -0.18207E-06  2936   0.232E-02
   1 F= -.18093795E+03 E0= -.18093795E+03  d E =-.382195E-15
  in kB      31.05924    30.78846    31.39254    -0.10038     0.23565     0.02326
  largest force 25.5 meV/Å
point 16
DAV:   8    -0.180935415687E+03   -0.34055E-07   -0.70161E-06  6184   0.357E-02
   1 F= -.18093542E+03 E0= -.18093542E+03  d E =-.357878E-17
  in kB      30.21263    30.72926    30.39400    -0.27763    -0.12843    -0.17616
  largest force 31.7 meV/Å
point 17
DAV:   9    -0.180937205246E+03    0.96045E-06   -0.20769E-06  2944   0.247E-02
   1 F= -.18093721E+03 E0= -.18093721E+03  d E =-.243427E-16
  in kB      30.85997    31.14807    31.10708    -0.08508     0.02763    -0.03099
  largest force 9.2 meV/Å
point 18
DAV:   8    -0.180935362722E+03    0.16394E-06   -0.58610E-06  3800   0.293E-02
   1 F= -.18093536E+03 E0= -.18093536E+03  d E =-.164536E-17
  in kB      31.03439    31.79165    30.92453    -0.20577    -0.09303    -0.19115
  largest force 28.5 meV/Å
point 19
DAV:   7    -0.180936890852E+03    0.60508E-06   -0.97673E-06  6816   0.496E-02
   1 F= -.18093689E+03 E0= -.18093689E+03  d E =-.546370E-17
  in kB      31.02334    31.37637    31.25926    -0.02618    -0.07922     0.02644
  largest force 13.2 meV/Å
```

The last point's cell, positions and forces are:

```
  volume of cell :      256.45
      direct lattice vectors                 reciprocal lattice vectors
     4.607500200  0.016568567  0.018337923     0.217017787  0.002258581  0.002894671
    -0.051871931  4.974976407  0.007167135    -0.000848594  0.200951533  0.031651212
    -0.130841512 -1.762156680 11.184312736    -0.000355281 -0.000132477  0.089385919

 POSITION                                       TOTAL-FORCE (eV/Angst)
 -----------------------------------------------------------------------------------
      3.15035      0.25039      1.64669         0.004435     -0.000186     -0.004034
      1.27443      2.97900      9.56313        -0.004435      0.000186      0.004034
      3.59252      2.27905     10.56414         0.008033     -0.001676     -0.003111
      0.83226      0.95033      0.64568        -0.008033      0.001676      0.003111
      2.85638     -0.30057     10.60541         0.000010      0.010577     -0.000052
      1.56840      3.52996      0.60441        -0.000010     -0.010577      0.000052
      2.90910      2.61160      6.08373         0.001522      0.007664      0.002675
      1.51568      0.61779      5.12609        -0.001522     -0.007664     -0.002675
      3.64792     -0.02678      6.11979        -0.002940      0.002019     -0.003134
      0.77686      3.25617      5.09003         0.002940     -0.002019      0.003134
      2.87143      3.92994      4.04028        -0.003053     -0.002793      0.002459
      1.55335     -0.70055      7.16954         0.003053      0.002793     -0.002459
      0.55217      0.62631      9.55298         0.003122      0.001020      0.002344
      3.87262      2.60308      1.65684        -0.003122     -0.001020     -0.002344
      0.61924      1.77482      7.31352        -0.004265      0.002428      0.008202
      3.80555      1.45457      3.89630         0.004265     -0.002428     -0.008202
      3.80157      3.53744      8.43524         0.002749     -0.000604      0.001733
      0.62322     -0.30805      2.77457        -0.002749      0.000604     -0.001733
      2.96188      1.13392      8.35732         0.004879      0.001716     -0.000622
      1.46290      2.09547      2.85250        -0.004879     -0.001716      0.000622
      0.04816      1.28485      2.41602        -0.006837     -0.006009      0.009492
      4.37662      1.94454      8.79379         0.006837      0.006009     -0.009492
      2.23833     -0.87279      5.60133         0.000000      0.000000      0.000000
      2.30375      0.00828      0.00917         0.000000      0.000000      0.000000
 -----------------------------------------------------------------------------------
    total drift:                               -0.000000      0.000000     -0.000000
```

The levels, in eV, are:

```
on the mesh  k = 0.2500 0.2500 0.0000  highest filled -0.8411  lowest empty 0.5649
on the mesh  k = 0.0000 0.0000 0.0000  highest filled -0.8822  lowest empty 0.3900
at an edge   k = 0.0000 -0.5000 0.5000  highest filled -0.8532  lowest empty 0.4792
at an edge   k = 0.0000 0.0000 0.0000  highest filled -0.8821  lowest empty 0.3901
```

The gap is 0.3900 − (-0.8411) = 1.2311 eV.

At a target of 7.00 GPa the points were:

```
point 1
DAV:  14    -0.180802170318E+03    0.44405E-07   -0.79185E-07  2880   0.153E-02
   1 F= -.18080217E+03 E0= -.18080217E+03  d E =-.402818E-49
  in kB      41.14262    40.41288    43.35216     0.96318     0.88936    -1.30091
  largest force 127.4 meV/Å
point 2
DAV:  14    -0.180554363513E+03   -0.64462E-06   -0.13233E-06  2888   0.193E-02
   1 F= -.18055436E+03 E0= -.18055436E+03  d E =-.133251E-10
  in kB      57.77539    52.73636    53.03132     0.11109     4.05690     1.57669
  largest force 225.2 meV/Å
point 3
DAV:  14    -0.180406844713E+03    0.92867E-07   -0.13789E-06  2912   0.188E-02
   1 F= -.18040684E+03 E0= -.18040684E+03  d E =-.382774E-22
  in kB      70.99860    72.55186    70.78455    -0.87976    -2.23560     0.43556
  largest force 113.6 meV/Å
point 4
DAV:  12    -0.180538146731E+03    0.76155E-06   -0.97278E-07  3128   0.200E-02
   1 F= -.18053815E+03 E0= -.18053815E+03  d E =-.995822E-16
  in kB      60.25276    60.66972    61.27930    -0.00904    -0.36402    -0.46005
  largest force 54.8 meV/Å
point 5
DAV:  12    -0.180544291989E+03    0.12463E-06   -0.11611E-06  2880   0.158E-02
   1 F= -.18054429E+03 E0= -.18054429E+03  d E =-.213541E-13
  in kB      58.99920    59.61282    59.15941    -0.17762     0.39277     0.14582
  largest force 25.1 meV/Å
point 6
DAV:   9    -0.180524144817E+03   -0.16220E-06   -0.15724E-06  3248   0.201E-02
   1 F= -.18052414E+03 E0= -.18052414E+03  d E =-.747832E-16
  in kB      61.25973    61.10816    61.27417    -0.05262     0.14874     0.01992
  largest force 10.8 meV/Å
point 7
DAV:   8    -0.180519822906E+03    0.42039E-06   -0.11208E-05  7664   0.433E-02
   1 F= -.18051982E+03 E0= -.18051982E+03  d E =-.408006E-16
  in kB      61.21615    61.40203    61.60649     0.10382    -0.23611    -0.10639
  largest force 23.7 meV/Å
point 8
DAV:  10    -0.180529035322E+03    0.25853E-06   -0.12280E-06  2904   0.193E-02
   1 F= -.18052904E+03 E0= -.18052904E+03  d E =-.162900E-15
  in kB      60.50775    60.65636    60.77351    -0.04809     0.00925    -0.03399
  largest force 5.6 meV/Å
point 9
DAV:   8    -0.180528063883E+03   -0.65905E-06   -0.54929E-06  3808   0.234E-02
   1 F= -.18052806E+03 E0= -.18052806E+03  d E =-.334039E-15
  in kB      60.40660    60.86409    60.84511     0.05988    -0.02224    -0.09951
  largest force 10.8 meV/Å
```

The last point's cell, positions and forces are:

```
  volume of cell :      244.34
      direct lattice vectors                 reciprocal lattice vectors
     4.534480964  0.022225147  0.021223167     0.220509053  0.002043311  0.002849866
    -0.045483006  4.884260648  0.017317643    -0.001151178  0.204616230  0.031680958
    -0.126664758 -1.707747684 11.025142767    -0.000422667 -0.000325332  0.090646525

 POSITION                                       TOTAL-FORCE (eV/Angst)
 -----------------------------------------------------------------------------------
      3.07967      0.24883      1.65733        -0.003874      0.004075      0.001530
      1.28266      2.94991      9.40635         0.003874     -0.004075     -0.001530
      3.56912      2.25198     10.43712         0.003674      0.003850      0.003149
      0.79322      0.94676      0.62656        -0.003674     -0.003850     -0.003149
      2.83526     -0.24443     10.46501        -0.001093      0.001900     -0.000297
      1.52707      3.44317      0.59867         0.001093     -0.001900      0.000297
      2.87260      2.55200      6.02030        -0.000655      0.004245      0.004077
      1.48973      0.64674      5.04338         0.000655     -0.004245     -0.004077
      3.61156     -0.00402      6.04912        -0.000257      0.002374     -0.003770
      0.75078      3.20276      5.01457         0.000257     -0.002374      0.003770
      2.85183      3.86619      3.97965        -0.000598     -0.005320      0.003284
      1.51050     -0.66745      7.08403         0.000598      0.005320     -0.003284
      0.57404      0.59945      9.40017        -0.003994     -0.005274      0.000643
      3.78829      2.59929      1.66351         0.003994      0.005274     -0.000643
      0.61684      1.75825      7.17087         0.002749     -0.001952      0.000657
      3.74549      1.44049      3.89281        -0.002749      0.001952     -0.000657
      3.72804      3.51236      8.31555         0.005586      0.003185      0.002586
      0.63429     -0.31362      2.74813        -0.005586     -0.003185     -0.002586
      2.89806      1.11417      8.23948        -0.009306      0.005187      0.001671
      1.46427      2.08456      2.82421         0.009306     -0.005187     -0.001671
      0.04719      1.27630      2.40451        -0.002178     -0.003554     -0.004067
      4.31514      1.92244      8.65917         0.002178      0.003554      0.004067
      2.20391     -0.84276      5.52318         0.000000     -0.000000     -0.000000
      2.26724      0.01111      0.01061         0.000000     -0.000000      0.000000
 -----------------------------------------------------------------------------------
    total drift:                                0.000000      0.000000      0.000000
```

The levels, in eV, are:

```
on the mesh  k = 0.2500 0.2500 0.0000  highest filled -0.3326  lowest empty 1.0833
on the mesh  k = 0.0000 0.0000 0.0000  highest filled -0.3547  lowest empty 0.8936
at an edge   k = 0.0000 -0.5000 0.5000  highest filled -0.3566  lowest empty 0.9896
at an edge   k = 0.0000 0.0000 0.0000  highest filled -0.3548  lowest empty 0.8935
```

The gap is 0.8935 − (-0.3326) = 1.2261 eV.

At a target of 15.00 GPa the points were:

```
point 1
DAV:  18    -0.179839809826E+03   -0.45659E-06   -0.36303E-06  3912   0.265E-02
   1 F= -.17983981E+03 E0= -.17983981E+03  d E =-.219680E-25
  in kB     107.97812   104.58756   107.35032     1.41175     1.23140    -1.38394
  largest force 209.8 meV/Å
point 2
DAV:  13    -0.179203497527E+03   -0.10115E-05   -0.20711E-06  3328   0.219E-02
   1 F= -.17920350E+03 E0= -.17920350E+03  d E =-.329709E-59
  in kB     141.65362   139.61992   138.98239    -0.24608     2.51308     1.59680
  largest force 128.7 meV/Å
point 3
DAV:  12    -0.179123807691E+03   -0.82343E-06   -0.70557E-07  2880   0.145E-02
   1 F= -.17912381E+03 E0= -.17912381E+03  d E =-.205345E-12
  in kB     144.68774   145.26023   145.57146    -0.32998    -1.33965    -0.30877
  largest force 71.9 meV/Å
point 4
DAV:  11    -0.179208808346E+03    0.17920E-06   -0.24545E-06  3448   0.200E-02
   1 F= -.17920881E+03 E0= -.17920881E+03  d E =-.684378E-68
  in kB     139.44123   139.86986   140.01111    -0.09669    -0.01416    -0.18739
  largest force 14.7 meV/Å
point 5
DAV:   8    -0.179202662926E+03   -0.77891E-06   -0.44066E-06  3800   0.243E-02
   1 F= -.17920266E+03 E0= -.17920266E+03  d E =-.714235E-66
  in kB     139.80397   139.89688   139.94142    -0.06922     0.10671     0.04277
  largest force 6.7 meV/Å
```

The last point's cell, positions and forces are:

```
  volume of cell :      224.32
      direct lattice vectors                 reciprocal lattice vectors
     4.408423733  0.028922636  0.021899609     0.226812955  0.001719032  0.002861477
    -0.036293902  4.732770868  0.033599402    -0.001542544  0.211055288  0.031777307
    -0.123217575 -1.617748524 10.738616495    -0.000457721 -0.000663864  0.093016604

 POSITION                                       TOTAL-FORCE (eV/Angst)
 -----------------------------------------------------------------------------------
      2.95507      0.25616      1.66646         0.000424     -0.001789     -0.000934
      1.29385      2.88778      9.12765        -0.000424      0.001789      0.000934
      3.52511      2.21570     10.20516        -0.001060     -0.000828     -0.000772
      0.72380      0.92825      0.58896         0.001060      0.000828      0.000772
      2.78192     -0.15165     10.20375         0.000675     -0.000395     -0.000488
      1.46700      3.29559      0.59036        -0.000675      0.000395      0.000488
      2.80587      2.45479      5.90537         0.003786     -0.003520     -0.003562
      1.44304      0.68915      4.88874        -0.003786      0.003520      0.003562
      3.54506      0.03194      5.91679         0.000527      0.001642      0.001324
      0.70386      3.11201      4.87732        -0.000527     -0.001642     -0.001324
      2.81512      3.75496      3.86945         0.000456      0.004792     -0.001686
      1.43379     -0.61102      6.92467        -0.000456     -0.004792      0.001686
      0.58640      0.55227      9.14219         0.002521      0.001151     -0.003453
      3.66251      2.59167      1.65193        -0.002521     -0.001151      0.003453
      0.61257      1.72796      6.93083        -0.005905      0.000105      0.001185
      3.63634      1.41599      3.86328         0.005905     -0.000105     -0.001185
      3.60379      3.46967      8.10391        -0.001943     -0.002488     -0.001637
      0.64512     -0.32573      2.69021         0.001943      0.002488      0.001637
      2.77616      1.08820      8.02725         0.005332     -0.003003      0.000965
      1.47276      2.05574      2.76686        -0.005332      0.003003     -0.000965
      0.04935      1.26124      2.37336        -0.006040      0.002779     -0.001026
      4.19956      1.88270      8.42076         0.006040     -0.002779      0.001026
      2.14260     -0.79441      5.38026        -0.000000     -0.000000      0.000000
      2.20421      0.01446      0.01095        -0.000000     -0.000000      0.000000
 -----------------------------------------------------------------------------------
    total drift:                                0.000000      0.000000     -0.000000
```

The levels, in eV, are:

```
on the mesh  k = 0.0000 0.0000 0.0000  highest filled 0.6610  lowest empty 1.8686
at an edge   k = 0.0000 -0.5000 0.5000  highest filled 0.6092  lowest empty 1.9753
at an edge   k = 0.0000 0.0000 0.0000  highest filled 0.6611  lowest empty 1.8686
```

The gap is 1.8686 − 0.6611 = 1.2075 eV.

Together, the points are:

| pressure (GPa) | volume (Å³/atom) | energy (meV/atom) | a, b, c (Å) | space group | gap (eV) | Cr–F (Å) | Ge–F (Å) | V–F (Å) |
| --- | --- | --- | --- | --- | --- | --- | --- | --- |
| 0.000 | 12.027 | 0.00 | 4.7952, 5.2105, 11.7105 | P-1 | 1.218 | 1.7265 | 1.8191 | 1.8054 |
| 1.992 | 11.181 | 4.70 | 4.6805, 5.0605, 11.4743 | P-1 | 1.230 | 1.7242 | 1.8144 | 1.8015 |
| 4.007 | 10.685 | 13.82 | 4.6076, 4.9753, 11.3230 | P-1 | 1.231 | 1.7224 | 1.8097 | 1.7977 |
| 7.000 | 10.181 | 30.85 | 4.5346, 4.8845, 11.1573 | P-1 | 1.226 | 1.7193 | 1.8036 | 1.7925 |
| 15.001 | 9.347 | 86.08 | 4.4086, 4.7330, 10.8605 | P-1 | 1.208 | 1.7118 | 1.7897 | 1.7810 |

By 15.00 GPa the crystal's lengths have changed by -8.06% on average, and its mean bond lengths by -0.85% for Cr–F, -1.62% for Ge–F and -1.35% for V–F. The columns of bonds follow the same pairs of atoms at every pressure, those that at rest are within 1.2 times an atom's nearest distance and under 1 Å longer than the sum of the covalent radii, or else under 1.1 times that sum, counting only a cation's distances to anions. No kind of bond shortens nearly as much as the cell, so the volume is lost largely by bending or from the spaces between the polyhedra.

The Birch–Murnaghan equation of third order is P = (3K/2)(x⁷ − x⁵)[1 + (3/4)(K′ − 4)(x² − 1)], with x = (V₀/V)^(1/3). With V₀ held at 12.027 Å³/atom, a fit to 5 points gives K = 19.4 ± 0.2 GPa and K′ = 10.22 ± 0.14, where the error bars are the standard errors of the fit. It returns the pressures 0.000 2.015 4.014 6.977 15.007 GPa, and misses none by more than 0.023. The same equation fitted to the energies, with V₀ free, gives V₀ = 12.029 Å³/atom, K = 19.3 GPa and K′ = 10.30. A single crystal under pressure has the same stress everywhere, so K should equal Reuss's bound from the elastic tensor, which is 19.9 GPa.

The parabola through the three points nearest to zero pressure gives the gap a slope of +9.5 ± 6.3 meV/GPa. Against the logarithm of the volume the slope, which is the gap's deformation potential, is -0.28 ± 0.03 eV. The error bar is the largest change as further points join the fit.

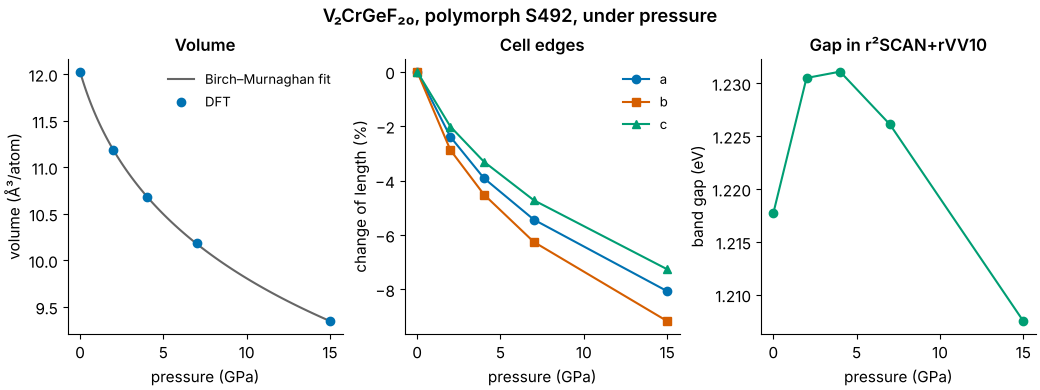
The volume of polymorph S492 against pressure (left), and the change in its cell's edges (middle) and its gap in DFT (right). That is the conventional P-1 cell of these runs, whose a, b and c at rest are 4.80, 5.21 and 11.71 Å. At 15.00 GPa the volume is 22.3% smaller than at rest.

### As a strained film

The (0 0 1) planes are the lattice's most widely spaced, with the normal (0.00, 0.00, 1.00), and are the one orientation tried for a film. That plane is stretched or squeezed equally in all directions, as a substrate would hold it, with a positive misfit for a stretch, while the atoms, the thickness and the tilt of the cell's third axis relax. The cell is bulk crystal, with no surface or interface.

At a misfit of -3.0% the points were:

```
point 1
DAV:  40    -0.180633398881E+03   -0.17757E-07   -0.13024E-06  3136   0.212E-02
   1 F= -.18063340E+03 E0= -.18063340E+03  d E =-.729729E-55
  in kB     105.63937   129.97798    52.12309     2.83780   -12.87256    11.73758
  largest force 1934.4 meV/Å
point 2
DAV:  13    -0.181169446386E+03    0.11049E-06   -0.84009E-07  3232   0.130E-02
   1 F= -.18116945E+03 E0= -.18116945E+03  d E =-.123410E-52
  in kB      13.16216    17.39854     0.11268     1.34246    -3.45281     3.89923
  largest force 272.8 meV/Å
point 3
DAV:  14    -0.181144854382E+03    0.20248E-06   -0.59547E-07  2880   0.141E-02
   1 F= -.18114485E+03 E0= -.18114485E+03  d E =-.108845E-16
  in kB       6.68279    -3.31804   -15.88718    -1.93558     2.36580    -2.11177
  largest force 243.4 meV/Å
point 4
DAV:  13    -0.181193716069E+03   -0.24991E-06   -0.72308E-07  2936   0.167E-02
   1 F= -.18119372E+03 E0= -.18119372E+03  d E =-.377525E-38
  in kB       7.54897     7.07988    -4.51303     0.66391    -0.50237     0.33270
  largest force 76.2 meV/Å
point 5
DAV:  11    -0.181205764825E+03    0.72604E-06   -0.36661E-06  4528   0.264E-02
   1 F= -.18120576E+03 E0= -.18120576E+03  d E =-.343180E-16
  in kB       5.46770     3.66395    -6.59025     0.17170    -0.11905    -0.51638
  largest force 66.7 meV/Å
point 6
DAV:  11    -0.181206261153E+03    0.65927E-06   -0.61778E-06  4904   0.262E-02
   1 F= -.18120626E+03 E0= -.18120626E+03  d E =-.126100E-16
  in kB       4.82603     4.16867    -7.87625    -0.39969     0.42996    -0.17347
  largest force 36.9 meV/Å
point 7
DAV:  11    -0.181205976735E+03    0.30205E-06   -0.20390E-06  3336   0.199E-02
   1 F= -.18120598E+03 E0= -.18120598E+03  d E =-.965330E-13
  in kB       3.98610     4.06977    -8.72976     0.21515    -0.35141    -0.14831
  largest force 55.8 meV/Å
point 8
DAV:  10    -0.181207321258E+03    0.52086E-06   -0.64185E-06  5712   0.309E-02
   1 F= -.18120732E+03 E0= -.18120732E+03  d E =-.536263E-90
  in kB       4.66280     4.76155    -7.79632    -0.40632     0.01930    -0.04408
  largest force 24.0 meV/Å
point 9
DAV:  11    -0.181204147521E+03    0.10633E-05   -0.11837E-05  6248   0.297E-02
   1 F= -.18120415E+03 E0= -.18120415E+03  d E =-.608803E-15
  in kB       4.80377     4.51224    -7.65394     0.70789    -0.34073     0.16218
  largest force 53.7 meV/Å
point 10
DAV:  12    -0.181207887580E+03    0.97247E-07   -0.17481E-06  3080   0.179E-02
   1 F= -.18120789E+03 E0= -.18120789E+03  d E =-.142264E-12
  in kB       4.49638     4.68753    -8.07646    -0.14001     0.03253     0.04277
  largest force 9.9 meV/Å
```

The last point's cell, positions and forces are:

```
  volume of cell :      278.78
      direct lattice vectors                 reciprocal lattice vectors
     4.651383272  0.003315681  0.003010637     0.214985481  0.002897912  0.003494533
    -0.067865215  5.053670940 -0.015755783    -0.000161014  0.197969626  0.030736332
    -0.168032263 -1.842301238 11.865196830    -0.000054764  0.000262148  0.084320030

 POSITION                                       TOTAL-FORCE (eV/Angst)
 -----------------------------------------------------------------------------------
      3.23211      0.19858      1.63107         0.004316      0.004101     -0.002688
      1.18338      3.01610     10.22138        -0.004316     -0.004101      0.002688
      3.52512      2.25986     11.13406        -0.002810     -0.009408      0.001411
      0.89037      0.95482      0.71839         0.002810      0.009408     -0.001411
      2.84157     -0.38702     11.27583         0.007307     -0.001076     -0.005804
      1.57391      3.60171      0.57662        -0.007307      0.001076      0.005804
      2.91749      2.65996      6.42550        -0.000601      0.003175     -0.001756
      1.49800      0.55473      5.42695         0.000601     -0.003175      0.001756
      3.62984     -0.03852      6.46131         0.000432     -0.000191     -0.000512
      0.78564      3.25320      5.39114        -0.000432      0.000191      0.000512
      2.87990      3.95378      4.35664        -0.002137     -0.001152     -0.001092
      1.53558     -0.73909      7.49582         0.002137      0.001152      0.001092
      0.50049      0.65041     10.16196         0.000369     -0.004600     -0.004800
      3.91500      2.56428      1.69050        -0.000369      0.004600      0.004800
      0.60235      1.80720      7.91805        -0.003377      0.002741      0.001182
      3.81314      1.40748      3.93440         0.003377     -0.002741     -0.001182
      3.77664      3.53388      8.98957         0.003177     -0.000919      0.006833
      0.63885     -0.31920      2.86289        -0.003177      0.000919     -0.006833
      2.98366      1.11150      8.89155        -0.001722      0.005903     -0.003702
      1.43182      2.10319      2.96091         0.001722     -0.005903      0.003702
      0.04349      1.26262      2.48232         0.000348      0.005731      0.000625
      4.37200      1.95207      9.37013        -0.000348     -0.005731     -0.000625
      2.24168     -0.91949      5.93410        -0.000000     -0.000000     -0.000000
      2.32569      0.00166      0.00151        -0.000000     -0.000000     -0.000000
 -----------------------------------------------------------------------------------
    total drift:                                0.000000      0.000000      0.000000
```

The levels, in eV, are:

```
on the mesh  k = 0.2500 0.2500 0.0000  highest filled -1.6024  lowest empty -0.2713
on the mesh  k = 0.0000 0.0000 0.0000  highest filled -1.6679  lowest empty -0.4291
at an edge   k = 0.0000 -0.5000 0.5000  highest filled -1.6035  lowest empty -0.3527
at an edge   k = 0.0000 0.0000 0.0000  highest filled -1.6678  lowest empty -0.4291
```

The gap is -0.4291 − (-1.6024) = 1.1733 eV.

At a misfit of -1.5% the points were:

```
point 1
DAV:  32    -0.181115958794E+03    0.78924E-06   -0.20466E-06  3176   0.174E-02
   1 F= -.18111596E+03 E0= -.18111596E+03  d E =-.223358E-14
  in kB      44.55843    55.32733    19.82680     1.27455    -5.74633     5.06073
  largest force 906.0 meV/Å
point 2
DAV:  13    -0.181215501579E+03    0.51043E-06   -0.29343E-06  3448   0.266E-02
   1 F= -.18121550E+03 E0= -.18121550E+03  d E =-.788192E-25
  in kB      -7.91869    -2.70186    -6.52589     1.38676    -1.19857     1.35505
  largest force 132.3 meV/Å
point 3
DAV:  13    -0.181234993797E+03   -0.79002E-06   -0.82596E-06  6112   0.277E-02
   1 F= -.18123499E+03 E0= -.18123499E+03  d E =-.513712E-72
  in kB      -7.49865   -14.73030   -14.13754    -1.01609     1.96919    -0.97927
  largest force 229.0 meV/Å
point 4
DAV:  13    -0.181251481891E+03   -0.66473E-07   -0.11449E-06  2880   0.193E-02
   1 F= -.18125148E+03 E0= -.18125148E+03  d E =-.148870E-14
  in kB      -0.82710    -1.66634    -6.97255    -0.57339     0.14758    -0.02525
  largest force 51.6 meV/Å
point 5
DAV:  14    -0.181244575739E+03    0.55434E-06   -0.24146E-06  3688   0.167E-02
   1 F= -.18124458E+03 E0= -.18124458E+03  d E =-.504962E-17
  in kB      -1.38026     0.54493    -5.09932     1.17336    -1.61423    -0.07386
  largest force 81.0 meV/Å
point 6
DAV:  13    -0.181254905085E+03    0.74139E-06   -0.65010E-06  6256   0.399E-02
   1 F= -.18125491E+03 E0= -.18125491E+03  d E =-.864886E-13
  in kB      -2.17309    -2.54314    -7.42658     0.06677    -0.07668     0.09308
  largest force 14.0 meV/Å
point 7
DAV:  11    -0.181255201869E+03    0.91681E-06   -0.19467E-06  3184   0.202E-02
   1 F= -.18125520E+03 E0= -.18125520E+03  d E =-.247093E-12
  in kB      -2.93320    -3.13474    -8.08676     0.14663     0.00676    -0.01041
  largest force 8.1 meV/Å
point 8
DAV:  12    -0.181249080632E+03   -0.50706E-06   -0.14279E-06  3032   0.204E-02
   1 F= -.18124908E+03 E0= -.18124908E+03  d E =-.214111E-23
  in kB      -5.48949    -4.92954    -9.70897     0.53480     0.27626    -0.07986
  largest force 82.5 meV/Å
point 9
DAV:  14    -0.181255096740E+03   -0.19205E-07   -0.17247E-06  3048   0.276E-02
   1 F= -.18125510E+03 E0= -.18125510E+03  d E =-.112784E-11
  in kB      -2.96483    -3.12582    -7.95819     0.13139     0.08265    -0.03063
  largest force 10.7 meV/Å
```

The last point's cell, positions and forces are:

```
  volume of cell :      283.80
      direct lattice vectors                 reciprocal lattice vectors
     4.723307537  0.003373641  0.006957696     0.211709063  0.002852170  0.003358080
    -0.068917060  5.131824218 -0.013838677    -0.000184987  0.194943745  0.031056315
    -0.160645840 -1.866114726 11.712840815    -0.000125979  0.000228631  0.085411083

 POSITION                                       TOTAL-FORCE (eV/Angst)
 -----------------------------------------------------------------------------------
      3.28024      0.23485      1.61762         0.000109     -0.000335     -0.000811
      1.21350      3.03424     10.08834        -0.000109      0.000335      0.000811
      3.58388      2.31731     11.00224        -0.000637     -0.000987     -0.002171
      0.90986      0.95178      0.70372         0.000637      0.000987      0.002171
      2.86079     -0.40833     11.10054         0.001907     -0.001233      0.000199
      1.63295      3.67741      0.60542        -0.001907      0.001233     -0.000199
      2.95307      2.71809      6.33483        -0.004447      0.004931      0.001115
      1.54067      0.55099      5.37113         0.004447     -0.004931     -0.001115
      3.68042     -0.06133      6.37965        -0.007300     -0.004419     -0.001088
      0.81332      3.33042      5.32631         0.007300      0.004419      0.001088
      2.90468      4.02701      4.27694        -0.003387      0.001479      0.004788
      1.58907     -0.75793      7.42902         0.003387     -0.001479     -0.004788
      0.48105      0.67878     10.06335        -0.003013      0.007319     -0.007213
      4.01269      2.59031      1.64261         0.003013     -0.007319      0.007213
      0.62060      1.81567      7.80754        -0.004219      0.001811      0.003937
      3.87315      1.45341      3.89842         0.004219     -0.001811     -0.003937
      3.88238      3.57235      8.86379        -0.002108     -0.004823      0.004366
      0.61136     -0.30327      2.84217         0.002108      0.004823     -0.004366
      3.05505      1.15531      8.76377         0.005712      0.002846      0.004697
      1.43869      2.11378      2.94219        -0.005712     -0.002846     -0.004697
      0.04496      1.28716      2.45258        -0.006980      0.006406      0.002833
      4.44879      1.98192      9.25338         0.006980     -0.006406     -0.002833
      2.28133     -0.93137      5.85990         0.000000     -0.000000      0.000000
      2.36165      0.00169      0.00348        -0.000000     -0.000000      0.000000
 -----------------------------------------------------------------------------------
    total drift:                               -0.000000      0.000000      0.000000
```

The levels, in eV, are:

```
on the mesh  k = 0.0000 0.5000 0.5000  highest filled -1.7747  lowest empty -0.5014
on the mesh  k = 0.0000 0.0000 0.0000  highest filled -1.8589  lowest empty -0.5745
at an edge   k = 0.0000 -0.5000 0.5000  highest filled -1.7747  lowest empty -0.5018
at an edge   k = 0.0000 0.0000 0.0000  highest filled -1.8589  lowest empty -0.5749
```

The gap is -0.5749 − (-1.7747) = 1.1998 eV.

At a misfit of +1.5% the points were:

```
point 1
DAV:  30    -0.181129755303E+03    0.78887E-06   -0.11061E-05  7152   0.295E-02
   1 F= -.18112976E+03 E0= -.18112976E+03  d E =-.635057E-25
  in kB     -52.82575   -61.05477   -31.08650    -0.94226     4.65231    -3.82134
  largest force 793.5 meV/Å
point 2
DAV:  12    -0.181252692326E+03   -0.27956E-06   -0.11049E-05  7136   0.245E-02
   1 F= -.18125269E+03 E0= -.18125269E+03  d E =-.201600E-21
  in kB     -13.25358   -11.78577    -9.17712    -0.17025    -0.05460    -0.93467
  largest force 99.4 meV/Å
point 3
DAV:  12    -0.181254710664E+03   -0.62366E-06   -0.12285E-06  2904   0.181E-02
   1 F= -.18125471E+03 E0= -.18125471E+03  d E =-.236430E-17
  in kB     -12.36697    -9.79392    -6.60873    -0.32403    -0.39894    -0.27023
  largest force 53.6 meV/Å
point 4
DAV:  11    -0.181256766278E+03   -0.32475E-06   -0.20070E-06  3080   0.163E-02
   1 F= -.18125677E+03 E0= -.18125677E+03  d E =-.390359E-18
  in kB     -12.76542   -11.59538    -8.07281    -0.46717    -0.20179    -0.19091
  largest force 25.8 meV/Å
point 5
DAV:  12    -0.181256208388E+03    0.36383E-07   -0.38708E-07  2880   0.992E-03
   1 F= -.18125621E+03 E0= -.18125621E+03  d E =-.188854E-86
  in kB     -12.08887   -12.41427    -9.00674    -0.19819     0.29710     0.01880
  largest force 43.1 meV/Å
point 6
DAV:  11    -0.181257263927E+03   -0.29147E-06   -0.40221E-06  3208   0.240E-02
   1 F= -.18125726E+03 E0= -.18125726E+03  d E =-.154643E-21
  in kB     -12.21808   -11.33044    -7.97837    -0.25037     0.06547    -0.07608
  largest force 5.6 meV/Å
point 7
DAV:   9    -0.181257160881E+03   -0.70169E-06   -0.14565E-06  2888   0.240E-02
   1 F= -.18125716E+03 E0= -.18125716E+03  d E =-.770141E-23
  in kB     -12.10966   -11.13606    -7.77806    -0.10685     0.14307     0.04789
  largest force 9.9 meV/Å
```

The last point's cell, positions and forces are:

```
  volume of cell :      293.67
      direct lattice vectors                 reciprocal lattice vectors
     4.867166674  0.003473241  0.005346154     0.205452517  0.002763057  0.003509118
    -0.071025773  5.288138354 -0.005416071    -0.000169634  0.189132512  0.031561811
    -0.169294559 -1.904456692 11.411447734    -0.000096333  0.000088471  0.087644636

 POSITION                                       TOTAL-FORCE (eV/Angst)
 -----------------------------------------------------------------------------------
      3.37737      0.31197      1.58328         0.001835      0.002740      0.002511
      1.24947      3.07518      9.82810        -0.001835     -0.002740     -0.002511
      3.67570      2.45593     10.73316         0.003419      0.001088     -0.002601
      0.95114      0.93122      0.67821        -0.003419     -0.001088      0.002601
      2.86552     -0.44343     10.74274         0.001174      0.007046     -0.000687
      1.76133      3.83058      0.66864        -0.001174     -0.007046      0.000687
      3.01751      2.83967      6.14396         0.002752      0.002828     -0.008067
      1.60934      0.54748      5.26742        -0.002752     -0.002828      0.008067
      3.77625     -0.10278      6.18898        -0.002062     -0.000069     -0.000581
      0.85059      3.48993      5.22239         0.002062      0.000069      0.000581
      2.91288      4.17868      4.10781        -0.004049      0.005780      0.004913
      1.71396     -0.79153      7.30356         0.004049     -0.005780     -0.004913
      0.40409      0.75855      9.87867        -0.005365      0.006355     -0.005427
      4.22275      2.62861      1.53271         0.005365     -0.006355      0.005427
      0.62355      1.83693      7.59022        -0.004878     -0.002443      0.002381
      4.00329      1.55022      3.82116         0.004878      0.002443     -0.002381
      4.07941      3.67032      8.60707         0.003165     -0.005073     -0.002563
      0.54744     -0.28317      2.80431        -0.003165      0.005073      0.002563
      3.16769      1.27284      8.50822         0.003728      0.004130      0.000196
      1.45915      2.11432      2.90315        -0.003728     -0.004130     -0.000196
      0.04894      1.32478      2.39663        -0.001107      0.003588     -0.005368
      4.57790      2.06237      9.01475         0.001107     -0.003588      0.005368
      2.34894     -0.95049      5.70840        -0.000000      0.000000      0.000000
      2.43358      0.00174      0.00267        -0.000000      0.000000      0.000000
 -----------------------------------------------------------------------------------
    total drift:                               -0.000000      0.000000      0.000000
```

The levels, in eV, are:

```
on the mesh  k = 0.0000 0.5000 0.5000  highest filled -2.0745  lowest empty -0.7718
on the mesh  k = 0.0000 0.0000 0.0000  highest filled -2.1434  lowest empty -0.8388
at an edge   k = 0.0000 -0.5000 0.5000  highest filled -2.0749  lowest empty -0.7713
at an edge   k = 0.0000 0.0000 0.0000  highest filled -2.1438  lowest empty -0.8383
```

The gap is -0.8388 − (-2.0745) = 1.2357 eV.

At a misfit of +3.0% the points were:

```
point 1
DAV:  55    -0.180737358740E+03   -0.88827E-06   -0.66878E-06  4792   0.370E-02
   1 F= -.18073736E+03 E0= -.18073736E+03  d E =-.102070E-15
  in kB     -91.20869  -106.26479   -51.24626    -1.57856     8.30425    -6.53120
  largest force 1487.0 meV/Å
point 2
DAV:  13    -0.181216311785E+03   -0.11547E-05   -0.20806E-06  2928   0.208E-02
   1 F= -.18121631E+03 E0= -.18121631E+03  d E =-.586160E-87
  in kB     -16.38108    -8.43027    -7.20979     0.75145    -1.61529    -0.25188
  largest force 261.4 meV/Å
point 3
DAV:  12    -0.181228673469E+03    0.33509E-06   -0.23948E-06  3384   0.243E-02
   1 F= -.18122867E+03 E0= -.18122867E+03  d E =-.138363E-14
  in kB     -16.24039   -16.24829    -9.96974    -0.47494    -0.00516    -0.18454
  largest force 86.7 meV/Å
point 4
DAV:  11    -0.181229619110E+03   -0.64485E-06   -0.53569E-06  4584   0.261E-02
   1 F= -.18122962E+03 E0= -.18122962E+03  d E =-.777184E-19
  in kB     -14.96280   -14.31131    -7.08584    -0.59644     0.57252    -0.10620
  largest force 42.8 meV/Å
point 5
DAV:   9    -0.181229958815E+03    0.95892E-06   -0.65531E-06  6232   0.518E-02
   1 F= -.18122996E+03 E0= -.18122996E+03  d E =-.226708E-22
  in kB     -14.58433   -13.02385    -6.98176    -0.51549    -0.18331    -0.05850
  largest force 15.8 meV/Å
point 6
DAV:   9    -0.181230008700E+03    0.19269E-06   -0.38116E-06  3808   0.259E-02
   1 F= -.18123001E+03 E0= -.18123001E+03  d E =-.357587E-21
  in kB     -14.82165   -13.29504    -7.60832    -0.39593    -0.06706     0.01095
  largest force 10.4 meV/Å
point 7
DAV:   7    -0.181230006496E+03    0.30610E-06   -0.37793E-06  4976   0.454E-02
   1 F= -.18123001E+03 E0= -.18123001E+03  d E =-.135621E-20
  in kB     -14.87310   -13.46315    -7.57571    -0.41678     0.04355     0.00304
  largest force 4.9 meV/Å
```

The last point's cell, positions and forces are:

```
  volume of cell :      298.31
      direct lattice vectors                 reciprocal lattice vectors
     4.939097275  0.003521386  0.003505101     0.202461634  0.002719470  0.003629250
    -0.072081526  5.366297686  0.000071470    -0.000155431  0.186345704  0.031809365
    -0.175940996 -1.921343538 11.254760053    -0.000063052 -0.000002030  0.088849962

 POSITION                                       TOTAL-FORCE (eV/Angst)
 -----------------------------------------------------------------------------------
      3.42457      0.36191      1.56211         0.000042     -0.000192     -0.000278
      1.26651      3.08656      9.69622        -0.000042      0.000192      0.000278
      3.71946      2.53225     10.59164        -0.000386      0.000859     -0.000500
      0.97161      0.91623      0.66670         0.000386     -0.000859      0.000500
      2.85899     -0.46113     10.54923        -0.000857     -0.004401      0.001983
      1.83209      3.90960      0.70910         0.000857      0.004401     -0.001983
      3.05337      2.90269      6.03869        -0.001543      0.000383     -0.000032
      1.63771      0.54578      5.21965         0.001543     -0.000383      0.000032
      3.82223     -0.12027      6.08652        -0.000069      0.000925     -0.000338
      0.86884      3.56874      5.17181         0.000069     -0.000925      0.000338
      2.90921      4.26257      4.01918         0.002245     -0.002066      0.001831
      1.78186     -0.81410      7.23915        -0.002245      0.002066     -0.001831
      0.35533      0.79867      9.79119        -0.000249      0.001289     -0.001121
      4.33575      2.64981      1.46715         0.000249     -0.001289      0.001121
      0.62503      1.83501      7.48303        -0.000333      0.000347     -0.000411
      4.06604      1.61347      3.77530         0.000333     -0.000347      0.000411
      4.18408      3.71540      8.46821        -0.000372      0.000578     -0.000220
      0.50700     -0.26692      2.79013         0.000372     -0.000578      0.000220
      3.22283      1.33250      8.37370        -0.000873     -0.000263     -0.000791
      1.46825      2.11598      2.88464         0.000873      0.000263      0.000791
      0.04990      1.34858      2.36663         0.000294      0.001787     -0.003642
      4.64117      2.09990      8.89170        -0.000294     -0.001787      0.003642
      2.38158     -0.95891      5.62913         0.000000     -0.000000     -0.000000
      2.46955      0.00176      0.00175         0.000000     -0.000000     -0.000000
 -----------------------------------------------------------------------------------
    total drift:                               -0.000000      0.000000     -0.000000
```

The levels, in eV, are:

```
on the mesh  k = 0.0000 0.5000 0.5000  highest filled -2.2045  lowest empty -0.8846
on the mesh  k = 0.0000 0.0000 0.0000  highest filled -2.2513  lowest empty -0.9493
at an edge   k = 0.0000 -0.5000 0.5000  highest filled -2.2049  lowest empty -0.8842
at an edge   k = 0.0000 0.0000 0.0000  highest filled -2.2516  lowest empty -0.9488
```

The gap is -0.9493 − (-2.2045) = 1.2552 eV.

The stress that the unstrained cell keeps does work on any strain, which would favour one sign. So the strain energy is the energy less V₀ σ₀:ε, where ε is the whole strain of the relaxed cell. Together, the points are:

| misfit (%) | energy (meV/atom) | strain energy (meV/atom) | from the elastic tensor (meV/atom) | mean tension in the plane (GPa) | strain along the normal (%) | space group | gap (eV) |
| --- | --- | --- | --- | --- | --- | --- | --- |
| -3.0 | 2.53 | 2.55 | 1.97 | -1.278 | 2.65 | P-1 | 1.173 |
| -1.5 | 0.56 | 0.57 | 0.49 | -0.500 | 1.33 | P-1 | 1.200 |
| 0.0 | 0.00 | 0.00 | 0.00 | 0.000 | 0.00 | P-1 | 1.218 |
| 1.5 | 0.47 | 0.46 | 0.49 | 0.385 | -1.25 | P-1 | 1.236 |
| 3.0 | 1.60 | 1.58 | 1.97 | 0.651 | -2.59 | P-1 | 1.255 |

The elastic tensor gives this plane a biaxial modulus M of 29.2 GPa, an energy of M e² per volume, and a strain along the normal of -0.92 e. The strain energies depart from that as the response stops being linear.

A strain can split a band edge or change which band it is, so the gap's slope is given for each side, from the unstrained point and the nearest other. For each 1% by which the misfit rises it is +12 ± 3 meV when squeezed and +12 ± 1 meV when stretched. The error bar is the change when the further point is used instead.

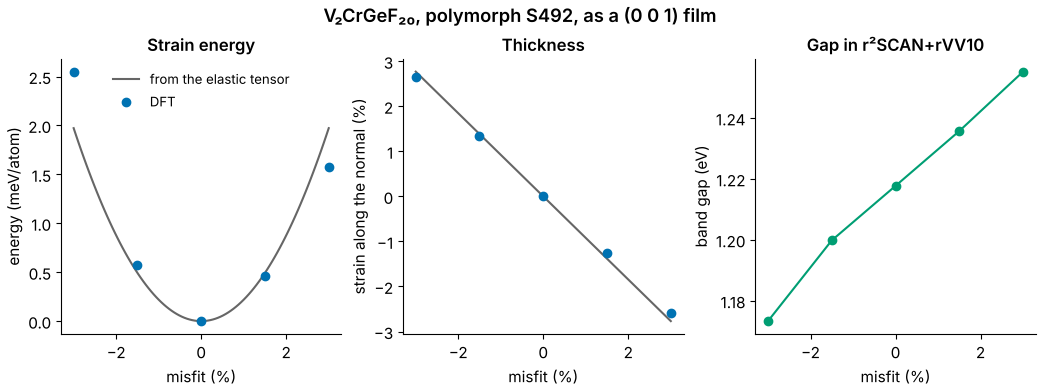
The strain energy of polymorph S492 when its (0 0 1) plane is stretched or squeezed equally in all directions (left), and its strain along the normal (middle) and its gap in DFT (right). The grey lines are what the elastic tensor predicts.

### Runs that are left out

The relaxation at -2 GPa is left out, since under that tension the cell had swollen by 125% and had not settled. Its last point was:

```
DAV:  38    -0.180065765430E+03    0.11441E-05   -0.54206E-08  2880   0.439E-03
   1 F= -.18006577E+03 E0= -.18006577E+03  d E =-.123544E-15
  in kB     -17.87123    -2.32399    -5.29164    -0.18255    -2.04069    -0.10295
```

The last point's cell, positions and forces are:

```
  volume of cell :      650.48
      direct lattice vectors                 reciprocal lattice vectors
     5.761919454 -0.031470568 -0.073507036     0.173631594  0.003010067  0.004850293
    -0.122897781  7.352971372 -0.163701273     0.001084899  0.136608766  0.026554547
    -0.379010734 -2.995759046 15.427042880     0.000838835  0.001463942  0.065126126

 POSITION                                       TOTAL-FORCE (eV/Angst)
 -----------------------------------------------------------------------------------
      4.16007      0.72731      1.13578        -0.018499      0.012255     -0.045445
      1.09994      3.59843     14.05406         0.018499     -0.012255      0.045445
      3.85605      3.62963     14.27168        -0.019350      0.026144      0.021218
      1.40396      0.69612      0.91816         0.019350     -0.026144     -0.021218
      2.58270     -1.59658     14.42529        -0.105699     -0.085961      0.022856
      2.67731      5.92232      0.76455         0.105699      0.085961     -0.022856
      3.32846      4.34031      7.91684         0.019219      0.072215     -0.004071
      1.93155     -0.01457      7.27300        -0.019219     -0.072215      0.004071
      4.07884     -0.65270      8.24907        -0.058338     -0.004577     -0.060225
      1.18117      4.97845      6.94076         0.058338      0.004577      0.060225
      3.25871      5.76308      5.93287        -0.030468     -0.040991      0.069867
      2.00130     -1.43733      9.25697         0.030468      0.040991     -0.069867
      5.29793      1.66841     14.01899         0.022183      0.099141     -0.023985
     -0.03792      2.65733      1.17084        -0.022183     -0.099141      0.023985
      0.56786      2.42019     11.83785        -0.017226      0.038519      0.084054
      4.69215      1.90555      3.35198         0.017226     -0.038519     -0.084054
      5.21675      4.63216     12.46317         0.055502     -0.020302      0.131942
      0.04326     -0.30642      2.72667        -0.055502      0.020302     -0.131942
      3.88030      2.47985     11.98937        -0.001859      0.070090      0.087865
      1.37971      1.84589      3.20046         0.001859     -0.070090     -0.087865
      0.04117      1.35176      2.27675        -0.011972      0.009883     -0.051348
      5.21884      2.97398     12.91309         0.011972     -0.009883      0.051348
      2.69145     -1.51361      7.67677        -0.000000      0.000000     -0.000000
      2.88096     -0.01574     -0.03675        -0.000000      0.000000     -0.000000
 -----------------------------------------------------------------------------------
    total drift:                                0.000000      0.000000     -0.000000
```

### How far to trust it

The error bars are those of the fits, and leave out the functional's error and the effect of temperature. These runs follow this polymorph alone, in its own cell and symmetry, so they would miss most transitions. These gaps are those of r²SCAN+rVV10, which are usually too small, so their changes mean more than their sizes.

## Ideal strength of V2CrGeF20, polymorph S492

The ideal strength is the highest stress that a perfect crystal bears before it gives way. A real one fails at its flaws far sooner, but the ideal strength sets the limit, and shows which bonds go first and whether shear or tension is the easier way to fail.

The settings and the unstrained structure are those of the elastic constants: VASP with plane waves up to 600 eV and r²SCAN+rVV10, in a cell of 24 atoms with a 4×4×2 k-mesh. There is no spin polarisation or spin–orbit coupling. A load is applied in steps, each to the last one's relaxed cell. One strain is imposed, and the other five and the atoms relax until those stresses match the unstrained cell's, to forces under 10 meV/Å, or 20 after eight points. A relaxation starts from a guess in the open learned potential PET-OMat, where that stays near the start. That guess could break a bond too soon, so where the stress falls by over 3% straight after its highest, the step is done again without it. A load ends once its stress has fallen by about 2% from its highest, or after twelve steps, or at a step that doesn't settle. So only the first peak is found, which may be a slip or a change of structure rather than a fracture. The first pull is across the most widely spaced planes. The shear slides the most widely spaced planes along their shortest repeat, in one sense only. The cell keeps whatever symmetry the load leaves it, so a weaker way of failing that breaks that symmetry, or needs a larger cell, would be missed. The numbers of k-points and of points in the Fourier grids stay as they were, so along a stretch the k-mesh gets finer and the grids coarser.

For each point the listings have VASP's last cycle, its energy in eV and its stress, and then the largest force. The stress is in kbar, in the order xx, yy, zz, xy, yz, zx, and is positive in compression. In the tables it is multiplied by −0.1 and resolved on the load. It is the true stress, and the strain is the engineering one. Normal stresses first have the finite basis's offset taken off, which is 0.795 GPa, with tension positive, times the unstrained volume over the cell's own. The unstrained cell keeps a stress of 0.006 -0.013 -0.022 -0.004 0.001 0.004 GPa, with tension positive and in the order xx, yy, zz, yz, xz, xy. Indices are the conventional cell's, and Cartesian directions refer to the frame that has x along a and y in the plane of a and b. The unstrained cell's last point was:

```
DAV:  14    -0.181268492428E+03   -0.16735E-09   -0.62975E-09  2568   0.133E-03
   1 F= -.18126849E+03 E0= -.18126849E+03  d E =-.584650E-11
  in kB      -8.00689    -7.81602    -7.73470    -0.03862     0.03596    -0.01073
```

Gaps are followed on the k-mesh alone, whose points are in the calculated cell's reciprocal vectors, so the true one may be smaller.

The levels, in eV, are:

```
on the mesh  k = 0.0000 0.5000 0.5000  highest filled -1.9255  lowest empty -0.6356
on the mesh  k = 0.0000 0.0000 0.0000  highest filled -2.0185  lowest empty -0.7072
```

The gap is -0.7072 − (-1.9255) = 1.2183 eV.

### The pull across (0 0 1)

In Cartesian axes the pull is along (0.00, 0.00, 1.00). Each step adds a strain of 3% to the last cell. Step 5, where the stress falls, started without a guess.

Step 1:

```
point 1
DAV:  35    -0.181085851550E+03    0.17232E-06   -0.10586E-05  6808   0.454E-02
   1 F= -.18108585E+03 E0= -.18108585E+03  d E =-.458002E-45
  in kB     -33.57412   -28.48422   -73.41355     1.54474    -0.43134     7.93393
  largest force 1113.1 meV/Å
point 2
DAV:  13    -0.181246582585E+03    0.11006E-05   -0.85392E-06  5424   0.354E-02
   1 F= -.18124658E+03 E0= -.18124658E+03  d E =-.386504E-66
  in kB      -9.49990    -8.88445   -11.40024     0.21691    -0.59186    -0.80648
  largest force 105.0 meV/Å
point 3
DAV:  13    -0.181248246452E+03    0.77548E-06   -0.44133E-06  4464   0.198E-02
   1 F= -.18124825E+03 E0= -.18124825E+03  d E =-.819678E-69
  in kB      -4.61617    -4.85091   -11.97239    -0.05006     0.22133     0.11030
  largest force 61.5 meV/Å
point 4
DAV:  13    -0.181251395401E+03   -0.36747E-07   -0.11070E-06  2880   0.188E-02
   1 F= -.18125140E+03 E0= -.18125140E+03  d E =-.574276E-67
  in kB      -8.03066    -7.29276   -14.57951    -0.10930    -0.07145     0.09537
  largest force 29.5 meV/Å
point 5
DAV:  10    -0.181251661986E+03   -0.36184E-06   -0.22019E-06  3240   0.306E-02
   1 F= -.18125166E+03 E0= -.18125166E+03  d E =-.591907E-66
  in kB      -8.41039    -8.28230   -13.89545     0.07230    -0.08866    -0.03293
  largest force 12.4 meV/Å
point 6
DAV:   9    -0.181251924013E+03    0.32411E-06   -0.26919E-06  3104   0.266E-02
   1 F= -.18125192E+03 E0= -.18125192E+03  d E =-.119338E-66
  in kB      -7.79906    -7.73791   -13.66165    -0.01845     0.01425    -0.00319
  largest force 7.7 meV/Å
point 7
DAV:   8    -0.181251779083E+03    0.14569E-06   -0.23745E-06  4328   0.451E-02
   1 F= -.18125178E+03 E0= -.18125178E+03  d E =-.881168E-66
  in kB      -7.79704    -7.65304   -13.74299    -0.04305     0.12537    -0.00486
  largest force 6.2 meV/Å
```

The last point's cell, positions and forces are:

```
  volume of cell :      292.13
      direct lattice vectors                 reciprocal lattice vectors
     4.746774000  0.000215552 -0.002473757     0.210671200  0.002977162  0.003725755
    -0.072692499  5.171525924 -0.022076846     0.000007296  0.193498373  0.030861287
    -0.183764516 -1.899305880 11.908574516     0.000043776  0.000359338  0.084031093

 POSITION                                       TOTAL-FORCE (eV/Angst)
 -----------------------------------------------------------------------------------
      3.31702      0.21973      1.60339        -0.002474      0.002187     -0.001029
      1.17329      3.05271     10.28063         0.002474     -0.002187      0.001029
      3.55551      2.31519     11.16331         0.000589      0.002134      0.002497
      0.93481      0.95725      0.72071        -0.000589     -0.002134     -0.002497
      2.85036     -0.44422     11.28890        -0.002305      0.002009     -0.001793
      1.63995      3.71665      0.59512         0.002305     -0.002009      0.001793
      2.95465      2.74604      6.43332        -0.001582      0.001479     -0.005863
      1.53567      0.52640      5.45070         0.001582     -0.001479      0.005863
      3.67500     -0.06905      6.47085         0.001056     -0.000630      0.001155
      0.81532      3.34149      5.41318        -0.001056      0.000630     -0.001155
      2.90596      4.04046      4.36417        -0.003192      0.004419      0.002974
      1.58436     -0.76803      7.51985         0.003192     -0.004419     -0.002974
      0.45117      0.69374     10.24251         0.000622     -0.004822      0.003136
      4.03914      2.57870      1.64151        -0.000622      0.004822     -0.003136
      0.60107      1.83716      7.98867         0.002800     -0.004732     -0.001363
      3.88925      1.43528      3.89535        -0.002800      0.004732      0.001363
      3.87051      3.58074      9.03006         0.001440      0.001732     -0.001090
      0.61981     -0.30831      2.85397        -0.001440     -0.001732      0.001090
      3.05802      1.15788      8.91565        -0.003480     -0.001994      0.000917
      1.43229      2.11456      2.96837         0.003480      0.001994     -0.000917
      0.04770      1.27984      2.46391         0.001288      0.001366     -0.001851
      4.44262      1.99259      9.42011        -0.001288     -0.001366      0.001851
      2.28150     -0.94955      5.95305         0.000000     -0.000000     -0.000000
      2.37339      0.00011     -0.00124         0.000000     -0.000000     -0.000000
 -----------------------------------------------------------------------------------
    total drift:                                0.000000     -0.000000      0.000000
```

The levels, in eV, are:

```
on the mesh  k = 0.0000 0.5000 0.5000  highest filled -2.0142  lowest empty -0.7597
on the mesh  k = 0.0000 0.0000 0.0000  highest filled -2.1103  lowest empty -0.8278
```

The gap is -0.8278 − (-2.0142) = 1.1864 eV.

Step 2:

```
point 1
DAV:  26    -0.181038112274E+03   -0.28837E-06   -0.59644E-07  2880   0.122E-02
   1 F= -.18103811E+03 E0= -.18103811E+03  d E =-.198677E-20
  in kB     -33.02217   -27.09483   -77.23753     1.39610    -0.58747     7.89474
  largest force 1102.2 meV/Å
point 2
DAV:  14    -0.181200363127E+03   -0.25157E-06   -0.10682E-05  6528   0.266E-02
   1 F= -.18120036E+03 E0= -.18120036E+03  d E =-.126431E-33
  in kB      -8.69388    -9.19672   -15.90171     1.16291    -1.11663    -0.24459
  largest force 86.0 meV/Å
point 3
DAV:  13    -0.181201145877E+03    0.24795E-06   -0.30050E-06  4160   0.208E-02
   1 F= -.18120115E+03 E0= -.18120115E+03  d E =-.107499E-32
  in kB      -5.51001    -5.07023   -16.87442    -0.39590     0.96877    -0.29811
  largest force 58.2 meV/Å
point 4
DAV:  12    -0.181204480860E+03   -0.29873E-06   -0.56393E-07  2880   0.142E-02
   1 F= -.18120448E+03 E0= -.18120448E+03  d E =-.130022E-32
  in kB      -7.79052    -7.37773   -18.49279    -0.09501    -0.10372     0.05393
  largest force 11.8 meV/Å
point 5
DAV:  10    -0.181204492674E+03   -0.63809E-06   -0.29519E-06  3920   0.248E-02
   1 F= -.18120449E+03 E0= -.18120449E+03  d E =-.151681E-32
  in kB      -8.02258    -7.73077   -18.37805     0.11297    -0.17838     0.08194
  largest force 8.0 meV/Å
```

The last point's cell, positions and forces are:

```
  volume of cell :      297.60
      direct lattice vectors                 reciprocal lattice vectors
     4.719152966 -0.011780625 -0.015530923     0.211925069  0.003532670  0.004198174
    -0.085277704  5.145200714 -0.024727935     0.000584449  0.194509970  0.030046751
    -0.211430263 -1.894311458 12.267084455     0.000269489  0.000396565  0.081584846

 POSITION                                       TOTAL-FORCE (eV/Angst)
 -----------------------------------------------------------------------------------
      3.31711      0.17745      1.59619         0.001940      0.000374      0.001395
      1.10534      3.06166     10.63064        -0.001940     -0.000374     -0.001395
      3.47794      2.27736     11.48026         0.000514      0.001692     -0.002350
      0.94450      0.96174      0.74656        -0.000514     -0.001692      0.002350
      2.82439     -0.44751     11.65403         0.000414     -0.000441     -0.001397
      1.59805      3.68662      0.57279        -0.000414      0.000441      0.001397
      2.90627      2.72927      6.65164         0.005752     -0.004662      0.002877
      1.51618      0.50984      5.57518        -0.005752      0.004662     -0.002877
      3.63217     -0.05763      6.65801         0.006175      0.003759      0.002269
      0.79027      3.29674      5.56881        -0.006175     -0.003759     -0.002269
      2.90106      3.98092      4.55449         0.002502     -0.001100     -0.005015
      1.52139     -0.74181      7.67234        -0.002502      0.001100      0.005015
      0.42497      0.69281     10.55814        -0.005888      0.004104      0.003565
      3.99748      2.54630      1.66869         0.005888     -0.004104     -0.003565
      0.56657      1.86085      8.31766        -0.001012      0.000149      0.001331
      3.85588      1.37826      3.90917         0.001012     -0.000149     -0.001331
      3.77548      3.55828      9.34722         0.001643     -0.001845     -0.003993
      0.64696     -0.31917      2.87961        -0.001643      0.001845      0.003993
      3.00312      1.12470      9.21753         0.000851      0.000882     -0.002412
      1.41932      2.11441      3.00930        -0.000851     -0.000882      0.002412
      0.05021      1.26092      2.49282        -0.000548      0.000386     -0.006629
      4.37224      1.97818      9.73401         0.000548     -0.000386      0.006629
      2.25386     -0.95305      6.12578         0.000000      0.000000      0.000000
      2.35958     -0.00589     -0.00777         0.000000      0.000000      0.000000
 -----------------------------------------------------------------------------------
    total drift:                                0.000000     -0.000000      0.000000
```

The levels, in eV, are:

```
on the mesh  k = 0.0000 0.5000 0.5000  highest filled -2.1558  lowest empty -0.9292
on the mesh  k = 0.0000 0.0000 0.0000  highest filled -2.2474  lowest empty -0.9911
```

The gap is -0.9911 − (-2.1558) = 1.1647 eV.

Step 3:

```
point 1
DAV:  37    -0.180969339193E+03    0.84519E-06   -0.49615E-06  5016   0.280E-02
   1 F= -.18096934E+03 E0= -.18096934E+03  d E =-.189404E-14
  in kB     -32.88928   -26.19256   -78.77727     1.42086    -1.00599     7.76039
  largest force 1100.4 meV/Å
point 2
DAV:  15    -0.181135061503E+03   -0.22923E-06   -0.48431E-06  4760   0.218E-02
   1 F= -.18113506E+03 E0= -.18113506E+03  d E =-.176459E-11
  in kB      -8.72755    -8.97162   -18.01458     0.48547    -0.50379    -0.41741
  largest force 72.6 meV/Å
point 3
DAV:  14    -0.181137043655E+03   -0.78970E-07   -0.84925E-07  2880   0.133E-02
   1 F= -.18113704E+03 E0= -.18113704E+03  d E =-.125704E-12
  in kB      -5.83339    -5.65766   -19.16041    -0.27237     0.45836     0.05051
  largest force 45.3 meV/Å
point 4
DAV:  10    -0.181138153171E+03    0.76666E-06   -0.11963E-05  7464   0.343E-02
   1 F= -.18113815E+03 E0= -.18113815E+03  d E =-.471443E-12
  in kB      -7.69100    -7.23538   -20.60475    -0.08219    -0.00707     0.08932
  largest force 8.9 meV/Å
```

The last point's cell, positions and forces are:

```
  volume of cell :      303.95
      direct lattice vectors                 reciprocal lattice vectors
     4.692377272 -0.027407405 -0.026414481     0.213162110  0.004260026  0.004553788
    -0.101837363  5.131383647 -0.033369640     0.001305487  0.195096840  0.029481466
    -0.231860811 -1.908284637 12.638550200     0.000448954  0.000524019  0.079210357

 POSITION                                       TOTAL-FORCE (eV/Angst)
 -----------------------------------------------------------------------------------
      3.32305      0.13073      1.58477        -0.003053      0.000260     -0.006596
      1.03563      3.06497     10.99399         0.003053     -0.000260      0.006596
      3.39747      2.22410     11.80559        -0.000664     -0.000410     -0.002666
      0.96121      0.97159      0.77317         0.000664      0.000410      0.002666
      2.81008     -0.47583     12.02764        -0.000309     -0.001957      0.001804
      1.54860      3.67152      0.55113         0.000309      0.001957     -0.001804
      2.86574      2.72543      6.88612         0.003716     -0.007923      0.001709
      1.49293      0.47027      5.69265        -0.003716      0.007923     -0.001709
      3.59167     -0.04445      6.83363         0.006342      0.000585      0.003073
      0.76701      3.24015      5.74513        -0.006342     -0.000585     -0.003073
      2.89010      3.90740      4.74674        -0.001777      0.000622      0.004712
      1.46858     -0.71171      7.83203         0.001777     -0.000622     -0.004712
      0.40016      0.68595     10.89233         0.001467     -0.003581     -0.001684
      3.95852      2.50974      1.68644        -0.001467      0.003581      0.001684
      0.54511      1.88222      8.66489        -0.001433     -0.000025      0.001985
      3.81357      1.31347      3.91388         0.001433      0.000025     -0.001985
      3.68045      3.51976      9.67674         0.002201      0.002880      0.002529
      0.67823     -0.32407      2.90203        -0.002201     -0.002880     -0.002529
      2.96044      1.07327      9.52448        -0.002277      0.001926      0.000953
      1.39824      2.12242      3.05429         0.002277     -0.001926     -0.000953
      0.05225      1.24491      2.51686        -0.002431      0.000682     -0.000337
      4.30643      1.95078     10.06190         0.002431     -0.000682      0.000337
      2.23026     -0.96785      6.30607        -0.000000      0.000000      0.000000
      2.34619     -0.01370     -0.01321        -0.000000      0.000000      0.000000
 -----------------------------------------------------------------------------------
    total drift:                                0.000000     -0.000000      0.000000
```

The levels, in eV, are:

```
on the mesh  k = 0.0000 0.5000 0.5000  highest filled -2.3214  lowest empty -1.1139
on the mesh  k = 0.0000 0.0000 0.0000  highest filled -2.4075  lowest empty -1.1687
```

The gap is -1.1687 − (-2.3214) = 1.1527 eV.

Step 4:

```
point 1
DAV:  39    -0.180889806370E+03   -0.15621E-07   -0.23715E-06  3848   0.243E-02
   1 F= -.18088981E+03 E0= -.18088981E+03  d E =-.128068E-45
  in kB     -32.73991   -25.88230   -79.61585     1.19715    -0.93117     7.54227
  largest force 1099.3 meV/Å
point 2
DAV:  16    -0.181058114565E+03   -0.68167E-06   -0.60492E-06  5096   0.225E-02
   1 F= -.18105811E+03 E0= -.18105811E+03  d E =-.889476E-72
  in kB      -8.16054    -7.62577   -18.80572     0.37645    -0.49461    -0.49301
  largest force 94.0 meV/Å
point 3
DAV:  14    -0.181059914159E+03   -0.26919E-06   -0.90404E-07  2880   0.144E-02
   1 F= -.18105991E+03 E0= -.18105991E+03  d E =-.189282E-71
  in kB      -6.74609    -6.28711   -20.89275    -0.58647     0.50604    -0.16685
  largest force 35.5 meV/Å
point 4
DAV:  10    -0.181061037289E+03    0.62693E-06   -0.57694E-06  4512   0.278E-02
   1 F= -.18106104E+03 E0= -.18106104E+03  d E =-.124978E-70
  in kB      -7.70275    -7.23900   -22.18681    -0.11302    -0.00315     0.05440
  largest force 15.3 meV/Å
point 5
DAV:  13    -0.181051476857E+03   -0.12553E-06   -0.13703E-06  2936   0.203E-02
   1 F= -.18105148E+03 E0= -.18105148E+03  d E =-.172883E-68
  in kB     -11.20754   -11.04118   -24.47182     1.30964    -1.04642     0.75919
  largest force 148.3 meV/Å
point 6
DAV:  12    -0.181061223496E+03    0.47679E-07   -0.28259E-06  3344   0.274E-02
   1 F= -.18106122E+03 E0= -.18106122E+03  d E =-.216186E-70
  in kB      -7.99945    -7.66883   -21.95203     0.15999    -0.22918     0.05146
  largest force 13.9 meV/Å
point 7
DAV:  10    -0.181060024790E+03   -0.48094E-06   -0.35713E-06  4360   0.343E-02
   1 F= -.18106002E+03 E0= -.18106002E+03  d E =-.235816E-70
  in kB      -8.39303    -8.24324   -21.83747     0.37868    -0.30798     0.19021
  largest force 35.2 meV/Å
point 8
DAV:  11    -0.181061184194E+03   -0.12666E-06   -0.31550E-06  3400   0.190E-02
   1 F= -.18106118E+03 E0= -.18106118E+03  d E =-.995163E-71
  in kB      -7.63720    -7.44794   -21.35568     0.12561    -0.13221     0.05320
  largest force 15.8 meV/Å
point 9
DAV:   9    -0.181061276493E+03    0.87450E-06   -0.13703E-06  2992   0.208E-02
   1 F= -.18106128E+03 E0= -.18106128E+03  d E =-.192838E-70
  in kB      -7.47685    -7.42603   -21.23335     0.06613    -0.02690     0.07462
  largest force 8.5 meV/Å
```

The last point's cell, positions and forces are:

```
  volume of cell :      310.56
      direct lattice vectors                 reciprocal lattice vectors
     4.660144226 -0.043891119 -0.037495719     0.214672679  0.005043584  0.004914617
    -0.119226987  5.126263628 -0.052896201     0.002076674  0.195424918  0.029341541
    -0.252311424 -1.952965673 13.025291518     0.000626409  0.000808147  0.076907018

 POSITION                                       TOTAL-FORCE (eV/Angst)
 -----------------------------------------------------------------------------------
      3.33452      0.07379      1.56400         0.006037     -0.004574      0.001146
      0.95408      3.05562     11.37090        -0.006037      0.004574     -0.001146
      3.30097      2.13566     12.13034        -0.002280     -0.001745     -0.003291
      0.98763      0.99375      0.80456         0.002280      0.001745      0.003291
      2.80316     -0.54059     12.41654         0.002110     -0.000304     -0.000323
      1.48545      3.67000      0.51836        -0.002110      0.000304      0.000323
      2.81925      2.71664      7.11872        -0.003895      0.001775     -0.002010
      1.46935      0.41276      5.81618         0.003895     -0.001775      0.002010
      3.55199     -0.04858      7.00824         0.003860     -0.001113     -0.002230
      0.73661      3.17799      5.92666        -0.003860      0.001113      0.002230
      2.87042      3.82038      4.93686        -0.003338     -0.001494      0.000751
      1.41818     -0.69097      7.99804         0.003338      0.001494     -0.000751
      0.38024      0.66325     11.21496        -0.000376      0.003832     -0.000173
      3.90836      2.46615      1.71994         0.000376     -0.003832      0.000173
      0.52041      1.91354      9.01614        -0.001968      0.002149      0.004492
      3.76820      1.21587      3.91876         0.001968     -0.002149     -0.004492
      3.56618      3.46742     10.02609        -0.001683     -0.005121     -0.006568
      0.72242     -0.33801      2.90881         0.001683      0.005121      0.006568
      2.91442      1.00637      9.82310         0.001433     -0.000523     -0.004059
      1.37418      2.12304      3.11180        -0.001433      0.000523      0.004059
      0.05858      1.21941      2.54235        -0.000430     -0.004277      0.003120
      4.23003      1.91000     10.39255         0.000430      0.004277     -0.003120
      2.20392     -0.99843      6.49390        -0.000000     -0.000000      0.000000
      2.33007     -0.02195     -0.01875         0.000000     -0.000000     -0.000000
 -----------------------------------------------------------------------------------
    total drift:                                0.000000     -0.000000     -0.000000
```

The levels, in eV, are:

```
on the mesh  k = 0.0000 0.2500 0.0000  highest filled -2.4854  lowest empty -1.3093
on the mesh  k = 0.0000 0.0000 0.0000  highest filled -2.5513  lowest empty -1.3455
```

The gap is -1.3455 − (-2.4854) = 1.1399 eV.

Step 5:

```
point 1
DAV:  36    -0.180806225156E+03   -0.39888E-06   -0.63468E-07  2976   0.220E-02
   1 F= -.18080623E+03 E0= -.18080623E+03  d E =-.312215E-20
  in kB     -32.05264   -25.52120   -77.83528     1.17865    -1.03983     7.16069
  largest force 1085.7 meV/Å
point 2
DAV:  16    -0.180975948013E+03   -0.17102E-06   -0.31092E-06  3760   0.199E-02
   1 F= -.18097595E+03 E0= -.18097595E+03  d E =-.166561E-44
  in kB      -8.01997    -6.96821   -19.75374     0.25327    -0.82703     0.04250
  largest force 70.1 meV/Å
point 3
DAV:  14    -0.180978721880E+03   -0.21216E-06   -0.54428E-07  2880   0.122E-02
   1 F= -.18097872E+03 E0= -.18097872E+03  d E =-.528961E-42
  in kB      -6.81185    -6.55829   -20.45208    -0.50259     0.30896    -0.21294
  largest force 24.9 meV/Å
point 4
DAV:  10    -0.180979831486E+03    0.53019E-06   -0.34543E-06  4472   0.323E-02
   1 F= -.18097983E+03 E0= -.18097983E+03  d E =-.120848E-42
  in kB      -8.02870    -7.55036   -21.51351    -0.12997    -0.00766     0.04964
  largest force 29.1 meV/Å
point 5
DAV:  10    -0.180980016872E+03   -0.74655E-06   -0.25355E-06  3256   0.205E-02
   1 F= -.18098002E+03 E0= -.18098002E+03  d E =-.135977E-42
  in kB      -7.68935    -7.42850   -20.96647    -0.01252    -0.13643     0.11448
  largest force 5.7 meV/Å
```

The last point's cell, positions and forces are:

```
  volume of cell :      318.17
      direct lattice vectors                 reciprocal lattice vectors
     4.629676989 -0.064789180 -0.052163028     0.216143486  0.006034743  0.005435566
    -0.141396029  5.133801061 -0.077147564     0.003064223  0.195313239  0.029372857
    -0.281379090 -2.014652841 13.425679848     0.000857394  0.001145769  0.074674027

 POSITION                                       TOTAL-FORCE (eV/Angst)
 -----------------------------------------------------------------------------------
      3.36480      0.00102      1.52993         0.001589      0.002182      0.001938
      0.84211      3.05334     11.76644        -0.001589     -0.002182     -0.001938
      3.17358      2.03576     12.44555        -0.001413      0.002335     -0.002012
      1.03333      1.01860      0.85082         0.001413     -0.002335      0.002012
      2.79303     -0.63012     12.81111        -0.002046     -0.000821     -0.002093
      1.41387      3.68448      0.48526         0.002046      0.000821      0.002093
      2.78034      2.72141      7.34920        -0.003082      0.000875      0.001302
      1.42656      0.33295      5.94717         0.003082     -0.000875     -0.001302
      3.50175     -0.05021      7.17783        -0.000117     -0.001502     -0.002815
      0.70515      3.10457      6.11854         0.000117      0.001502      0.002815
      2.83895      3.74153      5.12619        -0.000295      0.001289      0.004859
      1.36795     -0.68717      8.17018         0.000295     -0.001289     -0.004859
      0.34844      0.64501     11.55951        -0.003350      0.004084      0.002077
      3.85847      2.40935      1.73686         0.003350     -0.004084     -0.002077
      0.50038      1.93821      9.38755        -0.000401      0.000862      0.003381
      3.70652      1.11615      3.90882         0.000401     -0.000862     -0.003381
      3.43885      3.39951     10.36217         0.000120     -0.004976     -0.000358
      0.76805     -0.34515      2.93420        -0.000120      0.004976      0.000358
      2.87334      0.92278     10.11467         0.000957     -0.000461     -0.002190
      1.33357      2.13158      3.18169        -0.000957      0.000461      0.002190
      0.06138      1.19340      2.56968         0.003015     -0.001652     -0.003686
      4.14552      1.86096     10.72668        -0.003015      0.001652      0.003686
      2.17415     -1.03972      6.68676         0.000000      0.000000     -0.000000
      2.31484     -0.03239     -0.02608        -0.000000      0.000000     -0.000000
 -----------------------------------------------------------------------------------
    total drift:                               -0.000000     -0.000000      0.000000
```

The levels, in eV, are:

```
on the mesh  k = 0.0000 0.2500 0.0000  highest filled -2.6736  lowest empty -1.5031
on the mesh  k = 0.0000 0.0000 0.0000  highest filled -2.7004  lowest empty -1.5354
```

The gap is -1.5354 − (-2.6736) = 1.1382 eV.

Step 6:

```
point 1
DAV:  35    -0.180727900631E+03    0.25580E-06   -0.79044E-06  5632   0.241E-02
   1 F= -.18072790E+03 E0= -.18072790E+03  d E =-.183044E-18
  in kB     -31.86194   -25.18629   -74.56449     0.99771    -1.05183     6.79443
  largest force 1053.5 meV/Å
point 2
DAV:  13    -0.180894923251E+03    0.18527E-06   -0.28286E-06  4056   0.300E-02
   1 F= -.18089492E+03 E0= -.18089492E+03  d E =-.210399E-30
  in kB      -8.27922    -7.15953   -18.83163    -0.07293    -0.81599     0.32646
  largest force 97.2 meV/Å
point 3
DAV:  13    -0.180897825782E+03    0.61163E-06   -0.17571E-06  3056   0.166E-02
   1 F= -.18089783E+03 E0= -.18089783E+03  d E =-.870991E-26
  in kB      -6.60400    -6.43479   -18.01269    -0.39389     0.31496     0.09193
  largest force 24.2 meV/Å
point 4
DAV:  14    -0.180899990856E+03   -0.47059E-06   -0.58888E-07  2880   0.116E-02
   1 F= -.18089999E+03 E0= -.18089999E+03  d E =-.588618E-28
  in kB      -7.75992    -7.30020   -18.14406    -0.20778     0.06232     0.13475
  largest force 45.8 meV/Å
point 5
DAV:  16    -0.180889302853E+03   -0.11909E-05   -0.98223E-07  2880   0.152E-02
   1 F= -.18088930E+03 E0= -.18088930E+03  d E =-.148784E-34
  in kB     -16.51099   -14.24971   -21.82746    -0.38467    -2.03473     0.59380
  largest force 315.9 meV/Å
point 6
DAV:  15    -0.180902609813E+03   -0.74858E-06   -0.96962E-07  2880   0.184E-02
   1 F= -.18090261E+03 E0= -.18090261E+03  d E =-.259416E-29
  in kB      -7.83034    -7.37149   -17.26225     0.21659    -0.49793     0.00329
  largest force 32.0 meV/Å
point 7
DAV:  13    -0.180903193053E+03   -0.11834E-06   -0.13056E-06  2880   0.157E-02
   1 F= -.18090319E+03 E0= -.18090319E+03  d E =-.762752E-23
  in kB      -8.34517    -7.94737   -18.11784     0.08925    -0.57349    -0.01453
  largest force 42.2 meV/Å
point 8
DAV:  18    -0.180900808834E+03    0.11499E-06   -0.63190E-07  2896   0.105E-02
   1 F= -.18090081E+03 E0= -.18090081E+03  d E =-.593794E-14
  in kB     -12.32597   -12.11251   -23.43679    -0.81945    -0.87787    -0.28288
  largest force 181.6 meV/Å
point 9
DAV:  12    -0.180909039959E+03   -0.20894E-06   -0.20468E-06  3248   0.205E-02
   1 F= -.18090904E+03 E0= -.18090904E+03  d E =-.679242E-12
  in kB     -10.76460   -11.15532   -22.64970    -0.31050    -0.36546    -0.22262
  largest force 143.6 meV/Å
point 10
DAV:  13    -0.180914912529E+03   -0.72704E-06   -0.17190E-06  3112   0.283E-02
   1 F= -.18091491E+03 E0= -.18091491E+03  d E =-.135193E-14
  in kB      -4.93375    -5.18014   -17.80757    -0.10614     0.37051     0.49024
  largest force 97.9 meV/Å
point 11
DAV:  16    -0.180907458943E+03   -0.20730E-06   -0.11813E-05  7120   0.272E-02
   1 F= -.18090746E+03 E0= -.18090746E+03  d E =-.192379E-25
  in kB      -8.83113   -11.77220   -20.19559     0.76144     1.17293    -1.76246
  largest force 476.3 meV/Å
point 12
DAV:  17    -0.180921084937E+03   -0.38850E-06   -0.91973E-07  2896   0.126E-02
   1 F= -.18092108E+03 E0= -.18092108E+03  d E =-.409258E-12
  in kB      -5.36609    -6.80919   -15.94556    -0.21093     0.90798    -0.39873
  largest force 51.6 meV/Å
point 13
DAV:  14    -0.180930856974E+03    0.53158E-06   -0.38226E-06  3992   0.192E-02
   1 F= -.18093086E+03 E0= -.18093086E+03  d E =-.146558E-16
  in kB     -10.44832   -11.78046   -18.30500    -0.12751     0.61891    -0.95665
  largest force 171.8 meV/Å
point 14
DAV:  13    -0.180939993813E+03    0.49283E-06   -0.61552E-06  4672   0.248E-02
   1 F= -.18093999E+03 E0= -.18093999E+03  d E =-.430054E-33
  in kB     -13.35225   -14.42797   -20.10489     0.23920     0.91967    -1.13681
  largest force 336.6 meV/Å
point 15
DAV:  12    -0.180949709760E+03    0.63403E-06   -0.18889E-06  3176   0.171E-02
   1 F= -.18094971E+03 E0= -.18094971E+03  d E =-.221956E-35
  in kB     -12.04202   -10.40371   -16.92918    -0.24131    -0.73858    -0.12847
  largest force 152.6 meV/Å
point 16
DAV:  15    -0.180948981006E+03   -0.16289E-06   -0.90236E-07  2880   0.170E-02
   1 F= -.18094898E+03 E0= -.18094898E+03  d E =-.544718E-67
  in kB      -7.71632    -8.90645    -9.64865    -2.40538     0.68465    -0.84756
  largest force 173.0 meV/Å
point 17
DAV:  14    -0.180962663976E+03    0.32141E-06   -0.73732E-07  2880   0.157E-02
   1 F= -.18096266E+03 E0= -.18096266E+03  d E =-.149761E-59
  in kB      -9.24260    -6.18527   -14.19607     0.06969    -0.17887    -0.41129
  largest force 194.8 meV/Å
point 18
DAV:  13    -0.180968979755E+03   -0.29105E-06   -0.84019E-07  2880   0.154E-02
   1 F= -.18096898E+03 E0= -.18096898E+03  d E =-.507556E-54
  in kB      -8.14669    -6.98783   -12.50338    -0.95298    -0.34689     0.54529
  largest force 87.9 meV/Å
```

The last point's cell, positions and forces are:

```
  volume of cell :      311.51
      direct lattice vectors                 reciprocal lattice vectors
     4.484754679 -0.150782580  0.076419497     0.223333576  0.010532495 -0.000107108
    -0.239382758  5.071662060 -0.419667987     0.006047071  0.200893725  0.041503088
     0.142875231 -2.887631748 13.956627190    -0.001041031  0.005983091  0.072899110

 POSITION                                       TOTAL-FORCE (eV/Angst)
 -----------------------------------------------------------------------------------
      3.33647     -0.29456      1.54516         0.033059     -0.007577      0.045427
      1.05178      2.32781     12.06822        -0.033059      0.007577     -0.045427
      3.27644      1.00154     12.56160         0.014253      0.012542     -0.011060
      1.11181      1.03171      1.05178        -0.014253     -0.012542      0.011060
      3.28170     -1.58750     13.51120         0.000532      0.013161      0.013440
      1.10655      3.62075      0.10218        -0.000532     -0.013161     -0.013440
      3.02680      2.56605      7.64123         0.025203     -0.039483      0.043675
      1.36145     -0.53280      5.97215        -0.025203      0.039483     -0.043675
      3.36346     -0.18224      7.33525        -0.061092     -0.017929     -0.017948
      1.02478      2.21549      6.27813         0.061092      0.017929      0.017948
      3.06836      3.10029      5.25785         0.000819     -0.004058     -0.004959
      1.31989     -1.06704      8.35553        -0.000819      0.004058      0.004959
      0.77649     -0.08365     11.55830         0.003868      0.016640      0.024916
      3.61176      2.11689      2.05508        -0.003868     -0.016640     -0.024916
      1.01172      1.48813      9.58195        -0.003120      0.001194      0.017624
      3.37653      0.54512      4.03143         0.003120     -0.001194     -0.017624
      3.56543      2.56584     10.64812        -0.017867      0.017892     -0.002576
      0.82282     -0.53259      2.96525         0.017867     -0.017892      0.002576
      3.27440      0.09511     10.11999         0.053589      0.026939      0.030399
      1.11385      1.93814      3.49339        -0.053589     -0.026939     -0.030399
     -0.00885      0.95428      2.67745         0.030514      0.068934      0.045278
      4.39710      1.07897     10.93593        -0.030514     -0.068934     -0.045278
      2.31381     -1.51921      7.01652         0.000000     -0.000000     -0.000000
      2.24238     -0.07539      0.03821         0.000000     -0.000000     -0.000000
 -----------------------------------------------------------------------------------
    total drift:                                0.000000     -0.000000     -0.000000
```

The levels, in eV, are:

```
on the mesh  k = 0.0000 0.5000 0.5000  highest filled -2.5216  lowest empty -1.3786
on the mesh  k = 0.0000 0.0000 0.0000  highest filled -2.5715  lowest empty -1.4294
```

The gap is -1.4294 − (-2.5216) = 1.0922 eV.

The table follows the longest of each kind of bond that the unstrained crystal has, which are the contacts within 1.2 times an atom's nearest distance and under 1 Å longer than the sum of the covalent radii, or else under 1.1 times that sum, counting only a cation's distances to anions. Together, the steps are:

| strain (%) | stress (GPa) | energy (meV/atom) | volume (Å³/atom) | space group | gap on the mesh (eV) | longest Cr–F (Å) | longest Ge–F (Å) | longest V–F (Å) |
| --- | --- | --- | --- | --- | --- | --- | --- | --- |
| 0.00 | -0.022 | 0.00 | 12.027 | P-1 | 1.218 | 1.728 | 1.873 | 2.014 |
| 3.00 | 0.589 | 0.70 | 12.172 | P-1 | 1.186 | 1.728 | 1.874 | 2.011 |
| 6.09 | 1.067 | 2.67 | 12.400 | P-1 | 1.165 | 1.728 | 1.877 | 2.008 |
| 9.27 | 1.305 | 5.43 | 12.664 | P-1 | 1.153 | 1.729 | 1.878 | 2.006 |
| 12.56 | 1.384 | 8.63 | 12.940 | P-1 | 1.140 | 1.729 | 1.877 | 2.004 |
| 15.94 | 1.375 | 12.02 | 13.257 | P-1 | 1.138 | 1.729 | 1.877 | 2.001 |
| 19.48 | 0.514 | 12.48 | 12.980 | P-1 | 1.092 | 1.729 | 1.879 | 1.991 |

At step 6 the atoms were still moving when the relaxation stopped, with a force of 88 meV/Å, so that row is no relaxed state. In the relaxed steps the other five stresses stay within 0.042 GPa of the unstrained cell's. The first step's rise in stress over its strain is 20.3 GPa, where the elastic tensor, calculated separately, gives 22.3 for a very small one. The work of a step is the mean of stress times volume at its two ends, times its logarithmic strain, summed over the components. Up to step 4 that comes to 8.4 meV per atom, against a rise in energy of 8.6.

The highest stress is 1.38 GPa, at step 4, so the peak lies at a strain between 9.3 and 15.9%. If the curve bends downwards, no step rises by more than the one before it, so the peak is at most 2 × 1.305 − 1.067 = 1.54 GPa. The strength is then 1.38 to 1.54 GPa. At step 5 the bond that has stretched most in proportion, which need not be the longest, is Ge–F, from 1.87 Å at rest to 1.88.

### The pull along [0 1 0]

In Cartesian axes the pull is along (-0.01, 1.00, 0.00). Each step adds a strain of 3% to the last cell. Step 5, where the stress falls, started without a guess.

Step 1:

```
point 1
DAV:  34    -0.181045428786E+03    0.56645E-06   -0.14550E-06  3112   0.144E-02
   1 F= -.18104543E+03 E0= -.18104543E+03  d E =-.502814E-12
  in kB     -32.92540   -87.70842   -28.40671     4.74107    12.60093    -4.35234
  largest force 1178.2 meV/Å
point 2
DAV:  12    -0.181246785101E+03   -0.41755E-06   -0.20980E-06  3712   0.290E-02
   1 F= -.18124679E+03 E0= -.18124679E+03  d E =-.350666E-13
  in kB      -7.27093    -8.77511    -6.75471     0.36301    -0.44569    -0.91995
  largest force 188.3 meV/Å
point 3
DAV:  11    -0.181247997019E+03    0.91654E-06   -0.10140E-05  6808   0.489E-02
   1 F= -.18124800E+03 E0= -.18124800E+03  d E =-.103966E-13
  in kB      -7.41445   -13.96483    -7.10136     0.23747    -0.33125     0.22982
  largest force 51.2 meV/Å
point 4
DAV:  11    -0.181251086412E+03    0.58066E-06   -0.22667E-06  3152   0.242E-02
   1 F= -.18125109E+03 E0= -.18125109E+03  d E =-.556131E-15
  in kB      -7.80681   -15.14239    -8.12174    -0.08499     0.19441    -0.11622
  largest force 49.0 meV/Å
point 5
DAV:  11    -0.181250941970E+03    0.15414E-06   -0.93112E-07  2960   0.134E-02
   1 F= -.18125094E+03 E0= -.18125094E+03  d E =-.168264E-19
  in kB      -7.94252   -13.63526    -7.96248     0.02466    -0.00264    -0.14926
  largest force 16.2 meV/Å
point 6
DAV:   9    -0.181251281577E+03   -0.76471E-06   -0.10298E-05  6280   0.251E-02
   1 F= -.18125128E+03 E0= -.18125128E+03  d E =-.986808E-20
  in kB      -7.79196   -13.30145    -7.64617     0.08513    -0.02328    -0.09792
  largest force 17.5 meV/Å
point 7
DAV:   9    -0.181251511079E+03    0.20916E-06   -0.96236E-06  7104   0.333E-02
   1 F= -.18125151E+03 E0= -.18125151E+03  d E =-.324123E-19
  in kB      -7.72434   -13.64364    -7.60644     0.07629     0.00143     0.00883
  largest force 9.8 meV/Å
```

The last point's cell, positions and forces are:

```
  volume of cell :      293.51
      direct lattice vectors                 reciprocal lattice vectors
     4.792116568 -0.007204781  0.009878326     0.208674030  0.003192816  0.003313124
    -0.081871911  5.366141004 -0.014657349     0.000214605  0.186443997  0.031875263
    -0.151434278 -1.952093258 11.419154954    -0.000180241  0.000236553  0.087610203

 POSITION                                       TOTAL-FORCE (eV/Angst)
 -----------------------------------------------------------------------------------
      3.31969      0.29617      1.59975         0.000066     -0.000964     -0.001178
      1.23912      3.11068      9.81462        -0.000066      0.000964      0.001178
      3.63260      2.45430     10.74627        -0.002271     -0.001529     -0.000821
      0.92621      0.95254      0.66811         0.002271      0.001529      0.000821
      2.87261     -0.50288     10.76176        -0.002545     -0.004928      0.001285
      1.68620      3.90972      0.65262         0.002545      0.004928     -0.001285
      2.96857      2.88468      6.14327        -0.000551     -0.000021     -0.000645
      1.59024      0.52216      5.27110         0.000551      0.000021      0.000645
      3.74117     -0.13496      6.21878         0.001231     -0.002186      0.003101
      0.81764      3.54180      5.19560        -0.001231      0.002186     -0.003101
      2.89470      4.23222      4.11322         0.001206      0.005135     -0.004107
      1.66411     -0.82538      7.30115        -0.001206     -0.005135      0.004107
      0.43557      0.77529      9.85768         0.001454     -0.002427      0.000739
      4.12324      2.63155      1.55670        -0.001454      0.002427     -0.000739
      0.61435      1.86309      7.57243         0.001574     -0.001303      0.000087
      3.94446      1.54375      3.84195        -0.001574      0.001303     -0.000087
      3.98478      3.66494      8.60731        -0.001764     -0.000026      0.000288
      0.57403     -0.25809      2.80706         0.001764      0.000026     -0.000288
      3.10146      1.25653      8.52720         0.001507     -0.004516     -0.002892
      1.45735      2.15031      2.88717        -0.001507      0.004516      0.002892
      0.05034      1.34237      2.40150         0.002959      0.005219      0.007726
      4.50847      2.06448      9.01288        -0.002959     -0.005219     -0.007726
      2.32034     -0.97965      5.71452        -0.000000      0.000000      0.000000
      2.39606     -0.00360      0.00494        -0.000000      0.000000      0.000000
 -----------------------------------------------------------------------------------
    total drift:                                0.000000      0.000000     -0.000000
```

The levels, in eV, are:

```
on the mesh  k = 0.0000 0.5000 0.5000  highest filled -2.0874  lowest empty -0.7740
on the mesh  k = 0.0000 0.0000 0.0000  highest filled -2.1594  lowest empty -0.8319
```

The gap is -0.8319 − (-2.0874) = 1.2555 eV.

Step 2:

```
point 1
DAV:  42    -0.180999327168E+03   -0.87655E-06   -0.12987E-06  3328   0.170E-02
   1 F= -.18099933E+03 E0= -.18099933E+03  d E =-.651158E-18
  in kB     -31.89421   -90.70832   -28.10656     4.81680    12.38134    -4.08715
  largest force 1182.8 meV/Å
point 2
DAV:  13    -0.181207255725E+03    0.22964E-06   -0.20418E-06  2960   0.222E-02
   1 F= -.18120726E+03 E0= -.18120726E+03  d E =-.477977E-87
  in kB      -7.07379   -12.46237    -7.06396     0.89062    -0.91203    -0.81486
  largest force 157.0 meV/Å
point 3
DAV:  11    -0.181209357251E+03   -0.11827E-06   -0.41708E-06  3864   0.230E-02
   1 F= -.18120936E+03 E0= -.18120936E+03  d E =-.640907E-11
  in kB      -7.33722   -16.15852    -6.86663    -0.23053     0.39503     0.15027
  largest force 32.7 meV/Å
point 4
DAV:  10    -0.181209957805E+03   -0.69886E-08   -0.17793E-06  3184   0.172E-02
   1 F= -.18120996E+03 E0= -.18120996E+03  d E =-.235803E-12
  in kB      -7.92509   -17.15028    -7.65651    -0.09923     0.19971     0.03230
  largest force 28.5 meV/Å
point 5
DAV:   8    -0.181209778875E+03   -0.11091E-05   -0.96494E-06  5696   0.369E-02
   1 F= -.18120978E+03 E0= -.18120978E+03  d E =-.379720E-14
  in kB      -7.71299   -16.33833    -7.60351     0.08425    -0.01550    -0.06360
  largest force 8.2 meV/Å
point 6
DAV:  11    -0.181209842914E+03   -0.97923E-07   -0.75756E-07  2880   0.124E-02
   1 F= -.18120984E+03 E0= -.18120984E+03  d E =-.110727E-14
  in kB      -7.61215   -15.81247    -7.33766     0.33720    -0.09678    -0.07739
  largest force 33.1 meV/Å
point 7
DAV:   9    -0.181209661199E+03    0.96497E-06   -0.58514E-06  5408   0.252E-02
   1 F= -.18120966E+03 E0= -.18120966E+03  d E =-.632532E-13
  in kB      -7.62915   -16.21997    -7.44930     0.16466     0.12057     0.02858
  largest force 17.3 meV/Å
point 8
DAV:   8    -0.181209913071E+03    0.47295E-06   -0.11000E-05  7616   0.574E-02
   1 F= -.18120991E+03 E0= -.18120991E+03  d E =-.116460E-12
  in kB      -7.76330   -16.59710    -7.39624     0.00244     0.12247     0.02815
  largest force 17.1 meV/Å
point 9
DAV:   8    -0.181209873479E+03    0.55686E-06   -0.42414E-06  3816   0.224E-02
   1 F= -.18120987E+03 E0= -.18120987E+03  d E =-.658800E-12
  in kB      -7.91624   -17.00039    -7.60667    -0.07617     0.23074     0.14846
  largest force 32.1 meV/Å
point 10
DAV:   8    -0.181209912840E+03   -0.59464E-06   -0.33610E-06  3648   0.238E-02
   1 F= -.18120991E+03 E0= -.18120991E+03  d E =-.268787E-13
  in kB      -7.71963   -16.34115    -7.44623     0.08826     0.03962    -0.00526
  largest force 4.5 meV/Å
```

The last point's cell, positions and forces are:

```
  volume of cell :      298.43
      direct lattice vectors                 reciprocal lattice vectors
     4.797495113 -0.018234412  0.016287784     0.208445239  0.003572135  0.003077182
    -0.094376112  5.527003130 -0.023056810     0.000577538  0.181075759  0.032605671
    -0.131527999 -2.027757303 11.263490069    -0.000300244  0.000365504  0.088844724

 POSITION                                       TOTAL-FORCE (eV/Angst)
 -----------------------------------------------------------------------------------
      3.32170      0.32798      1.59324        -0.000911      0.000775      0.001210
      1.24989      3.15303      9.66348         0.000911     -0.000775     -0.001210
      3.63974      2.51151     10.60856         0.001360      0.001591      0.000780
      0.93185      0.96950      0.64816        -0.001360     -0.001591     -0.000780
      2.89374     -0.59848     10.57564         0.001127      0.003507     -0.001981
      1.67785      4.07949      0.68108        -0.001127     -0.003507      0.001981
      2.94844      2.98670      6.03891         0.000933     -0.000768      0.000552
      1.62315      0.49431      5.21781        -0.000933      0.000768     -0.000552
      3.76758     -0.20261      6.14657         0.000076      0.000316      0.000586
      0.80401      3.68362      5.11015        -0.000076     -0.000316     -0.000586
      2.88463      4.35837      4.02510         0.001594     -0.000253      0.000944
      1.68696     -0.87736      7.23162        -0.001594      0.000253     -0.000944
      0.43326      0.82263      9.74709         0.000921     -0.000097     -0.000776
      4.13833      2.65838      1.50963        -0.000921      0.000097      0.000776
      0.62664      1.88059      7.44329        -0.000344     -0.000807     -0.001859
      3.94495      1.60042      3.81343         0.000344      0.000807      0.001859
      4.00390      3.68682      8.46025         0.000776      0.001359      0.000793
      0.56770     -0.20581      2.79648        -0.000776     -0.001359     -0.000793
      3.11482      1.27636      8.40166        -0.001744      0.001567      0.001335
      1.45677      2.20465      2.85506         0.001744     -0.001567     -0.001335
      0.05108      1.39150      2.37342         0.000071      0.001639     -0.004147
      4.52052      2.08952      8.88330        -0.000071     -0.001639      0.004147
      2.33298     -1.02300      5.63989         0.000000     -0.000000     -0.000000
      2.39875     -0.00912      0.00814         0.000000     -0.000000     -0.000000
 -----------------------------------------------------------------------------------
    total drift:                                0.000000     -0.000000      0.000000
```

The levels, in eV, are:

```
on the mesh  k = 0.0000 0.5000 0.5000  highest filled -2.2406  lowest empty -0.8995
on the mesh  k = 0.0000 0.0000 0.0000  highest filled -2.2972  lowest empty -0.9458
```

The gap is -0.9458 − (-2.2406) = 1.2948 eV.

Step 3:

```
point 1
DAV:  52    -0.180946526686E+03    0.30382E-06   -0.40860E-06  4368   0.229E-02
   1 F= -.18094653E+03 E0= -.18094653E+03  d E =-.262824E-48
  in kB     -31.15533   -90.28545   -27.90986     4.72680    12.53477    -3.75398
  largest force 1184.0 meV/Å
point 2
DAV:  13    -0.181155213333E+03   -0.19059E-06   -0.93681E-07  2976   0.163E-02
   1 F= -.18115521E+03 E0= -.18115521E+03  d E =-.497886E-14
  in kB      -7.57191   -14.02016    -7.58426     0.72469    -0.87879    -0.81388
  largest force 138.1 meV/Å
point 3
DAV:  11    -0.181156522356E+03    0.49790E-06   -0.62252E-06  5432   0.313E-02
   1 F= -.18115652E+03 E0= -.18115652E+03  d E =-.108883E-53
  in kB      -7.11636   -16.77020    -6.65853    -0.20246     0.55975     0.00360
  largest force 48.0 meV/Å
point 4
DAV:  10    -0.181158075671E+03   -0.70558E-06   -0.18775E-06  3232   0.270E-02
   1 F= -.18115808E+03 E0= -.18115808E+03  d E =-.120844E-60
  in kB      -7.68049   -17.85587    -7.41567    -0.03038     0.21983     0.01307
  largest force 28.6 meV/Å
point 5
DAV:   8    -0.181158183448E+03   -0.81072E-06   -0.52543E-06  4144   0.288E-02
   1 F= -.18115818E+03 E0= -.18115818E+03  d E =-.920620E-63
  in kB      -7.45265   -16.95360    -7.34272     0.09765    -0.00112    -0.07241
  largest force 8.8 meV/Å
```

The last point's cell, positions and forces are:

```
  volume of cell :      303.68
      direct lattice vectors                 reciprocal lattice vectors
     4.802098133 -0.037946380  0.017973406     0.208264917  0.004298741  0.003035060
    -0.117148916  5.692619587 -0.024081467     0.001265656  0.175831993  0.033070170
    -0.118892614 -2.090415800 11.119158311    -0.000333906  0.000373862  0.090001581

 POSITION                                       TOTAL-FORCE (eV/Angst)
 -----------------------------------------------------------------------------------
      3.32024      0.35820      1.58512         0.001280     -0.000793      0.000730
      1.24582      3.20606      9.52793        -0.001280      0.000793     -0.000730
      3.63177      2.58598     10.49052         0.001200     -0.002778      0.000157
      0.93429      0.97828      0.62253        -0.001200      0.002778     -0.000157
      2.90649     -0.68629     10.39860         0.003724      0.006519     -0.004680
      1.65957      4.25054      0.71445        -0.003724     -0.006519      0.004680
      2.91053      3.09435      5.94401         0.001344     -0.004434      0.000967
      1.65552      0.46991      5.16904        -0.001344      0.004434     -0.000967
      3.78689     -0.27104      6.08943        -0.002301      0.000294     -0.001171
      0.77917      3.83530      5.02362         0.002301     -0.000294      0.001171
      2.87035      4.49653      3.95186         0.002159     -0.002198     -0.000284
      1.69571     -0.93228      7.16119        -0.002159      0.002198      0.000284
      0.40489      0.88769      9.65951         0.002616      0.001753     -0.002897
      4.16117      2.67657      1.45354        -0.002616     -0.001753      0.002897
      0.60845      1.90496      7.33397        -0.003791      0.005393     -0.002033
      3.95760      1.65929      3.77908         0.003791     -0.005393      0.002033
      4.00643      3.71892      8.32803        -0.000125     -0.001902     -0.000066
      0.55963     -0.15466      2.78502         0.000125      0.001902      0.000066
      3.09701      1.31387      8.30065         0.002596     -0.003613      0.001529
      1.46905      2.25039      2.81240        -0.002596      0.003613     -0.001529
      0.05742      1.44053      2.34172        -0.003309      0.002312     -0.005494
      4.50863      2.12373      8.77133         0.003309     -0.002312      0.005494
      2.34160     -1.06418      5.56857        -0.000000      0.000000     -0.000000
      2.40105     -0.01897      0.00899        -0.000000      0.000000     -0.000000
 -----------------------------------------------------------------------------------
    total drift:                                0.000000      0.000000      0.000000
```

The levels, in eV, are:

```
on the mesh  k = 0.0000 0.5000 0.5000  highest filled -2.3917  lowest empty -1.0264
on the mesh  k = 0.0000 0.0000 0.0000  highest filled -2.4314  lowest empty -1.0621
```

The gap is -1.0621 − (-2.3917) = 1.3296 eV.

Step 4:

```
point 1
DAV:  23    -0.180890035810E+03    0.30031E-06   -0.10007E-06  2920   0.160E-02
   1 F= -.18089004E+03 E0= -.18089004E+03  d E =-.105113E-25
  in kB     -30.19138   -88.92483   -27.65986     4.75159    12.33161    -3.44153
  largest force 1182.2 meV/Å
point 2
DAV:  12    -0.181098740931E+03    0.15838E-06   -0.10257E-05  6888   0.331E-02
   1 F= -.18109874E+03 E0= -.18109874E+03  d E =-.669456E-13
  in kB      -7.41214   -13.63705    -7.33591     0.66023    -0.84358    -0.82422
  largest force 129.0 meV/Å
point 3
DAV:  11    -0.181100907073E+03    0.28166E-06   -0.22039E-06  3096   0.207E-02
   1 F= -.18110091E+03 E0= -.18110091E+03  d E =-.667203E-59
  in kB      -7.24578   -17.10132    -6.76308    -0.08983     0.23606     0.00347
  largest force 36.1 meV/Å
point 4
DAV:  10    -0.181101612446E+03    0.21577E-06   -0.78027E-07  2880   0.135E-02
   1 F= -.18110161E+03 E0= -.18110161E+03  d E =-.354407E-54
  in kB      -7.56287   -17.97168    -7.33439     0.02958     0.04986     0.12223
  largest force 20.6 meV/Å
point 5
DAV:   8    -0.181101764173E+03    0.14841E-06   -0.38245E-06  4856   0.476E-02
   1 F= -.18110176E+03 E0= -.18110176E+03  d E =-.583517E-53
  in kB      -7.44489   -17.38441    -7.42664     0.11298     0.01611     0.01896
  largest force 18.4 meV/Å
point 6
DAV:   9    -0.181101738750E+03    0.63254E-07   -0.35243E-06  3520   0.309E-02
   1 F= -.18110174E+03 E0= -.18110174E+03  d E =-.229873E-54
  in kB      -7.45260   -17.17219    -7.22555     0.13184     0.00388    -0.06438
  largest force 8.8 meV/Å
point 7
DAV:   8    -0.181101796920E+03   -0.32468E-06   -0.10033E-06  3120   0.238E-02
   1 F= -.18110180E+03 E0= -.18110180E+03  d E =-.134319E-53
  in kB      -7.25535   -16.78101    -7.35224     0.12861    -0.00216    -0.10557
  largest force 19.5 meV/Å
point 8
DAV:   8    -0.181101837882E+03    0.87412E-06   -0.15434E-06  3248   0.226E-02
   1 F= -.18110184E+03 E0= -.18110184E+03  d E =-.331527E-53
  in kB      -7.38416   -17.23302    -7.21749     0.10415     0.05713     0.01094
  largest force 2.9 meV/Å
```

The last point's cell, positions and forces are:

```
  volume of cell :      308.55
      direct lattice vectors                 reciprocal lattice vectors
     4.805065138 -0.064517114  0.022381141     0.208171155  0.005277692  0.002883661
    -0.148199262  5.863234746 -0.032436623     0.002135861  0.170795239  0.033790364
    -0.096940064 -2.168488311 10.966870041    -0.000418518  0.000494389  0.091277776

 POSITION                                       TOTAL-FORCE (eV/Angst)
 -----------------------------------------------------------------------------------
      3.32120      0.37915      1.57700         0.000041      0.001128     -0.000556
      1.23873      3.25108      9.37981        -0.000041     -0.001128      0.000556
      3.61913      2.63905     10.35854        -0.000441     -0.000337     -0.001011
      0.94079      0.99118      0.59828         0.000441      0.000337      0.001011
      2.93685     -0.79789     10.21451        -0.001298     -0.001673     -0.000381
      1.62308      4.42812      0.74231         0.001298      0.001673      0.000381
      2.86636      3.19556      5.83777        -0.000187      0.000198     -0.002340
      1.69357      0.43467      5.11904         0.000187     -0.000198      0.002340
      3.81124     -0.35236      6.02657        -0.000424     -0.000764     -0.000749
      0.74868      3.98259      4.93024         0.000424      0.000764      0.000749
      2.84870      4.62688      3.86762        -0.001846      0.001080     -0.000558
      1.71123     -0.99665      7.08919         0.001846     -0.001080      0.000558
      0.38036      0.94378      9.55132        -0.000223     -0.001019      0.000934
      4.17957      2.68645      1.40550         0.000223      0.001019     -0.000934
      0.58861      1.92715      7.20748         0.000105     -0.001665     -0.000263
      3.97131      1.70308      3.74933        -0.000105      0.001665      0.000263
      4.00468      3.73459      8.18425         0.000581     -0.000817     -0.002172
      0.55524     -0.10436      2.77256        -0.000581      0.000817      0.002172
      3.07875      1.33329      8.18523         0.000403     -0.002661     -0.001142
      1.48117      2.29694      2.77158        -0.000403      0.002661      0.001142
      0.06548      1.48804      2.31062        -0.000638     -0.001647     -0.001576
      4.49445      2.14219      8.64620         0.000638      0.001647      0.001576
      2.35406     -1.11650      5.49463        -0.000000     -0.000000     -0.000000
      2.40253     -0.03226      0.01119        -0.000000     -0.000000      0.000000
 -----------------------------------------------------------------------------------
    total drift:                               -0.000000     -0.000000     -0.000000
```

The levels, in eV, are:

```
on the mesh  k = 0.0000 0.5000 0.5000  highest filled -2.5257  lowest empty -1.1319
on the mesh  k = 0.0000 0.0000 0.0000  highest filled -2.5496  lowest empty -1.1590
```

The gap is -1.1590 − (-2.5257) = 1.3667 eV.

Step 5:

```
point 1
DAV:  44    -0.180830008640E+03    0.13612E-06   -0.14205E-06  3224   0.388E-02
   1 F= -.18083001E+03 E0= -.18083001E+03  d E =-.875962E-58
  in kB     -29.57248   -87.30351   -27.64076     4.60308    12.10428    -2.97367
  largest force 1181.8 meV/Å
point 2
DAV:  14    -0.181036220294E+03    0.21564E-06   -0.18712E-06  3024   0.211E-02
   1 F= -.18103622E+03 E0= -.18103622E+03  d E =-.224511E-20
  in kB      -7.16085   -11.26447    -6.98957     0.05476    -1.25491    -0.94621
  largest force 183.4 meV/Å
point 3
DAV:  11    -0.181040609855E+03   -0.46270E-06   -0.14485E-06  2936   0.180E-02
   1 F= -.18104061E+03 E0= -.18104061E+03  d E =-.944403E-14
  in kB      -6.78941   -16.30259    -6.66840    -0.26647     0.21421    -0.00567
  largest force 45.8 meV/Å
point 4
DAV:  10    -0.181041225789E+03   -0.78609E-06   -0.20613E-06  3096   0.187E-02
   1 F= -.18104123E+03 E0= -.18104123E+03  d E =-.208540E-12
  in kB      -7.31209   -17.33529    -7.20650     0.03807     0.20135     0.10704
  largest force 19.8 meV/Å
point 5
DAV:  10    -0.181041563419E+03   -0.70923E-06   -0.36821E-06  3776   0.218E-02
   1 F= -.18104156E+03 E0= -.18104156E+03  d E =-.167784E-13
  in kB      -7.43258   -16.69011    -7.35292     0.12227    -0.04801    -0.01933
  largest force 9.4 meV/Å
```

The last point's cell, positions and forces are:

```
  volume of cell :      313.40
      direct lattice vectors                 reciprocal lattice vectors
     4.810698360 -0.109183701  0.031930924     0.208011645  0.006979723  0.002530218
    -0.201970761  6.039105447 -0.054940104     0.003536320  0.166023343  0.034915176
    -0.055276415 -2.273340527 10.815442214    -0.000596159  0.000822756  0.092630281

 POSITION                                       TOTAL-FORCE (eV/Angst)
 -----------------------------------------------------------------------------------
      3.32728      0.38352      1.57174         0.000394      0.002651      0.001522
      1.22618      3.27306      9.22070        -0.000394     -0.002651     -0.001522
      3.60037      2.65766     10.21513         0.000766     -0.001567     -0.000486
      0.95308      0.99892      0.57731        -0.000766      0.001567      0.000486
      2.99548     -0.94851     10.03747        -0.000266      0.004188     -0.003268
      1.55797      4.60509      0.75496         0.000266     -0.004188      0.003268
      2.80795      3.27767      5.71009         0.001563     -0.009224      0.001347
      1.74550      0.37891      5.08234        -0.001563      0.009224     -0.001347
      3.85064     -0.46334      5.96498        -0.007337      0.002696     -0.001312
      0.70281      4.11992      4.82745         0.007337     -0.002696      0.001312
      2.80877      4.74740      3.76964         0.004219      0.001635     -0.002097
      1.74468     -1.09082      7.02279        -0.004219     -0.001635      0.002097
      0.34599      0.97737      9.43436        -0.001360      0.004363     -0.002432
      4.20746      2.67922      1.35807         0.001360     -0.004363      0.002432
      0.56807      1.91703      7.07345        -0.003293      0.006582      0.001692
      3.98538      1.73955      3.71898         0.003293     -0.006582     -0.001692
      4.00377      3.70792      8.02413         0.003264     -0.005431     -0.001925
      0.54968     -0.05134      2.76830        -0.003264      0.005431      0.001925
      3.05731      1.31524      8.06291         0.004943     -0.001766     -0.001214
      1.49614      2.34134      2.72952        -0.004943      0.001766      0.001214
      0.07437      1.53615      2.27842         0.003534      0.000738      0.000995
      4.47908      2.12043      8.51401        -0.003534     -0.000738     -0.000995
      2.37771     -1.19126      5.42369        -0.000000     -0.000000      0.000000
      2.40535     -0.05459      0.01597        -0.000000     -0.000000      0.000000
 -----------------------------------------------------------------------------------
    total drift:                                0.000000     -0.000000      0.000000
```

The levels, in eV, are:

```
on the mesh  k = 0.0000 0.5000 0.5000  highest filled -2.6581  lowest empty -1.2279
on the mesh  k = 0.0000 0.0000 0.0000  highest filled -2.6705  lowest empty -1.2481
```

The gap is -1.2481 − (-2.6581) = 1.4100 eV.

The table follows the longest of each kind of bond that the unstrained crystal has, which are the contacts within 1.2 times an atom's nearest distance and under 1 Å longer than the sum of the covalent radii, or else under 1.1 times that sum, counting only a cation's distances to anions. Together, the steps are:

| strain (%) | stress (GPa) | energy (meV/atom) | volume (Å³/atom) | space group | gap on the mesh (eV) | longest Cr–F (Å) | longest Ge–F (Å) | longest V–F (Å) |
| --- | --- | --- | --- | --- | --- | --- | --- | --- |
| 0.00 | -0.014 | 0.00 | 12.027 | P-1 | 1.218 | 1.728 | 1.873 | 2.014 |
| 3.00 | 0.583 | 0.71 | 12.230 | P-1 | 1.256 | 1.728 | 1.875 | 2.014 |
| 6.09 | 0.865 | 2.44 | 12.435 | P-1 | 1.295 | 1.729 | 1.876 | 2.015 |
| 9.27 | 0.940 | 4.60 | 12.654 | P-1 | 1.330 | 1.729 | 1.877 | 2.015 |
| 12.56 | 0.980 | 6.94 | 12.856 | P-1 | 1.367 | 1.729 | 1.879 | 2.016 |
| 15.95 | 0.937 | 9.46 | 13.058 | P-1 | 1.410 | 1.730 | 1.880 | 2.015 |

In the relaxed steps the other five stresses stay within 0.025 GPa of the unstrained cell's. The first step's rise in stress over its strain is 19.9 GPa, where the elastic tensor, calculated separately, gives 26.9 for a very small one. The work of a step is the mean of stress times volume at its two ends, times its logarithmic strain, summed over the components. Up to step 4 that comes to 6.7 meV per atom, against a rise in energy of 6.9.

The highest stress is 0.98 GPa, at step 4, so the peak lies at a strain between 9.3 and 15.9%. If the curve bends downwards, no step rises by more than the one before it, so the peak is at most 2 × 0.980 − 0.940 = 1.02 GPa. The strength is then 0.98 to 1.02 GPa. At step 5 the bond that has stretched most in proportion, which need not be the longest, is V–F, from 1.98 Å at rest to 1.99.

### The pull along [1 0 0]

In Cartesian axes the pull is along (1.00, 0.00, 0.00). Each step adds a strain of 3% to the last cell.

Step 1:

```
point 1
DAV:  20    -0.181090356108E+03    0.48551E-06   -0.22177E-06  3632   0.190E-02
   1 F= -.18109036E+03 E0= -.18109036E+03  d E =-.226747E-68
  in kB     -71.60586   -33.17824   -33.47099    -6.02240    -3.66415    -2.87209
  largest force 1097.9 meV/Å
point 2
DAV:  13    -0.181234751726E+03    0.96829E-06   -0.23309E-06  3624   0.204E-02
   1 F= -.18123475E+03 E0= -.18123475E+03  d E =-.388849E-20
  in kB     -15.37784   -13.64162   -12.20906    -0.74808     1.31809    -0.74511
  largest force 202.8 meV/Å
point 3
DAV:  12    -0.181231910662E+03    0.66990E-06   -0.91395E-06  6776   0.404E-02
   1 F= -.18123191E+03 E0= -.18123191E+03  d E =-.380297E-15
  in kB      -8.06030     1.80967    -2.70171     1.89682    -0.34937     0.08502
  largest force 222.8 meV/Å
point 4
DAV:  12    -0.181246678827E+03    0.83399E-06   -0.31227E-06  3568   0.273E-02
   1 F= -.18124668E+03 E0= -.18124668E+03  d E =-.204063E-12
  in kB     -14.01846    -7.05530    -7.59237    -0.03890    -0.38069    -0.22190
  largest force 47.0 meV/Å
point 5
DAV:  12    -0.181246779761E+03    0.57873E-07   -0.17160E-06  2920   0.207E-02
   1 F= -.18124678E+03 E0= -.18124678E+03  d E =-.400355E-12
  in kB     -15.08418    -7.05201    -7.59511     0.05842     0.02068     0.04386
  largest force 24.6 meV/Å
point 6
DAV:  10    -0.181248237382E+03    0.19177E-06   -0.20574E-06  3200   0.239E-02
   1 F= -.18124824E+03 E0= -.18124824E+03  d E =-.762430E-13
  in kB     -14.67052    -7.39393    -7.18876    -0.00505    -0.14936    -0.06073
  largest force 17.6 meV/Å
point 7
DAV:   9    -0.181248379882E+03    0.47647E-07   -0.70468E-06  4544   0.293E-02
   1 F= -.18124838E+03 E0= -.18124838E+03  d E =-.215599E-13
  in kB     -14.95059    -7.98574    -8.18106     0.01848     0.10962     0.01066
  largest force 12.0 meV/Å
point 8
DAV:   9    -0.181248325673E+03   -0.93933E-06   -0.63610E-06  4896   0.295E-02
   1 F= -.18124833E+03 E0= -.18124833E+03  d E =-.623994E-13
  in kB     -14.96007    -7.66434    -7.61690    -0.04392     0.04020    -0.03606
  largest force 9.6 meV/Å
point 9
DAV:   8    -0.181248256143E+03   -0.63279E-07   -0.51927E-06  3768   0.247E-02
   1 F= -.18124826E+03 E0= -.18124826E+03  d E =-.474972E-13
  in kB     -15.40514    -8.06971    -8.34655     0.01157     0.39111     0.13798
  largest force 25.7 meV/Å
point 10
DAV:   8    -0.181248216795E+03    0.37981E-06   -0.46056E-06  4136   0.362E-02
   1 F= -.18124822E+03 E0= -.18124822E+03  d E =-.336263E-13
  in kB     -14.72245    -7.65276    -7.63995    -0.20774     0.07619    -0.13088
  largest force 18.6 meV/Å
```

The last point's cell, positions and forces are:

```
  volume of cell :      293.09
      direct lattice vectors                 reciprocal lattice vectors
     4.939104458  0.005031933 -0.004049440     0.202466262  0.002730546  0.003890838
    -0.070369392  5.201185897  0.011656151    -0.000170449  0.192192231  0.030926622
    -0.194419523 -1.835411133 11.405016223     0.000072061 -0.000195455  0.087650491

 POSITION                                       TOTAL-FORCE (eV/Angst)
 -----------------------------------------------------------------------------------
      3.43365      0.33002      1.56289        -0.000060     -0.003394     -0.003236
      1.24067      3.04079      9.84973         0.000060      0.003394      0.003236
      3.69920      2.47171     10.72263        -0.002718     -0.003489     -0.000384
      0.97512      0.89909      0.68999         0.002718      0.003489      0.000384
      2.84245     -0.36628     10.71800        -0.000109     -0.002178      0.002507
      1.83186      3.73709      0.69462         0.000109      0.002178     -0.002507
      3.06763      2.79363      6.12546         0.002649     -0.003142     -0.003435
      1.60669      0.57717      5.28716        -0.002649      0.003142      0.003435
      3.80184     -0.05781      6.15732        -0.003939     -0.002742     -0.001126
      0.87247      3.42861      5.25531         0.003939      0.002742      0.001126
      2.90524      4.14753      4.10311        -0.004061      0.003962     -0.005743
      1.76908     -0.77673      7.30951         0.004061     -0.003962      0.005743
      0.34213      0.75031      9.92106         0.001534      0.002606     -0.008233
      4.33219      2.62050      1.49157        -0.001534     -0.002606      0.008233
      0.61148      1.79730      7.62220        -0.002049     -0.000083      0.003843
      4.06284      1.57350      3.79042         0.002049      0.000083     -0.003843
      4.16026      3.67000      8.59941        -0.001983     -0.001047      0.003191
      0.51405     -0.29919      2.81321         0.001983      0.001047     -0.003191
      3.20549      1.29254      8.49608         0.004308     -0.008328      0.001600
      1.46883      2.07827      2.91654        -0.004308      0.008328     -0.001600
      0.05146      1.31569      2.39053        -0.014206     -0.011712     -0.002279
      4.62286      2.05512      9.02209         0.014206      0.011712      0.002279
      2.37234     -0.91519      5.70048         0.000000     -0.000000     -0.000000
      2.46955      0.00252     -0.00202         0.000000     -0.000000     -0.000000
 -----------------------------------------------------------------------------------
    total drift:                                0.000000      0.000000     -0.000000
```

The levels, in eV, are:

```
on the mesh  k = 0.0000 0.5000 0.5000  highest filled -2.0358  lowest empty -0.7378
on the mesh  k = 0.0000 0.0000 0.0000  highest filled -2.1010  lowest empty -0.8193
```

The gap is -0.8193 − (-2.0358) = 1.2165 eV.

Step 2:

```
point 1
DAV:  18    -0.181035165081E+03    0.44917E-06   -0.11710E-05  7672   0.666E-02
   1 F= -.18103517E+03 E0= -.18103517E+03  d E =-.603110E-15
  in kB     -76.13292   -31.72445   -32.57855    -6.01300    -4.29149    -2.99814
  largest force 1118.6 meV/Å
point 2
DAV:  17    -0.181186636885E+03   -0.17247E-06   -0.25125E-06  3448   0.240E-02
   1 F= -.18118664E+03 E0= -.18118664E+03  d E =-.147608E-22
  in kB     -17.44722   -13.16444   -12.46647    -1.22314     3.29279     0.04658
  largest force 230.3 meV/Å
point 3
DAV:  15    -0.181182480398E+03    0.80323E-06   -0.10204E-06  2880   0.192E-02
   1 F= -.18118248E+03 E0= -.18118248E+03  d E =-.772758E-19
  in kB     -12.79704    -0.04607    -3.34550     2.17243    -0.77087    -0.14007
  largest force 221.1 meV/Å
point 4
DAV:  15    -0.181198056969E+03    0.37395E-07   -0.32335E-07  2880   0.110E-02
   1 F= -.18119806E+03 E0= -.18119806E+03  d E =-.214296E-13
  in kB     -18.00750    -7.78153    -7.66712    -0.53584     0.38695    -0.13973
  largest force 23.4 meV/Å
point 5
DAV:  13    -0.181199666983E+03   -0.31150E-06   -0.13889E-06  2880   0.179E-02
   1 F= -.18119967E+03 E0= -.18119967E+03  d E =-.705448E-16
  in kB     -18.32553    -8.42597    -9.24667     0.21857     0.51120     0.06728
  largest force 54.5 meV/Å
point 6
DAV:   9    -0.181200186131E+03   -0.94326E-06   -0.22957E-06  3456   0.359E-02
   1 F= -.18120019E+03 E0= -.18120019E+03  d E =-.717233E-17
  in kB     -17.03127    -7.30140    -7.00625    -0.00677    -0.17288    -0.08514
  largest force 15.5 meV/Å
point 7
DAV:   8    -0.181200309456E+03   -0.10198E-06   -0.42780E-06  4856   0.571E-02
   1 F= -.18120031E+03 E0= -.18120031E+03  d E =-.137589E-16
  in kB     -17.24903    -7.82634    -7.59203     0.03546     0.07230     0.07404
  largest force 14.9 meV/Å
point 8
DAV:   9    -0.181200235749E+03    0.97684E-06   -0.23131E-06  3208   0.211E-02
   1 F= -.18120024E+03 E0= -.18120024E+03  d E =-.216357E-16
  in kB     -17.49337    -7.69230    -7.60880    -0.05044     0.00204    -0.02699
  largest force 7.7 meV/Å
point 9
DAV:   9    -0.181200130111E+03   -0.27861E-06   -0.12580E-06  2880   0.189E-02
   1 F= -.18120013E+03 E0= -.18120013E+03  d E =-.375630E-16
  in kB     -17.72920    -8.03381    -8.04881    -0.02361     0.35271     0.06653
  largest force 23.6 meV/Å
point 10
DAV:   8    -0.181200065715E+03   -0.33806E-06   -0.36349E-06  3496   0.232E-02
   1 F= -.18120007E+03 E0= -.18120007E+03  d E =-.272802E-16
  in kB     -17.40087    -7.74682    -7.62576    -0.03237     0.11738     0.00485
  largest force 5.0 meV/Å
```

The last point's cell, positions and forces are:

```
  volume of cell :      297.55
      direct lattice vectors                 reciprocal lattice vectors
     5.087333585  0.002117166 -0.022431155     0.196585879  0.002830694  0.004633736
    -0.075454956  5.176952181  0.038631752     0.000052972  0.192939076  0.030224499
    -0.240561648 -1.767887514 11.285789184     0.000390544 -0.000654813  0.088512757

 POSITION                                       TOTAL-FORCE (eV/Angst)
 -----------------------------------------------------------------------------------
      3.54789      0.39659      1.50902         0.000169      0.000745     -0.000292
      1.22342      3.01459      9.79297        -0.000169     -0.000745      0.000292
      3.74148      2.56909     10.59500         0.000157      0.002152      0.000230
      1.02984      0.84209      0.70699        -0.000157     -0.002152     -0.000230
      2.78436     -0.29330     10.53805        -0.002372     -0.000455      0.000012
      1.98696      3.70448      0.76394         0.002372      0.000455     -0.000012
      3.15589      2.80482      6.00629         0.001086      0.000855     -0.000846
      1.61543      0.60636      5.29570        -0.001086     -0.000855      0.000846
      3.86572     -0.01676      6.02706        -0.001498      0.000038     -0.000043
      0.90560      3.42794      5.27493         0.001498     -0.000038      0.000043
      2.86073      4.20139      4.02652        -0.002373      0.000331      0.000485
      1.91059     -0.79021      7.27547         0.002373     -0.000331     -0.000485
      0.20190      0.78665      9.91948        -0.001975      0.003529     -0.001799
      4.56942      2.62453      1.38251         0.001975     -0.003529      0.001799
      0.58843      1.75083      7.59599         0.001054     -0.000660      0.002456
      4.18289      1.66035      3.70600        -0.001054      0.000660     -0.002456
      4.34637      3.71315      8.48058         0.001832      0.000290     -0.000545
      0.42495     -0.30197      2.82141        -0.001832     -0.000290      0.000545
      3.29128      1.37387      8.37522        -0.000136      0.001030     -0.000805
      1.48004      2.03731      2.92677         0.000136     -0.001030      0.000805
      0.05107      1.32542      2.36164        -0.004440      0.002088     -0.000872
      4.72025      2.08576      8.94035         0.004440     -0.002088      0.000872
      2.42339     -0.88289      5.63168         0.000000      0.000000     -0.000000
      2.54367      0.00106     -0.01122        -0.000000      0.000000     -0.000000
 -----------------------------------------------------------------------------------
    total drift:                               -0.000000      0.000000     -0.000000
```

The levels, in eV, are:

```
on the mesh  k = 0.0000 0.5000 0.5000  highest filled -2.1286  lowest empty -0.8286
on the mesh  k = 0.0000 0.0000 0.0000  highest filled -2.1755  lowest empty -0.9265
```

The gap is -0.9265 − (-2.1286) = 1.2021 eV.

Step 3:

```
point 1
DAV:  38    -0.180967630317E+03   -0.13883E-06   -0.66565E-07  2880   0.129E-02
   1 F= -.18096763E+03 E0= -.18096763E+03  d E =-.140319E-16
  in kB     -77.50154   -30.07486   -31.41498    -5.62252    -4.95101    -2.87450
  largest force 1140.4 meV/Å
point 2
DAV:  16    -0.181114114920E+03    0.10672E-06   -0.75718E-07  2880   0.135E-02
   1 F= -.18111411E+03 E0= -.18111411E+03  d E =-.560421E-19
  in kB     -20.87057   -13.56010   -12.46501    -1.27078     3.93985    -0.03352
  largest force 223.0 meV/Å
point 3
DAV:  16    -0.181116323583E+03   -0.20107E-07   -0.61733E-07  2880   0.125E-02
   1 F= -.18111632E+03 E0= -.18111632E+03  d E =-.596364E-89
  in kB     -17.61609    -0.50268    -2.41010     1.97981    -1.50515     0.07247
  largest force 225.3 meV/Å
point 4
DAV:  13    -0.181127817159E+03   -0.83290E-06   -0.57070E-07  2880   0.125E-02
   1 F= -.18112782E+03 E0= -.18112782E+03  d E =-.166746E-14
  in kB     -23.08170    -6.42866    -7.12173    -0.07549    -0.22185     0.01681
  largest force 47.6 meV/Å
point 5
DAV:  12    -0.181127894442E+03   -0.11871E-05   -0.91510E-07  2880   0.143E-02
   1 F= -.18112789E+03 E0= -.18112789E+03  d E =-.158881E-11
  in kB     -23.03199    -8.95327    -7.90873    -0.26824     0.26600    -0.06256
  largest force 22.1 meV/Å
point 6
DAV:  11    -0.181127651328E+03   -0.10906E-05   -0.16331E-06  2888   0.210E-02
   1 F= -.18112765E+03 E0= -.18112765E+03  d E =-.753464E-11
  in kB     -22.84420    -9.15782    -8.19912    -0.11549     0.62057    -0.11832
  largest force 45.8 meV/Å
point 7
DAV:  10    -0.181127983202E+03    0.54716E-06   -0.13483E-06  2920   0.183E-02
   1 F= -.18112798E+03 E0= -.18112798E+03  d E =-.107287E-72
  in kB     -22.31024    -7.37699    -7.67018     0.12595     0.33700    -0.05660
  largest force 15.5 meV/Å
point 8
DAV:  11    -0.181127206051E+03    0.44982E-06   -0.25070E-06  3408   0.189E-02
   1 F= -.18112721E+03 E0= -.18112721E+03  d E =-.472994E-12
  in kB     -22.35696    -7.18377    -7.58001     0.05606    -0.04761     0.00392
  largest force 23.7 meV/Å
point 9
DAV:  15    -0.181120486927E+03   -0.61605E-06   -0.17958E-06  3192   0.228E-02
   1 F= -.18112049E+03 E0= -.18112049E+03  d E =-.107279E-18
  in kB     -22.57499    -8.12568    -9.29885    -0.00648    -0.53298     0.33667
  largest force 111.4 meV/Å
point 10
DAV:  14    -0.181126921768E+03   -0.83602E-06   -0.12258E-06  2896   0.172E-02
   1 F= -.18112692E+03 E0= -.18112692E+03  d E =-.931623E-13
  in kB     -21.68028    -7.24652    -7.18081    -0.12112    -0.19240     0.04357
  largest force 17.0 meV/Å
```

The last point's cell, positions and forces are:

```
  volume of cell :      301.25
      direct lattice vectors                 reciprocal lattice vectors
     5.240069665  0.004228763 -0.040627799     0.190876156  0.002743687  0.005315511
    -0.075598318  5.119540202  0.072147834     0.000068607  0.194920435  0.029137157
    -0.288046975 -1.675343325 11.208314236     0.000691445 -0.001244756  0.089051195

 POSITION                                       TOTAL-FORCE (eV/Angst)
 -----------------------------------------------------------------------------------
      3.68050      0.45625      1.44322        -0.004840      0.001916     -0.000881
      1.19592      2.99217      9.79661         0.004840     -0.001916      0.000881
      3.77701      2.65491     10.49262         0.000900      0.003463      0.005187
      1.09941      0.79351      0.74721        -0.000900     -0.003463     -0.005187
      2.72874     -0.19758     10.40543         0.000937      0.004225     -0.000171
      2.14768      3.64601      0.83440        -0.000937     -0.004225      0.000171
      3.25360      2.80384      5.90458        -0.000476     -0.005091      0.002715
      1.62283      0.64458      5.33525         0.000476      0.005091     -0.002715
      3.92428      0.04552      5.91975        -0.001565     -0.003160      0.004704
      0.95215      3.40290      5.32008         0.001565      0.003160     -0.004704
      2.81949      4.24575      3.98332         0.004455     -0.000517     -0.004993
      2.05693     -0.79732      7.25652        -0.004455      0.000517      0.004993
      0.07126      0.81849      9.93938        -0.001104     -0.005997      0.015840
      4.80517      2.62993      1.30046         0.001104      0.005997     -0.015840
      0.58006      1.71506      7.61542         0.002350     -0.000937      0.002530
      4.29636      1.73337      3.62442        -0.002350      0.000937     -0.002530
      4.53511      3.75089      8.39924        -0.001469     -0.000525      0.003649
      0.34131     -0.30246      2.84060         0.001469      0.000525     -0.003649
      3.40183      1.44613      8.27562        -0.003722      0.001557      0.006245
      1.47459      2.00230      2.96421         0.003722     -0.001557     -0.006245
      0.04921      1.33084      2.34429         0.002896     -0.007662      0.006085
      4.82722      2.11759      8.89554        -0.002896      0.007662     -0.006085
      2.47601     -0.83556      5.58384         0.000000     -0.000000      0.000000
      2.62003      0.00211     -0.02031         0.000000     -0.000000      0.000000
 -----------------------------------------------------------------------------------
    total drift:                                0.000000      0.000000      0.000000
```

The levels, in eV, are:

```
on the mesh  k = 0.0000 0.5000 0.5000  highest filled -2.2023  lowest empty -0.8906
on the mesh  k = 0.0000 0.0000 0.0000  highest filled -2.2436  lowest empty -1.0087
```

The gap is -1.0087 − (-2.2023) = 1.1936 eV.

Step 4:

```
point 1
DAV:  24    -0.180862251653E+03    0.66386E-06   -0.37998E-06  4272   0.196E-02
   1 F= -.18086225E+03 E0= -.18086225E+03  d E =-.987918E-11
  in kB     -80.52637   -28.45563   -29.99523    -5.25676    -5.72376    -2.78980
  largest force 1157.1 meV/Å
point 2
DAV:  15    -0.181027881808E+03    0.73406E-06   -0.17085E-06  2888   0.165E-02
   1 F= -.18102788E+03 E0= -.18102788E+03  d E =-.151450E-19
  in kB     -25.98633   -11.35297   -10.56528    -0.88194     2.36410    -0.61306
  largest force 142.1 meV/Å
point 3
DAV:  13    -0.181017824752E+03    0.10604E-05   -0.63440E-07  2880   0.152E-02
   1 F= -.18101782E+03 E0= -.18101782E+03  d E =-.248267E-22
  in kB     -24.39192    -4.78837    -4.00806     0.91981    -0.24560    -0.45275
  largest force 127.3 meV/Å
point 4
DAV:  15    -0.181031517361E+03   -0.10554E-05   -0.79389E-07  2880   0.147E-02
   1 F= -.18103152E+03 E0= -.18103152E+03  d E =-.412914E-20
  in kB     -27.30744    -7.36880    -7.06089    -0.00599     0.24544     0.02522
  largest force 26.9 meV/Å
point 5
DAV:  12    -0.181034512691E+03   -0.32195E-06   -0.15475E-06  3032   0.187E-02
   1 F= -.18103451E+03 E0= -.18103451E+03  d E =-.284046E-22
  in kB     -27.37322    -8.95955    -7.75238    -0.12009     0.59163    -0.05806
  largest force 35.3 meV/Å
point 6
DAV:  12    -0.181032204828E+03   -0.30172E-06   -0.14438E-06  3088   0.254E-02
   1 F= -.18103220E+03 E0= -.18103220E+03  d E =-.898049E-19
  in kB     -26.96614    -7.65540    -7.29236    -0.07243     0.14860    -0.03857
  largest force 12.7 meV/Å
point 7
DAV:  11    -0.181033196010E+03   -0.66011E-06   -0.13732E-06  2880   0.217E-02
   1 F= -.18103320E+03 E0= -.18103320E+03  d E =-.622856E-19
  in kB     -26.34139    -8.54713    -7.89887    -0.16338     0.19901    -0.26584
  largest force 44.5 meV/Å
point 8
DAV:  11    -0.181033408299E+03   -0.23002E-06   -0.87295E-07  2880   0.159E-02
   1 F= -.18103341E+03 E0= -.18103341E+03  d E =-.698083E-20
  in kB     -26.55621    -7.19473    -7.27199    -0.04331    -0.29042     0.06803
  largest force 17.4 meV/Å
point 9
DAV:  10    -0.181033480645E+03    0.93703E-06   -0.81778E-07  2880   0.222E-02
   1 F= -.18103348E+03 E0= -.18103348E+03  d E =-.315343E-19
  in kB     -26.71130    -7.43692    -7.37353    -0.16951    -0.08761    -0.09450
  largest force 17.1 meV/Å
```

The last point's cell, positions and forces are:

```
  volume of cell :      305.69
      direct lattice vectors                 reciprocal lattice vectors
     5.397306314  0.013748251 -0.044557000     0.185316689  0.002410838  0.005477975
    -0.068696834  5.071015497  0.092237497    -0.000265662  0.196677077  0.028505174
    -0.308341488 -1.615252407 11.141879340     0.000743291 -0.001618540  0.089537394

 POSITION                                       TOTAL-FORCE (eV/Angst)
 -----------------------------------------------------------------------------------
      3.80178      0.52789      1.38761        -0.000465      0.004642     -0.003129
      1.21849      2.94162      9.80195         0.000465     -0.004642      0.003129
      3.86033      2.72081     10.41061         0.001682      0.001039     -0.002416
      1.15994      0.74870      0.77895        -0.001682     -0.001039      0.002416
      2.70085     -0.13505     10.29360        -0.001929     -0.002876     -0.002975
      2.31942      3.60456      0.89596         0.001929      0.002876      0.002975
      3.35161      2.79605      5.83441         0.016278     -0.003451     -0.003758
      1.66865      0.67346      5.35515        -0.016278      0.003451      0.003758
      3.99499      0.08794      5.84504         0.005750      0.006337      0.000696
      1.02528      3.38157      5.34452        -0.005750     -0.006337     -0.000696
      2.83216      4.26239      3.95218        -0.002929      0.011731     -0.004481
      2.18811     -0.79288      7.23738         0.002929     -0.011731      0.004481
     -0.00697      0.82733      9.94243         0.000450      0.003133     -0.004603
      5.02723      2.64219      1.24713        -0.000450     -0.003133      0.004603
      0.59146      1.67328      7.62462         0.003559      0.001507      0.003009
      4.42881      1.79623      3.56494        -0.003559     -0.001507     -0.003009
      4.76930      3.77735      8.35204        -0.001856     -0.002308      0.001712
      0.25097     -0.30784      2.83752         0.001856      0.002308     -0.001712
      3.55130      1.50471      8.20649         0.005305      0.007104      0.003745
      1.46897      1.96480      2.98307        -0.005305     -0.007104     -0.003745
      0.04435      1.33122      2.32166         0.002186      0.008787     -0.003630
      4.97592      2.13829      8.86790        -0.002186     -0.008787      0.003630
      2.54448     -0.80075      5.54866        -0.000000     -0.000000     -0.000000
      2.69865      0.00687     -0.02228        -0.000000     -0.000000     -0.000000
 -----------------------------------------------------------------------------------
    total drift:                                0.000000     -0.000000     -0.000000
```

The levels, in eV, are:

```
on the mesh  k = 0.0000 0.5000 0.5000  highest filled -2.2863  lowest empty -0.9911
on the mesh  k = 0.0000 0.0000 0.5000  highest filled -2.3320  lowest empty -1.1113
```

The gap is -1.1113 − (-2.2863) = 1.1750 eV.

Step 5:

```
point 1
DAV:  32    -0.180744597672E+03   -0.26151E-06   -0.18763E-06  3592   0.136E-02
   1 F= -.18074460E+03 E0= -.18074460E+03  d E =-.868049E-23
  in kB     -84.65261   -27.60771   -29.17542    -4.87043    -5.82204    -2.62067
  largest force 1142.2 meV/Å
point 2
DAV:  17    -0.180882420823E+03    0.53034E-06   -0.10090E-06  2880   0.137E-02
   1 F= -.18088242E+03 E0= -.18088242E+03  d E =-.310247E-35
  in kB     -32.57539    -9.34526    -8.59812    -0.50000     1.18318     0.19090
  largest force 97.9 meV/Å
point 3
DAV:  15    -0.180892660679E+03   -0.19730E-06   -0.65995E-07  2880   0.130E-02
   1 F= -.18089266E+03 E0= -.18089266E+03  d E =-.882659E-45
  in kB     -33.42682    -4.41340    -4.99644     0.38483    -0.80198     0.00273
  largest force 80.9 meV/Å
point 4
DAV:  14    -0.180895864883E+03    0.39442E-06   -0.52885E-07  2880   0.141E-02
   1 F= -.18089586E+03 E0= -.18089586E+03  d E =-.113800E-46
  in kB     -36.10282    -6.86379    -6.07235    -0.03238    -0.19912    -0.00087
  largest force 54.7 meV/Å
point 5
DAV:  12    -0.180894674808E+03    0.69704E-06   -0.19122E-06  3008   0.183E-02
   1 F= -.18089467E+03 E0= -.18089467E+03  d E =-.823863E-46
  in kB     -36.59575    -9.28115    -8.62688    -0.30203     0.68980     0.06639
  largest force 64.5 meV/Å
point 6
DAV:  11    -0.180895337124E+03   -0.44745E-06   -0.11803E-06  2888   0.179E-02
   1 F= -.18089534E+03 E0= -.18089534E+03  d E =-.810495E-49
  in kB     -35.17464    -7.61497    -7.40490    -0.09180     0.21899    -0.08479
  largest force 10.8 meV/Å
point 7
DAV:  11    -0.180892854284E+03    0.95256E-06   -0.19501E-06  3408   0.175E-02
   1 F= -.18089285E+03 E0= -.18089285E+03  d E =-.418014E-53
  in kB     -34.45534    -7.08422    -7.13927     0.11567     0.07875    -0.06600
  largest force 31.5 meV/Å
point 8
DAV:  13    -0.180881895043E+03   -0.33605E-06   -0.17597E-06  3200   0.192E-02
   1 F= -.18088190E+03 E0= -.18088190E+03  d E =-.278430E-12
  in kB     -33.82214    -7.99504    -8.99509     0.39945     0.66628     0.08682
  largest force 113.6 meV/Å
point 9
DAV:  12    -0.180890938635E+03   -0.76513E-06   -0.37764E-06  3952   0.246E-02
   1 F= -.18089094E+03 E0= -.18089094E+03  d E =-.199169E-58
  in kB     -33.48467    -6.70536    -6.39075    -0.10922     0.19139     0.13042
  largest force 29.5 meV/Å
point 10
DAV:  13    -0.180893132372E+03    0.71976E-06   -0.23955E-06  3688   0.156E-02
   1 F= -.18089313E+03 E0= -.18089313E+03  d E =-.108979E-71
  in kB     -34.16437    -8.58661    -7.99652    -0.08002     0.61050     0.37414
  largest force 42.8 meV/Å
point 11
DAV:  12    -0.180892706365E+03   -0.29866E-06   -0.90028E-07  2880   0.145E-02
   1 F= -.18089271E+03 E0= -.18089271E+03  d E =-.115692E-70
  in kB     -34.34558    -8.50593    -8.49754     0.04200     0.29325    -0.13446
  largest force 32.1 meV/Å
point 12
DAV:  13    -0.180889922825E+03    0.68205E-06   -0.88072E-07  2880   0.191E-02
   1 F= -.18088992E+03 E0= -.18088992E+03  d E =-.112512E-70
  in kB     -34.60753    -7.75730    -9.38970     0.16100    -0.26787    -0.75759
  largest force 86.6 meV/Å
point 13
DAV:  14    -0.180892362409E+03   -0.55075E-06   -0.63191E-07  2880   0.154E-02
   1 F= -.18089236E+03 E0= -.18089236E+03  d E =-.836480E-70
  in kB     -33.02662    -6.59995    -6.88913     0.15719    -0.22092    -0.05006
  largest force 25.6 meV/Å
point 14
DAV:  11    -0.180892799794E+03    0.62607E-06   -0.18899E-06  3216   0.144E-02
   1 F= -.18089280E+03 E0= -.18089280E+03  d E =-.249047E-71
  in kB     -32.53401    -6.06293    -6.46807     0.20899    -0.32687    -0.00143
  largest force 40.4 meV/Å
point 15
DAV:  13    -0.180893765964E+03    0.93567E-06   -0.37483E-07  2880   0.102E-02
   1 F= -.18089377E+03 E0= -.18089377E+03  d E =-.114551E-10
  in kB     -32.96460    -6.98581    -7.06319    -0.07658     0.04564     0.08505
  largest force 12.7 meV/Å
```

The last point's cell, positions and forces are:

```
  volume of cell :      310.62
      direct lattice vectors                 reciprocal lattice vectors
     5.559628678  0.005473791 -0.084857383     0.179968768  0.002631292  0.006763443
    -0.078431731  5.005033620  0.139804014     0.000210981  0.199057388  0.026663233
    -0.396398550 -1.490079939 11.127497220     0.001369776 -0.002480858  0.089584053

 POSITION                                       TOTAL-FORCE (eV/Angst)
 -----------------------------------------------------------------------------------
      4.00011      0.61613      1.23469         0.006163     -0.001296      0.003880
      1.08469      2.90430      9.94775        -0.006163      0.001296     -0.003880
      3.79855      2.78133     10.32606         0.001663      0.003231     -0.003085
      1.28625      0.73910      0.85639        -0.001663     -0.003231      0.003085
      2.57268     -0.04188     10.17708         0.001498      0.005909      0.000419
      2.51212      3.56231      1.00537        -0.001498     -0.005909     -0.000419
      3.41279      2.79799      5.70220         0.007550     -0.010122     -0.001311
      1.67201      0.72244      5.48024        -0.007550      0.010122      0.001311
      4.03529      0.14956      5.79016         0.001488      0.003679     -0.000528
      1.04951      3.37087      5.39229        -0.001488     -0.003679      0.000528
      2.75854      4.37407      3.95720         0.006202     -0.000291     -0.008991
      2.32626     -0.85364      7.22524        -0.006202      0.000291      0.008991
     -0.23940      0.84076      9.98016        -0.000924     -0.000805     -0.002514
      5.32420      2.67966      1.20229         0.000924      0.000805      0.002514
      0.53373      1.68823      7.72236        -0.003892     -0.000388      0.004524
      4.55107      1.83220      3.46008         0.003892      0.000388     -0.004524
      4.90653      3.81804      8.34501        -0.002248      0.000352     -0.004480
      0.17826     -0.29761      2.83744         0.002248     -0.000352      0.004480
      3.61956      1.58872      8.10688         0.003337      0.002683      0.000345
      1.46524      1.93171      3.07556        -0.003337     -0.002683     -0.000345
      0.06578      1.34833      2.31883         0.001252      0.005118      0.004764
      5.01902      2.17210      8.86362        -0.001252     -0.005118     -0.004764
      2.58162     -0.74230      5.52132         0.000000      0.000000      0.000000
      2.77981      0.00274     -0.04243         0.000000      0.000000      0.000000
 -----------------------------------------------------------------------------------
    total drift:                                0.000000     -0.000000      0.000000
```

The levels, in eV, are:

```
on the mesh  k = 0.5000 0.5000 0.5000  highest filled -2.4216  lowest empty -1.1098
on the mesh  k = 0.0000 0.0000 0.5000  highest filled -2.4517  lowest empty -1.2263
```

The gap is -1.2263 − (-2.4216) = 1.1953 eV.

Step 6:

```
point 1
DAV:  36    -0.180568517480E+03   -0.62202E-07   -0.87480E-07  3040   0.118E-02
   1 F= -.18056852E+03 E0= -.18056852E+03  d E =-.663831E-35
  in kB     -89.50851   -25.85834   -27.70497    -4.16486    -5.98659    -2.22830
  largest force 1105.5 meV/Å
point 2
DAV:  15    -0.180699271655E+03    0.11495E-05   -0.14059E-06  2912   0.176E-02
   1 F= -.18069927E+03 E0= -.18069927E+03  d E =-.789006E-67
  in kB     -40.44499    -7.43493    -8.56081     0.21327     0.00011    -0.79361
  largest force 152.8 meV/Å
point 3
DAV:  15    -0.180696517834E+03    0.97194E-06   -0.10796E-06  2880   0.159E-02
   1 F= -.18069652E+03 E0= -.18069652E+03  d E =-.223658E-18
  in kB     -38.44448    -5.48086    -4.96407    -0.00348    -0.19986     0.04778
  largest force 85.3 meV/Å
point 4
DAV:  14    -0.180715628847E+03    0.72172E-06   -0.84329E-07  2880   0.130E-02
   1 F= -.18071563E+03 E0= -.18071563E+03  d E =-.676130E-11
  in kB     -39.13659    -6.31999    -5.66113     0.26904    -0.05271     0.64442
  largest force 75.0 meV/Å
point 5
DAV:  18    -0.180702370796E+03   -0.44987E-06   -0.56162E-07  2880   0.117E-02
   1 F= -.18070237E+03 E0= -.18070237E+03  d E =-.201839E-58
  in kB     -41.47047    -7.95719    -7.10973    -1.27069     0.99033     0.83301
  largest force 126.6 meV/Å
point 6
DAV:  14    -0.180718482591E+03   -0.61997E-06   -0.12032E-06  2880   0.153E-02
   1 F= -.18071848E+03 E0= -.18071848E+03  d E =-.526638E-67
  in kB     -41.03160    -7.35848    -7.25716    -0.20338    -0.07116     0.32451
  largest force 24.9 meV/Å
point 7
DAV:  14    -0.180718162777E+03    0.79566E-06   -0.52344E-07  2880   0.116E-02
   1 F= -.18071816E+03 E0= -.18071816E+03  d E =-.846279E-72
  in kB     -40.80257    -7.08628    -7.20305    -0.22066     0.10481    -0.06411
  largest force 19.7 meV/Å
point 8
DAV:  11    -0.180718457114E+03    0.79175E-06   -0.72058E-07  2880   0.140E-02
   1 F= -.18071846E+03 E0= -.18071846E+03  d E =-.235946E-12
  in kB     -40.43827    -6.85180    -6.60355    -0.16324     0.18656    -0.13146
  largest force 26.5 meV/Å
point 9
DAV:  11    -0.180719345842E+03    0.43030E-06   -0.10453E-06  2880   0.157E-02
   1 F= -.18071935E+03 E0= -.18071935E+03  d E =-.115403E-11
  in kB     -41.20333    -7.13249    -6.98982    -0.08851     0.01640    -0.16938
  largest force 11.6 meV/Å
```

The last point's cell, positions and forces are:

```
  volume of cell :      318.88
      direct lattice vectors                 reciprocal lattice vectors
     5.725958755  0.031651053 -0.058336259     0.174693946  0.001833005  0.005971366
    -0.057237161  4.998567020  0.140099574    -0.000829805  0.199299947  0.026683609
    -0.363894541 -1.488005644 11.102601721     0.000928363 -0.002505260  0.089763644

 POSITION                                       TOTAL-FORCE (eV/Angst)
 -----------------------------------------------------------------------------------
      4.13607      0.58818      1.22563        -0.003185      0.002326      0.001575
      1.16876      2.95403      9.95874         0.003185     -0.002326     -0.001575
      3.93469      2.77913     10.29197         0.001677      0.004688      0.001722
      1.37014      0.76309      0.89240        -0.001677     -0.004688     -0.001722
      2.70249     -0.02263     10.17703        -0.007882     -0.000341      0.002354
      2.60233      3.56484      1.00734         0.007882      0.000341     -0.002354
      3.52013      2.79692      5.68404         0.001353      0.001485      0.001717
      1.78470      0.74530      5.50033        -0.001353     -0.001485     -0.001717
      4.14954      0.14623      5.77184        -0.003502     -0.001153      0.004044
      1.15528      3.39598      5.41253         0.003502      0.001153     -0.004044
      2.85734      4.38484      3.95472        -0.001072      0.000498     -0.004017
      2.44749     -0.84263      7.22965         0.001072     -0.000498      0.004017
     -0.15990      0.88374      9.97814        -0.008213      0.001224      0.003046
      5.46472      2.65847      1.20623         0.008213     -0.001224     -0.003046
      0.64367      1.75968      7.73513        -0.005941     -0.002118     -0.000030
      4.66116      1.78253      3.44924         0.005941      0.002118      0.000030
      5.11674      3.88391      8.39616         0.009185     -0.001742      0.000202
      0.18808     -0.34170      2.78820        -0.009185      0.001742     -0.000202
      3.91128      1.60941      8.06637         0.010038      0.004911      0.003134
      1.39354      1.93280      3.11800        -0.010038     -0.004911     -0.003134
      0.04758      1.30917      2.30100        -0.002928     -0.003855      0.001261
      5.25725      2.23304      8.88336         0.002928      0.003855     -0.001261
      2.68103     -0.72818      5.52213        -0.000000     -0.000000      0.000000
      2.86298      0.01583     -0.02917        -0.000000      0.000000      0.000000
 -----------------------------------------------------------------------------------
    total drift:                                0.000000     -0.000000      0.000000
```

The levels, in eV, are:

```
on the mesh  k = 0.5000 0.5000 0.5000  highest filled -2.5927  lowest empty -1.3091
on the mesh  k = 0.0000 0.0000 0.0000  highest filled -2.6374  lowest empty -1.4182
```

The gap is -1.4182 − (-2.5927) = 1.1745 eV.

Step 7:

```
point 1
DAV:  36    -0.180350343536E+03    0.79406E-06   -0.10647E-06  3048   0.113E-02
   1 F= -.18035034E+03 E0= -.18035034E+03  d E =-.288304E-36
  in kB     -94.31427   -25.29650   -26.84174    -3.87813    -5.48545    -1.65306
  largest force 1045.7 meV/Å
point 2
DAV:  18    -0.180476727452E+03   -0.57320E-06   -0.64561E-07  2880   0.120E-02
   1 F= -.18047673E+03 E0= -.18047673E+03  d E =-.268656E-53
  in kB     -45.66812    -7.80270    -7.89446     0.24690    -0.00213    -0.35919
  largest force 122.1 meV/Å
point 3
DAV:  22    -0.180443404998E+03   -0.62970E-06   -0.54204E-08  2880   0.373E-03
   1 F= -.18044340E+03 E0= -.18044340E+03  d E =-.584274E-19
  in kB     -43.62471    -5.53247    -3.63942    -1.13207     1.21625     0.74513
  largest force 217.2 meV/Å
point 4
DAV:  20    -0.180486096675E+03    0.64880E-06   -0.20758E-07  2880   0.669E-03
   1 F= -.18048610E+03 E0= -.18048610E+03  d E =-.281870E-64
  in kB     -45.32352    -5.05582    -5.93328    -1.28571    -0.03702    -0.02805
  largest force 44.9 meV/Å
point 5
DAV:  16    -0.180473167693E+03   -0.32966E-06   -0.25434E-07  2880   0.765E-03
   1 F= -.18047317E+03 E0= -.18047317E+03  d E =-.278856E-66
  in kB     -46.36897    -6.82917    -6.68429    -0.48995     0.10832    -0.26638
  largest force 105.0 meV/Å
point 6
DAV:  11    -0.180486408666E+03   -0.10731E-05   -0.74730E-06  6136   0.264E-02
   1 F= -.18048641E+03 E0= -.18048641E+03  d E =-.198860E-66
  in kB     -45.64163    -6.02359    -6.56150    -0.52158    -0.00256    -0.05581
  largest force 20.7 meV/Å
point 7
DAV:  16    -0.180484192644E+03    0.98872E-06   -0.28194E-07  2880   0.916E-03
   1 F= -.18048419E+03 E0= -.18048419E+03  d E =-.115281E-67
  in kB     -45.71661    -6.91110    -6.99892    -0.11404     0.09051     0.02048
  largest force 27.7 meV/Å
point 8
DAV:  12    -0.180482807424E+03   -0.92656E-06   -0.69183E-07  2880   0.137E-02
   1 F= -.18048281E+03 E0= -.18048281E+03  d E =-.105590E-70
  in kB     -45.75242    -6.46795    -6.58142     0.01182     0.03624    -0.05261
  largest force 24.8 meV/Å
point 9
DAV:  10    -0.180485918183E+03    0.95152E-06   -0.11924E-06  3024   0.234E-02
   1 F= -.18048592E+03 E0= -.18048592E+03  d E =-.766528E-68
  in kB     -45.55121    -6.39750    -6.70529     0.01736     0.03331    -0.09363
  largest force 6.2 meV/Å
```

The last point's cell, positions and forces are:

```
  volume of cell :      329.07
      direct lattice vectors                 reciprocal lattice vectors
     5.897406242  0.030176730 -0.031245664     0.169584091  0.001886362  0.005223149
    -0.059846679  5.028800066  0.126917301    -0.000869367  0.198155517  0.027289386
    -0.323647353 -1.524384382 11.058651328     0.000489129 -0.002268850  0.090128504

 POSITION                                       TOTAL-FORCE (eV/Angst)
 -----------------------------------------------------------------------------------
      4.23150      0.58932      1.21970        -0.004112     -0.000517      0.000882
      1.28241      2.94527      9.93462         0.004112      0.000517     -0.000882
      4.08935      2.77620     10.24637         0.002030      0.000738      0.002040
      1.42456      0.75839      0.90796        -0.002030     -0.000738     -0.002040
      2.82560     -0.06051     10.14408         0.001654      0.001053      0.001199
      2.68831      3.59510      1.01024        -0.001654     -0.001053     -0.001199
      3.55176      2.76901      5.62073        -0.000016     -0.000421     -0.000890
      1.96215      0.76558      5.53359         0.000016      0.000421      0.000890
      4.29871      0.05094      5.77577        -0.003569      0.004142     -0.001916
      1.21520      3.48365      5.37855         0.003569     -0.004142      0.001916
      2.95605      4.42669      3.93507         0.000895     -0.000207      0.000114
      2.55786     -0.89210      7.21925        -0.000895      0.000207     -0.000114
     -0.11646      0.92387      9.94317         0.000643     -0.001837      0.003686
      5.63037      2.61073      1.21115        -0.000643      0.001837     -0.003686
      0.68623      1.80470      7.70390         0.004158     -0.001811     -0.002383
      4.82768      1.72989      3.45043        -0.004158      0.001811      0.002383
      5.44803     -1.09395      8.32787        -0.003832      0.002932      0.000850
      0.06588      4.62854      2.82645         0.003832     -0.002932     -0.000850
      4.14260      1.66430      8.01328        -0.005101     -0.003418     -0.000592
      1.37132      1.87029      3.14105         0.005101      0.003418      0.000592
      0.04694      1.26633      2.27487        -0.003407     -0.001252     -0.001127
      5.46697      2.26826      8.87945         0.003407      0.001252      0.001127
      2.78688     -0.74710      5.51370         0.000000     -0.000000      0.000000
      2.94870      0.01509     -0.01562         0.000000     -0.000000      0.000000
 -----------------------------------------------------------------------------------
    total drift:                                0.000000      0.000000      0.000000
```

The levels, in eV, are:

```
on the mesh  k = 0.5000 0.5000 0.5000  highest filled -2.7266  lowest empty -1.5452
on the mesh  k = 0.0000 0.0000 0.0000  highest filled -2.7813  lowest empty -1.6408
```

The gap is -1.6408 − (-2.7266) = 1.0858 eV.

Step 8:

```
point 1
DAV:  53    -0.180107019990E+03   -0.29135E-06   -0.95040E-08  2880   0.451E-03
   1 F= -.18010702E+03 E0= -.18010702E+03  d E =-.526884E-31
  in kB     -95.24628   -22.99576   -25.66974    -3.69221    -4.94377    -1.36803
  largest force 1020.6 meV/Å
point 2
DAV:  21    -0.180096990395E+03   -0.10674E-05   -0.30260E-07  2880   0.878E-03
   1 F= -.18009699E+03 E0= -.18009699E+03  d E =-.105549E-22
  in kB     -31.56731   -14.46400    -0.71163     0.60627     6.28821    -0.34680
  largest force 770.2 meV/Å
point 3
DAV:  21    -0.180226069629E+03   -0.54993E-06   -0.47283E-07  2880   0.104E-02
   1 F= -.18022607E+03 E0= -.18022607E+03  d E =-.821410E-22
  in kB     -59.29263    -2.59808    -7.82227     1.24708    -2.40976     1.14005
  largest force 270.7 meV/Å
point 4
DAV:  13    -0.180260841254E+03   -0.30339E-06   -0.94370E-07  2880   0.178E-02
   1 F= -.18026084E+03 E0= -.18026084E+03  d E =-.112088E-63
  in kB     -51.05481    -5.08302    -7.46004     1.45236    -1.02894     0.70538
  largest force 136.8 meV/Å
point 5
DAV:  21    -0.180226271842E+03    0.60581E-06   -0.19199E-07  2880   0.654E-03
   1 F= -.18022627E+03 E0= -.18022627E+03  d E =-.244443E-36
  in kB     -41.18620   -11.66174    -8.16453    -1.97312     0.39286    -1.74210
  largest force 345.1 meV/Å
point 6
DAV:  23    -0.180271581823E+03   -0.11012E-05   -0.86867E-08  2880   0.457E-03
   1 F= -.18027158E+03 E0= -.18027158E+03  d E =-.147667E-57
  in kB     -48.16887    -6.07091    -6.24062     0.12141    -0.27789     0.10947
  largest force 50.9 meV/Å
point 7
DAV:  18    -0.180275985251E+03   -0.53100E-06   -0.15309E-07  2880   0.649E-03
   1 F= -.18027599E+03 E0= -.18027599E+03  d E =-.244985E-44
  in kB     -46.52799    -6.03694    -5.87946    -0.47761     0.25558     0.68755
  largest force 94.0 meV/Å
point 8
DAV:  22    -0.180259428945E+03    0.62411E-06   -0.36073E-08  2880   0.280E-03
   1 F= -.18025943E+03 E0= -.18025943E+03  d E =-.156864E-28
  in kB     -45.97297    -7.57428    -8.11044     0.45826    -0.10542     0.30797
  largest force 100.0 meV/Å
point 9
DAV:  14    -0.180277515016E+03   -0.53579E-06   -0.89564E-07  2880   0.176E-02
   1 F= -.18027752E+03 E0= -.18027752E+03  d E =-.198210E-42
  in kB     -46.53973    -5.92519    -6.03903    -0.06616     0.05753    -0.37214
  largest force 20.6 meV/Å
point 10
DAV:  16    -0.180269158429E+03    0.32278E-06   -0.19533E-07  2880   0.704E-03
   1 F= -.18026916E+03 E0= -.18026916E+03  d E =-.767707E-39
  in kB     -46.84874    -6.71952    -6.86837    -0.28932     0.02719    -0.18933
  largest force 31.2 meV/Å
point 11
DAV:  16    -0.180261621431E+03   -0.72447E-06   -0.21809E-07  2880   0.724E-03
   1 F= -.18026162E+03 E0= -.18026162E+03  d E =-.165872E-42
  in kB     -47.77538    -7.18412    -7.65641    -0.38817    -0.10376    -0.13314
  largest force 34.9 meV/Å
point 12
DAV:  26    -0.180259376075E+03    0.90944E-06   -0.45570E-08  2856   0.358E-03
   1 F= -.18025938E+03 E0= -.18025938E+03  d E =-.441282E-33
  in kB     -46.67030    -8.32058    -8.13015    -0.51700     0.16351     0.68340
  largest force 119.3 meV/Å
point 13
DAV:  13    -0.180265918489E+03    0.66210E-06   -0.67914E-07  2880   0.134E-02
   1 F= -.18026592E+03 E0= -.18026592E+03  d E =-.833391E-42
  in kB     -46.14469    -6.02347    -6.22393    -0.02960     0.23698     0.01261
  largest force 22.2 meV/Å
point 14
DAV:  12    -0.180265640634E+03    0.11044E-05   -0.77668E-07  2880   0.148E-02
   1 F= -.18026564E+03 E0= -.18026564E+03  d E =-.160390E-38
  in kB     -45.93747    -6.71313    -6.69651    -0.15533     0.14859    -0.07259
  largest force 17.2 meV/Å
```

The last point's cell, positions and forces are:

```
  volume of cell :      343.55
      direct lattice vectors                 reciprocal lattice vectors
     6.074307933  0.067080674 -0.010698100     0.164626134  0.000895145  0.004662449
    -0.031026950  5.093377497  0.117649836    -0.002112318  0.195682217  0.027633347
    -0.304943172 -1.566253467 11.067925072     0.000181579 -0.002079198  0.090061942

 POSITION                                       TOTAL-FORCE (eV/Angst)
 -----------------------------------------------------------------------------------
      4.37688      0.58181      1.17492         0.003416      0.001405      0.000190
      1.36146      3.01239      9.99996        -0.003416     -0.001405     -0.000190
      4.19556      2.76955     10.21930         0.000515      0.001837     -0.000308
      1.54278      0.82465      0.95558        -0.000515     -0.001837      0.000308
      2.94498     -0.09329     10.14863        -0.000151     -0.000292     -0.000811
      2.79335      3.68750      1.02625         0.000151      0.000292      0.000811
      3.67509      2.82861      5.57556         0.002859      0.009073      0.004233
      2.06325      0.76560      5.59932        -0.002859     -0.009073     -0.004233
      4.39980      0.03069      5.82972        -0.010701     -0.001278     -0.002055
      1.33854      3.56352      5.34516         0.010701      0.001278      0.002055
      3.09530      4.54785      3.94867        -0.003194     -0.000520      0.006768
      2.64303     -0.95365      7.22620         0.003194      0.000520     -0.006768
     -0.07386      1.00147      9.95585         0.003830     -0.002666     -0.001072
      5.81220      2.59273      1.21903        -0.003830      0.002666      0.001072
      0.76306      1.94617      7.74690         0.009010      0.000415     -0.004109
      4.97528      1.64804      3.42798        -0.009010     -0.000415      0.004109
      5.62597     -1.03021      8.48742        -0.011402     -0.012861     -0.000701
      0.11237      4.62442      2.68746         0.011402      0.012861      0.000701
      4.41497      1.77169      7.96100        -0.006602     -0.001984      0.001310
      1.32337      1.82252      3.21388         0.006602      0.001984     -0.001310
      0.06724      1.21597      2.25472         0.002672     -0.012913     -0.003737
      5.67110      2.37823      8.92016        -0.002672      0.012913      0.003737
      2.88468     -0.74959      5.52861        -0.000000      0.000000     -0.000000
      3.03715      0.03354     -0.00535        -0.000000     -0.000000     -0.000000
 -----------------------------------------------------------------------------------
    total drift:                                0.000000      0.000000      0.000000
```

The levels, in eV, are:

```
on the mesh  k = 0.5000 0.5000 0.5000  highest filled -2.8892  lowest empty -1.8706
on the mesh  k = 0.0000 0.0000 0.0000  highest filled -2.9347  lowest empty -1.9573
```

The gap is -1.9573 − (-2.8892) = 0.9319 eV.

Step 9:

```
point 1
DAV:  43    -0.179905411200E+03   -0.69717E-06   -0.10189E-07  2880   0.433E-03
   1 F= -.17990541E+03 E0= -.17990541E+03  d E =-.619711E-17
  in kB     -91.54682   -22.12016   -24.80651    -3.33298    -4.14539    -0.66829
  largest force 1021.2 meV/Å
point 2
DAV:  23    -0.180017084732E+03    0.10939E-06   -0.10482E-07  2880   0.603E-03
   1 F= -.18001708E+03 E0= -.18001708E+03  d E =-.537163E-25
  in kB     -38.91405   -10.24021    -6.58411    -0.22225     0.30458     2.71339
  largest force 447.6 meV/Å
point 3
DAV:  19    -0.179927690638E+03   -0.95267E-06   -0.47087E-07  2880   0.119E-02
   1 F= -.17992769E+03 E0= -.17992769E+03  d E =-.372842E-13
  in kB      -0.17435     6.37498     9.90882    12.10730     7.36496     1.77014
  largest force 1262.3 meV/Å
point 4
DAV:  26    -0.180104040350E+03    0.48720E-06   -0.39438E-08  2808   0.315E-03
   1 F= -.18010404E+03 E0= -.18010404E+03  d E =-.130999E-13
  in kB     -32.72472    -4.36639    -4.22347     2.65348     0.48277     0.91610
  largest force 217.8 meV/Å
point 5
DAV:  22    -0.180131719007E+03    0.16407E-06   -0.91151E-08  2880   0.575E-03
   1 F= -.18013172E+03 E0= -.18013172E+03  d E =-.931376E-17
  in kB     -24.79676    -1.65631    -1.98970     4.12549     1.51756     1.82471
  largest force 324.1 meV/Å
point 6
DAV:  23    -0.180087159025E+03   -0.30297E-06   -0.83499E-08  2880   0.480E-03
   1 F= -.18008716E+03 E0= -.18008716E+03  d E =-.212493E-12
  in kB     -13.84472    -6.68160    -1.52976     2.29938     4.46618     3.81036
  largest force 527.2 meV/Å
point 7
DAV:  31    -0.180146934495E+03   -0.66072E-06   -0.83797E-09  2864   0.133E-03
   1 F= -.18014693E+03 E0= -.18014693E+03  d E =-.192110E-19
  in kB     -24.71893    -8.70566    -8.06025    -0.93490     1.76018     0.86767
  largest force 246.8 meV/Å
point 8
DAV:  68    -0.180155985827E+03    0.24060E-05   -0.59174E-06  2872   0.359E-02
   1 F= -.18015599E+03 E0= -.18015599E+03  d E =-.132676E-17
  in kB     -21.96297    -6.61176    -6.41732     0.10693     1.31505     0.69183
  largest force 152.7 meV/Å
point 9
DAV:  23    -0.180147258812E+03    0.69684E-06   -0.12099E-07  2880   0.652E-03
   1 F= -.18014726E+03 E0= -.18014726E+03  d E =-.197530E-13
  in kB     -20.06632    -5.91377    -3.52174     0.80233     0.60337     1.43130
  largest force 288.4 meV/Å
point 10
DAV:  18    -0.180162258790E+03    0.10092E-05   -0.13328E-07  2880   0.630E-03
   1 F= -.18016226E+03 E0= -.18016226E+03  d E =-.658146E-16
  in kB     -22.83809    -6.98659    -6.03513     0.74704     1.30290     0.81381
  largest force 91.1 meV/Å
point 11
DAV:  51    -0.180168232940E+03   -0.18521E-06   -0.31958E-05  4728   0.498E-02
   1 F= -.18016823E+03 E0= -.18016823E+03  d E =-.886838E-14
  in kB     -24.98106   -12.11804    -9.25749    -0.19595     0.74303     0.53259
  largest force 144.9 meV/Å
point 12
DAV:  19    -0.180164488930E+03   -0.63742E-06   -0.95606E-07  3216   0.117E-02
   1 F= -.18016449E+03 E0= -.18016449E+03  d E =-.265984E-12
  in kB     -18.25341    -5.86748    -5.09345    -0.26001     0.89096     0.97012
  largest force 111.5 meV/Å
point 13
DAV:  22    -0.180155745408E+03   -0.81246E-06   -0.38592E-08  2880   0.330E-03
   1 F= -.18015575E+03 E0= -.18015575E+03  d E =-.470465E-17
  in kB     -18.91412    -7.45437    -4.64938    -0.65458     1.30327    -0.30825
  largest force 217.2 meV/Å
point 14
DAV:  15    -0.180168222410E+03    0.88471E-06   -0.49978E-07  2896   0.103E-02
   1 F= -.18016822E+03 E0= -.18016822E+03  d E =-.193357E-14
  in kB     -19.40904    -6.71329    -5.94512     0.16797     0.91042     0.39042
  largest force 56.6 meV/Å
point 15
DAV:  25    -0.180170462246E+03    0.60261E-06   -0.13060E-08  2688   0.186E-03
   1 F= -.18017046E+03 E0= -.18017046E+03  d E =-.122845E-13
  in kB     -19.43863    -6.39796    -6.09191     0.15585     0.66564    -0.11451
  largest force 93.0 meV/Å
point 16
DAV:  16    -0.180173919968E+03    0.58909E-06   -0.34233E-07  2880   0.912E-03
   1 F= -.18017392E+03 E0= -.18017392E+03  d E =-.681756E-12
  in kB     -18.01084    -6.55172    -5.86333    -0.14251     0.45141     0.18612
  largest force 51.6 meV/Å
point 17
DAV:  16    -0.180170690418E+03   -0.72093E-06   -0.16497E-07  2880   0.660E-03
   1 F= -.18017069E+03 E0= -.18017069E+03  d E =-.422241E-12
  in kB     -16.42100    -8.48301    -5.18809    -0.06208     1.01102     0.46246
  largest force 93.5 meV/Å
point 18
DAV:  22    -0.180172894450E+03    0.10523E-05   -0.16773E-07  2856   0.684E-03
   1 F= -.18017289E+03 E0= -.18017289E+03  d E =-.592143E-13
  in kB     -17.15443    -8.65713    -7.42488    -0.39396    -0.08996     0.79446
  largest force 136.6 meV/Å
```

The last point's cell, positions and forces are:

```
  volume of cell :      354.65
      direct lattice vectors                 reciprocal lattice vectors
     6.256602762  0.149825478  0.174553293     0.159860699 -0.001235738  0.000001467
     0.039259484  5.079076149  0.246061055    -0.005322316  0.195828399  0.022683799
    -0.010043117 -1.286045326 11.100025372    -0.002395904 -0.004321615  0.089587015

 POSITION                                       TOTAL-FORCE (eV/Angst)
 -----------------------------------------------------------------------------------
      4.38969      0.71138      1.18641        -0.016159     -0.035647     -0.037926
      1.89613      3.23148     10.33423         0.016159      0.035647      0.037926
      4.62161      2.90573     10.46347        -0.022914      0.016477      0.016508
      1.66421      1.03712      1.05717         0.022914     -0.016477     -0.016508
      3.34911      0.15506     10.13410        -0.094744     -0.077553      0.060548
      2.93671      3.78780      1.38654         0.094744      0.077553     -0.060548
      4.00263      3.01224      5.71707        -0.047644     -0.005174      0.004070
      2.28319      0.93062      5.80357         0.047644      0.005174     -0.004070
      4.62138      0.22406      5.96563         0.005447      0.011269      0.016934
      1.66444      3.71879      5.55501        -0.005447     -0.011269     -0.016934
      3.33162     -0.26733      3.95205         0.012344     -0.008083     -0.016161
      2.95420      4.21018      7.56859        -0.012344      0.008083      0.016161
      0.23463      1.19288     10.03417         0.007447     -0.006767      0.028167
      6.05119      2.74997      1.48646        -0.007447      0.006767     -0.028167
      1.04113      2.20532      7.93133        -0.053681      0.011305      0.019629
      5.24469      1.73754      3.58931         0.053681     -0.011305     -0.019629
      6.03435     -0.78999      8.80838         0.049290     -0.029421     -0.003266
      0.25147      4.73285      2.71226        -0.049290      0.029421      0.003266
      4.82139      2.00218      8.12750        -0.051577      0.010789      0.012163
      1.46443      1.94067      3.39314         0.051577     -0.010789     -0.012163
      0.29246      1.35457      2.33475         0.016773     -0.012126      0.047790
      5.99336      2.58828      9.18589        -0.016773      0.012126     -0.047790
      3.12328     -0.56811      5.63729         0.000000      0.000000     -0.000000
      3.12830      0.07491      0.08728         0.000000      0.000000      0.000000
 -----------------------------------------------------------------------------------
    total drift:                                0.000000      0.000000      0.000000
```

The levels, in eV, are:

```
on the mesh  k = 0.5000 0.5000 0.5000  highest filled -2.4972  lowest empty -2.0878
on the mesh  k = 0.0000 0.0000 0.0000  highest filled -2.5248  lowest empty -2.1823
```

The gap is -2.1823 − (-2.4972) = 0.3149 eV.

The table follows the longest of each kind of bond that the unstrained crystal has, which are the contacts within 1.2 times an atom's nearest distance and under 1 Å longer than the sum of the covalent radii, or else under 1.1 times that sum, counting only a cation's distances to anions. Together, the steps are:

| strain (%) | stress (GPa) | energy (meV/atom) | volume (Å³/atom) | space group | gap on the mesh (eV) | longest Cr–F (Å) | longest Ge–F (Å) | longest V–F (Å) |
| --- | --- | --- | --- | --- | --- | --- | --- | --- |
| 0.00 | 0.006 | 0.00 | 12.027 | P-1 | 1.218 | 1.728 | 1.873 | 2.014 |
| 3.00 | 0.689 | 0.84 | 12.212 | P-1 | 1.216 | 1.728 | 1.875 | 2.021 |
| 6.09 | 0.969 | 2.85 | 12.398 | P-1 | 1.202 | 1.728 | 1.875 | 2.021 |
| 9.28 | 1.406 | 5.90 | 12.552 | P-1 | 1.194 | 1.728 | 1.878 | 2.025 |
| 12.55 | 1.920 | 9.79 | 12.737 | P-1 | 1.175 | 1.727 | 1.887 | 2.037 |
| 15.94 | 2.558 | 15.61 | 12.942 | P-1 | 1.195 | 1.727 | 1.892 | 2.046 |
| 19.41 | 3.401 | 22.88 | 13.286 | P-1 | 1.175 | 1.727 | 1.907 | 2.069 |
| 22.98 | 3.858 | 32.61 | 13.711 | P-1 | 1.086 | 1.730 | 1.931 | 2.117 |
| 26.67 | 3.926 | 41.79 | 14.315 | P-1 | 0.932 | 1.731 | 1.945 | 2.179 |
| 30.48 | 1.068 | 45.65 | 14.777 | P-1 | 0.315 | 1.726 | 2.003 | 2.654 |

At step 9 the atoms were still moving when the relaxation stopped, with a force of 137 meV/Å, so that row is no relaxed state. In the relaxed steps the other five stresses stay within 0.044 GPa of the unstrained cell's. The first step's rise in stress over its strain is 22.8 GPa, where the elastic tensor, calculated separately, gives 28.2 for a very small one. The work of a step is the mean of stress times volume at its two ends, times its logarithmic strain, summed over the components. Up to step 8 that comes to 41.0 meV per atom, against a rise in energy of 41.8.

The stress was at its highest in the last relaxed step, and the next step did not settle, so that stress, 3.93 GPa at a strain of 26.7%, is only a lower bound on this path's strength.

### The shear on (0 0 −1) along [1 0 0]

In Cartesian axes the plane's normal is (0.00, 0.00, -1.00), and the side that it faces slides along (1.00, 0.00, 0.00). Each step adds a strain of 4% to the last cell. Step 4, where the stress falls, started without a guess.

Step 1:

```
point 1
DAV:  34    -0.181120354117E+03   -0.34999E-06   -0.38342E-06  4168   0.164E-02
   1 F= -.18112035E+03 E0= -.18112035E+03  d E =-.832107E-18
  in kB      -2.82303     0.14097   -17.42688     5.96795    -1.79586    41.02982
  largest force 861.7 meV/Å
point 2
DAV:  13    -0.181235494857E+03    0.72510E-06   -0.66577E-06  5040   0.328E-02
   1 F= -.18123549E+03 E0= -.18123549E+03  d E =-.551621E-16
  in kB      -7.57431    -5.97116   -10.10874     1.25145    -1.57718     5.30116
  largest force 181.4 meV/Å
point 3
DAV:  14    -0.181238673008E+03    0.85248E-06   -0.36287E-06  4200   0.249E-02
   1 F= -.18123867E+03 E0= -.18123867E+03  d E =-.180076E-14
  in kB      -5.05935    -6.91506    -2.16572     0.22271     0.88274     2.33628
  largest force 189.9 meV/Å
point 4
DAV:  13    -0.181247163761E+03    0.13825E-06   -0.82559E-07  2896   0.138E-02
   1 F= -.18124716E+03 E0= -.18124716E+03  d E =-.259446E-13
  in kB      -7.35515    -7.47774    -7.32943     0.05287     0.32719     6.13811
  largest force 53.8 meV/Å
point 5
DAV:  12    -0.181247389637E+03   -0.22758E-06   -0.15773E-06  3008   0.168E-02
   1 F= -.18124739E+03 E0= -.18124739E+03  d E =-.437924E-14
  in kB      -8.06623    -7.97076    -8.28353     0.02742    -0.30522     5.90352
  largest force 40.2 meV/Å
point 6
DAV:  12    -0.181247899000E+03    0.87032E-06   -0.11674E-06  3160   0.189E-02
   1 F= -.18124790E+03 E0= -.18124790E+03  d E =-.257362E-14
  in kB      -7.88634    -7.88006    -7.81617     0.02014     0.09102     5.63442
  largest force 6.6 meV/Å
```

The last point's cell, positions and forces are:

```
  volume of cell :      290.88
      direct lattice vectors                 reciprocal lattice vectors
     4.807546393  0.013071923  0.005240509     0.207987013  0.002390121  0.011743699
    -0.059670647  5.205209861 -0.002585308    -0.000556041  0.192124170  0.030867648
    -0.634836276 -1.869366815 11.623741157    -0.000093894  0.000041654  0.086032392

 POSITION                                       TOTAL-FORCE (eV/Angst)
 -----------------------------------------------------------------------------------
      3.32540      0.28005      1.60116        -0.000761     -0.001237     -0.000612
      0.78764      3.06886     10.02524         0.000761      0.001237      0.000612
      3.18425      2.41409     10.92953        -0.000476     -0.000129      0.000156
      0.92879      0.93483      0.69687         0.000476      0.000129     -0.000156
      2.39308     -0.39959     10.98640        -0.000339      0.000056     -0.000300
      1.71996      3.74851      0.64000         0.000339     -0.000056      0.000300
      2.75062      2.77400      6.26142        -0.001166     -0.000869     -0.001730
      1.36242      0.57492      5.36498         0.001166      0.000869      0.001730
      3.48742     -0.08483      6.37190         0.000348     -0.000235      0.004113
      0.62562      3.43374      5.25450        -0.000348      0.000235     -0.004113
      2.73773      4.14585      4.24689         0.001637      0.001351      0.002661
      1.37531     -0.79694      7.37951        -0.001637     -0.001351     -0.002661
     -0.01422      0.73362     10.04576        -0.000706     -0.001337      0.002171
      4.12726      2.61530      1.58064         0.000706      0.001337     -0.002171
      0.19796      1.84085      7.77566        -0.001872      0.000755     -0.000694
      3.91508      1.50806      3.85074         0.001872     -0.000755      0.000694
      3.56486      3.65364      8.80452        -0.000554      0.001311     -0.000443
      0.54818     -0.30472      2.82187         0.000554     -0.001311      0.000443
      2.68363      1.24976      8.68483        -0.002255      0.000147      0.000214
      1.42940      2.09915      2.94157         0.002255     -0.000147     -0.000214
      0.02806      1.29949      2.42712        -0.003145     -0.000151      0.005801
      4.08498      2.04942      9.19928         0.003145      0.000151     -0.005801
      2.08636     -0.92815      5.81449        -0.000000     -0.000000      0.000000
      2.40377      0.00654      0.00262        -0.000000     -0.000000     -0.000000
 -----------------------------------------------------------------------------------
    total drift:                                0.000000     -0.000000      0.000000
```

The levels, in eV, are:

```
on the mesh  k = 0.0000 0.5000 0.5000  highest filled -1.9648  lowest empty -0.7080
on the mesh  k = 0.0000 0.0000 0.0000  highest filled -2.0644  lowest empty -0.7797
```

The gap is -0.7797 − (-1.9648) = 1.1851 eV.

Step 2:

```
point 1
DAV:  32    -0.181055117149E+03    0.23964E-06   -0.14769E-06  2960   0.168E-02
   1 F= -.18105512E+03 E0= -.18105512E+03  d E =-.565344E-65
  in kB      -2.19286     0.62668   -16.40232     6.36727    -1.24704    47.39650
  largest force 872.8 meV/Å
point 2
DAV:  14    -0.181180814466E+03   -0.81171E-07   -0.40315E-06  4336   0.232E-02
   1 F= -.18118081E+03 E0= -.18118081E+03  d E =-.183485E-54
  in kB      -7.17426    -5.57507    -9.78697     0.59751    -1.53806     9.55410
  largest force 176.6 meV/Å
point 3
DAV:  16    -0.181179394745E+03   -0.19007E-06   -0.56148E-07  2880   0.116E-02
   1 F= -.18117939E+03 E0= -.18117939E+03  d E =-.297837E-46
  in kB      -6.42727    -7.53398    -0.75495     0.28153     0.99454     5.93517
  largest force 225.6 meV/Å
point 4
DAV:  13    -0.181192147643E+03   -0.84389E-06   -0.29672E-06  4160   0.163E-02
   1 F= -.18119215E+03 E0= -.18119215E+03  d E =-.156385E-46
  in kB      -6.88303    -6.91411    -6.68125    -0.18578     0.39405     9.87095
  largest force 48.5 meV/Å
point 5
DAV:  11    -0.181191822040E+03    0.53985E-06   -0.30316E-06  3304   0.219E-02
   1 F= -.18119182E+03 E0= -.18119182E+03  d E =-.518419E-49
  in kB      -8.21515    -8.09195    -8.06909     0.22699    -0.63492     9.85749
  largest force 54.2 meV/Å
point 6
DAV:  11    -0.181192825241E+03    0.92782E-06   -0.20217E-06  3536   0.180E-02
   1 F= -.18119283E+03 E0= -.18119283E+03  d E =-.443041E-48
  in kB      -7.89022    -7.72014    -7.67589    -0.06181     0.11710     9.45378
  largest force 4.2 meV/Å
```

The last point's cell, positions and forces are:

```
  volume of cell :      295.16
      direct lattice vectors                 reciprocal lattice vectors
     4.821534962  0.019903781  0.005250449     0.207372596  0.002097884  0.019812290
    -0.052690220  5.200127056  0.000870414    -0.000826825  0.192289538  0.030336171
    -1.105700460 -1.861679737 11.770348876    -0.000092442 -0.000015156  0.084948168

 POSITION                                       TOTAL-FORCE (eV/Angst)
 -----------------------------------------------------------------------------------
      3.33337      0.28344      1.59662        -0.000695     -0.000528     -0.002411
      0.32978      3.07491     10.17985         0.000695      0.000528      0.002411
      2.72658      2.42317     11.06919        -0.000733     -0.000711      0.000715
      0.93656      0.93518      0.70728         0.000733      0.000711     -0.000715
      1.92574     -0.38765     11.13060         0.000687      0.000537      0.001267
      1.73740      3.74601      0.64587        -0.000687     -0.000537     -0.001267
      2.51407      2.76933      6.33987        -0.002169     -0.001522     -0.002457
      1.14907      0.58902      5.43660         0.002169      0.001522      0.002457
      3.22748     -0.08526      6.52819         0.000516     -0.000204      0.002670
      0.43566      3.44361      5.24828        -0.000516      0.000204     -0.002670
      2.59280      4.18466      4.35831         0.003983     -0.000170      0.001308
      1.07035     -0.82631      7.41816        -0.003983      0.000170     -0.001308
     -0.47992      0.73844     10.21054        -0.001219     -0.000833      0.000050
      4.14306      2.61991      1.56593         0.001219      0.000833     -0.000050
     -0.22334      1.84484      7.94343         0.001378      0.000586      0.003004
      3.88649      1.51351      3.83304        -0.001378     -0.000586     -0.003004
      3.13223      3.66294      8.95118        -0.000378      0.000769      0.001995
      0.53092     -0.30459      2.82529         0.000378     -0.000769     -0.001995
      2.25862      1.25853      8.80635        -0.002266     -0.001428     -0.000560
      1.40452      2.09982      2.97011         0.002266      0.001428      0.000560
      0.01337      1.29954      2.42851        -0.003965     -0.001270     -0.000235
      3.64978      2.05881      9.34796         0.003965      0.001270      0.000235
      1.85792     -0.92089      5.88780        -0.000000      0.000000      0.000000
      2.41077      0.00995      0.00263        -0.000000      0.000000      0.000000
 -----------------------------------------------------------------------------------
    total drift:                                0.000000     -0.000000      0.000000
```

The levels, in eV, are:

```
on the mesh  k = 0.0000 0.5000 0.5000  highest filled -2.0624  lowest empty -0.8349
on the mesh  k = 0.0000 0.0000 0.0000  highest filled -2.1641  lowest empty -0.9040
```

The gap is -0.9040 − (-2.0624) = 1.1584 eV.

Step 3:

```
point 1
DAV:  34    -0.180966526563E+03   -0.71086E-08   -0.71120E-06  5256   0.284E-02
   1 F= -.18096653E+03 E0= -.18096653E+03  d E =-.542971E-31
  in kB      -2.35089     0.88008   -15.24350     6.58900    -0.64608    51.83587
  largest force 891.9 meV/Å
point 2
DAV:  16    -0.181102331958E+03    0.51216E-06   -0.21484E-06  3032   0.217E-02
   1 F= -.18110233E+03 E0= -.18110233E+03  d E =-.615330E-23
  in kB      -5.98640    -5.83515    -9.51517     0.59857     0.39481    10.93329
  largest force 169.4 meV/Å
point 3
DAV:  14    -0.181096734712E+03    0.10869E-05   -0.26048E-06  3640   0.200E-02
   1 F= -.18109673E+03 E0= -.18109673E+03  d E =-.112050E-19
  in kB      -7.11469    -7.97258     0.93989     0.52964    -0.57420     7.80218
  largest force 217.4 meV/Å
point 4
DAV:  13    -0.181114407548E+03   -0.98073E-06   -0.57950E-06  5512   0.236E-02
   1 F= -.18111441E+03 E0= -.18111441E+03  d E =-.445945E-20
  in kB      -6.45378    -6.05099    -5.44200    -0.10682    -0.10366    11.42161
  largest force 36.5 meV/Å
point 5
DAV:  11    -0.181115507731E+03    0.52269E-06   -0.20420E-06  3144   0.191E-02
   1 F= -.18111551E+03 E0= -.18111551E+03  d E =-.881086E-18
  in kB      -8.36905    -8.11256    -7.55726    -0.28941    -0.24967    10.72368
  largest force 34.0 meV/Å
point 6
DAV:  11    -0.181116302461E+03    0.83164E-07   -0.36470E-06  3736   0.206E-02
   1 F= -.18111630E+03 E0= -.18111630E+03  d E =-.525109E-17
  in kB      -7.76330    -7.70953    -7.19072     0.03243     0.43974    10.33401
  largest force 19.4 meV/Å
point 7
DAV:  11    -0.181116349354E+03   -0.49865E-06   -0.21657E-06  3512   0.153E-02
   1 F= -.18111635E+03 E0= -.18111635E+03  d E =-.207639E-17
  in kB      -7.73125    -7.49188    -7.10938     0.10782     0.09247    10.93005
  largest force 11.9 meV/Å
point 8
DAV:   9    -0.181116720156E+03   -0.20891E-06   -0.47417E-06  5592   0.420E-02
   1 F= -.18111672E+03 E0= -.18111672E+03  d E =-.225925E-17
  in kB      -7.72317    -7.44072    -7.20872     0.01403    -0.06199    11.02682
  largest force 7.3 meV/Å
```

The last point's cell, positions and forces are:

```
  volume of cell :      301.72
      direct lattice vectors                 reciprocal lattice vectors
     4.842883809  0.019501502  0.005295912     0.206449923  0.002093571  0.027602635
    -0.053743104  5.196893523  0.007796226    -0.000806917  0.192370026  0.029513290
    -1.583451106 -1.845087492 11.983137715    -0.000090715 -0.000126081  0.083419197

 POSITION                                       TOTAL-FORCE (eV/Angst)
 -----------------------------------------------------------------------------------
      3.36064      0.27616      1.58472         0.000417     -0.000371      0.003028
     -0.15495      3.09515     10.41151        -0.000417      0.000371     -0.003028
      2.24798      2.43166     11.27124         0.002508     -0.001559     -0.000346
      0.95771      0.93965      0.72499        -0.002508      0.001559      0.000346
      1.45716     -0.37245     11.33858         0.000809      0.000603     -0.001173
      1.74853      3.74376      0.65765        -0.000809     -0.000603      0.001173
      2.26185      2.76732      6.46529         0.003767     -0.001446     -0.001428
      0.94384      0.60399      5.53094        -0.003767      0.001446      0.001428
      2.95969     -0.08770      6.72460        -0.001023      0.000032     -0.001063
      0.24600      3.45901      5.27163         0.001023     -0.000032      0.001063
      2.44829      4.21826      4.51715        -0.004716     -0.000273      0.000567
      0.75740     -0.84695      7.47908         0.004716      0.000273     -0.000567
     -0.96602      0.75234     10.44966         0.005544     -0.000862      0.004734
      4.17171      2.61897      1.54657        -0.005544      0.000862     -0.004734
     -0.65286      1.86073      8.18969        -0.002836      0.000016     -0.002144
      3.85855      1.51058      3.80654         0.002836     -0.000016      0.002144
      2.67756      3.66687      9.16058         0.001292      0.002042     -0.002446
      0.52813     -0.29556      2.83565        -0.001292     -0.002042      0.002446
      1.83308      1.25685      8.98650        -0.006709      0.000022     -0.002331
      1.37261      2.11446      3.00973         0.006709     -0.000022      0.002331
      0.00288      1.30367      2.42941         0.003580     -0.004758     -0.002262
      3.20281      2.06764      9.56682        -0.003580      0.004758      0.002262
      1.62972     -0.91279      5.99422        -0.000000      0.000000      0.000000
      2.42144      0.00975      0.00265        -0.000000      0.000000      0.000000
 -----------------------------------------------------------------------------------
    total drift:                               -0.000000      0.000000     -0.000000
```

The levels, in eV, are:

```
on the mesh  k = 0.0000 0.5000 0.5000  highest filled -2.2253  lowest empty -1.0149
on the mesh  k = 0.0000 0.0000 0.0000  highest filled -2.3232  lowest empty -1.0782
```

The gap is -1.0782 − (-2.2253) = 1.1471 eV.

Step 4:

```
point 1
DAV:  43    -0.180872074822E+03    0.96287E-06   -0.61315E-06  5032   0.200E-02
   1 F= -.18087207E+03 E0= -.18087207E+03  d E =-.246783E-16
  in kB      -2.72172     1.59818   -13.10482     6.86294    -0.20310    53.81473
  largest force 910.3 meV/Å
point 2
DAV:  14    -0.181023330306E+03    0.78310E-06   -0.12257E-06  2944   0.213E-02
   1 F= -.18102333E+03 E0= -.18102333E+03  d E =-.290126E-15
  in kB      -5.43459    -5.46639    -9.09045     0.37931    -0.28072    12.46395
  largest force 165.5 meV/Å
point 3
DAV:  15    -0.181014177448E+03    0.18736E-06   -0.54174E-06  5568   0.205E-02
   1 F= -.18101418E+03 E0= -.18101418E+03  d E =-.115316E-70
  in kB      -8.16058    -8.64783     1.00824     0.21474     0.06868     7.14439
  largest force 252.2 meV/Å
point 4
DAV:  13    -0.181033642733E+03    0.22808E-06   -0.42879E-06  4360   0.270E-02
   1 F= -.18103364E+03 E0= -.18103364E+03  d E =-.873410E-12
  in kB      -6.36436    -6.45401    -5.45737    -0.02083    -0.15898    11.38285
  largest force 38.6 meV/Å
point 5
DAV:  11    -0.181035001608E+03   -0.42678E-06   -0.34777E-06  4352   0.206E-02
   1 F= -.18103500E+03 E0= -.18103500E+03  d E =-.539457E-12
  in kB      -8.91168    -7.88206    -7.30037    -0.47243    -0.49020    10.44294
  largest force 50.0 meV/Å
point 6
DAV:  10    -0.181035975233E+03    0.76683E-06   -0.50741E-06  4296   0.284E-02
   1 F= -.18103598E+03 E0= -.18103598E+03  d E =-.399218E-11
  in kB      -7.94376    -7.56655    -6.99719    -0.18532     0.02215     9.70084
  largest force 15.3 meV/Å
point 7
DAV:  11    -0.181036246882E+03    0.55851E-06   -0.10140E-06  2928   0.167E-02
   1 F= -.18103625E+03 E0= -.18103625E+03  d E =-.654660E-11
  in kB      -7.53528    -7.19279    -6.86805     0.14815     0.08982    10.08581
  largest force 22.0 meV/Å
point 8
DAV:   9    -0.181036398942E+03   -0.10275E-05   -0.70076E-06  5664   0.216E-02
   1 F= -.18103640E+03 E0= -.18103640E+03  d E =-.133942E-10
  in kB      -7.54000    -7.31357    -7.15865    -0.04001    -0.07244    10.27667
  largest force 9.7 meV/Å
```

The last point's cell, positions and forces are:

```
  volume of cell :      309.28
      direct lattice vectors                 reciprocal lattice vectors
     4.853188004  0.014999576  0.005320148     0.206004647  0.002288683  0.035034789
    -0.059342135  5.192793548  0.009707357    -0.000626503  0.192513683  0.028742180
    -2.065673031 -1.838064208 12.266235949    -0.000088853 -0.000153346  0.081486660

 POSITION                                       TOTAL-FORCE (eV/Angst)
 -----------------------------------------------------------------------------------
      3.39626      0.25373      1.56800         0.001836      0.000058      0.002609
     -0.66809      3.11599     10.71327        -0.001836     -0.000058     -0.002609
      1.74214      2.41570     11.53065         0.000332     -0.001113     -0.001942
      0.98604      0.95403      0.75061        -0.000332      0.001113      0.001942
      0.98702     -0.37308     11.61630         0.001744      0.000098     -0.000454
      1.74115      3.74281      0.66496        -0.001744     -0.000098      0.000454
      2.02138      2.77045      6.62708        -0.002534     -0.001703      0.000182
      0.70680      0.59927      5.65418         0.002534      0.001703     -0.000182
      2.64284     -0.07280      6.98222         0.000895     -0.005064     -0.002578
      0.08533      3.44253      5.29904        -0.000895      0.005064      0.002578
      2.31509      4.26996      4.72837        -0.005183     -0.000809      0.002022
      0.41309     -0.90023      7.55289         0.005183      0.000809     -0.002022
     -1.45454      0.75914     10.74410         0.004850      0.000242      0.000393
      4.18272      2.61059      1.53716        -0.004850     -0.000242     -0.000393
     -1.09612      1.87703      8.49679         0.000207      0.001409     -0.002118
      3.82429      1.49270      3.78448        -0.000207     -0.001409      0.002118
      2.18311      3.65076      9.42383         0.000929     -0.000898     -0.002777
      0.54506     -0.28103      2.85743        -0.000929      0.000898      0.002777
      1.38982      1.22929      9.22575        -0.002968     -0.000145     -0.000454
      1.33836      2.14044      3.05551         0.002968      0.000145      0.000454
     -0.00140      1.30771      2.43630         0.006159     -0.005180     -0.005441
      2.72957      2.06201      9.84496        -0.006159      0.005180      0.005441
      1.39376     -0.91153      6.13578        -0.000000     -0.000000      0.000000
      2.42659      0.00750      0.00266        -0.000000     -0.000000      0.000000
 -----------------------------------------------------------------------------------
    total drift:                                0.000000     -0.000000      0.000000
```

The levels, in eV, are:

```
on the mesh  k = 0.0000 0.5000 0.5000  highest filled -2.4180  lowest empty -1.2157
on the mesh  k = 0.0000 0.0000 0.0000  highest filled -2.5082  lowest empty -1.2738
```

The gap is -1.2738 − (-2.4180) = 1.1442 eV.

The table follows the longest of each kind of bond that the unstrained crystal has, which are the contacts within 1.2 times an atom's nearest distance and under 1 Å longer than the sum of the covalent radii, or else under 1.1 times that sum, counting only a cation's distances to anions. Together, the steps are:

| strain (%) | stress (GPa) | energy (meV/atom) | volume (Å³/atom) | space group | gap on the mesh (eV) | longest Cr–F (Å) | longest Ge–F (Å) | longest V–F (Å) |
| --- | --- | --- | --- | --- | --- | --- | --- | --- |
| 0.00 | -0.001 | 0.00 | 12.027 | P-1 | 1.218 | 1.728 | 1.873 | 2.014 |
| 4.01 | 0.563 | 0.86 | 12.120 | P-1 | 1.185 | 1.728 | 1.876 | 2.009 |
| 8.06 | 0.945 | 3.15 | 12.298 | P-1 | 1.158 | 1.728 | 1.878 | 2.007 |
| 12.19 | 1.103 | 6.32 | 12.572 | P-1 | 1.147 | 1.728 | 1.879 | 2.006 |
| 16.37 | 1.028 | 9.67 | 12.887 | P-1 | 1.144 | 1.728 | 1.879 | 2.006 |

In the relaxed steps the other five stresses stay within 0.016 GPa of the unstrained cell's. The first step's rise in stress over its strain is 14.1 GPa, where the elastic tensor, calculated separately, gives 15.2 for a very small one. The work of a step is the mean of stress times volume at its two ends, times its logarithmic strain, summed over the components. Up to step 3 that comes to 6.3 meV per atom, against a rise in energy of 6.3.

The highest stress is 1.10 GPa, at step 3, so the peak lies at a strain between 8.1 and 16.4%. If the curve bends downwards, no step rises by more than the one before it, so the peak is at most 2 × 0.945 − 0.563 = 1.33 GPa. The strength is then 1.10 to 1.33 GPa. At step 4 the bond that has stretched most in proportion, which need not be the longest, is Ge–F, from 1.87 Å at rest to 1.88.

### All the loads

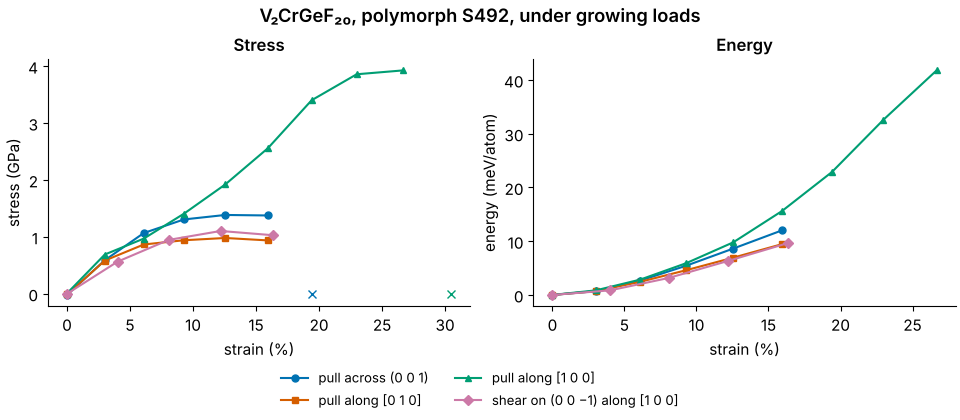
The stress (left) and the energy (right) of polymorph S492 along each load, with the other strains and the atoms relaxed at every step. A curve's peak, which lies near its highest point, is its ideal strength. A curve that ends without a peak gives only a lower bound on its strength. A cross at zero stress marks the strain of a further step, which isn't drawn since its atoms didn't settle.

In the pull across (0 0 1), the atoms were still moving when the last step stopped, with a force of 88 meV/Å. In the pull along [1 0 0], the atoms were still moving when the last step stopped, with a force of 137 meV/Å. By then the volume had changed by +3.2% in that step, so the structure may have been changing into another. These strengths are for a perfect crystal at 0 K, with its symmetry kept, and along these loads alone. The weakest direction may be another, and vibrations and flaws would lower them all. Their ranges come from the steps' size alone, and leave out the k-mesh and the functional's error.

## Vibrations at the zone centre, in DFT: polymorph S492 of V2CrGeF20

### The relaxed cell

Frequencies are curvatures of the energy at its minimum, and a low one moves a lot with a small error in the structure. So the cell and the atoms were relaxed again with the settings that give the forces: r²SCAN+rVV10 in our DFT code, with projector-augmented waves up to 500 eV and a mesh of 6×6×3 k-points through Γ. All the runs here are without spin polarisation or spin–orbit coupling. Our DFT code's steps follow, between which the energy can also shift slightly as the basis follows the cell. The aim was forces under 0.004 eV/Å and stresses under 0.01 GPa.

| Step | Energy above the lowest (meV/atom) | Largest force component (eV/Å) | Pressure (GPa) |
| --- | --- | --- | --- |
| 1 | 0.211 | 0.1736 | -0.261 |
| 2 | 0.063 | 0.0735 | -0.128 |
| 3 | 0.010 | 0.0137 | 0.008 |
| 4 | 0.005 | 0.0088 | 0.007 |
| 5 | 0.001 | 0.0049 | 0.002 |
| 6 | 0.000 | 0.0022 | 0.000 |
| 7 | 0.025 | 0.0021 | 0.002 |

The volume went from 12.075 to 12.051 Å³ per atom. The total energy at rest is -1237.8801 eV per atom, which compares only with runs of the same build and settings. The space group is P-1 and the point group -1. The gap on this mesh is 1.23 eV. The primitive cell that it returned, averaged over that symmetry, has these vectors, as rows in Å. They fix the Cartesian axes x, y and z of every tensor below:

```
 4.7941   0.0028   0.0040
-0.0706   5.2141  -0.0090
-0.1698  -1.8852  11.5738
```

| Atom | Fractional coordinates in the primitive cell |
| --- | --- |
| F1 | 0.70121 0.10147 0.13778 |
| F2 | 0.29879 0.89853 0.86222 |
| F3 | 0.80005 0.79784 0.94007 |
| F4 | 0.19995 0.20216 0.05993 |
| F5 | 0.63307 0.25878 0.94474 |
| F6 | 0.36693 0.74122 0.05526 |
| F7 | 0.65271 0.72834 0.53928 |
| F8 | 0.34729 0.27166 0.46072 |
| F9 | 0.79882 0.18039 0.54322 |
| F10 | 0.20118 0.81961 0.45678 |
| F11 | 0.63161 0.91986 0.36300 |
| F12 | 0.36839 0.08014 0.63700 |
| F13 | 0.12832 0.45071 0.86290 |
| F14 | 0.87168 0.54929 0.13710 |
| F15 | 0.16062 0.59181 0.66656 |
| F16 | 0.83938 0.40819 0.33344 |
| F17 | 0.86989 0.96820 0.75604 |
| F18 | 0.13011 0.03180 0.24396 |
| F19 | 0.68120 0.50326 0.74718 |
| F20 | 0.31880 0.49674 0.25282 |
| V1 | 0.02227 0.32636 0.20982 |
| V2 | 0.97773 0.67364 0.79018 |
| Cr1 | 0.50000 0.00000 0.50000 |
| Ge1 | 0.50000 0.00000 0.00000 |

### Displaced cells and force constants

Each atom that symmetry doesn't relate to an earlier one was moved by 0.015 Å, in as many directions as its site's symmetry needs, and in both senses unless symmetry turns one into the other. That takes 72 cells, where there would be 144 without symmetry. Our DFT code returned these energies in eV (at zero smearing) and forces along x, y and z in eV/Å, with the shifts in Å:

```
at rest; energy -29709.123433
F1 -0.00080 -0.00090 -0.00056
F2 0.00080 0.00090 0.00056
F3 0.00061 0.00061 -0.00121
F4 -0.00061 -0.00061 0.00121
F5 0.00000 -0.00038 -0.00006
F6 0.00000 0.00038 0.00006
F7 0.00010 -0.00014 -0.00002
F8 -0.00010 0.00014 0.00002
F9 0.00011 0.00001 -0.00006
F10 -0.00011 -0.00001 0.00006
F11 0.00010 -0.00001 -0.00040
F12 -0.00010 0.00001 0.00040
F13 0.00052 -0.00021 -0.00050
F14 -0.00052 0.00021 0.00050
F15 0.00056 -0.00007 0.00017
F16 -0.00056 0.00007 -0.00017
F17 -0.00022 0.00030 -0.00036
F18 0.00022 -0.00030 0.00036
F19 0.00007 -0.00009 -0.00006
F20 -0.00007 0.00009 0.00006
V1 0.00210 0.00077 -0.00170
V2 -0.00210 -0.00077 0.00170
Cr1 0.00000 0.00000 0.00000
Ge1 0.00000 0.00000 0.00000

F1 moved by 0.01500 0.00001 0.00001; energy -29709.122448
F1 -0.13060 -0.04206 -0.07869
F2 0.00397 0.00155 0.00476
F3 -0.00391 0.00118 -0.00003
F4 0.05252 -0.00885 -0.01390
F5 -0.00164 -0.00596 0.00963
F6 0.01943 0.02346 0.01227
F7 0.00044 -0.00073 0.00096
F8 0.00048 -0.00096 0.00120
F9 0.00074 0.00034 0.00093
F10 0.00093 0.00063 0.00122
F11 -0.00061 0.00047 0.00139
F12 -0.00115 0.00024 0.00343
F13 0.00106 -0.00086 0.00100
F14 -0.00075 0.01546 -0.00296
F15 -0.00106 0.00022 0.00338
F16 -0.00028 0.00390 0.00633
F17 0.00024 -0.00075 0.00106
F18 0.03057 -0.00660 0.01805
F19 0.00091 0.00032 0.00102
F20 0.02131 0.00674 -0.00044
V1 -0.00512 0.00159 0.02842
V2 -0.00256 -0.00046 -0.00861
Cr1 -0.00083 0.00031 -0.00969
Ge1 0.01589 0.01083 0.01926

F1 moved by -0.01500 -0.00001 -0.00001; energy -29709.122479
F1 0.12760 0.03938 0.07866
F2 -0.00233 0.00025 -0.00361
F3 0.00501 0.00018 -0.00209
F4 -0.05374 0.00797 0.01563
F5 0.00187 0.00507 -0.00949
F6 -0.01960 -0.02329 -0.01245
F7 -0.00022 0.00044 -0.00097
F8 -0.00067 0.00121 -0.00115
F9 -0.00052 -0.00031 -0.00103
F10 -0.00111 -0.00063 -0.00107
F11 0.00081 -0.00048 -0.00219
F12 0.00092 -0.00022 -0.00257
F13 -0.00004 0.00045 -0.00200
F14 -0.00061 -0.01490 0.00381
F15 0.00214 -0.00035 -0.00296
F16 -0.00103 -0.00375 -0.00655
F17 -0.00067 0.00131 -0.00174
F18 -0.02914 0.00566 -0.01647
F19 -0.00077 -0.00050 -0.00110
F20 -0.02097 -0.00639 0.00058
V1 0.01161 0.00167 -0.02979
V2 -0.00154 -0.00107 0.01172
Cr1 0.00079 -0.00030 0.00951
Ge1 -0.01779 -0.01142 -0.02270

F1 moved by -0.00020 0.01500 -0.00003; energy -29709.122645
F1 -0.04030 -0.10498 -0.01580
F2 0.00142 0.00012 0.00225
F3 -0.00465 0.00521 0.01401
F4 0.00594 -0.00671 -0.00749
F5 -0.00196 0.00014 -0.01346
F6 0.02150 0.01836 0.01170
F7 0.00024 -0.00034 0.00047
F8 0.00028 -0.00058 0.00069
F9 0.00041 0.00014 0.00048
F10 0.00060 0.00043 0.00078
F11 -0.00002 0.00053 -0.00055
F12 -0.00062 0.00018 0.00186
F13 0.00043 0.00015 0.00020
F14 0.01660 0.03773 0.00211
F15 -0.00079 0.00008 0.00261
F16 0.00279 0.00265 0.00828
F17 0.00015 -0.00080 0.00072
F18 -0.00473 -0.00734 -0.00441
F19 0.00079 0.00056 0.00092
F20 0.00714 0.00537 0.00171
V1 0.00077 0.02883 0.01028
V2 0.00013 -0.00151 -0.00767
Cr1 -0.00073 0.00005 -0.00468
Ge1 -0.00538 0.02171 -0.00499

F1 moved by 0.00020 -0.01500 0.00003; energy -29709.122678
F1 0.03720 0.10187 0.01377
F2 0.00022 0.00170 -0.00108
F3 0.00591 -0.00397 -0.01659
F4 -0.00700 0.00532 0.00982
F5 0.00197 -0.00102 0.01332
F6 -0.02207 -0.01798 -0.01192
F7 -0.00003 0.00005 -0.00049
F8 -0.00048 0.00086 -0.00065
F9 -0.00019 -0.00012 -0.00059
F10 -0.00080 -0.00045 -0.00064
F11 0.00022 -0.00055 -0.00021
F12 0.00040 -0.00016 -0.00103
F13 0.00061 -0.00059 -0.00118
F14 -0.01680 -0.03582 -0.00106
F15 0.00191 -0.00021 -0.00224
F16 -0.00387 -0.00251 -0.00843
F17 -0.00057 0.00138 -0.00142
F18 0.00504 0.00674 0.00501
F19 -0.00066 -0.00074 -0.00102
F20 -0.00712 -0.00501 -0.00154
V1 0.00430 -0.02681 -0.01273
V2 -0.00433 0.00000 0.01098
Cr1 0.00073 -0.00005 0.00457
Ge1 0.00541 -0.02192 0.00535

F1 moved by -0.00022 -0.00241 0.01480; energy -29709.122153
F1 -0.06757 0.00115 -0.17197
F2 0.00478 0.00272 0.00497
F3 -0.00684 0.01071 0.01856
F4 0.01098 -0.00857 -0.01314
F5 0.00716 -0.01769 0.03135
F6 0.01166 0.01206 -0.00170
F7 0.00078 -0.00172 0.00208
F8 0.00045 -0.00116 0.00197
F9 0.00138 0.00080 0.00181
F10 0.00092 0.00064 0.00182
F11 -0.00205 -0.00056 0.00761
F12 -0.00204 0.00022 0.00631
F13 0.00071 -0.00102 0.00153
F14 -0.00415 0.00124 -0.01109
F15 -0.00274 0.00051 0.00645
F16 0.00821 0.00967 0.01045
F17 0.00019 -0.00146 0.00225
F18 0.02235 -0.00220 0.00794
F19 0.00126 0.00068 0.00229
F20 0.01216 0.00728 0.00273
V1 -0.02442 -0.01865 0.03935
V2 0.00173 -0.00054 -0.01865
Cr1 0.00058 0.00100 -0.02068
Ge1 0.02450 0.00489 0.08776

F1 moved by 0.00022 0.00241 -0.01480; energy -29709.122127
F1 0.07066 -0.00152 0.17899
F2 -0.00317 -0.00092 -0.00379
F3 0.00827 -0.00983 -0.02152
F4 -0.01243 0.00740 0.01579
F5 -0.00738 0.01778 -0.03270
F6 -0.01173 -0.01142 0.00204
F7 -0.00058 0.00143 -0.00211
F8 -0.00066 0.00146 -0.00195
F9 -0.00116 -0.00078 -0.00194
F10 -0.00115 -0.00067 -0.00170
F11 0.00226 0.00048 -0.00834
F12 0.00183 -0.00021 -0.00549
F13 0.00033 0.00058 -0.00252
F14 0.00290 -0.00106 0.01198
F15 0.00388 -0.00065 -0.00613
F16 -0.00908 -0.00916 -0.01039
F17 -0.00062 0.00206 -0.00296
F18 -0.02136 0.00151 -0.00720
F19 -0.00112 -0.00087 -0.00242
F20 -0.01229 -0.00707 -0.00243
V1 0.02906 0.02026 -0.04230
V2 -0.00601 -0.00100 0.02208
Cr1 -0.00057 -0.00098 0.02071
Ge1 -0.02989 -0.00683 -0.09571

F3 moved by 0.01500 0.00001 0.00001; energy -29709.122298
F1 -0.00521 -0.00625 -0.00914
F2 0.05388 0.00831 0.01403
F3 -0.15102 0.05970 0.06241
F4 0.00457 -0.00201 0.00124
F5 0.00301 -0.01852 0.00240
F6 0.03157 0.00540 -0.01756
F7 -0.00039 0.00101 -0.00138
F8 -0.00042 0.00080 -0.00122
F9 -0.00080 -0.00052 -0.00130
F10 -0.00076 -0.00033 -0.00109
F11 0.00140 -0.00025 -0.00415
F12 0.00098 -0.00020 -0.00268
F13 0.01678 -0.01866 -0.01058
F14 -0.00113 0.00037 -0.00016
F15 0.01373 0.00079 -0.01191
F16 0.00090 -0.00050 -0.00373
F17 -0.00351 0.00603 -0.00590
F18 -0.00034 0.00035 -0.00109
F19 -0.00544 0.00044 0.00321
F20 -0.00103 -0.00033 -0.00091
V1 0.00558 0.00211 0.00714
V2 -0.00874 -0.01216 0.00540
Cr1 -0.00002 -0.00053 0.01208
Ge1 0.04641 -0.02504 -0.03509

F3 moved by -0.01500 -0.00001 -0.00001; energy -29709.122249
F1 0.00370 0.00443 0.00799
F2 -0.05232 -0.00610 -0.01356
F3 0.15835 -0.06263 -0.06766
F4 -0.00580 0.00084 0.00124
F5 -0.00276 0.01788 -0.00256
F6 -0.03237 -0.00500 0.01852
F7 0.00060 -0.00130 0.00135
F8 0.00021 -0.00051 0.00125
F9 0.00101 0.00054 0.00117
F10 0.00055 0.00031 0.00122
F11 -0.00118 0.00023 0.00333
F12 -0.00118 0.00022 0.00346
F13 -0.01542 0.01762 0.00921
F14 0.00008 0.00009 0.00113
F15 -0.01239 -0.00090 0.01228
F16 -0.00203 0.00063 0.00339
F17 0.00286 -0.00548 0.00543
F18 0.00076 -0.00092 0.00180
F19 0.00550 -0.00058 -0.00309
F20 0.00089 0.00051 0.00103
V1 -0.00130 -0.00059 -0.01049
V2 0.00522 0.01027 -0.00315
Cr1 0.00001 0.00053 -0.01204
Ge1 -0.05297 0.02989 0.03877

F3 moved by -0.00020 0.01500 -0.00003; energy -29709.122544
F1 -0.00025 0.00378 0.01079
F2 -0.00837 -0.00539 -0.00882
F3 0.06521 -0.11848 -0.02578
F4 -0.00210 0.00129 0.00412
F5 -0.01486 0.03908 -0.00071
F6 0.00191 -0.00311 -0.00341
F7 0.00037 -0.00084 0.00078
F8 0.00001 -0.00014 0.00074
F9 0.00072 0.00048 0.00073
F10 0.00028 0.00022 0.00074
F11 -0.00062 0.00016 0.00182
F12 -0.00060 0.00023 0.00203
F13 -0.01653 0.01240 0.01052
F14 -0.00060 0.00252 -0.00116
F15 -0.00620 0.00105 0.00890
F16 -0.00133 0.00056 0.00216
F17 0.00517 0.00004 -0.01855
F18 0.00083 -0.00077 0.00132
F19 0.00120 0.00355 0.01460
F20 0.00081 0.00075 0.00092
V1 -0.00097 -0.00328 -0.00925
V2 0.00889 0.02447 -0.00796
Cr1 -0.00012 -0.00008 -0.00688
Ge1 -0.03285 0.04151 0.02235

F3 moved by 0.00020 -0.01500 0.00003; energy -29709.122533
F1 -0.00134 -0.00554 -0.01169
F2 0.00981 0.00706 0.00993
F3 -0.06116 0.11828 0.02217
F4 0.00090 -0.00251 -0.00166
F5 0.01422 -0.03854 0.00061
F6 -0.00185 0.00390 0.00346
F7 -0.00016 0.00055 -0.00081
F8 -0.00021 0.00041 -0.00070
F9 -0.00051 -0.00046 -0.00085
F10 -0.00049 -0.00024 -0.00061
F11 0.00082 -0.00018 -0.00260
F12 0.00039 -0.00021 -0.00121
F13 0.01816 -0.01316 -0.01193
F14 -0.00042 -0.00214 0.00224
F15 0.00733 -0.00131 -0.00854
F16 0.00019 -0.00042 -0.00248
F17 -0.00558 0.00054 0.01769
F18 -0.00040 0.00016 -0.00060
F19 -0.00113 -0.00369 -0.01496
F20 -0.00093 -0.00056 -0.00079
V1 0.00513 0.00481 0.00580
V2 -0.01308 -0.02614 0.01161
Cr1 0.00012 0.00009 0.00683
Ge1 0.03020 -0.04071 -0.02087

F3 moved by -0.00022 -0.00241 0.01480; energy -29709.122267
F1 0.00011 0.01378 0.02053
F2 -0.01292 -0.00692 -0.01404
F3 0.05630 -0.00402 -0.15505
F4 -0.00041 0.00193 0.00067
F5 -0.00141 0.00417 -0.01067
F6 -0.02555 -0.00436 0.00912
F7 0.00104 -0.00210 0.00232
F8 0.00055 -0.00115 0.00219
F9 0.00181 0.00102 0.00226
F10 0.00115 0.00064 0.00217
F11 -0.00213 0.00040 0.00612
F12 -0.00205 0.00030 0.00583
F13 -0.01023 0.01228 -0.00466
F14 0.00148 -0.00456 0.00576
F15 -0.01090 -0.00016 0.01629
F16 -0.00284 0.00110 0.00640
F17 -0.00836 -0.01589 0.02898
F18 0.00130 -0.00237 0.00279
F19 0.00264 0.01089 0.01782
F20 0.00235 0.00148 0.00211
V1 -0.00652 -0.00090 -0.01950
V2 0.00465 0.00278 0.05377
Cr1 -0.00048 0.00086 -0.02145
Ge1 0.01041 -0.00919 0.04024

F3 moved by 0.00022 0.00241 -0.01480; energy -29709.122280
F1 -0.00184 -0.01520 -0.02118
F2 0.01503 0.00885 0.01561
F3 -0.05713 0.00609 0.15816
F4 -0.00071 -0.00321 0.00163
F5 0.00163 -0.00538 0.01051
F6 0.02514 0.00497 -0.00900
F7 -0.00084 0.00183 -0.00236
F8 -0.00077 0.00146 -0.00219
F9 -0.00163 -0.00102 -0.00241
F10 -0.00138 -0.00067 -0.00208
F11 0.00236 -0.00042 -0.00702
F12 0.00186 -0.00028 -0.00506
F13 0.01141 -0.01292 0.00394
F14 -0.00250 0.00489 -0.00466
F15 0.01230 0.00009 -0.01644
F16 0.00176 -0.00096 -0.00682
F17 0.00831 0.01741 -0.03102
F18 -0.00088 0.00179 -0.00211
F19 -0.00271 -0.01158 -0.01856
F20 -0.00249 -0.00130 -0.00202
V1 0.01065 0.00240 0.01644
V2 -0.00633 -0.00594 -0.05542
Cr1 0.00050 -0.00086 0.02169
Ge1 -0.01175 0.00997 -0.03961

F5 moved by 0.01500 0.00001 0.00001; energy -29709.122615
F1 -0.00264 -0.00286 0.00633
F2 0.02023 0.02278 0.01617
F3 0.00340 -0.01383 -0.00504
F4 0.03101 0.00156 -0.02323
F5 -0.10905 -0.11986 0.05309
F6 -0.00102 -0.00043 -0.00014
F7 0.00003 -0.00002 -0.00016
F8 -0.00017 0.00027 -0.00013
F9 -0.00004 -0.00006 -0.00023
F10 -0.00023 -0.00007 -0.00009
F11 0.00023 -0.00006 -0.00076
F12 -0.00002 -0.00004 0.00013
F13 0.00783 0.00054 -0.00152
F14 0.00212 -0.00070 0.00459
F15 0.00187 -0.00013 -0.00064
F16 0.00085 0.00019 -0.00132
F17 0.00257 -0.00327 -0.00330
F18 0.00049 -0.00028 -0.00033
F19 0.00197 0.00111 -0.00071
F20 0.00011 -0.00017 -0.00050
V1 -0.00679 0.00419 0.00377
V2 -0.01637 -0.00262 0.00500
Cr1 0.00023 -0.00004 0.00128
Ge1 0.06342 0.11378 -0.05227

F5 moved by -0.01500 -0.00001 -0.00001; energy -29709.122615
F1 0.00086 0.00112 -0.00773
F2 -0.01881 -0.02141 -0.01531
F3 -0.00238 0.01513 0.00269
F4 -0.03295 -0.00298 0.02646
F5 0.10887 0.12209 -0.05447
F6 0.00103 0.00120 0.00026
F7 0.00018 -0.00027 0.00013
F8 -0.00003 0.00001 0.00016
F9 0.00025 0.00009 0.00010
F10 0.00001 0.00005 0.00021
F11 -0.00002 0.00003 -0.00005
F12 -0.00019 0.00006 0.00067
F13 -0.00680 -0.00077 0.00039
F14 -0.00317 0.00115 -0.00355
F15 -0.00074 -0.00001 0.00098
F16 -0.00201 -0.00008 0.00099
F17 -0.00301 0.00384 0.00255
F18 -0.00007 -0.00033 0.00105
F19 -0.00187 -0.00131 0.00061
F20 -0.00023 0.00036 0.00063
V1 0.01117 -0.00259 -0.00725
V2 0.01226 0.00104 -0.00171
Cr1 -0.00023 0.00004 -0.00127
Ge1 -0.06214 -0.11646 0.05345

F5 moved by -0.00020 0.01500 -0.00003; energy -29709.120950
F1 -0.00626 -0.00031 -0.01858
F2 0.02362 0.01897 0.01543
F3 -0.01726 0.03882 0.00959
F4 0.00427 -0.00402 -0.00378
F5 -0.11440 -0.32866 0.11572
F6 -0.00084 0.00526 0.00074
F7 0.00011 -0.00015 -0.00007
F8 -0.00012 0.00020 -0.00006
F9 0.00008 -0.00001 -0.00014
F10 -0.00015 -0.00006 -0.00003
F11 0.00022 -0.00002 -0.00082
F12 -0.00001 -0.00004 0.00007
F13 -0.00288 0.00767 -0.00337
F14 0.00270 -0.00141 0.00560
F15 0.00039 0.00055 0.00101
F16 -0.00103 -0.00056 -0.00041
F17 -0.00106 0.00145 0.00276
F18 0.00003 -0.00136 0.00047
F19 0.00426 0.00408 -0.00078
F20 -0.00031 -0.00039 0.00005
V1 0.00451 0.00986 -0.00185
V2 -0.00486 -0.01684 -0.00970
Cr1 -0.00012 0.00013 0.00111
Ge1 0.10911 0.26683 -0.11295

F5 moved by 0.00020 -0.01500 0.00003; energy -29709.120860
F1 0.00473 -0.00135 0.01765
F2 -0.02252 -0.01742 -0.01465
F3 0.01930 -0.03874 -0.01227
F4 -0.00533 0.00292 0.00600
F5 0.12484 0.34837 -0.12644
F6 0.00077 -0.00428 -0.00055
F7 0.00009 -0.00013 0.00004
F8 -0.00008 0.00008 0.00008
F9 0.00013 0.00003 0.00001
F10 -0.00007 0.00003 0.00015
F11 0.00000 0.00000 0.00000
F12 -0.00019 0.00006 0.00072
F13 0.00394 -0.00812 0.00233
F14 -0.00370 0.00180 -0.00455
F15 0.00077 -0.00068 -0.00072
F16 -0.00009 0.00069 0.00004
F17 0.00058 -0.00072 -0.00349
F18 0.00040 0.00077 0.00023
F19 -0.00410 -0.00422 0.00058
F20 0.00019 0.00057 0.00005
V1 -0.00035 -0.00826 -0.00133
V2 0.00060 0.01516 0.01330
Cr1 0.00013 -0.00013 -0.00105
Ge1 -0.12003 -0.28644 0.12389

F5 moved by -0.00022 -0.00241 0.01480; energy -29709.122196
F1 0.00972 -0.01429 0.03290
F2 0.00904 0.00950 -0.00176
F3 0.00589 -0.00586 -0.01352
F4 -0.01991 -0.00373 0.01063
F5 0.07566 0.17956 -0.13716
F6 -0.00005 0.00026 -0.00449
F7 0.00051 -0.00102 0.00130
F8 0.00034 -0.00085 0.00136
F9 0.00088 0.00047 0.00119
F10 0.00074 0.00052 0.00135
F11 -0.00121 0.00018 0.00361
F12 -0.00150 0.00027 0.00443
F13 0.00129 -0.00308 0.00055
F14 0.00222 0.00339 0.00479
F15 -0.00092 0.00050 0.00266
F16 -0.00189 0.00082 0.00359
F17 -0.00405 0.00503 0.00363
F18 0.00229 -0.00166 0.00226
F19 -0.00124 -0.00283 0.00202
F20 0.00201 0.00141 0.00129
V1 -0.00595 -0.00633 -0.01470
V2 -0.00131 -0.00050 0.00432
Cr1 0.00022 0.00035 -0.01386
Ge1 -0.07277 -0.16210 0.10363

F5 moved by 0.00022 0.00241 -0.01480; energy -29709.122208
F1 -0.01095 0.01189 -0.03276
F2 -0.00726 -0.00755 0.00313
F3 -0.00480 0.00740 0.01117
F4 0.01830 0.00246 -0.00819
F5 -0.07259 -0.17303 0.13578
F6 0.00004 0.00050 0.00457
F7 -0.00030 0.00073 -0.00132
F8 -0.00055 0.00113 -0.00133
F9 -0.00066 -0.00045 -0.00131
F10 -0.00095 -0.00054 -0.00123
F11 0.00142 -0.00020 -0.00442
F12 0.00129 -0.00025 -0.00361
F13 -0.00025 0.00270 -0.00153
F14 -0.00318 -0.00285 -0.00370
F15 0.00206 -0.00063 -0.00231
F16 0.00078 -0.00067 -0.00394
F17 0.00376 -0.00460 -0.00446
F18 -0.00183 0.00107 -0.00155
F19 0.00146 0.00280 -0.00225
F20 -0.00212 -0.00121 -0.00117
V1 0.01001 0.00770 0.01141
V2 -0.00300 -0.00111 -0.00120
Cr1 -0.00022 -0.00035 0.01385
Ge1 0.06954 0.15506 -0.10362

F7 moved by 0.01500 0.00001 0.00001; energy -29709.122512
F1 -0.00047 -0.00075 0.00016
F2 0.00137 0.00128 0.00120
F3 0.00012 0.00087 -0.00023
F4 -0.00093 -0.00051 0.00190
F5 -0.00007 -0.00037 0.00036
F6 -0.00007 0.00036 0.00051
F7 -0.12269 0.11912 -0.03750
F8 0.01470 -0.00358 0.00223
F9 -0.00585 0.01848 -0.00162
F10 0.03768 -0.01576 0.01832
F11 -0.00890 0.00078 -0.00174
F12 0.00972 -0.02269 -0.01233
F13 0.00094 -0.00094 0.00008
F14 -0.00037 0.00002 0.00082
F15 0.00300 -0.00082 0.00122
F16 0.00026 -0.00075 -0.00167
F17 0.00086 0.00029 0.00238
F18 0.00062 -0.00144 0.00125
F19 0.00051 -0.00031 0.00084
F20 0.00044 0.00032 0.00042
V1 0.00035 0.00204 -0.00340
V2 -0.00472 0.00086 -0.00326
Cr1 0.07316 -0.09598 0.03234
Ge1 0.00035 -0.00052 -0.00227

F7 moved by -0.01500 -0.00001 -0.00001; energy -29709.122505
F1 -0.00113 -0.00104 -0.00127
F2 0.00023 0.00051 -0.00007
F3 0.00111 0.00036 -0.00220
F4 -0.00030 -0.00072 0.00054
F5 0.00008 -0.00040 -0.00047
F6 0.00007 0.00040 -0.00039
F7 0.12382 -0.12410 0.03891
F8 -0.01519 0.00353 -0.00214
F9 0.00593 -0.01839 0.00150
F10 -0.03911 0.01643 -0.01917
F11 0.00920 -0.00100 0.00116
F12 -0.00994 0.02321 0.01351
F13 0.00009 0.00052 -0.00108
F14 -0.00066 0.00040 0.00019
F15 -0.00186 0.00063 -0.00077
F16 -0.00139 0.00087 0.00130
F17 -0.00129 0.00030 -0.00305
F18 -0.00018 0.00086 -0.00054
F19 -0.00039 0.00013 -0.00097
F20 -0.00055 -0.00013 -0.00029
V1 0.00383 -0.00052 -0.00001
V2 0.00054 -0.00236 0.00661
Cr1 -0.07254 0.09999 -0.03357
Ge1 -0.00034 0.00051 0.00225

F7 moved by -0.00020 0.01500 -0.00003; energy -29709.121057
F1 -0.00140 -0.00110 -0.00222
F2 -0.00030 0.00015 -0.00093
F3 0.00179 -0.00008 -0.00333
F4 0.00006 -0.00089 -0.00017
F5 0.00013 -0.00040 -0.00096
F6 0.00013 0.00044 -0.00095
F7 0.12956 -0.31827 0.07915
F8 -0.00385 0.02745 -0.00230
F9 0.01176 0.04600 0.00032
F10 -0.01033 -0.00637 -0.00372
F11 -0.00247 0.00698 -0.02146
F12 -0.02128 0.01601 0.01615
F13 -0.00027 0.00105 -0.00150
F14 -0.00074 0.00052 -0.00006
F15 0.00095 0.00100 -0.00249
F16 -0.00157 0.00125 0.00189
F17 -0.00097 0.00016 -0.00141
F18 -0.00065 0.00158 -0.00096
F19 -0.00158 0.00091 -0.00335
F20 -0.00088 -0.00018 -0.00076
V1 0.00434 -0.00171 0.00147
V2 0.00190 -0.00216 0.01129
Cr1 -0.10378 0.22657 -0.06876
Ge1 -0.00053 0.00108 0.00507

F7 moved by 0.00020 -0.01500 0.00003; energy -29709.121165
F1 -0.00021 -0.00069 0.00107
F2 0.00188 0.00164 0.00203
F3 -0.00054 0.00130 0.00087
F4 -0.00127 -0.00035 0.00257
F5 -0.00012 -0.00037 0.00083
F6 -0.00013 0.00032 0.00105
F7 -0.11764 0.29747 -0.07200
F8 0.00370 -0.02656 0.00236
F9 -0.01085 -0.04430 -0.00038
F10 0.01011 0.00591 0.00391
F11 0.00269 -0.00717 0.02022
F12 0.02048 -0.01582 -0.01480
F13 0.00128 -0.00144 0.00047
F14 -0.00029 -0.00010 0.00106
F15 0.00017 -0.00110 0.00285
F16 0.00047 -0.00113 -0.00228
F17 0.00047 0.00050 0.00060
F18 0.00108 -0.00216 0.00166
F19 0.00173 -0.00109 0.00330
F20 0.00075 0.00036 0.00087
V1 -0.00014 0.00323 -0.00480
V2 -0.00602 0.00043 -0.00777
Cr1 0.09189 -0.20779 0.06128
Ge1 0.00053 -0.00106 -0.00498

F7 moved by -0.00022 -0.00241 0.01480; energy -29709.122559
F1 0.00025 -0.00037 0.00188
F2 0.00213 0.00169 0.00289
F3 -0.00092 0.00150 0.00156
F4 -0.00194 0.00013 0.00372
F5 -0.00016 -0.00043 0.00138
F6 -0.00017 0.00030 0.00154
F7 -0.05449 0.11938 -0.09931
F8 0.00247 -0.00649 0.01213
F9 -0.00231 -0.00578 -0.01025
F10 0.01896 -0.00652 -0.00066
F11 0.00590 -0.03083 0.02968
F12 -0.01308 0.01955 -0.00303
F13 0.00125 -0.00138 0.00068
F14 -0.00016 -0.00036 0.00143
F15 -0.00037 -0.00062 0.00300
F16 -0.00173 0.00060 0.00224
F17 0.00176 0.00093 0.00407
F18 0.00084 -0.00150 0.00148
F19 0.00181 -0.00155 0.00372
F20 0.00061 0.00029 0.00076
V1 0.00127 0.00176 -0.00807
V2 -0.00470 0.00043 -0.00712
Cr1 0.04212 -0.08925 0.06402
Ge1 0.00068 -0.00146 -0.00774

F7 moved by 0.00022 0.00241 -0.01480; energy -29709.122558
F1 -0.00183 -0.00141 -0.00299
F2 -0.00051 0.00011 -0.00175
F3 0.00214 -0.00026 -0.00398
F4 0.00070 -0.00135 -0.00127
F5 0.00017 -0.00033 -0.00149
F6 0.00016 0.00046 -0.00142
F7 0.05640 -0.12311 0.09894
F8 -0.00253 0.00656 -0.01238
F9 0.00250 0.00554 0.01025
F10 -0.01942 0.00645 0.00099
F11 -0.00583 0.03215 -0.03196
F12 0.01274 -0.01933 0.00372
F13 -0.00021 0.00095 -0.00168
F14 -0.00086 0.00077 -0.00041
F15 0.00149 0.00045 -0.00265
F16 0.00063 -0.00052 -0.00263
F17 -0.00210 -0.00026 -0.00460
F18 -0.00041 0.00091 -0.00076
F19 -0.00161 0.00127 -0.00365
F20 -0.00072 -0.00009 -0.00062
V1 0.00291 -0.00026 0.00457
V2 0.00043 -0.00197 0.01050
Cr1 -0.04356 0.09182 -0.06244
Ge1 -0.00066 0.00145 0.00769

F9 moved by 0.01500 0.00001 0.00001; energy -29709.121378
F1 -0.00017 -0.00059 0.00078
F2 0.00182 0.00161 0.00174
F3 -0.00029 0.00122 0.00060
F4 -0.00127 -0.00024 0.00254
F5 -0.00014 -0.00041 0.00071
F6 -0.00012 0.00034 0.00090
F7 -0.00559 0.01114 -0.00068
F8 0.03774 -0.00928 0.01805
F9 -0.27114 -0.12732 -0.07361
F10 0.02456 0.00387 0.00233
F11 -0.00358 0.00543 0.00882
F12 0.03360 0.01407 -0.01908
F13 0.00103 -0.00079 0.00032
F14 -0.00030 0.00003 0.00091
F15 0.00175 0.00180 0.00133
F16 0.00007 0.00072 -0.00155
F17 0.00020 -0.00110 0.00093
F18 0.00077 -0.00145 0.00142
F19 0.00137 0.00096 0.00050
F20 0.00124 0.00087 0.00094
V1 -0.00082 0.00101 -0.00412
V2 -0.00550 -0.00268 -0.00396
Cr1 0.18412 0.10165 0.06432
Ge1 0.00065 -0.00085 -0.00415

F9 moved by -0.01500 -0.00001 -0.00001; energy -29709.121291
F1 -0.00144 -0.00121 -0.00191
F2 -0.00023 0.00017 -0.00063
F3 0.00153 0.00000 -0.00306
F4 0.00005 -0.00099 -0.00013
F5 0.00015 -0.00035 -0.00084
F6 0.00012 0.00042 -0.00080
F7 0.00618 -0.01136 0.00073
F8 -0.03904 0.01010 -0.01883
F9 0.28813 0.13924 0.08039
F10 -0.02536 -0.00378 -0.00214
F11 0.00413 -0.00538 -0.00955
F12 -0.03476 -0.01459 0.02074
F13 -0.00001 0.00038 -0.00134
F14 -0.00073 0.00039 0.00009
F15 -0.00064 -0.00191 -0.00093
F16 -0.00123 -0.00059 0.00124
F17 -0.00066 0.00172 -0.00166
F18 -0.00035 0.00087 -0.00073
F19 -0.00130 -0.00120 -0.00069
F20 -0.00139 -0.00069 -0.00083
V1 0.00506 0.00050 0.00075
V2 0.00147 0.00120 0.00742
Cr1 -0.19902 -0.11381 -0.07151
Ge1 -0.00066 0.00086 0.00419

F9 moved by -0.00020 0.01500 -0.00003; energy -29709.122385
F1 -0.00048 -0.00076 0.00024
F2 0.00141 0.00133 0.00129
F3 0.00010 0.00107 -0.00014
F4 -0.00093 -0.00040 0.00189
F5 -0.00007 -0.00040 0.00039
F6 -0.00006 0.00034 0.00058
F7 0.01817 0.04422 0.00190
F8 -0.01676 -0.00617 -0.00808
F9 -0.12599 -0.14109 -0.04740
F10 0.00349 0.01577 0.00241
F11 0.00853 0.00020 0.01637
F12 0.01219 -0.00503 -0.00613
F13 0.00075 -0.00045 -0.00016
F14 -0.00046 0.00027 0.00065
F15 0.00145 0.00121 0.00102
F16 0.00006 0.00090 -0.00245
F17 -0.00025 0.00085 -0.00117
F18 0.00056 -0.00105 0.00065
F19 0.00104 0.00206 0.00294
F20 0.00091 0.00081 0.00070
V1 0.00024 0.00043 -0.00220
V2 -0.00430 -0.00353 -0.00088
Cr1 0.10008 0.08986 0.04006
Ge1 0.00031 -0.00046 -0.00247

F9 moved by 0.00020 -0.01500 0.00003; energy -29709.122375
F1 -0.00111 -0.00103 -0.00136
F2 0.00019 0.00046 -0.00017
F3 0.00112 0.00016 -0.00228
F4 -0.00030 -0.00083 0.00055
F5 0.00007 -0.00037 -0.00051
F6 0.00006 0.00043 -0.00046
F7 -0.01882 -0.04629 -0.00200
F8 0.01650 0.00630 0.00810
F9 0.13221 0.14316 0.04938
F10 -0.00344 -0.01615 -0.00224
F11 -0.00834 0.00002 -0.01739
F12 -0.01232 0.00532 0.00694
F13 0.00027 0.00003 -0.00085
F14 -0.00057 0.00015 0.00036
F15 -0.00031 -0.00130 -0.00062
F16 -0.00117 -0.00075 0.00204
F17 -0.00020 -0.00022 0.00047
F18 -0.00013 0.00043 0.00008
F19 -0.00089 -0.00222 -0.00299
F20 -0.00103 -0.00062 -0.00058
V1 0.00393 0.00112 -0.00120
V2 0.00011 0.00192 0.00426
Cr1 -0.10554 -0.09019 -0.04199
Ge1 -0.00031 0.00045 0.00246

F9 moved by -0.00022 -0.00241 0.01480; energy -29709.122851
F1 0.00011 -0.00037 0.00127
F2 0.00182 0.00153 0.00233
F3 -0.00052 0.00131 0.00104
F4 -0.00170 0.00000 0.00331
F5 -0.00015 -0.00046 0.00110
F6 -0.00014 0.00030 0.00124
F7 -0.00424 -0.00720 -0.01057
F8 0.02031 -0.00218 -0.00003
F9 -0.05029 -0.02388 -0.08331
F10 0.00127 -0.00019 0.01144
F11 0.01911 0.02129 0.02474
F12 -0.02635 -0.00939 -0.00037
F13 0.00090 -0.00078 0.00037
F14 -0.00021 -0.00030 0.00133
F15 0.00095 0.00035 0.00084
F16 -0.00099 -0.00076 0.00244
F17 0.00016 -0.00204 0.00216
F18 0.00041 -0.00113 0.00109
F19 0.00044 0.00259 0.00388
F20 0.00077 0.00080 0.00092
V1 0.00141 0.00099 -0.00734
V2 -0.00450 -0.00089 -0.00357
Cr1 0.04075 0.02145 0.05177
Ge1 0.00067 -0.00104 -0.00608

F9 moved by 0.00022 0.00241 -0.01480; energy -29709.122857
F1 -0.00170 -0.00141 -0.00238
F2 -0.00021 0.00026 -0.00119
F3 0.00174 -0.00007 -0.00345
F4 0.00046 -0.00122 -0.00086
F5 0.00015 -0.00031 -0.00120
F6 0.00014 0.00046 -0.00112
F7 0.00456 0.00711 0.01048
F8 -0.02074 0.00253 0.00024
F9 0.05043 0.02382 0.08233
F10 -0.00116 0.00038 -0.01139
F11 -0.01949 -0.02217 -0.02656
F12 0.02560 0.00927 0.00111
F13 0.00013 0.00036 -0.00137
F14 -0.00081 0.00071 -0.00031
F15 0.00020 -0.00048 -0.00054
F16 -0.00014 0.00098 -0.00288
F17 -0.00057 0.00254 -0.00274
F18 0.00002 0.00053 -0.00036
F19 -0.00032 -0.00263 -0.00381
F20 -0.00091 -0.00063 -0.00080
V1 0.00278 0.00055 0.00387
V2 0.00022 -0.00065 0.00698
Cr1 -0.03970 -0.02095 -0.05008
Ge1 -0.00066 0.00103 0.00603

F11 moved by 0.01500 0.00001 0.00001; energy -29709.122597
F1 -0.00152 -0.00104 -0.00278
F2 -0.00024 0.00037 -0.00150
F3 0.00191 -0.00009 -0.00360
F4 0.00047 -0.00110 -0.00084
F5 0.00013 -0.00027 -0.00138
F6 0.00008 0.00047 -0.00134
F7 -0.00894 -0.00279 0.00524
F8 0.00971 -0.02034 -0.01613
F9 -0.00381 0.00848 0.02090
F10 0.03353 0.01236 -0.02318
F11 -0.11159 0.01027 0.11839
F12 0.01356 -0.00041 -0.00288
F13 0.00026 0.00030 -0.00144
F14 -0.00037 0.00018 -0.00014
F15 0.00186 -0.00030 -0.00245
F16 0.00139 0.00010 -0.00141
F17 -0.00018 0.00120 -0.00138
F18 0.00393 0.00151 -0.00085
F19 0.00000 -0.00002 -0.00034
F20 0.00129 0.00167 0.00132
V1 -0.00069 -0.00081 0.00188
V2 -0.00310 -0.00144 0.00861
Cr1 0.06265 -0.00931 -0.10167
Ge1 -0.00033 0.00101 0.00698

F11 moved by -0.01500 -0.00001 -0.00001; energy -29709.122592
F1 -0.00010 -0.00077 0.00164
F2 0.00183 0.00142 0.00260
F3 -0.00067 0.00131 0.00114
F4 -0.00168 -0.00014 0.00324
F5 -0.00012 -0.00049 0.00125
F6 -0.00009 0.00029 0.00144
F7 0.00916 0.00263 -0.00551
F8 -0.00995 0.02117 0.01649
F9 0.00391 -0.00838 -0.02090
F10 -0.03485 -0.01299 0.02435
F11 0.11206 -0.01066 -0.12273
F12 -0.01401 0.00040 0.00340
F13 0.00076 -0.00072 0.00043
F14 -0.00066 0.00024 0.00113
F15 -0.00073 0.00017 0.00280
F16 -0.00251 0.00002 0.00103
F17 -0.00026 -0.00059 0.00067
F18 -0.00347 -0.00199 0.00141
F19 0.00012 -0.00017 0.00021
F20 -0.00143 -0.00155 -0.00124
V1 0.00487 0.00233 -0.00519
V2 -0.00108 -0.00010 -0.00518
Cr1 -0.06142 0.00956 0.10443
Ge1 0.00032 -0.00100 -0.00691

F11 moved by -0.00020 0.01500 -0.00003; energy -29709.122919
F1 -0.00033 -0.00035 -0.00101
F2 0.00103 0.00107 0.00080
F3 0.00037 0.00078 -0.00078
F4 -0.00081 -0.00040 0.00154
F5 -0.00004 -0.00039 0.00013
F6 -0.00005 0.00033 0.00031
F7 0.00115 0.00691 -0.03050
F8 -0.02358 0.01626 0.02249
F9 0.00560 -0.00001 0.02186
F10 0.01381 -0.00507 -0.00967
F11 0.01162 -0.06829 -0.03046
F12 -0.00062 0.01232 0.00083
F13 0.00049 -0.00016 -0.00035
F14 -0.00070 0.00051 0.00047
F15 0.00027 0.00055 0.00078
F16 -0.00023 0.00691 -0.00049
F17 -0.00040 0.00034 -0.00047
F18 -0.00030 0.00048 -0.00045
F19 0.00032 0.00039 0.00017
F20 0.00218 0.00240 0.00148
V1 0.00213 -0.00139 -0.00206
V2 -0.00193 -0.00196 0.00067
Cr1 -0.01028 0.02872 0.02574
Ge1 0.00030 0.00005 -0.00100

F11 moved by 0.00020 -0.01500 0.00003; energy -29709.122917
F1 -0.00129 -0.00145 -0.00018
F2 0.00055 0.00072 0.00027
F3 0.00088 0.00043 -0.00170
F4 -0.00038 -0.00085 0.00085
F5 0.00005 -0.00037 -0.00027
F6 0.00005 0.00044 -0.00022
F7 -0.00091 -0.00731 0.03121
F8 0.02260 -0.01553 -0.02179
F9 -0.00525 -0.00012 -0.02172
F10 -0.01401 0.00523 0.00979
F11 -0.01206 0.06882 0.03106
F12 0.00056 -0.01223 -0.00039
F13 0.00053 -0.00025 -0.00067
F14 -0.00034 -0.00008 0.00052
F15 0.00087 -0.00068 -0.00045
F16 -0.00065 -0.00676 0.00002
F17 -0.00003 0.00028 -0.00025
F18 0.00071 -0.00110 0.00116
F19 -0.00020 -0.00058 -0.00029
F20 -0.00240 -0.00232 -0.00144
V1 0.00203 0.00295 -0.00121
V2 -0.00227 0.00041 0.00283
Cr1 0.01127 -0.02963 -0.02827
Ge1 -0.00031 -0.00002 0.00116

F11 moved by -0.00022 -0.00241 0.01480; energy -29709.120802
F1 0.00094 -0.00107 0.00751
F2 0.00376 0.00236 0.00678
F3 -0.00309 0.00275 0.00567
F4 -0.00367 0.00094 0.00691
F5 -0.00035 -0.00078 0.00390
F6 -0.00027 0.00007 0.00404
F7 -0.00132 -0.02235 0.03290
F8 -0.00933 0.01309 -0.00459
F9 0.00857 0.01705 0.02492
F10 -0.02279 -0.00618 -0.00030
F11 0.12519 -0.02026 -0.36060
F12 -0.00334 -0.00146 0.01875
F13 0.00142 -0.00173 0.00211
F14 -0.00044 -0.00005 0.00232
F15 -0.00184 0.00024 0.00496
F16 -0.00259 -0.00150 -0.00037
F17 0.00067 -0.00201 0.00225
F18 0.00091 -0.00455 0.00316
F19 0.00224 0.00129 0.00247
F20 0.00168 0.00201 0.00093
V1 0.00425 0.00381 -0.01084
V2 -0.00352 -0.00023 -0.01712
Cr1 -0.09788 0.02142 0.28519
Ge1 0.00078 -0.00287 -0.02094

F11 moved by 0.00022 0.00241 -0.01480; energy -29709.120932
F1 -0.00246 -0.00063 -0.00866
F2 -0.00212 -0.00055 -0.00556
F3 0.00427 -0.00150 -0.00800
F4 0.00238 -0.00213 -0.00437
F5 0.00035 0.00003 -0.00397
F6 0.00025 0.00068 -0.00385
F7 0.00160 0.02093 -0.03173
F8 0.00909 -0.01267 0.00419
F9 -0.00788 -0.01631 -0.02441
F10 0.02209 0.00602 0.00003
F11 -0.11357 0.01687 0.33535
F12 0.00315 0.00131 -0.01723
F13 -0.00038 0.00129 -0.00307
F14 -0.00057 0.00044 -0.00127
F15 0.00294 -0.00037 -0.00456
F16 0.00138 0.00166 0.00015
F17 -0.00109 0.00258 -0.00293
F18 -0.00046 0.00391 -0.00242
F19 -0.00206 -0.00145 -0.00253
F20 -0.00177 -0.00181 -0.00078
V1 -0.00005 -0.00225 0.00707
V2 -0.00072 -0.00130 0.02024
Cr1 0.08638 -0.01757 -0.26233
Ge1 -0.00075 0.00282 0.02064

F13 moved by 0.01500 0.00001 0.00001; energy -29709.122514
F1 -0.00025 -0.00097 -0.00037
F2 0.00066 0.01762 -0.00029
F3 0.01663 -0.01633 -0.01463
F4 -0.00123 -0.00070 0.00321
F5 0.00734 -0.00377 0.00036
F6 0.00264 0.00365 0.00340
F7 0.00053 -0.00091 0.00061
F8 0.00005 -0.00008 0.00034
F9 0.00062 0.00026 0.00038
F10 0.00010 0.00005 0.00038
F11 -0.00015 -0.00003 0.00050
F12 0.00005 -0.00017 0.00043
F13 -0.12296 0.12449 -0.09426
F14 -0.00043 -0.00005 0.00102
F15 -0.00771 0.00511 -0.00340
F16 -0.00119 0.00013 0.00099
F17 0.01157 -0.01749 -0.00140
F18 0.00027 -0.00074 0.00095
F19 0.01947 -0.00791 0.01368
F20 0.00020 0.00027 0.00049
V1 0.00301 0.00119 -0.00598
V2 0.08183 -0.10639 0.09612
Cr1 -0.00123 0.00077 -0.00284
Ge1 -0.00983 0.00199 0.00031

F13 moved by -0.01500 -0.00001 -0.00001; energy -29709.122499
F1 -0.00134 -0.00081 -0.00075
F2 0.00081 -0.01580 0.00143
F3 -0.01557 0.01794 0.01240
F4 -0.00001 -0.00052 -0.00078
F5 -0.00729 0.00284 -0.00035
F6 -0.00264 -0.00283 -0.00321
F7 -0.00032 0.00063 -0.00063
F8 -0.00025 0.00036 -0.00031
F9 -0.00041 -0.00024 -0.00050
F10 -0.00032 -0.00007 -0.00026
F11 0.00035 0.00001 -0.00130
F12 -0.00024 0.00019 0.00035
F13 0.12400 -0.12917 0.09584
F14 -0.00060 0.00048 -0.00001
F15 0.00884 -0.00539 0.00384
F16 0.00006 0.00001 -0.00134
F17 -0.01226 0.01796 0.00072
F18 0.00016 0.00015 -0.00024
F19 -0.01988 0.00807 -0.01447
F20 -0.00033 -0.00009 -0.00037
V1 0.00119 0.00033 0.00260
V2 -0.08498 0.10874 -0.09523
Cr1 0.00122 -0.00077 0.00285
Ge1 0.00981 -0.00201 -0.00028

F13 moved by -0.00020 0.01500 -0.00003; energy -29709.121262
F1 -0.00148 -0.00054 -0.00134
F2 0.01626 0.03815 0.00804
F3 -0.01791 0.01344 0.01364
F4 -0.00046 0.00169 -0.00317
F5 0.00056 0.00758 -0.00166
F6 -0.00099 -0.00132 0.00288
F7 -0.00063 0.00111 -0.00102
F8 -0.00030 0.00046 -0.00053
F9 -0.00049 -0.00025 -0.00070
F10 -0.00029 0.00004 -0.00046
F11 0.00062 0.00004 -0.00194
F12 -0.00012 0.00030 0.00017
F13 0.13416 -0.28952 0.16445
F14 -0.00079 0.00096 -0.00061
F15 0.00386 -0.00126 -0.01158
F16 0.00051 0.00002 -0.00229
F17 -0.00125 0.03307 0.00287
F18 0.00004 0.00073 -0.00079
F19 -0.00757 -0.00949 -0.00127
F20 -0.00062 -0.00030 -0.00073
V1 0.00098 -0.00042 0.00663
V2 -0.12978 0.21584 -0.16556
Cr1 0.00117 -0.00168 0.00461
Ge1 0.00450 -0.00864 -0.00966

F13 moved by 0.00020 -0.01500 0.00003; energy -29709.121338
F1 -0.00014 -0.00127 0.00019
F2 -0.01406 -0.03538 -0.00684
F3 0.01880 -0.01210 -0.01582
F4 -0.00076 -0.00296 0.00571
F5 -0.00054 -0.00833 0.00161
F6 0.00095 0.00201 -0.00278
F7 0.00083 -0.00138 0.00099
F8 0.00009 -0.00016 0.00054
F9 0.00069 0.00026 0.00057
F10 0.00007 -0.00006 0.00057
F11 -0.00040 -0.00006 0.00111
F12 -0.00006 -0.00029 0.00059
F13 -0.12340 0.27528 -0.15395
F14 -0.00025 -0.00051 0.00160
F15 -0.00256 0.00089 0.01184
F16 -0.00162 0.00011 0.00191
F17 0.00078 -0.03213 -0.00354
F18 0.00039 -0.00132 0.00149
F19 0.00760 0.00894 0.00127
F20 0.00048 0.00048 0.00084
V1 0.00324 0.00191 -0.00992
V2 0.11554 -0.20447 0.15693
Cr1 -0.00117 0.00167 -0.00450
Ge1 -0.00449 0.00889 0.00960

F13 moved by -0.00022 -0.00241 0.01480; energy -29709.121851
F1 0.00078 -0.00025 0.00171
F2 -0.00502 -0.00398 -0.01196
F3 -0.00644 0.00975 -0.00607
F4 -0.00124 -0.00273 0.00690
F5 -0.00116 -0.00445 0.00074
F6 0.00419 0.00575 0.00475
F7 0.00078 -0.00129 0.00117
F8 0.00024 -0.00045 0.00094
F9 0.00101 0.00040 0.00097
F10 0.00033 0.00014 0.00099
F11 -0.00090 0.00013 0.00243
F12 -0.00073 -0.00006 0.00222
F13 -0.10873 0.19327 -0.18244
F14 0.00003 -0.00099 0.00211
F15 0.00162 -0.01722 0.02316
F16 -0.00217 0.00025 0.00315
F17 0.00356 -0.02928 0.00549
F18 0.00052 -0.00167 0.00200
F19 0.01420 -0.00227 0.00306
F20 0.00088 0.00069 0.00122
V1 0.00256 0.00200 -0.01356
V2 0.09773 -0.14970 0.15641
Cr1 -0.00069 0.00094 -0.00913
Ge1 -0.00134 0.00101 0.00374

F13 moved by 0.00022 0.00241 -0.01480; energy -29709.121839
F1 -0.00238 -0.00154 -0.00285
F2 0.00651 0.00540 0.01308
F3 0.00773 -0.00859 0.00353
F4 0.00006 0.00136 -0.00432
F5 0.00114 0.00364 -0.00089
F6 -0.00405 -0.00482 -0.00449
F7 -0.00058 0.00102 -0.00119
F8 -0.00044 0.00073 -0.00091
F9 -0.00080 -0.00038 -0.00110
F10 -0.00053 -0.00015 -0.00087
F11 0.00111 -0.00015 -0.00322
F12 0.00052 0.00009 -0.00140
F13 0.11607 -0.20425 0.18499
F14 -0.00107 0.00140 -0.00109
F15 -0.00038 0.01783 -0.02399
F16 0.00104 -0.00012 -0.00349
F17 -0.00401 0.03045 -0.00658
F18 -0.00009 0.00107 -0.00128
F19 -0.01440 0.00201 -0.00314
F20 -0.00101 -0.00051 -0.00111
V1 0.00165 -0.00045 0.01016
V2 -0.10810 0.15790 -0.15539
Cr1 0.00070 -0.00097 0.00908
Ge1 0.00131 -0.00097 -0.00353

F15 moved by 0.01500 0.00001 0.00001; energy -29709.122191
F1 -0.00239 -0.00228 -0.00416
F2 0.00115 0.00426 0.00987
F3 0.01365 -0.00600 -0.01386
F4 0.00085 -0.00136 -0.00121
F5 0.00131 -0.00056 -0.00157
F6 0.00143 -0.00007 -0.00135
F7 0.00255 0.00030 -0.00088
F8 0.00072 -0.00087 -0.00134
F9 0.00132 0.00091 0.00049
F10 0.00054 0.00060 -0.00024
F11 0.00140 -0.00030 -0.00285
F12 0.00184 0.00024 -0.00157
F13 -0.00770 0.00287 0.00077
F14 -0.00114 0.00127 -0.00096
F15 -0.16593 0.02937 0.18511
F16 0.00090 -0.00024 -0.00337
F17 0.00746 -0.01735 -0.00717
F18 -0.00018 0.00073 -0.00096
F19 0.03386 0.00687 -0.00825
F20 -0.00100 -0.00047 -0.00101
V1 0.00298 0.00063 0.00856
V2 0.12124 -0.02307 -0.16508
Cr1 -0.00557 -0.00042 0.00571
Ge1 -0.00927 0.00495 0.00531

F15 moved by -0.01500 -0.00001 -0.00001; energy -29709.122162
F1 0.00080 0.00048 0.00303
F2 0.00040 -0.00246 -0.00877
F3 -0.01249 0.00721 0.01138
F4 -0.00208 0.00013 0.00364
F5 -0.00130 -0.00021 0.00146
F6 -0.00143 0.00084 0.00146
F7 -0.00231 -0.00054 0.00079
F8 -0.00093 0.00115 0.00135
F9 -0.00108 -0.00089 -0.00061
F10 -0.00076 -0.00064 0.00039
F11 -0.00119 0.00028 0.00204
F12 -0.00205 -0.00023 0.00233
F13 0.00885 -0.00331 -0.00204
F14 0.00011 -0.00084 0.00197
F15 0.16938 -0.03069 -0.19373
F16 -0.00202 0.00038 0.00302
F17 -0.00789 0.01832 0.00657
F18 0.00061 -0.00132 0.00167
F19 -0.03427 -0.00742 0.00884
F20 0.00087 0.00065 0.00112
V1 0.00122 0.00091 -0.01192
V2 -0.12719 0.02272 0.17699
Cr1 0.00551 0.00043 -0.00569
Ge1 0.00925 -0.00493 -0.00528

F15 moved by -0.00020 0.01500 -0.00003; energy -29709.122995
F1 -0.00051 -0.00075 0.00005
F2 0.00463 0.00348 0.01051
F3 0.00144 0.00179 -0.00117
F4 -0.00118 -0.00014 0.00232
F5 -0.00007 0.00022 0.00063
F6 0.00013 -0.00023 0.00071
F7 -0.00065 0.00089 -0.00040
F8 -0.00092 0.00132 0.00076
F9 0.00192 0.00126 0.00056
F10 0.00054 0.00082 -0.00069
F11 -0.00013 0.00060 0.00001
F12 0.00001 0.00685 -0.00012
F13 0.00590 -0.00123 -0.01823
F14 -0.00046 0.00017 0.00068
F15 0.03199 -0.05780 -0.03692
F16 -0.00087 0.00016 0.00047
F17 -0.01834 0.01323 0.01575
F18 0.00028 -0.00046 0.00059
F19 0.00490 -0.00499 -0.00778
F20 0.00008 0.00020 0.00027
V1 0.00221 0.00056 -0.00374
V2 -0.02977 0.03702 0.04038
Cr1 0.00022 -0.00306 -0.00049
Ge1 -0.00134 0.00007 -0.00416

F15 moved by 0.00020 -0.01500 0.00003; energy -29709.122995
F1 -0.00112 -0.00108 -0.00126
F2 -0.00298 -0.00170 -0.00925
F3 0.00007 -0.00074 -0.00161
F4 -0.00002 -0.00112 0.00005
F5 0.00008 -0.00101 -0.00075
F6 -0.00010 0.00100 -0.00063
F7 0.00086 -0.00120 0.00036
F8 0.00072 -0.00105 -0.00076
F9 -0.00175 -0.00128 -0.00073
F10 -0.00075 -0.00083 0.00078
F11 0.00037 -0.00064 -0.00086
F12 -0.00001 -0.00682 0.00081
F13 -0.00487 0.00088 0.01756
F14 -0.00059 0.00028 0.00029
F15 -0.03208 0.05819 0.03914
F16 -0.00023 -0.00004 -0.00087
F17 0.01729 -0.01227 -0.01594
F18 0.00014 -0.00011 0.00009
F19 -0.00469 0.00498 0.00769
F20 -0.00023 -0.00003 -0.00018
V1 0.00201 0.00096 0.00055
V2 0.02698 -0.03960 -0.03938
Cr1 -0.00028 0.00313 0.00060
Ge1 0.00116 0.00008 0.00428

F15 moved by -0.00022 -0.00241 0.01480; energy -29709.120915
F1 0.00230 0.00155 0.00613
F2 0.00657 0.00886 0.01072
F3 -0.01176 0.00905 0.01672
F4 -0.00406 0.00157 0.00799
F5 -0.00082 0.00037 0.00245
F6 -0.00120 0.00026 0.00368
F7 0.00116 -0.00294 0.00247
F8 -0.00144 0.00198 0.00263
F9 0.00092 0.00062 0.00068
F10 -0.00158 -0.00234 0.00242
F11 -0.00247 0.00047 0.00439
F12 -0.00139 -0.00135 0.00028
F13 -0.00385 -0.01199 0.02448
F14 0.00064 -0.00185 0.00350
F15 0.19310 -0.02872 -0.34542
F16 -0.00369 0.00069 0.00645
F17 -0.00584 0.01437 -0.00953
F18 0.00098 -0.00246 0.00312
F19 -0.01787 -0.00825 -0.00958
F20 0.00179 0.00125 0.00229
V1 0.00127 0.00112 -0.02345
V2 -0.16518 0.02309 0.31276
Cr1 0.00552 0.00237 -0.00874
Ge1 0.00689 -0.00771 -0.01646

F15 moved by 0.00022 0.00241 -0.01480; energy -29709.121003
F1 -0.00389 -0.00333 -0.00724
F2 -0.00487 -0.00690 -0.00953
F3 0.01281 -0.00771 -0.01876
F4 0.00284 -0.00280 -0.00556
F5 0.00081 -0.00113 -0.00259
F6 0.00118 0.00051 -0.00357
F7 -0.00097 0.00265 -0.00249
F8 0.00127 -0.00176 -0.00265
F9 -0.00068 -0.00059 -0.00077
F10 0.00142 0.00242 -0.00236
F11 0.00268 -0.00050 -0.00518
F12 0.00109 0.00139 0.00071
F13 0.00478 0.01092 -0.02448
F14 -0.00166 0.00227 -0.00249
F15 -0.17683 0.02491 0.32641
F16 0.00256 -0.00055 -0.00678
F17 0.00553 -0.01370 0.00842
F18 -0.00055 0.00185 -0.00240
F19 0.01768 0.00786 0.00897
F20 -0.00191 -0.00106 -0.00217
V1 0.00292 0.00043 0.02003
V2 0.14608 -0.02048 -0.29043
Cr1 -0.00552 -0.00237 0.00839
Ge1 -0.00677 0.00767 0.01653

F17 moved by 0.01500 0.00001 0.00001; energy -29709.122815
F1 -0.00035 -0.00053 -0.00009
F2 0.03100 -0.00371 0.02282
F3 -0.00249 0.00596 -0.00891
F4 -0.00116 0.00000 0.00240
F5 0.00278 -0.00115 -0.00405
F6 0.00027 0.00019 0.00212
F7 0.00118 -0.00084 0.00185
F8 0.00029 -0.00071 0.00050
F9 0.00054 -0.00001 0.00032
F10 0.00045 0.00033 0.00032
F11 0.00015 -0.00019 0.00044
F12 0.00360 -0.00041 0.00099
F13 0.01236 -0.00090 0.00319
F14 -0.00046 0.00004 0.00078
F15 0.00825 -0.01797 -0.00844
F16 -0.00096 0.00013 0.00060
F17 -0.08210 0.10239 -0.02231
F18 0.00028 -0.00057 0.00076
F19 -0.00809 0.01217 -0.00301
F20 0.00012 0.00022 0.00036
V1 0.00239 0.00087 -0.00438
V2 0.04079 -0.09302 0.02059
Cr1 -0.00262 0.00189 -0.00336
Ge1 -0.00624 -0.00419 -0.00352

F17 moved by -0.01500 -0.00001 -0.00001; energy -29709.122819
F1 -0.00126 -0.00127 -0.00105
F2 -0.02870 0.00518 -0.02091
F3 0.00388 -0.00465 0.00630
F4 -0.00006 -0.00122 0.00001
F5 -0.00279 0.00043 0.00403
F6 -0.00028 0.00055 -0.00200
F7 -0.00097 0.00057 -0.00187
F8 -0.00050 0.00101 -0.00049
F9 -0.00032 0.00003 -0.00043
F10 -0.00067 -0.00037 -0.00020
F11 0.00006 0.00018 -0.00127
F12 -0.00380 0.00050 -0.00035
F13 -0.01144 0.00075 -0.00453
F14 -0.00057 0.00039 0.00021
F15 -0.00710 0.01744 0.00862
F16 -0.00016 0.00000 -0.00097
F17 0.08221 -0.10070 0.02102
F18 0.00014 -0.00001 -0.00006
F19 0.00829 -0.01248 0.00287
F20 -0.00027 -0.00004 -0.00025
V1 0.00181 0.00065 0.00108
V2 -0.04633 0.09077 -0.01665
Cr1 0.00260 -0.00192 0.00341
Ge1 0.00620 0.00423 0.00349

F17 moved by -0.00020 0.01500 -0.00003; energy -29709.120735
F1 -0.00184 -0.00201 -0.00256
F2 -0.00588 -0.00605 -0.00302
F3 0.00640 0.00051 -0.01798
F4 0.00004 -0.00109 -0.00098
F5 -0.00361 0.00063 0.00501
F6 0.00003 -0.00067 -0.00155
F7 0.00013 -0.00034 0.00061
F8 -0.00126 0.00201 -0.00092
F9 -0.00132 0.00051 -0.00233
F10 -0.00128 -0.00078 -0.00092
F11 0.00100 0.00002 -0.00272
F12 0.00162 0.00080 -0.00370
F13 -0.01707 0.03167 -0.02538
F14 -0.00096 0.00123 -0.00073
F15 -0.01715 0.01264 0.01605
F16 0.00047 -0.00010 -0.00239
F17 0.09773 -0.35416 0.06210
F18 -0.00006 0.00066 -0.00077
F19 0.01290 0.02768 0.00318
F20 -0.00076 -0.00033 -0.00078
V1 0.00247 0.00000 0.00599
V2 -0.07362 0.28034 -0.03840
Cr1 0.00247 -0.00083 0.01039
Ge1 -0.00045 0.00764 0.00178

F17 moved by 0.00020 -0.01500 0.00003; energy -29709.120590
F1 0.00024 0.00021 0.00143
F2 0.00722 0.00807 0.00384
F3 -0.00524 0.00099 0.01552
F4 -0.00126 -0.00016 0.00341
F5 0.00358 -0.00148 -0.00508
F6 -0.00002 0.00147 0.00163
F7 0.00018 -0.00003 -0.00048
F8 0.00106 -0.00173 0.00096
F9 0.00151 -0.00052 0.00220
F10 0.00106 0.00074 0.00104
F11 -0.00079 -0.00006 0.00192
F12 -0.00179 -0.00083 0.00457
F13 0.01871 -0.03301 0.02528
F14 -0.00007 -0.00081 0.00174
F15 0.01876 -0.01284 -0.01621
F16 -0.00159 0.00023 0.00204
F17 -0.10828 0.38187 -0.07010
F18 0.00050 -0.00125 0.00148
F19 -0.01332 -0.02858 -0.00338
F20 0.00063 0.00052 0.00089
V1 0.00174 0.00154 -0.00937
V2 0.07939 -0.30788 0.04870
Cr1 -0.00258 0.00108 -0.01060
Ge1 0.00037 -0.00752 -0.00147

F17 moved by -0.00022 -0.00241 0.01480; energy -29709.122661
F1 0.00072 0.00035 0.00253
F2 0.01852 -0.00234 0.00782
F3 -0.00601 -0.01775 0.02918
F4 -0.00212 0.00038 0.00409
F5 -0.00241 0.00257 0.00374
F6 -0.00070 0.00067 0.00217
F7 0.00272 -0.00106 0.00403
F8 0.00094 -0.00141 0.00107
F9 0.00157 -0.00083 0.00257
F10 0.00112 0.00040 0.00100
F11 -0.00104 -0.00013 0.00249
F12 -0.00153 -0.00090 0.00369
F13 0.00202 -0.00213 0.00993
F14 0.00014 -0.00106 0.00216
F15 -0.00344 0.01368 -0.00874
F16 -0.00201 0.00033 0.00292
F17 -0.03710 0.12359 -0.08428
F18 0.00066 -0.00153 0.00181
F19 -0.00568 -0.00400 -0.00749
F20 0.00092 0.00069 0.00118
V1 0.00134 0.00139 -0.01218
V2 0.02946 -0.10711 0.04848
Cr1 -0.00275 0.00320 -0.00985
Ge1 0.00467 -0.00698 -0.00831

F17 moved by 0.00022 0.00241 -0.01480; energy -29709.122673
F1 -0.00235 -0.00215 -0.00370
F2 -0.01663 0.00405 -0.00675
F3 0.00697 0.01818 -0.03045
F4 0.00093 -0.00162 -0.00174
F5 0.00231 -0.00323 -0.00376
F6 0.00068 0.00010 -0.00209
F7 -0.00260 0.00076 -0.00418
F8 -0.00118 0.00172 -0.00106
F9 -0.00142 0.00090 -0.00282
F10 -0.00136 -0.00043 -0.00089
F11 0.00127 0.00011 -0.00333
F12 0.00137 0.00095 -0.00289
F13 -0.00123 0.00192 -0.01115
F14 -0.00117 0.00149 -0.00117
F15 0.00461 -0.01387 0.00924
F16 0.00091 -0.00020 -0.00332
F17 0.03592 -0.12064 0.08384
F18 -0.00023 0.00096 -0.00112
F19 0.00584 0.00401 0.00737
F20 -0.00106 -0.00051 -0.00109
V1 0.00285 0.00014 0.00898
V2 -0.03260 0.10367 -0.04638
Cr1 0.00280 -0.00324 0.00988
Ge1 -0.00462 0.00692 0.00856

F19 moved by 0.01500 0.00001 0.00001; energy -29709.120783
F1 0.00004 -0.00015 0.00078
F2 0.02214 0.00848 0.01466
F3 -0.00491 0.00164 0.00150
F4 -0.00159 0.00026 0.00381
F5 0.00195 0.00386 -0.00073
F6 0.00017 0.00014 0.00213
F7 0.00057 -0.00182 0.00148
F8 0.00040 -0.00067 0.00057
F9 0.00148 0.00104 0.00056
F10 0.00122 0.00098 0.00109
F11 0.00004 0.00026 0.00183
F12 0.00126 0.00231 0.00251
F13 0.02037 -0.00767 0.01334
F14 -0.00025 -0.00034 0.00138
F15 0.03488 0.00532 -0.01685
F16 -0.00150 0.00022 0.00172
F17 -0.00863 0.01336 -0.00429
F18 0.00041 -0.00099 0.00125
F19 -0.35659 -0.17937 -0.10808
F20 0.00050 0.00048 0.00080
V1 0.00232 0.00096 -0.00830
V2 0.29502 0.15577 0.10625
Cr1 -0.00458 -0.00140 -0.00776
Ge1 -0.00471 -0.00263 -0.00967

F19 moved by -0.01500 -0.00001 -0.00001; energy -29709.120882
F1 -0.00164 -0.00164 -0.00190
F2 -0.02013 -0.00641 -0.01318
F3 0.00603 -0.00059 -0.00416
F4 0.00035 -0.00147 -0.00135
F5 -0.00188 -0.00456 0.00059
F6 -0.00016 0.00062 -0.00198
F7 -0.00032 0.00148 -0.00146
F8 -0.00059 0.00095 -0.00053
F9 -0.00119 -0.00093 -0.00058
F10 -0.00142 -0.00100 -0.00097
F11 0.00016 -0.00028 -0.00262
F12 -0.00145 -0.00233 -0.00178
F13 -0.01898 0.00694 -0.01384
F14 -0.00078 0.00076 -0.00037
F15 -0.03327 -0.00513 0.01651
F16 0.00037 -0.00008 -0.00206
F17 0.00776 -0.01265 0.00340
F18 0.00002 0.00039 -0.00053
F19 0.33654 0.16456 0.09916
F20 -0.00063 -0.00029 -0.00068
V1 0.00190 0.00057 0.00488
V2 -0.27958 -0.14291 -0.09377
Cr1 0.00439 0.00137 0.00771
Ge1 0.00451 0.00260 0.00952

F19 moved by -0.00020 0.01500 -0.00003; energy -29709.122347
F1 -0.00041 -0.00025 0.00031
F2 0.00699 0.00607 0.00852
F3 0.00119 0.00417 0.01072
F4 -0.00102 0.00002 0.00268
F5 0.00117 0.00368 -0.00217
F6 -0.00027 -0.00009 0.00126
F7 -0.00012 0.00086 -0.00131
F8 0.00012 -0.00011 0.00016
F9 0.00115 0.00214 0.00290
F10 0.00065 0.00070 0.00089
F11 0.00018 0.00047 0.00102
F12 0.00146 0.00232 0.00266
F13 -0.00778 -0.00943 -0.00448
F14 -0.00034 -0.00017 0.00103
F15 0.00721 -0.00510 -0.00845
F16 -0.00111 0.00017 0.00097
F17 0.01253 0.02886 0.00050
F18 0.00034 -0.00070 0.00088
F19 -0.16985 -0.14718 -0.05944
F20 0.00030 0.00035 0.00052
V1 0.00204 0.00078 -0.00561
V2 0.14847 0.11947 0.05758
Cr1 -0.00270 -0.00337 -0.00451
Ge1 -0.00021 -0.00366 -0.00664

F19 moved by 0.00020 -0.01500 0.00003; energy -29709.122353
F1 -0.00120 -0.00155 -0.00144
F2 -0.00554 -0.00430 -0.00755
F3 0.00005 -0.00305 -0.01309
F4 -0.00020 -0.00125 -0.00026
F5 -0.00120 -0.00454 0.00214
F6 0.00027 0.00086 -0.00117
F7 0.00034 -0.00118 0.00128
F8 -0.00032 0.00040 -0.00013
F9 -0.00096 -0.00214 -0.00308
F10 -0.00087 -0.00073 -0.00079
F11 0.00002 -0.00050 -0.00185
F12 -0.00171 -0.00238 -0.00197
F13 0.00876 0.00903 0.00350
F14 -0.00069 0.00059 -0.00003
F15 -0.00619 0.00483 0.00877
F16 -0.00001 -0.00004 -0.00133
F17 -0.01233 -0.02738 -0.00109
F18 0.00009 0.00012 -0.00017
F19 0.16373 0.14615 0.05706
F20 -0.00044 -0.00017 -0.00041
V1 0.00215 0.00075 0.00228
V2 -0.14670 -0.12072 -0.05207
Cr1 0.00271 0.00348 0.00458
Ge1 0.00023 0.00375 0.00682

F19 moved by -0.00022 -0.00241 0.01480; energy -29709.122931
F1 0.00016 -0.00004 0.00179
F2 -0.00122 0.00146 0.00172
F3 0.00375 0.01492 0.01774
F4 -0.00147 0.00010 0.00310
F5 -0.00090 -0.00185 0.00236
F6 -0.00052 0.00046 0.00103
F7 0.00101 -0.00347 0.00326
F8 0.00020 -0.00060 0.00054
F9 0.00050 0.00252 0.00369
F10 0.00062 0.00050 0.00088
F11 -0.00018 0.00013 0.00183
F12 0.00087 0.00105 0.00111
F13 0.01556 0.00033 0.00305
F14 -0.00013 -0.00048 0.00144
F15 -0.00942 -0.00711 -0.00875
F16 -0.00150 0.00026 0.00184
F17 -0.00500 -0.00133 -0.00733
F18 0.00049 -0.00102 0.00125
F19 -0.06890 -0.03238 -0.07386
F20 0.00059 0.00051 0.00081
V1 0.00156 0.00085 -0.00852
V2 0.06217 0.02835 0.06051
Cr1 -0.00334 0.00069 -0.00594
Ge1 0.00510 -0.00384 -0.00355

F19 moved by 0.00022 0.00241 -0.01480; energy -29709.122926
F1 -0.00178 -0.00176 -0.00294
F2 0.00251 0.00018 -0.00089
F3 -0.00241 -0.01322 -0.01958
F4 0.00028 -0.00134 -0.00072
F5 0.00085 0.00096 -0.00239
F6 0.00051 0.00032 -0.00095
F7 -0.00083 0.00333 -0.00344
F8 -0.00041 0.00090 -0.00053
F9 -0.00028 -0.00264 -0.00398
F10 -0.00084 -0.00053 -0.00077
F11 0.00038 -0.00016 -0.00269
F12 -0.00109 -0.00103 -0.00028
F13 -0.01420 -0.00076 -0.00404
F14 -0.00091 0.00091 -0.00045
F15 0.01070 0.00700 0.00924
F16 0.00039 -0.00013 -0.00222
F17 0.00451 0.00177 0.00670
F18 -0.00007 0.00045 -0.00056
F19 0.06995 0.03272 0.07507
F20 -0.00073 -0.00033 -0.00071
V1 0.00264 0.00067 0.00526
V2 -0.06765 -0.03044 -0.05899
Cr1 0.00342 -0.00070 0.00603
Ge1 -0.00496 0.00382 0.00382

V1 moved by 0.01500 0.00001 0.00001; energy -29709.119012
F1 -0.01065 -0.00360 -0.02875
F2 0.00031 0.00313 0.00486
F3 0.00404 -0.00239 -0.01030
F4 -0.00735 0.01026 0.00813
F5 -0.00893 0.00195 -0.00786
F6 -0.01430 -0.00264 0.00025
F7 -0.00163 0.00206 -0.00051
F8 -0.00274 0.00411 -0.00203
F9 -0.00283 -0.00186 -0.00111
F10 -0.00358 -0.00228 -0.00278
F11 -0.00268 -0.00001 0.00168
F12 -0.00113 0.00017 -0.00098
F13 0.00143 -0.00134 -0.00020
F14 0.08367 -0.11908 0.08540
F15 0.00143 0.00005 -0.00060
F16 0.12274 -0.02612 -0.15598
F17 0.00008 0.00065 -0.00104
F18 0.04355 -0.07574 0.02042
F19 0.00028 -0.00014 -0.00060
F20 0.29747 0.15926 0.09958
V1 -0.59436 0.06722 -0.05264
V2 -0.00830 -0.00120 0.00626
Cr1 0.01755 -0.00108 0.00628
Ge1 0.08593 -0.01138 0.03252

V1 moved by -0.01500 -0.00001 -0.00001; energy -29709.119033
F1 0.00597 0.00016 0.02621
F2 0.00135 -0.00131 -0.00365
F3 -0.00287 0.00367 0.00801
F4 0.00662 -0.01155 -0.00649
F5 0.00901 -0.00266 0.00785
F6 0.01433 0.00325 -0.00008
F7 0.00186 -0.00238 0.00048
F8 0.00252 -0.00376 0.00198
F9 0.00306 0.00191 0.00099
F10 0.00340 0.00224 0.00285
F11 0.00289 -0.00004 -0.00260
F12 0.00088 -0.00014 0.00187
F13 -0.00038 0.00089 -0.00076
F14 -0.08317 0.12352 -0.08608
F15 -0.00035 -0.00017 0.00104
F16 -0.12569 0.02774 0.16373
F17 -0.00050 -0.00010 0.00038
F18 -0.04356 0.07547 -0.01907
F19 -0.00013 -0.00003 0.00052
F20 -0.27715 -0.14460 -0.09023
V1 0.58167 -0.08379 0.03604
V2 0.00411 -0.00033 -0.00321
Cr1 -0.01756 0.00104 -0.00628
Ge1 -0.08630 0.01098 -0.03351

V1 moved by -0.00020 0.01500 -0.00003; energy -29709.118069
F1 -0.00105 0.02667 -0.01550
F2 0.00116 0.00015 0.00073
F3 0.00186 -0.00334 -0.00329
F4 -0.01202 0.02460 0.00984
F5 0.00350 0.00867 -0.00548
F6 -0.00165 -0.01564 -0.00219
F7 0.00142 -0.00264 0.00065
F8 0.00153 -0.00124 0.00102
F9 0.00041 -0.00030 0.00013
F10 -0.00203 -0.00273 -0.00055
F11 -0.00143 -0.00220 0.00211
F12 -0.00079 -0.00119 0.00082
F13 0.00095 -0.00138 0.00059
F14 -0.11442 0.21786 -0.13038
F15 0.00037 -0.00026 0.00059
F16 -0.02403 0.03782 0.02806
F17 -0.00009 -0.00051 0.00021
F18 -0.08734 0.28030 -0.05677
F19 0.00029 -0.00005 0.00009
F20 0.14803 0.12037 0.05161
V1 0.08272 -0.71272 0.07957
V2 -0.00247 0.00236 -0.00125
Cr1 0.00005 0.01141 -0.00587
Ge1 0.00502 0.01400 0.04526

V1 moved by 0.00020 -0.01500 0.00003; energy -29709.117981
F1 -0.00104 -0.02894 0.01427
F2 0.00050 0.00168 0.00053
F3 -0.00071 0.00461 0.00101
F4 0.01027 -0.02547 -0.00643
F5 -0.00350 -0.00945 0.00542
F6 0.00161 0.01630 0.00248
F7 -0.00120 0.00233 -0.00067
F8 -0.00178 0.00145 -0.00113
F9 -0.00018 0.00033 -0.00026
F10 0.00174 0.00271 0.00055
F11 0.00165 0.00218 -0.00323
F12 0.00054 0.00120 0.00005
F13 0.00010 0.00094 -0.00155
F14 0.10353 -0.20297 0.11945
F15 0.00070 0.00014 -0.00013
F16 0.02461 -0.03889 -0.03093
F17 -0.00032 0.00106 -0.00087
F18 0.09824 -0.30743 0.06514
F19 -0.00012 -0.00011 -0.00016
F20 -0.14197 -0.11974 -0.04936
V1 -0.08592 0.72719 -0.07860
V2 -0.00175 -0.00390 0.00423
Cr1 0.00004 -0.01131 0.00619
Ge1 -0.00504 -0.01391 -0.04600

V1 moved by -0.00022 -0.00241 0.01480; energy -29709.118142
F1 0.02769 0.00635 0.04561
F2 -0.00925 -0.00838 -0.02155
F3 0.00909 -0.00605 -0.01973
F4 0.00700 -0.01501 0.04987
F5 0.00508 -0.00200 -0.01211
F6 0.00381 -0.00833 0.00136
F7 -0.00172 0.00323 -0.00591
F8 -0.00527 0.00974 -0.00755
F9 -0.00224 -0.00039 -0.00576
F10 -0.00536 -0.00216 -0.00556
F11 0.00389 -0.00002 -0.00978
F12 0.00681 -0.00079 -0.01824
F13 -0.00377 0.00802 -0.01121
F14 0.10676 -0.18397 0.14988
F15 0.01069 -0.00206 -0.02179
F16 -0.17593 0.03419 0.31289
F17 -0.00294 0.00797 -0.00982
F18 0.03299 -0.08978 0.05034
F19 -0.00647 -0.00410 -0.00771
F20 0.06976 0.03369 0.05979
V1 -0.03443 0.18596 -0.68462
V2 0.00266 -0.00376 0.07374
Cr1 0.00277 -0.01022 0.05667
Ge1 -0.04161 0.04786 0.04120

V1 moved by 0.00022 0.00241 -0.01480; energy -29709.118241
F1 -0.02988 -0.00839 -0.04641
F2 0.01086 0.01020 0.02269
F3 -0.00782 0.00726 0.01734
F4 -0.00509 0.01235 -0.05348
F5 -0.00498 0.00140 0.01189
F6 -0.00382 0.00903 -0.00132
F7 0.00199 -0.00362 0.00596
F8 0.00491 -0.00921 0.00746
F9 0.00255 0.00051 0.00571
F10 0.00512 0.00214 0.00573
F11 -0.00368 0.00004 0.00905
F12 -0.00708 0.00084 0.01932
F13 0.00486 -0.00857 0.01035
F14 -0.11429 0.19467 -0.15056
F15 -0.00957 0.00192 0.02212
F16 0.15873 -0.02970 -0.29328
F17 0.00249 -0.00732 0.00911
F18 -0.03207 0.08719 -0.05008
F19 0.00659 0.00390 0.00758
F20 -0.07099 -0.03372 -0.06127
V1 0.05889 -0.19491 0.67092
V2 -0.00688 0.00226 -0.07064
Cr1 -0.00276 0.00993 -0.05711
Ge1 0.04195 -0.04820 -0.04109

Cr1 moved by 0.01500 0.00001 0.00001; energy -29709.118501
F1 -0.00162 -0.00165 -0.00012
F2 -0.00001 0.00016 0.00098
F3 0.00060 0.00049 -0.00174
F4 -0.00062 -0.00074 0.00067
F5 0.00023 -0.00050 0.00014
F6 0.00022 0.00026 0.00025
F7 0.07264 -0.09823 0.02917
F8 0.07308 -0.09489 0.02834
F9 0.19953 0.11160 0.06425
F10 0.18365 0.09989 0.05761
F11 0.06151 -0.01016 -0.09488
F12 0.06258 -0.00995 -0.09242
F13 -0.00070 0.00093 -0.00104
F14 -0.00175 0.00138 -0.00004
F15 -0.00498 0.00010 0.00567
F16 -0.00609 0.00026 0.00539
F17 -0.00280 0.00279 -0.00279
F18 -0.00241 0.00220 -0.00209
F19 -0.00440 -0.00286 -0.00402
F20 -0.00456 -0.00269 -0.00387
V1 0.01969 0.00099 0.00139
V2 0.01542 -0.00049 0.00490
Cr1 -0.65767 0.00035 0.00538
Ge1 -0.00152 0.00076 -0.00114

Cr1 moved by -0.00020 0.01500 -0.00003; energy -29709.118361
F1 -0.00047 -0.00082 0.00049
F2 0.00113 0.00097 0.00161
F3 0.00006 0.00054 -0.00032
F4 -0.00116 -0.00069 0.00211
F5 -0.00004 -0.00025 0.00034
F6 -0.00005 0.00051 0.00045
F7 -0.09330 0.20713 -0.05506
F8 -0.10522 0.22723 -0.06225
F9 0.10730 0.09025 0.03785
F10 0.10226 0.08987 0.03627
F11 -0.01077 0.02964 0.02644
F12 -0.00951 0.02875 0.02367
F13 0.00131 -0.00190 0.00023
F14 0.00027 -0.00146 0.00123
F15 0.00018 -0.00319 0.00197
F16 -0.00090 -0.00301 0.00168
F17 0.00174 -0.00070 0.00283
F18 0.00214 -0.00124 0.00354
F19 -0.00125 -0.00348 0.00012
F20 -0.00136 -0.00330 0.00025
V1 0.00080 0.01204 -0.01026
V2 -0.00340 0.01061 -0.00677
Cr1 0.01034 -0.67625 -0.00369
Ge1 -0.00010 -0.00122 -0.00273

Cr1 moved by -0.00022 -0.00241 0.01480; energy -29709.117540
F1 -0.01032 -0.00565 -0.02234
F2 -0.00867 -0.00381 -0.02121
F3 0.01263 -0.00600 -0.02380
F4 0.01141 -0.00724 -0.02143
F5 0.00128 0.00069 -0.01380
F6 0.00126 0.00139 -0.01365
F7 0.04798 -0.09810 0.06152
F8 0.04645 -0.09546 0.06305
F9 0.04615 0.02487 0.05074
F10 0.04742 0.02558 0.05264
F11 -0.09535 0.01939 0.26144
F12 -0.10770 0.02322 0.28643
F13 -0.00237 0.00445 -0.00899
F14 -0.00345 0.00494 -0.00807
F15 0.00633 -0.00004 -0.00873
F16 0.00524 0.00008 -0.00917
F17 -0.00383 0.01076 -0.00907
F18 -0.00340 0.01007 -0.00837
F19 -0.00728 -0.00409 -0.00685
F20 -0.00739 -0.00393 -0.00678
V1 0.00820 -0.00679 0.05570
V2 0.00393 -0.00842 0.05900
Cr1 0.01599 0.10334 -0.77928
Ge1 -0.00451 0.01076 0.07101

Ge1 moved by 0.01500 0.00001 0.00001; energy -29709.120651
F1 0.01675 -0.00566 0.02789
F2 0.01694 -0.00455 0.02610
F3 0.05372 -0.03259 0.00388
F4 0.04559 -0.02911 0.00995
F5 0.06213 0.11592 -0.05291
F6 0.06343 0.11460 -0.05188
F7 0.00045 -0.00066 0.00058
F8 0.00024 -0.00038 0.00061
F9 0.00076 0.00033 0.00067
F10 0.00055 0.00031 0.00079
F11 -0.00022 0.00029 0.00039
F12 -0.00043 0.00031 0.00121
F13 -0.00925 0.00403 -0.00121
F14 -0.01039 0.00466 -0.00034
F15 -0.00868 -0.00145 0.00668
F16 -0.00985 -0.00129 0.00640
F17 -0.00650 -0.00013 0.00420
F18 -0.00596 -0.00083 0.00485
F19 -0.00463 -0.00040 0.00493
F20 -0.00463 -0.00017 0.00502
V1 0.08808 0.00696 -0.04144
V2 0.08427 0.00540 -0.03856
Cr1 -0.00152 -0.00014 -0.00455
Ge1 -0.37084 -0.17544 0.08673

Ge1 moved by -0.00020 0.01500 -0.00003; energy -29709.118220
F1 0.00985 0.02105 0.00816
F2 0.01181 0.02307 0.01009
F3 -0.02610 0.04120 -0.00552
F4 -0.02999 0.04102 -0.00174
F5 0.11978 0.28610 -0.11878
F6 0.10907 0.26719 -0.10777
F7 -0.00041 0.00091 -0.00132
F8 -0.00062 0.00120 -0.00130
F9 -0.00075 -0.00046 -0.00120
F10 -0.00097 -0.00048 -0.00108
F11 0.00110 0.00003 -0.00325
F12 0.00088 0.00005 -0.00242
F13 0.00276 -0.00918 -0.00075
F14 0.00152 -0.00838 -0.00001
F15 0.00565 0.00000 -0.00762
F16 0.00448 0.00016 -0.00792
F17 -0.00436 0.00784 -0.00626
F18 -0.00387 0.00720 -0.00560
F19 -0.00255 -0.00388 -0.00465
F20 -0.00252 -0.00359 -0.00453
V1 -0.01041 0.01420 0.04964
V2 -0.01450 0.01326 0.05279
Cr1 0.00078 -0.00119 0.01065
Ge1 -0.17065 -0.69730 0.15038

Ge1 moved by -0.00022 -0.00241 0.01480; energy -29709.119366
F1 0.02063 -0.00807 0.09295
F2 0.01668 -0.00811 0.08573
F3 -0.03184 0.01523 0.04212
F4 -0.03366 0.01435 0.04438
F5 -0.07007 -0.16070 0.10276
F6 -0.07311 -0.16662 0.10282
F7 -0.00203 0.00460 -0.00674
F8 -0.00226 0.00491 -0.00675
F9 -0.00386 -0.00241 -0.00639
F10 -0.00410 -0.00245 -0.00630
F11 0.00684 -0.00104 -0.02092
F12 0.00658 -0.00101 -0.01988
F13 0.00067 -0.00839 0.00168
F14 -0.00044 -0.00793 0.00265
F15 0.00521 -0.00418 -0.01586
F16 0.00396 -0.00405 -0.01603
F17 -0.00300 0.00080 -0.00776
F18 -0.00238 -0.00011 -0.00696
F19 -0.00901 -0.00631 -0.00439
F20 -0.00894 -0.00603 -0.00417
V1 0.03515 0.04417 0.03959
V2 0.03099 0.04232 0.04334
Cr1 -0.00128 -0.00239 0.06890
Ge1 0.11927 0.26342 -0.50478
```

The force constants are Φ(iα, jβ) = −ΔF(jβ)/Δu(iα), with the forces at rest taken off. In the first cell the force on F1 changes by -0.12989 eV/Å along its shift, so its spring that way is 0.12989/0.015 = 8.659 eV/Å² from this one sense. The two senses are averaged, and symmetry supplies the other atoms.

An exact Φ is symmetric, and each row sums to zero over the atoms, since moving the whole crystal costs nothing. The raw one is asymmetric by 0.0027 eV/Å² in root mean square and 0.05 at most, and its sums miss zero by up to 0.00068. Both faults were taken out. That repair, weighted by the masses and applied to a mode's eigenvector, measures the mode's noise, which is taken as no less than the root-mean-square asymmetry divided by the mode's mean mass, weighted by the squared displacements. For the lowest mode its size is 0.00011 eV/Å²/amu, which is worth 521.47 × √0.00011 = 5.5 cm⁻¹. A mode whose frequency is under its own noise can't be told from zero.

Each site's own block of Φ gives the springs that hold it when all other atoms stand still, and the frequencies at which it would rattle alone:

| Site | Atoms | Principal springs (eV/Å²) | Lone frequencies (cm⁻¹) |
| --- | --- | --- | --- |
| F1 | 2 | 3.87 7.25 16.52 | 235 322 486 |
| F3 | 2 | 4.39 7.83 16.71 | 251 335 489 |
| F5 | 2 | 3.79 4.28 29.71 | 233 247 652 |
| F7 | 2 | 4.15 4.37 26.03 | 244 250 610 |
| F9 | 2 | 4.09 4.40 25.95 | 242 251 610 |
| F11 | 2 | 4.10 4.41 27.23 | 242 251 624 |
| F13 | 2 | 3.04 3.78 30.89 | 209 233 665 |
| F15 | 2 | 2.86 3.74 31.34 | 202 231 670 |
| F17 | 2 | 3.30 4.05 27.56 | 217 241 628 |
| F19 | 2 | 3.31 3.37 32.13 | 218 220 678 |
| V1 | 2 | 36.83 41.21 54.07 | 443 469 537 |
| Cr1 | 1 | 43.82 45.07 52.73 | 479 486 525 |
| Ge1 | 1 | 19.46 27.20 57.08 | 270 319 462 |

### The modes

Dividing Φ by the square roots of the two masses gives the dynamical matrix, whose eigenvalues are the squared frequencies. Three are the crystal's rigid translations, which leaves 69 optical modes. The matrix was first split by the point group's representations, so that each mode has a label however close two frequencies lie. By symmetry the optical modes are 33Ag, allowed in Raman spectra alone; 36Au, allowed in infrared spectra alone.

For the highest mode the eigenvalue is 2.4829 eV/Å²/amu, and 521.47 × √2.4829 = 821.7 cm⁻¹. These are transverse frequencies, without the field of a long polar wave. The number of atoms that take part is the inverse of the sum of the squares of their shares of the kinetic energy.

| Mode | cm⁻¹ | THz | Symmetry | Allowed in | Atoms taking part | Kinetic energy and motion |
| --- | --- | --- | --- | --- | --- | --- |
| 1 | 47.1 | 1.41 | Au | infrared | 10.3 | F 66%, Cr 22% |
| 2 | 56.7 | 1.70 | Au | infrared | 11.6 | F 67%, Cr 19% |
| 3 | 60.8 | 1.82 | Ag | Raman | 13.7 | F 77%, V 23% |
| 4 | 71.6 | 2.15 | Au | infrared | 11.0 | F 67%, Cr 22% |
| 5 | 76.5 | 2.29 | Ag | Raman | 10.2 | F 93% |
| 6 | 80.1 | 2.40 | Ag | Raman | 14.1 | F 96% |
| 7 | 90.6 | 2.72 | Ag | Raman | 15.8 | F 89% |
| 8 | 91.9 | 2.76 | Au | infrared | 15.5 | F 75% |
| 9 | 99.5 | 2.98 | Ag | Raman | 7.7 | F 96% |
| 10 | 103.7 | 3.11 | Ag | Raman | 12.5 | F 88% |
| 11 | 108.8 | 3.26 | Au | infrared | 9.8 | F 92% |
| 12 | 114.3 | 3.43 | Ag | Raman | 19.1 | F 88% |
| 13 | 120.5 | 3.61 | Au | infrared | 12.9 | F 90% |
| 14 | 134.8 | 4.04 | Ag | Raman | 8.4 | F 93% |
| 15 | 143.9 | 4.31 | Ag | Raman | 12.1 | F 95% |
| 16 | 151.4 | 4.54 | Au | infrared | 16.1 | F 85% |
| 17 | 155.5 | 4.66 | Ag | Raman | 14.5 | F 96% |
| 18 | 161.4 | 4.84 | Au | infrared | 10.6 | F 79% |
| 19 | 172.2 | 5.16 | Au | infrared | 7.0 | F 98% |
| 20 | 176.4 | 5.29 | Au | infrared | 5.4 | F 98% |
| 21 | 179.1 | 5.37 | Au | infrared | 15.6 | F 96% |
| 22 | 187.2 | 5.61 | Au | infrared | 7.8 | F 97% |
| 23 | 193.7 | 5.81 | Ag | Raman | 6.4 | F 93% |
| 24 | 196.1 | 5.88 | Au | infrared | 9.8 | F 80%, Ge 16% |
| 25 | 209.3 | 6.27 | Au | infrared | 9.9 | F 67%, Ge 20% |
| 26 | 214.7 | 6.44 | Ag | Raman | 10.9 | F 93% |
| 27 | 221.3 | 6.64 | Ag | Raman | 12.0 | F 74%, V 26% |
| 28 | 235.8 | 7.07 | Au | infrared | 13.1 | F 77%, Ge 16% |
| 29 | 253.3 | 7.59 | Ag | Raman | 11.2 | F 87% |
| 30 | 268.0 | 8.04 | Au | infrared | 12.0 | F 78% |
| 31 | 276.0 | 8.27 | Ag | Raman | 11.3 | F 100% |
| 32 | 281.0 | 8.42 | Au | infrared | 13.2 | F 88% |
| 33 | 287.5 | 8.62 | Au | infrared | 10.7 | F 87% |
| 34 | 307.9 | 9.23 | Au | infrared | 12.7 | F 65%, V 18%, Ge 16% |
| 35 | 311.9 | 9.35 | Ag | Raman | 10.0 | F 83%, V 17% |
| 36 | 315.0 | 9.44 | Au | infrared | 13.1 | F 79% |
| 37 | 316.4 | 9.49 | Ag | Raman | 9.7 | F 77%, V 23% |
| 38 | 332.0 | 9.95 | Au | infrared | 5.8 | F 69%, Cr 31% |
| 39 | 338.0 | 10.13 | Au | infrared | 6.4 | F 72%, Cr 27% |
| 40 | 338.4 | 10.15 | Ag | Raman | 8.6 | F 92% |
| 41 | 343.1 | 10.29 | Au | infrared | 20.4 | F 81% |
| 42 | 349.0 | 10.46 | Au | infrared | 12.5 | F 79%, Cr 16% |
| 43 | 367.6 | 11.02 | Ag | Raman | 12.3 | F 100% |
| 44 | 368.4 | 11.05 | Ag | Raman | 10.9 | F 100% |
| 45 | 369.2 | 11.07 | Au | infrared | 6.9 | F 61%, Ge 29% |
| 46 | 370.2 | 11.10 | Ag | Raman | 4.9 | F 100% |
| 47 | 375.5 | 11.26 | Ag | Raman | 5.8 | F 100% |
| 48 | 379.7 | 11.38 | Ag | Raman | 6.6 | F 98% |
| 49 | 401.2 | 12.03 | Au | infrared | 6.4 | F 79%, Ge 18% |
| 50 | 434.0 | 13.01 | Ag | Raman | 5.0 | F 99%; stretches Ge–F |
| 51 | 494.0 | 14.81 | Au | infrared | 5.4 | F 96%; stretches Ge–F |
| 52 | 524.5 | 15.72 | Ag | Raman | 6.7 | F 99%; stretches Ge–F and V–F |
| 53 | 527.7 | 15.82 | Au | infrared | 6.1 | F 90%; stretches Ge–F |
| 54 | 589.9 | 17.68 | Ag | Raman | 4.0 | F 100% |
| 55 | 600.1 | 17.99 | Ag | Raman | 4.2 | F 100% |
| 56 | 675.8 | 20.26 | Ag | Raman | 4.2 | F 99%; stretches Ge–F |
| 57 | 694.7 | 20.83 | Au | infrared | 4.5 | F 92%; stretches V–F |
| 58 | 702.2 | 21.05 | Ag | Raman | 7.5 | F 94%; stretches V–F |
| 59 | 704.6 | 21.12 | Ag | Raman | 6.1 | F 100% |
| 60 | 722.2 | 21.65 | Au | infrared | 4.3 | F 63%, Cr 36% |
| 61 | 727.6 | 21.81 | Au | infrared | 3.7 | F 62%, Cr 37% |
| 62 | 754.6 | 22.62 | Au | infrared | 8.5 | F 69%; stretches V–F |
| 63 | 766.3 | 22.97 | Ag | Raman | 6.7 | F 70%, V 30%; stretches V–F |
| 64 | 770.1 | 23.09 | Au | infrared | 10.6 | F 65%, V 22%; stretches V–F |
| 65 | 777.4 | 23.31 | Au | infrared | 4.6 | F 71%, Ge 25%; stretches Ge–F |
| 66 | 780.4 | 23.40 | Au | infrared | 8.0 | F 71%, V 25%; stretches V–F |
| 67 | 780.8 | 23.41 | Ag | Raman | 7.7 | F 72%, V 28%; stretches V–F |
| 68 | 803.0 | 24.07 | Au | infrared | 11.6 | F 60%, V 24%; stretches V–F |
| 69 | 821.7 | 24.63 | Ag | Raman | 7.7 | F 63%, V 37%; stretches V–F |

The eigenvectors of the lowest and highest modes follow, weighted by mass and of unit length, with one partner of any degenerate set:

| Atom | 47 cm⁻¹ (Au) | 57 cm⁻¹ (Au) | 61 cm⁻¹ (Ag) | 803 cm⁻¹ (Au) | 822 cm⁻¹ (Ag) |
| --- | --- | --- | --- | --- | --- |
| F1 | -0.095 0.060 0.007 | 0.059 0.131 -0.036 | -0.010 -0.136 0.036 | -0.007 -0.006 -0.018 | 0.018 0.013 0.037 |
| F2 | -0.095 0.060 0.007 | 0.059 0.131 -0.036 | 0.010 0.136 -0.036 | -0.007 -0.006 -0.018 | -0.018 -0.013 -0.037 |
| F3 | -0.113 0.077 -0.004 | 0.067 0.154 -0.015 | 0.017 0.048 -0.030 | 0.005 -0.005 -0.013 | 0.008 0.001 -0.033 |
| F4 | -0.113 0.077 -0.004 | 0.067 0.154 -0.015 | -0.017 -0.048 0.030 | 0.005 -0.005 -0.013 | -0.008 -0.001 0.033 |
| F5 | -0.112 0.079 0.012 | 0.071 0.151 -0.029 | 0.020 0.044 0.118 | 0.050 0.102 -0.048 | 0.008 0.007 -0.015 |
| F6 | -0.112 0.079 0.012 | 0.071 0.151 -0.029 | -0.020 -0.044 -0.118 | 0.050 0.102 -0.048 | -0.008 -0.007 0.015 |
| F7 | 0.245 -0.143 -0.027 | -0.169 -0.238 -0.006 | -0.095 0.006 0.170 | 0.042 -0.084 0.030 | 0.005 -0.011 0.003 |
| F8 | 0.245 -0.143 -0.027 | -0.169 -0.238 -0.006 | 0.095 -0.006 -0.170 | 0.042 -0.084 0.030 | -0.005 0.011 -0.003 |
| F9 | 0.251 -0.156 -0.021 | -0.146 -0.229 0.012 | 0.022 -0.023 -0.020 | 0.077 0.047 0.032 | 0.005 0.004 0.002 |
| F10 | 0.251 -0.156 -0.021 | -0.146 -0.229 0.012 | -0.022 0.023 0.020 | 0.077 0.047 0.032 | -0.005 -0.004 -0.002 |
| F11 | 0.229 -0.133 -0.036 | -0.118 -0.185 0.011 | 0.058 -0.196 0.044 | -0.107 0.026 0.256 | -0.005 0.001 0.013 |
| F12 | 0.229 -0.133 -0.036 | -0.118 -0.185 0.011 | -0.058 0.196 -0.044 | -0.107 0.026 0.256 | 0.005 -0.001 -0.013 |
| F13 | -0.116 0.062 0.059 | 0.073 0.114 0.090 | 0.030 0.139 -0.190 | -0.130 0.228 -0.159 | -0.138 0.245 -0.173 |
| F14 | -0.116 0.062 0.059 | 0.073 0.114 0.090 | -0.030 -0.139 0.190 | -0.130 0.228 -0.159 | 0.138 -0.245 0.173 |
| F15 | -0.056 -0.010 0.036 | 0.042 -0.059 0.026 | -0.062 0.287 -0.121 | 0.082 -0.016 -0.126 | 0.184 -0.038 -0.295 |
| F16 | -0.056 -0.010 0.036 | 0.042 -0.059 0.026 | 0.062 -0.287 0.121 | 0.082 -0.016 -0.126 | -0.184 0.038 0.295 |
| F17 | -0.053 0.049 -0.015 | 0.055 0.027 -0.080 | -0.025 0.220 0.053 | -0.059 0.165 -0.046 | -0.058 0.160 -0.052 |
| F18 | -0.053 0.049 -0.015 | 0.055 0.027 -0.080 | 0.025 -0.220 -0.053 | -0.059 0.165 -0.046 | 0.058 -0.160 0.052 |
| F19 | -0.083 0.051 -0.009 | 0.055 0.011 0.057 | -0.022 0.215 -0.070 | -0.162 -0.093 -0.062 | -0.174 -0.099 -0.074 |
| F20 | -0.083 0.051 -0.009 | 0.055 0.011 0.057 | 0.022 -0.215 0.070 | -0.162 -0.093 -0.062 | 0.174 0.099 0.074 |
| V1 | -0.139 0.073 0.015 | 0.076 0.078 0.026 | 0.013 -0.321 0.118 | 0.163 -0.170 0.251 | -0.113 0.155 -0.388 |
| V2 | -0.139 0.073 0.015 | 0.076 0.078 0.026 | -0.013 0.321 -0.118 | 0.163 -0.170 0.251 | 0.113 -0.155 0.388 |
| Cr1 | 0.406 -0.237 -0.047 | -0.241 -0.370 0.006 | 0.000 0.000 0.000 | -0.015 0.014 -0.382 | 0.000 0.000 0.000 |
| Ge1 | -0.208 0.145 0.013 | 0.089 0.308 -0.080 | 0.000 0.000 0.000 | -0.048 -0.100 0.061 | 0.000 0.000 0.000 |

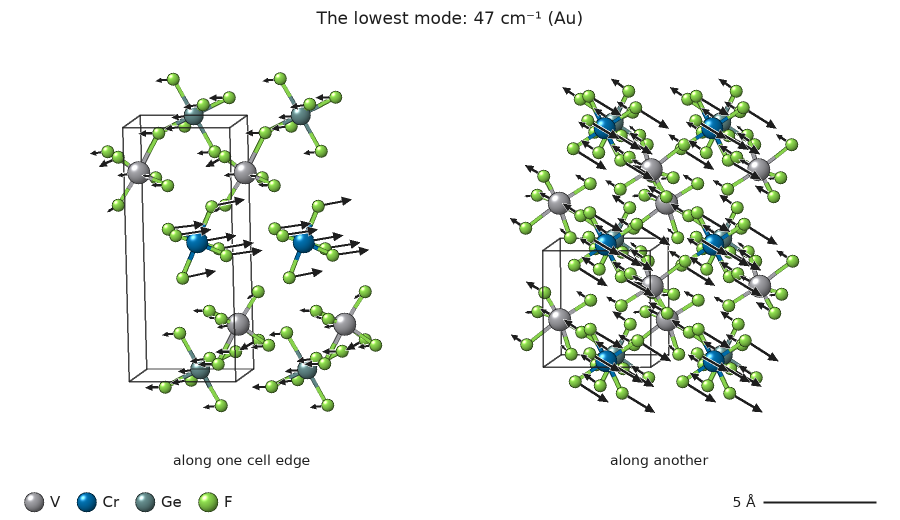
The lowest mode of polymorph S492 of V2CrGeF20, at 47 cm⁻¹ (Au). Its kinetic energy and motion: F 66%, Cr 22%. The arrows give the atoms' displacements, much enlarged and seen along two edges of the cell. Those under 15% of the largest are left out.

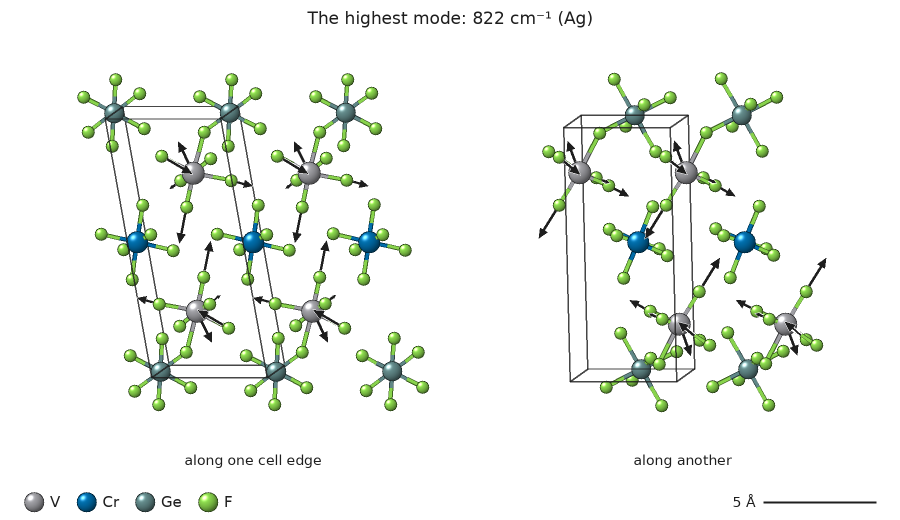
The highest mode of polymorph S492 of V2CrGeF20, at 822 cm⁻¹ (Ag). Its kinetic energy and motion: F 63%, V 37%; stretches V–F. The arrows give the atoms' displacements, much enlarged and seen along two edges of the cell. Those under 15% of the largest are left out.

### Convergence and error bars

To test the settings, a mode was frozen in, by 0.03 Å for the atom that moves most, in both senses. The table has its normal coordinate Q in Å √amu, and the returned forces projected on it, in eV/(Å √amu). The frequency is 521.47 times the root of (F₋ − F₊)/2Q.

| Mode | k-mesh | Cutoff (eV) | Q | F₊ | F₋ | cm⁻¹ |
| --- | --- | --- | --- | --- | --- | --- |
| 161 cm⁻¹ (Au) | 6×6×3 | 500 | 0.31937 | -0.030783 | 0.030783 | 161.90 |
| 161 cm⁻¹ (Au) | 9×9×4 | 500 | 0.31937 | -0.030783 | 0.030783 | 161.90 |
| 161 cm⁻¹ (Au) | 6×6×3 | 650 | 0.31937 | -0.030925 | 0.030925 | 162.27 |
| 822 cm⁻¹ (Ag) | 6×6×3 | 500 | 0.37383 | -0.940408 | 0.925322 | 823.77 |
| 822 cm⁻¹ (Ag) | 9×9×4 | 500 | 0.37383 | -0.940406 | 0.925324 | 823.77 |
| 822 cm⁻¹ (Ag) | 6×6×3 | 650 | 0.37383 | -0.937503 | 0.926655 | 823.42 |

So the mode at 161 cm⁻¹ (Au) moves by 0.00 for the finer mesh, 0.37 for the higher cutoff, 0.53 for freezing the mode in place of single atoms and 0.24 for the noise in the force constants, which add in quadrature to ±0.7 cm⁻¹.

So the mode at 822 cm⁻¹ (Ag) moves by 0.00 for the finer mesh, 0.35 for the higher cutoff, 2.08 for freezing the mode in place of single atoms and 0.09 for the noise in the force constants, which add in quadrature to ±2.2 cm⁻¹.

The error bars are numerical, and rounded up. They leave out the functional's own error, which is usually the larger, and all effects of temperature.

### Against the learned potential

The search for structures calculated the same modes in its learned interatomic potential, which is neither PET-MAD nor PET-OMat, and returned the frequencies in the last column.

| Place | DFT (cm⁻¹) | Potential (cm⁻¹) |
| --- | --- | --- |
| 1 | 47 | 41 |
| 2 | 57 | 49 |
| 3 | 61 | 54 |
| 4 | 72 | 63 |
| 5 | 76 | 65 |
| 6 | 80 | 68 |
| 7 | 91 | 81 |
| 8 | 92 | 81 |
| 9 | 100 | 89 |
| 10 | 104 | 93 |
| 11 | 109 | 100 |
| 12 | 114 | 104 |
| 13 | 120 | 114 |
| 14 | 135 | 129 |
| 15 | 144 | 139 |
| 16 | 151 | 142 |
| 17 | 155 | 147 |
| 18 | 161 | 155 |
| 19 | 172 | 158 |
| 20 | 176 | 160 |
| 21 | 179 | 169 |
| 22 | 187 | 184 |
| 23 | 194 | 191 |
| 24 | 196 | 197 |
| 25 | 209 | 213 |
| 26 | 215 | 216 |
| 27 | 221 | 229 |
| 28 | 236 | 239 |
| 29 | 253 | 254 |
| 30 | 268 | 273 |
| 31 | 276 | 277 |
| 32 | 281 | 283 |
| 33 | 287 | 288 |
| 34 | 308 | 313 |
| 35 | 312 | 316 |
| 36 | 315 | 318 |
| 37 | 316 | 320 |
| 38 | 332 | 323 |
| 39 | 338 | 325 |
| 40 | 338 | 335 |
| 41 | 343 | 341 |
| 42 | 349 | 350 |
| 43 | 368 | 361 |
| 44 | 368 | 362 |
| 45 | 369 | 367 |
| 46 | 370 | 373 |
| 47 | 375 | 375 |
| 48 | 380 | 383 |
| 49 | 401 | 407 |
| 50 | 434 | 446 |
| 51 | 494 | 513 |
| 52 | 525 | 540 |
| 53 | 528 | 544 |
| 54 | 590 | 578 |
| 55 | 600 | 591 |
| 56 | 676 | 678 |
| 57 | 695 | 690 |
| 58 | 702 | 704 |
| 59 | 705 | 715 |
| 60 | 722 | 720 |
| 61 | 728 | 728 |
| 62 | 755 | 759 |
| 63 | 766 | 779 |
| 64 | 770 | 780 |
| 65 | 777 | 795 |
| 66 | 780 | 797 |
| 67 | 781 | 798 |
| 68 | 803 | 818 |
| 69 | 822 | 842 |

Paired in order of frequency, the learned potential's 69 optical modes differ from DFT's by 9 cm⁻¹ in root mean square, and by 20 at most. Above 100 cm⁻¹ the potential is 0.3% higher at the median. Its lowest is 41 cm⁻¹ and its highest 842. Each method is on its own relaxed cell.

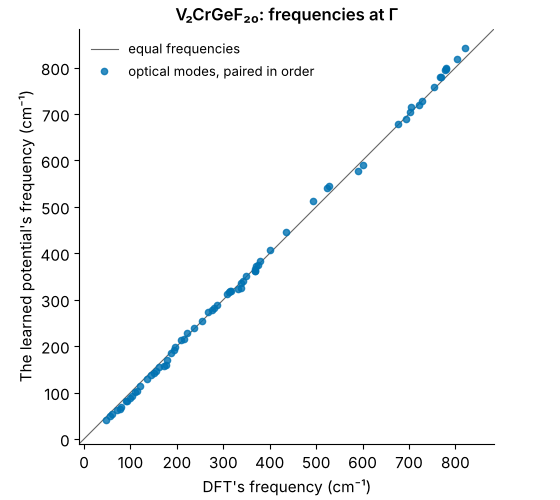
The optical frequencies at Γ of polymorph S492 of V2CrGeF20, in the learned potential against DFT, paired in order of frequency and not by symmetry. An imaginary frequency is drawn as negative.


```
Our DFT code, r²SCAN+rVV10, a relaxation of the cell and the atoms: 24 atoms (P-1 at rest), 6×6×3 k-points, 500 eV, 20 s on one NVIDIA GB200 GPU
Our DFT code, r²SCAN+rVV10, the forces and stress at rest: 24 atoms (P-1 at rest), 6×6×3 k-points, 500 eV, 6 s on one NVIDIA GB200 GPU
Our DFT code, r²SCAN+rVV10, the forces of a displaced cell: 24 atoms (P-1 at rest), 6×6×3 k-points, 500 eV, 4 s (median of 72 runs) on one NVIDIA GB200 GPU
Our DFT code, r²SCAN+rVV10, the forces of a frozen mode: 24 atoms (P-1 at rest), 6×6×3 k-points, 500 eV, 4 s (median of 4 runs) on one NVIDIA GB200 GPU
Our DFT code, r²SCAN+rVV10, the forces of a frozen mode: 24 atoms (P-1 at rest), 9×9×4 k-points, 500 eV, 6 s (median of 4 runs) on one NVIDIA GB200 GPU
Our DFT code, r²SCAN+rVV10, the forces of a frozen mode: 24 atoms (P-1 at rest), 6×6×3 k-points, 650 eV, 4 s (median of 4 runs) on one NVIDIA GB200 GPU
```

### Limits

Only Γ was calculated, so these modes say nothing of distortions that enlarge the cell. They are harmonic, at 0 K.

## Permittivity and Born charges: polymorph S492 of V2CrGeF20

### The electrons' response

A steady field polarises the electrons while the nuclei stay where they are. Density-functional perturbation theory gives that response, local fields included, here in r²SCAN in our DFT code, starting from a mesh of 5×5×2 k-points. The cell is the one that was relaxed for the vibrations, in r²SCAN+rVV10, and the axes are its Cartesian ones. The gap in this run is 1.22 eV.

It printed the following, with the sites numbered from 0 in the order F1, F2, F3, F4, F5, F6, F7, F8, F9, F10, F11, F12, F13, F14, F15, F16, F17, F18, F19, F20, V1, V2, Cr1, Ge1.

```
  ε∞ (high-frequency dielectric tensor):
        2.752754    -0.026827     0.008166
       -0.026827     2.647200    -0.015354
        0.008166    -0.015354     2.725358
  Born effective charges Z* (e; rows j = field, columns β = displacement):
    site 0:
        -1.56383   -0.48574   -0.79189
        -0.44880   -0.73655   -0.40706
        -0.70647   -0.39993   -1.39408
    site 1:
        -1.56383   -0.48574   -0.79189
        -0.44880   -0.73655   -0.40706
        -0.70647   -0.39993   -1.39408
    site 2:
        -1.39062    0.43375    0.76300
         0.35663   -0.72173   -0.37777
         0.84711   -0.48912   -1.57874
    site 3:
        -1.39062    0.43375    0.76300
         0.35663   -0.72173   -0.37777
         0.84711   -0.48912   -1.57874
    site 4:
        -0.85476   -0.10560   -0.00724
        -0.08493   -0.96135    0.06702
         0.10168    0.04280   -0.86911
    site 5:
        -0.85476   -0.10560   -0.00724
        -0.08493   -0.96135    0.06702
         0.10168    0.04280   -0.86911
    site 6:
        -0.58542    0.46498   -0.15558
         0.43807   -1.27353    0.29126
        -0.15141    0.32002   -0.44589
    site 7:
        -0.58542    0.46498   -0.15558
         0.43807   -1.27353    0.29126
        -0.15141    0.32002   -0.44589
    site 8:
        -1.26326   -0.50907   -0.30204
        -0.44308   -0.62610   -0.16194
        -0.28062   -0.16714   -0.42747
    site 9:
        -1.26326   -0.50907   -0.30204
        -0.44308   -0.62610   -0.16194
        -0.28062   -0.16714   -0.42747
    site 10:
        -0.54138    0.01873    0.39367
         0.01884   -0.34673   -0.05447
         0.42902   -0.07367   -1.28437
    site 11:
        -0.54138    0.01873    0.39367
         0.01884   -0.34673   -0.05447
         0.42902   -0.07367   -1.28437
    site 12:
        -0.59657    0.39215   -0.20462
         0.43040   -1.12802    0.44805
        -0.23591    0.40840   -0.63415
    site 13:
        -0.59657    0.39215   -0.20462
         0.43040   -1.12802    0.44805
        -0.23591    0.40840   -0.63415
    site 14:
        -0.84799    0.05279    0.70198
         0.06942   -0.37403   -0.14257
         0.65770   -0.11887   -1.37746
    site 15:
        -0.84799    0.05279    0.70198
         0.06942   -0.37403   -0.14257
         0.65770   -0.11887   -1.37746
    site 16:
        -0.56510    0.40598   -0.12655
         0.34765   -1.38616    0.31759
        -0.18211    0.50483   -0.62018
    site 17:
        -0.56510    0.40598   -0.12655
         0.34765   -1.38616    0.31759
        -0.18211    0.50483   -0.62018
    site 18:
        -1.29937   -0.51456   -0.31527
        -0.55499   -0.62139   -0.21208
        -0.41292   -0.26080   -0.49866
    site 19:
        -1.29937   -0.51456   -0.31527
        -0.55499   -0.62139   -0.21208
        -0.41292   -0.26080   -0.49866
    site 20:
         4.79815    0.00371   -0.31438
        -0.02194    4.25643   -0.04451
         0.14333   -0.11568    4.65703
    site 21:
         4.79815    0.00371   -0.31438
        -0.02194    4.25643   -0.04451
         0.14333   -0.11568    4.65703
    site 22:
         4.80004    0.05488    0.12511
        -0.03393    4.52129   -0.14764
         0.00811   -0.14482    4.44802
    site 23:
         4.62024   -0.36910    0.59275
        -0.18064    3.31703    0.70059
        -0.42692    0.84312    4.49815
  Z* charge neutrality: 1.117e-2 e pre-enforcement
  solved inside a basis spanned on kpoints, on 6×6×2 k-points, taken by the longest dipole's decay: ε∞ is read to err by 1.2e-2, Z* by 8.4e-2 e
```

From the change between its meshes, our DFT code puts the error of ε∞ at 0.012 and that of the charges at 0.084 e.

The principal values of the electronic permittivity ε∞ are 2.639, 2.724 and 2.763, with a mean of 2.708. Their square roots, 1.624, 1.650 and 1.662, are the refractive indices well below the gap and above the vibrations.

### Born charges

A Born charge Z*(αβ) is the dipole along α that appears for each Å that the atom moves along β, which is also the force along β in a field along α. The charges have to sum to zero over the cell. Our DFT code's raw ones missed that by 0.011 e, which it took off itself. The printed tensors come to the following in e, for one atom of each site:

| Site | Atoms | Mean | Principal values of the symmetric part |
| --- | --- | --- | --- |
| F1 | 2 | -1.231 | -2.45 -0.73 -0.51 |
| F3 | 2 | -1.230 | -2.49 -0.67 -0.53 |
| F5 | 2 | -0.895 | -1.05 -0.84 -0.80 |
| F7 | 2 | -0.768 | -1.60 -0.36 -0.34 |
| F9 | 2 | -0.772 | -1.61 -0.37 -0.33 |
| F11 | 2 | -0.724 | -1.47 -0.36 -0.34 |
| F13 | 2 | -0.786 | -1.59 -0.40 -0.37 |
| F15 | 2 | -0.866 | -1.86 -0.40 -0.35 |
| F17 | 2 | -0.857 | -1.71 -0.44 -0.42 |
| F19 | 2 | -0.806 | -1.74 -0.37 -0.31 |
| V1 | 2 | 4.571 | 4.24 4.63 4.84 |
| Cr1 | 1 | 4.590 | 4.33 4.63 4.81 |
| Ge1 | 1 | 4.145 | 2.89 4.66 4.89 |

The mean Born charges are -0.89 on F (nominally -1), +4.57 on V (nominally +5), +4.59 on Cr (nominally +6) and +4.15 on Ge (nominally +4). A Born charge differs from the ion's own charge because electrons shift along the bonds as their lengths change. The nominal charges are only those assumed for the formula, and needn't be the ions' own.

### The lattice's part

In a slow field the ions move too, along the modes that were calculated for the vibrations at Γ. A mode with the mass-weighted eigenvector e has the dipole p(α) = Σ Z*(αβ) e(β)/√m, summed over the atoms, and adds 4π(e²/4πε₀) p(α) p(β)/(V ω²) to the permittivity, where e²/4πε₀ = 14.400 eV Å.

For the mode that adds most, at 161 cm⁻¹ (Au), |p|² is 0.50804 e²/amu, ω² is 0.09576 eV/Å²/amu and V is 289.24 Å³. So it adds 4π × 14.400 × 0.50804/(289.24 × 0.09576) = 3.319 to the trace, or 1.106 to the mean. All the real modes that carry a dipole follow.

| cm⁻¹ | Symmetry | Dipole p (e/√amu) | Δε xx | yy | zz | yz | xz | xy | Mean |
| --- | --- | --- | --- | --- | --- | --- | --- | --- | --- |
| 47.1 | Au | 0.0072 -0.0066 -0.0100 | 0.004 | 0.003 | 0.008 | 0.005 | -0.006 | -0.004 | 0.005 |
| 56.7 | Au | -0.0490 -0.0176 0.0040 | 0.127 | 0.016 | 0.001 | -0.004 | -0.010 | 0.046 | 0.048 |
| 71.6 | Au | -0.0184 0.0055 0.0193 | 0.011 | 0.001 | 0.012 | 0.004 | -0.012 | -0.003 | 0.008 |
| 91.9 | Au | -0.0749 -0.0310 0.0264 | 0.113 | 0.019 | 0.014 | -0.017 | -0.040 | 0.047 | 0.049 |
| 108.8 | Au | -0.1381 -0.0224 -0.0064 | 0.274 | 0.007 | 0.001 | 0.002 | 0.013 | 0.044 | 0.094 |
| 120.5 | Au | 0.2906 0.0151 -0.0223 | 0.990 | 0.003 | 0.006 | -0.004 | -0.076 | 0.052 | 0.333 |
| 151.4 | Au | -0.1926 -0.0136 -0.0186 | 0.275 | 0.001 | 0.003 | 0.002 | 0.027 | 0.019 | 0.093 |
| 161.4 | Au | 0.7115 0.0126 -0.0399 | 3.308 | 0.001 | 0.010 | -0.003 | -0.185 | 0.059 | 1.106 |
| 172.2 | Au | 0.1049 -0.0401 -0.1340 | 0.063 | 0.009 | 0.103 | 0.031 | -0.081 | -0.024 | 0.058 |
| 176.4 | Au | -0.0434 -0.0153 -0.0198 | 0.010 | 0.001 | 0.002 | 0.002 | 0.005 | 0.004 | 0.005 |
| 179.1 | Au | 0.0239 0.0500 0.1238 | 0.003 | 0.013 | 0.081 | 0.033 | 0.016 | 0.006 | 0.032 |
| 187.2 | Au | -0.0717 -0.0588 -0.1181 | 0.025 | 0.017 | 0.068 | 0.034 | 0.041 | 0.020 | 0.036 |
| 196.1 | Au | -0.0046 0.0014 0.0304 | 0.000 | 0.000 | 0.004 | 0.000 | -0.001 | 0.000 | 0.001 |
| 209.3 | Au | 0.2395 -0.0744 -0.3463 | 0.223 | 0.021 | 0.466 | 0.100 | -0.322 | -0.069 | 0.237 |
| 235.8 | Au | -0.3309 -0.0565 -0.0322 | 0.335 | 0.010 | 0.003 | 0.006 | 0.033 | 0.057 | 0.116 |
| 268.0 | Au | -0.1020 -0.3147 -0.5772 | 0.025 | 0.235 | 0.789 | 0.430 | 0.139 | 0.076 | 0.349 |
| 281.0 | Au | 0.1156 -0.1021 -0.3032 | 0.029 | 0.022 | 0.198 | 0.067 | -0.076 | -0.025 | 0.083 |
| 287.5 | Au | 0.0887 0.1576 0.0983 | 0.016 | 0.051 | 0.020 | 0.032 | 0.018 | 0.029 | 0.029 |
| 307.9 | Au | -0.0508 -0.1838 -0.1198 | 0.005 | 0.061 | 0.026 | 0.039 | 0.011 | 0.017 | 0.030 |
| 315.0 | Au | 0.1919 -0.2254 0.2244 | 0.063 | 0.087 | 0.086 | -0.087 | 0.074 | -0.074 | 0.079 |
| 332.0 | Au | 0.2912 -0.0211 -0.0439 | 0.131 | 0.001 | 0.003 | 0.001 | -0.020 | -0.009 | 0.045 |
| 338.0 | Au | -0.0616 -0.2383 0.0102 | 0.006 | 0.085 | 0.000 | -0.004 | -0.001 | 0.022 | 0.030 |
| 343.1 | Au | -0.0072 -0.0960 -0.1855 | 0.000 | 0.013 | 0.050 | 0.026 | 0.002 | 0.001 | 0.021 |
| 349.0 | Au | 0.0308 0.0905 -0.0751 | 0.001 | 0.011 | 0.008 | -0.010 | -0.003 | 0.004 | 0.007 |
| 369.2 | Au | -0.2133 0.0296 0.0205 | 0.057 | 0.001 | 0.001 | 0.001 | -0.005 | -0.008 | 0.019 |
| 401.2 | Au | -0.0641 0.1723 -0.3174 | 0.004 | 0.031 | 0.106 | -0.058 | 0.022 | -0.012 | 0.047 |
| 494.0 | Au | -0.6627 -0.0020 -0.0080 | 0.306 | 0.000 | 0.000 | 0.000 | 0.004 | 0.001 | 0.102 |
| 527.7 | Au | -0.0227 -0.3570 -0.9353 | 0.000 | 0.078 | 0.535 | 0.204 | 0.013 | 0.005 | 0.204 |
| 694.7 | Au | -0.1012 0.3978 0.3029 | 0.004 | 0.056 | 0.032 | 0.042 | -0.011 | -0.014 | 0.031 |
| 722.2 | Au | -0.9773 -0.0335 -0.0186 | 0.312 | 0.000 | 0.000 | 0.000 | 0.006 | 0.011 | 0.104 |
| 727.6 | Au | -0.0404 0.8755 -0.1641 | 0.001 | 0.246 | 0.009 | -0.046 | 0.002 | -0.011 | 0.085 |
| 754.6 | Au | 0.3184 0.2533 -0.9747 | 0.030 | 0.019 | 0.284 | -0.074 | -0.093 | 0.024 | 0.111 |
| 770.1 | Au | 0.6479 -0.1711 0.2726 | 0.120 | 0.008 | 0.021 | -0.013 | 0.051 | -0.032 | 0.050 |
| 777.4 | Au | 0.2129 0.4313 0.1399 | 0.013 | 0.052 | 0.006 | 0.017 | 0.008 | 0.026 | 0.024 |
| 780.4 | Au | 0.0752 0.6589 -0.0056 | 0.002 | 0.121 | 0.000 | -0.001 | 0.000 | 0.014 | 0.041 |
| 803.0 | Au | 0.3183 -0.4519 0.2854 | 0.027 | 0.054 | 0.021 | -0.034 | 0.024 | -0.038 | 0.034 |

With ε∞, the static permittivity is:

```
 9.664   0.232  -0.426
 0.232   4.005   0.708
-0.426   0.708   5.702
```

Its principal values are 3.73, 5.93 and 9.71, with a mean of 6.46, of which the lattice gives 58%. It is the value at fixed cell shape, harmonic and at 0 K.

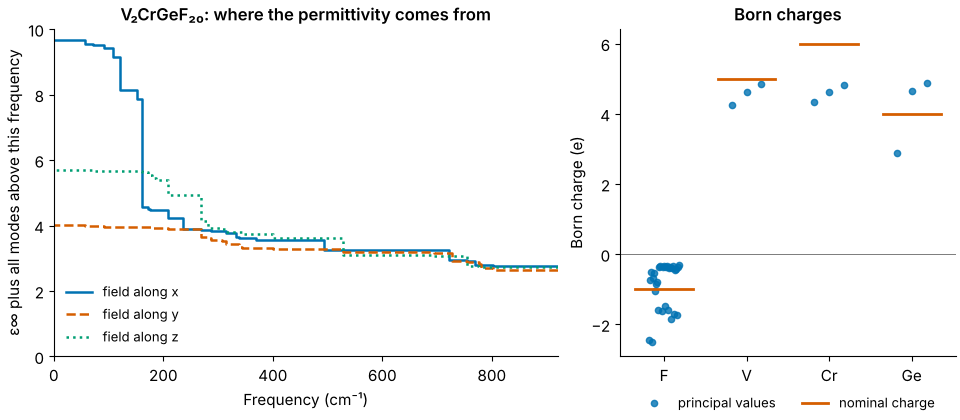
Left: the diagonal entries of the permittivity of polymorph S492 of V2CrGeF20, as ε∞ plus what each real polar mode adds, summed from the highest mode down, so that they reach the static values at zero frequency. Right: the three principal values of the Born charge of each site, by element.

### Longitudinal modes

A long longitudinal wave of polarisation carries its own field, which stiffens it. For a wave along the unit vector q, the dynamical matrix gains 4π(e²/4πε₀) (q·p)(q·p)′/(V q·ε∞·q) between any two polar modes. The table has the polar modes' frequencies in cm⁻¹, in order, without that field and for waves along each axis. A row needn't be one mode throughout, since the field mixes them.

| No field | q along x | q along y | q along z |
| --- | --- | --- | --- |
| 47.1 | 47.1 | 47.1 | 47.1 |
| 56.7 | 57.0 | 56.8 | 56.7 |
| 71.6 | 71.6 | 71.6 | 71.7 |
| 91.9 | 92.3 | 92.2 | 92.0 |
| 108.8 | 109.7 | 108.9 | 108.8 |
| 120.5 | 124.9 | 120.5 | 120.5 |
| 151.4 | 152.1 | 151.5 | 151.5 |
| 161.4 | 171.9 | 161.4 | 161.5 |
| 172.2 | 176.4 | 172.3 | 173.2 |
| 176.4 | 179.1 | 176.5 | 176.5 |
| 179.1 | 186.8 | 179.4 | 180.1 |
| 187.2 | 196.1 | 187.5 | 188.1 |
| 196.1 | 199.4 | 196.1 | 196.2 |
| 209.3 | 220.1 | 209.8 | 216.7 |
| 235.8 | 257.0 | 236.1 | 235.9 |
| 268.0 | 270.4 | 273.9 | 277.1 |
| 281.0 | 283.0 | 281.9 | 287.0 |
| 287.5 | 289.0 | 289.8 | 298.4 |
| 307.9 | 308.1 | 309.6 | 309.3 |
| 315.0 | 318.0 | 319.8 | 322.9 |
| 332.0 | 337.5 | 332.1 | 332.3 |
| 338.0 | 342.4 | 341.6 | 338.0 |
| 343.1 | 343.2 | 345.4 | 346.4 |
| 349.0 | 349.2 | 350.7 | 350.3 |
| 369.2 | 374.2 | 369.3 | 369.3 |
| 401.2 | 401.5 | 403.4 | 407.7 |
| 494.0 | 519.0 | 494.0 | 494.0 |
| 527.7 | 527.8 | 533.5 | 572.2 |
| 694.7 | 694.8 | 697.5 | 697.5 |
| 722.2 | 727.6 | 722.2 | 722.2 |
| 727.6 | 743.3 | 744.5 | 728.2 |
| 754.6 | 757.9 | 757.1 | 768.6 |
| 770.1 | 776.7 | 770.5 | 776.9 |
| 777.4 | 780.3 | 778.3 | 780.4 |
| 780.4 | 796.0 | 796.3 | 795.2 |
| 803.0 | 831.4 | 843.2 | 825.3 |

The Lyddane–Sachs–Teller relation checks the bookkeeping: the product of the squared frequencies with the field, over that without it, has to equal ε(0)/ε∞ along q. Along x the product is 3.511, and 9.664/2.753 = 3.511. Along y the product is 1.513, and 4.005/2.647 = 1.513. Along z the product is 2.092, and 5.702/2.725 = 2.092.

Over all directions the highest polar vibration reaches 851 cm⁻¹, against 803 without the field.

### Error bars

The response was calculated again on the same structure in HSE06, from a mesh of 3×3×2, to see how much rests on the functional. That run printed:

```
  ε∞ (high-frequency dielectric tensor):
        2.577109    -0.022032     0.007686
       -0.022032     2.504084    -0.022671
        0.007686    -0.022671     2.536489
  Born effective charges Z* (e; rows j = field, columns β = displacement):
    site 0:
        -1.54462   -0.48072   -0.78345
        -0.45384   -0.75474   -0.41577
        -0.70902   -0.39622   -1.39896
    site 1:
        -1.54462   -0.48072   -0.78345
        -0.45384   -0.75474   -0.41577
        -0.70902   -0.39622   -1.39896
    site 2:
        -1.39016    0.43113    0.76167
         0.36525   -0.73710   -0.37949
         0.83724   -0.47830   -1.56992
    site 3:
        -1.39016    0.43113    0.76167
         0.36525   -0.73710   -0.37949
         0.83724   -0.47830   -1.56992
    site 4:
        -0.83499   -0.10580    0.00140
        -0.08648   -0.96048    0.07325
         0.08972    0.05639   -0.84473
    site 5:
        -0.83499   -0.10580    0.00140
        -0.08648   -0.96048    0.07325
         0.08972    0.05639   -0.84473
    site 6:
        -0.62262    0.50158   -0.16767
         0.46680   -1.33679    0.31399
        -0.16424    0.33974   -0.47673
    site 7:
        -0.62262    0.50158   -0.16767
         0.46680   -1.33679    0.31399
        -0.16424    0.33974   -0.47673
    site 8:
        -1.31754   -0.53427   -0.32308
        -0.48064   -0.66447   -0.17298
        -0.29652   -0.17247   -0.45594
    site 9:
        -1.31754   -0.53427   -0.32308
        -0.48064   -0.66447   -0.17298
        -0.29652   -0.17247   -0.45594
    site 10:
        -0.57264    0.02689    0.42469
         0.02047   -0.36445   -0.05559
         0.45595   -0.08251   -1.37814
    site 11:
        -0.57264    0.02689    0.42469
         0.02047   -0.36445   -0.05559
         0.45595   -0.08251   -1.37814
    site 12:
        -0.62235    0.41444   -0.22914
         0.44032   -1.17480    0.47427
        -0.26270    0.45338   -0.67351
    site 13:
        -0.62235    0.41444   -0.22914
         0.44032   -1.17480    0.47427
        -0.26270    0.45338   -0.67351
    site 14:
        -0.86364    0.05771    0.70834
         0.06388   -0.38336   -0.12799
         0.65698   -0.12193   -1.38975
    site 15:
        -0.86364    0.05771    0.70834
         0.06388   -0.38336   -0.12799
         0.65698   -0.12193   -1.38975
    site 16:
        -0.57283    0.40565   -0.11910
         0.36349   -1.44743    0.32359
        -0.15923    0.46073   -0.61260
    site 17:
        -0.57283    0.40565   -0.11910
         0.36349   -1.44743    0.32359
        -0.15923    0.46073   -0.61260
    site 18:
        -1.34119   -0.53330   -0.33491
        -0.55149   -0.64181   -0.20947
        -0.39023   -0.24708   -0.50071
    site 19:
        -1.34119   -0.53330   -0.33491
        -0.55149   -0.64181   -0.20947
        -0.39023   -0.24708   -0.50071
    site 20:
         4.87548   -0.01234   -0.26534
        -0.05018    4.40651   -0.08731
         0.13000   -0.12089    4.71344
    site 21:
         4.87548   -0.01234   -0.26534
        -0.05018    4.40651   -0.08731
         0.13000   -0.12089    4.71344
    site 22:
         5.03323    0.01266    0.12174
        -0.01541    4.74591   -0.16020
         0.01016   -0.15408    4.70744
    site 23:
         4.58096   -0.35461    0.53146
        -0.17973    3.37193    0.68720
        -0.38605    0.77240    4.46770
  Z* charge neutrality: 1.569e-1 e pre-enforcement
  solved inside a basis spanned on kpoints, on 4×4×2 k-points, taken by the longest dipole's decay: ε∞ is read to err by 1.9e-2, Z* by 1.6e-1 e
```

Its mean ε∞ is 2.5392, and its Born charges differ from the first run's by at most 0.260 e. Our DFT code puts this run's own error in ε∞ at 0.019.

The mean of ε∞ is 2.71 ± 0.02. Worked out again, it changes by 0.012 with ε∞ raised by the program's estimate of its error. With the field's response in HSE06 instead it is 2.54, which the error bar leaves out.

The mean static permittivity is 6.46 ± 0.14. Worked out again, it changes by 0.038 with every frequency raised by 0.40%, as the tests moved the first frozen mode, with its noise added in quadrature; by 0.132 with the Born charges raised by the program's estimate of their error; by 0.012 with ε∞ raised by the program's estimate of its error. In quadrature those give 0.138. With the field's response in HSE06 instead it is 6.31, which the error bar leaves out.

The error bars are numerical, and rounded up. They leave out the functional's own error, which is usually the larger, and all effects of temperature.


```
Our DFT code, r²SCAN, ε∞ and the Born charges: 24 atoms (P-1 at rest), 5×5×2 k-points, 500 eV, 46 s on one NVIDIA GB200 GPU
Our DFT code, HSE06, ε∞ and the Born charges: 24 atoms (P-1 at rest), 3×3×2 k-points, 500 eV, 6.4 min on one NVIDIA GB200 GPU
```

### Limits

The static value is harmonic, at 0 K and fixed cell shape, and leaves out any conduction by ions or electrons. The gap in r²SCAN is 1.22 eV. Such functionals usually make gaps too narrow, which makes ε∞ too high. At a narrow gap ε∞ converges slowly with the k-points, and our DFT code's own estimate of that error, on which the error bars rest, can be too small.

## Infrared spectrum and reflectivity: polymorph S492 of V2CrGeF20

### The lines

A vibration absorbs infrared light if it moves charge. Its dipole p is the sum over the atoms of the Born charge times the mass-weighted eigenvector over the root of the mass. The modes are from r²SCAN+rVV10 and the Born charges from r²SCAN, both in our DFT code. A line's strength, averaged over directions, is 974.88 |p|² in km/mol of cells, with p in e/√amu. For the strongest, at 755 cm⁻¹ (Au), that is 974.88 × 1.11568 = 1087.7 km/mol, and the cell holds one formula unit.

| cm⁻¹ | µm | Symmetry | Strength (km/mol per formula unit) | Share of all (%) | Share along x, y, z (%) | Kinetic energy and motion |
| --- | --- | --- | --- | --- | --- | --- |
| 47.1 | 212.4 | Au | 0.191 | 0.0 | 26 22 51 | F 66%, Cr 22% |
| 56.7 | 176.4 | Au | 2.66 | 0.0 | 88 11 1 | F 67%, Cr 19% |
| 71.6 | 139.7 | Au | 0.723 | 0.0 | 46 4 50 | F 67%, Cr 22% |
| 91.9 | 108.8 | Au | 7.10 | 0.1 | 77 13 10 | F 75% |
| 108.8 | 91.9 | Au | 19.1 | 0.2 | 97 3 0 | F 92% |
| 120.5 | 83.0 | Au | 83.0 | 1.0 | 99 0 1 | F 90% |
| 151.4 | 66.0 | Au | 36.7 | 0.4 | 99 0 1 | F 85% |
| 161.4 | 62.0 | Au | 495 | 6.1 | 100 0 0 | F 79% |
| 172.2 | 58.1 | Au | 29.8 | 0.4 | 36 5 59 | F 98% |
| 176.4 | 56.7 | Au | 2.45 | 0.0 | 75 9 16 | F 98% |
| 179.1 | 55.8 | Au | 17.9 | 0.2 | 3 14 83 | F 96% |
| 187.2 | 53.4 | Au | 22.0 | 0.3 | 23 15 62 | F 97% |
| 196.1 | 51.0 | Au | 0.922 | 0.0 | 2 0 98 | F 80%, Ge 16% |
| 209.3 | 47.8 | Au | 178 | 2.2 | 31 3 66 | F 67%, Ge 20% |
| 235.8 | 42.4 | Au | 111 | 1.4 | 96 3 1 | F 77%, Ge 16% |
| 268.0 | 37.3 | Au | 432 | 5.3 | 2 22 75 | F 78% |
| 281.0 | 35.6 | Au | 113 | 1.4 | 12 9 79 | F 88% |
| 287.5 | 34.8 | Au | 41.3 | 0.5 | 19 59 23 | F 87% |
| 307.9 | 32.5 | Au | 49.4 | 0.6 | 5 67 28 | F 65%, V 18%, Ge 16% |
| 315.0 | 31.7 | Au | 135 | 1.6 | 27 37 37 | F 79% |
| 332.0 | 30.1 | Au | 85.0 | 1.0 | 97 1 2 | F 69%, Cr 31% |
| 338.0 | 29.6 | Au | 59.2 | 0.7 | 6 94 0 | F 72%, Cr 27% |
| 343.1 | 29.1 | Au | 42.6 | 0.5 | 0 21 79 | F 81% |
| 349.0 | 28.7 | Au | 14.4 | 0.2 | 6 55 38 | F 79%, Cr 16% |
| 369.2 | 27.1 | Au | 45.6 | 0.6 | 97 2 1 | F 61%, Ge 29% |
| 401.2 | 24.9 | Au | 131 | 1.6 | 3 22 75 | F 79%, Ge 18% |
| 494.0 | 20.2 | Au | 428 | 5.2 | 100 0 0 | F 96%; stretches Ge–F |
| 527.7 | 19.0 | Au | 978 | 12.0 | 0 13 87 | F 90%; stretches Ge–F |
| 694.7 | 14.4 | Au | 254 | 3.1 | 4 61 35 | F 92%; stretches V–F |
| 722.2 | 13.8 | Au | 933 | 11.4 | 100 0 0 | F 63%, Cr 36% |
| 727.6 | 13.7 | Au | 775 | 9.5 | 0 96 3 | F 62%, Cr 37% |
| 754.6 | 13.3 | Au | 1088 | 13.3 | 9 6 85 | F 69%; stretches V–F |
| 770.1 | 13.0 | Au | 510 | 6.2 | 80 6 14 | F 65%, V 22%; stretches V–F |
| 777.4 | 12.9 | Au | 245 | 3.0 | 18 74 8 | F 71%, Ge 25%; stretches Ge–F |
| 780.4 | 12.8 | Au | 429 | 5.2 | 1 99 0 | F 71%, V 25%; stretches V–F |
| 803.0 | 12.5 | Au | 377 | 4.6 | 26 53 21 | F 60%, V 24%; stretches V–F |

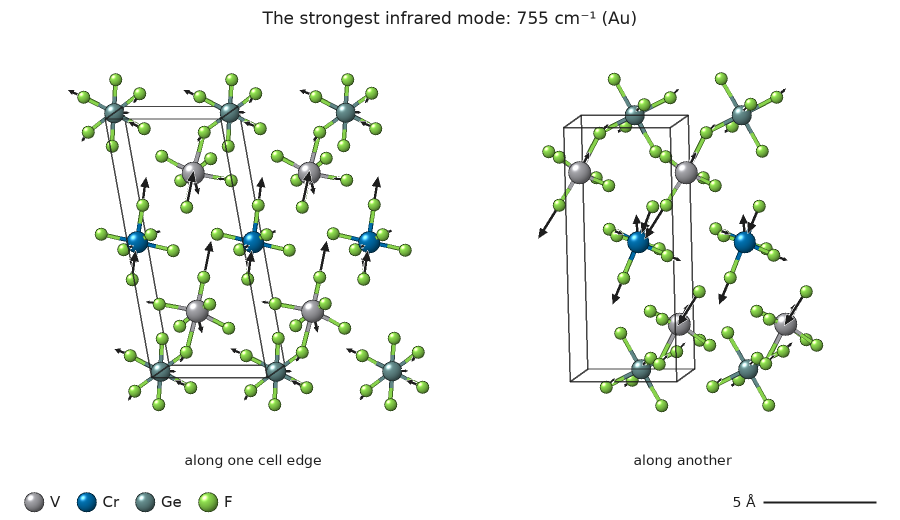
The strongest infrared mode of polymorph S492 of V2CrGeF20, at 755 cm⁻¹ (Au). Its kinetic energy and motion: F 69%; stretches V–F. The arrows give the atoms' displacements, much enlarged and seen along two edges of the cell. Those under 15% of the largest are left out.

### The spectrum

A line's oscillator tensor is S(αβ) = 4π(e²/4πε₀) p(α) p(β)/V, with e²/4πε₀ = 14.400 eV Å and V = 289.24 Å³, times 521.47² to put it in cm⁻². With ε∞, from the permittivity's run, in the last row:

| cm⁻¹ | S xx | yy | zz | yz | xz | xy |
| --- | --- | --- | --- | --- | --- | --- |
| 47.1 | 9 | 7 | 17 | 11 | -12 | -8 |
| 56.7 | 409 | 53 | 3 | -12 | -33 | 147 |
| 71.6 | 58 | 5 | 63 | 18 | -60 | -17 |
| 91.9 | 956 | 164 | 119 | -140 | -337 | 396 |
| 108.8 | 3244 | 85 | 7 | 25 | 151 | 526 |
| 120.5 | 14365 | 39 | 85 | -57 | -1103 | 749 |
| 151.4 | 6310 | 31 | 59 | 43 | 609 | 444 |
| 161.4 | 86134 | 27 | 271 | -86 | -4827 | 1526 |
| 172.2 | 1872 | 273 | 3053 | 913 | -2391 | -715 |
| 176.4 | 321 | 40 | 67 | 52 | 146 | 113 |
| 179.1 | 97 | 425 | 2606 | 1052 | 504 | 203 |
| 187.2 | 874 | 588 | 2373 | 1181 | 1440 | 717 |
| 196.1 | 4 | 0 | 157 | 7 | -24 | -1 |
| 209.3 | 9757 | 941 | 20403 | 4381 | -14109 | -3029 |
| 235.8 | 18623 | 544 | 176 | 309 | 1810 | 3182 |
| 268.0 | 1770 | 16849 | 56689 | 30905 | 10018 | 5462 |
| 281.0 | 2273 | 1774 | 15642 | 5268 | -5963 | -2008 |
| 287.5 | 1338 | 4227 | 1645 | 2637 | 1484 | 2378 |
| 307.9 | 439 | 5745 | 2442 | 3746 | 1036 | 1588 |
| 315.0 | 6264 | 8641 | 8570 | -8605 | 7327 | -7357 |
| 332.0 | 14424 | 76 | 328 | 158 | -2176 | -1045 |
| 338.0 | 645 | 9661 | 18 | -414 | -107 | 2495 |
| 343.1 | 9 | 1569 | 5851 | 3030 | 226 | 117 |
| 349.0 | 161 | 1395 | 961 | -1158 | -394 | 474 |
| 369.2 | 7739 | 149 | 71 | 103 | -743 | -1072 |
| 401.2 | 700 | 5050 | 17136 | -9302 | 3463 | -1880 |
| 494.0 | 74725 | 1 | 11 | 3 | 906 | 226 |
| 527.7 | 87 | 21684 | 148828 | 56808 | 3609 | 1377 |
| 694.7 | 1743 | 26923 | 15604 | 20497 | -5215 | -6850 |
| 722.2 | 162482 | 191 | 59 | 106 | 3094 | 5576 |
| 727.6 | 277 | 130396 | 4582 | -24443 | 1127 | -6013 |
| 754.6 | 17245 | 10920 | 161642 | -42013 | -52797 | 13723 |
| 770.1 | 71420 | 4979 | 12640 | -7934 | 30046 | -18858 |
| 777.4 | 7709 | 31651 | 3331 | 10268 | 5067 | 15620 |
| 780.4 | 962 | 73855 | 5 | -629 | -72 | 8430 |
| 803.0 | 17231 | 34741 | 13857 | -21941 | 15452 | -24467 |
| ε∞ | 2.753 | 2.647 | 2.725 | -0.015 | 0.008 | -0.027 |

Each line is a damped oscillator, which adds S/(ω₀² − ω² − iγω) to ε∞. A harmonic calculation gives no γ, so for drawing and tabulating the curves it is set to 3 cm⁻¹ plus 2% of ω₀, which is a setting and not a result. The peaks' heights rest on that, and their areas don't. With the complex index N = √ε, the reflectivity at normal incidence is |(N − 1)/(N + 1)|² and the absorption coefficient is 4πω Im N, with ω in cm⁻¹. Where a line is strong enough for its longitudinal frequency to lie well above it compared with the damping, the real part of the permittivity along its polarisation is negative over much of the range between the two, so light of that polarisation is strongly reflected there (a reststrahlen band), with a peak reflectivity that depends on the assumed damping. The permittivity has off-diagonal entries, which mix the polarisations, so these curves from its diagonal are approximate.

| cm⁻¹ | ε xx (real, imaginary) | ε yy (real, imaginary) | ε zz (real, imaginary) | Reflectivity along x, y, z (%) | Mean absorption (cm⁻¹) |
| --- | --- | --- | --- | --- | --- |
| 10 | 9.70, 0.02 | 4.01, 0.00 | 5.71, 0.00 | 26.4 11.1 16.8 | 0.166 |
| 20 | 9.79, 0.04 | 4.01, 0.00 | 5.72, 0.01 | 26.6 11.2 16.8 | 0.694 |
| 30 | 9.97, 0.06 | 4.03, 0.01 | 5.75, 0.01 | 26.9 11.2 16.9 | 1.72 |
| 40 | 10.26, 0.11 | 4.05, 0.01 | 5.79, 0.02 | 27.5 11.3 17.1 | 3.96 |
| 50 | 10.81, 0.27 | 4.07, 0.04 | 5.77, 0.05 | 28.5 11.4 17.0 | 12.9 |
| 60 | 9.99, 0.64 | 3.94, 0.07 | 5.86, 0.04 | 27.0 10.9 17.3 | 31.8 |
| 70 | 11.17, 0.38 | 4.05, 0.03 | 6.00, 0.16 | 29.1 11.3 17.7 | 28.6 |
| 80 | 12.11, 0.39 | 4.10, 0.03 | 5.96, 0.06 | 30.7 11.5 17.5 | 24.9 |
| 90 | 14.02, 1.80 | 4.25, 0.24 | 6.15, 0.21 | 33.7 12.1 18.1 | 128 |
| 100 | 14.79, 1.27 | 4.02, 0.06 | 6.07, 0.07 | 34.6 11.2 17.9 | 81.4 |
| 110 | 14.77, 6.50 | 4.01, 0.15 | 6.26, 0.08 | 37.1 11.2 18.4 | 406 |
| 120 | 15.43, 22.35 | 4.09, 0.09 | 6.43, 0.20 | 50.6 11.4 18.9 | 1248 |
| 130 | 9.14, 2.74 | 4.13, 0.03 | 6.61, 0.11 | 26.6 11.6 19.4 | 259 |
| 140 | 16.84, 2.75 | 4.21, 0.03 | 6.94, 0.14 | 37.4 11.9 20.2 | 216 |
| 150 | 28.74, 11.98 | 4.31, 0.07 | 7.42, 0.27 | 49.2 12.2 21.5 | 729 |
| 160 | 34.10, 73.40 | 4.41, 0.09 | 8.16, 0.64 | 68.8 12.6 23.3 | 3333 |
| 170 | -22.24, 11.43 | 4.62, 0.28 | 9.44, 2.46 | 83.4 13.4 26.9 | 3789 |
| 180 | -9.48, 3.18 | 4.37, 0.52 | 6.89, 3.12 | 83.1 12.6 22.9 | 2884 |
| 190 | -4.11, 1.86 | 4.13, 0.38 | 6.74, 1.96 | 72.0 11.7 20.9 | 2023 |
| 200 | 0.06, 1.67 | 4.52, 0.18 | 9.95, 2.18 | 18.0 13.0 27.6 | 1077 |
| 210 | -1.31, 6.88 | 4.39, 0.69 | 3.40, 13.27 | 40.7 12.9 43.1 | 3933 |
| 220 | 0.08, 1.55 | 4.57, 0.18 | 2.74, 1.67 | 17.1 13.2 9.9 | 1274 |
| 230 | 4.16, 3.57 | 4.99, 0.25 | 5.38, 0.84 | 19.2 14.6 16.1 | 1011 |
| 240 | -4.62, 5.01 | 5.13, 0.37 | 7.22, 0.91 | 57.7 15.1 21.2 | 2656 |
| 250 | -1.30, 0.99 | 5.93, 0.50 | 9.85, 1.60 | 52.8 17.6 27.1 | 1641 |
| 260 | 0.48, 0.66 | 7.63, 1.76 | 15.45, 5.84 | 6.0 22.7 37.3 | 1587 |
| 270 | 0.96, 1.10 | 2.02, 6.41 | -3.52, 21.61 | 5.6 29.7 58.1 | 6330 |
| 280 | 1.73, 1.38 | 3.10, 2.09 | -1.88, 9.21 | 6.7 12.3 45.7 | 4024 |
| 290 | 1.46, 0.89 | 2.55, 1.92 | -2.74, 2.80 | 3.6 10.6 52.5 | 3335 |
| 300 | 2.50, 0.57 | 4.11, 1.19 | 0.49, 1.37 | 5.6 12.6 10.9 | 1463 |
| 310 | 3.58, 1.49 | 3.76, 3.32 | 1.89, 2.59 | 11.6 17.9 13.7 | 2583 |
| 320 | 2.44, 1.79 | 1.49, 1.97 | 0.00, 1.88 | 9.8 10.4 19.6 | 2963 |
| 330 | 3.32, 4.22 | 3.24, 1.32 | 1.58, 0.85 | 20.9 10.1 3.7 | 2348 |
| 340 | 0.12, 1.61 | 1.58, 3.14 | 2.57, 1.65 | 16.8 17.2 9.5 | 3333 |
| 350 | 1.42, 0.63 | 1.25, 1.09 | 1.39, 1.10 | 2.3 4.9 4.9 | 1684 |
| 360 | 2.42, 0.74 | 1.93, 0.36 | 2.18, 0.42 | 5.7 3.0 4.1 | 759 |
| 370 | 1.68, 2.15 | 2.39, 0.24 | 2.83, 0.34 | 11.3 4.7 6.7 | 1402 |
| 380 | 1.52, 0.53 | 2.73, 0.19 | 3.47, 0.41 | 2.1 6.1 9.3 | 606 |
| 390 | 2.13, 0.28 | 3.11, 0.31 | 4.36, 0.90 | 3.7 7.8 13.0 | 651 |
| 400 | 2.49, 0.33 | 3.04, 1.17 | 3.86, 3.84 | 5.2 9.1 19.8 | 2220 |
| 410 | 2.70, 0.20 | 2.42, 0.38 | 1.57, 1.22 | 6.0 5.0 5.7 | 1101 |
| 420 | 3.02, 0.18 | 2.73, 0.15 | 2.50, 0.44 | 7.3 6.1 5.4 | 414 |
| 430 | 3.33, 0.19 | 2.93, 0.10 | 3.07, 0.29 | 8.6 6.9 7.6 | 290 |
| 440 | 3.67, 0.23 | 3.08, 0.08 | 3.51, 0.24 | 9.9 7.5 9.3 | 271 |
| 450 | 4.09, 0.30 | 3.20, 0.08 | 3.90, 0.25 | 11.5 8.0 10.8 | 298 |
| 460 | 4.66, 0.46 | 3.33, 0.08 | 4.31, 0.28 | 13.6 8.5 12.3 | 375 |
| 470 | 5.55, 0.84 | 3.45, 0.09 | 4.79, 0.35 | 16.7 9.0 14.0 | 552 |
| 480 | 7.17, 2.12 | 3.59, 0.10 | 5.38, 0.47 | 22.1 9.6 15.9 | 1045 |
| 490 | 7.99, 8.62 | 3.76, 0.14 | 6.20, 0.71 | 34.0 10.2 18.4 | 3179 |
| 500 | -3.01, 6.26 | 3.99, 0.22 | 7.47, 1.23 | 47.8 11.1 22.0 | 5253 |
| 510 | -1.12, 1.67 | 4.37, 0.44 | 9.71, 2.73 | 38.5 12.6 27.6 | 3820 |
| 520 | 0.28, 0.73 | 4.92, 1.39 | 13.14, 9.24 | 9.9 15.4 38.1 | 4395 |
| 530 | 1.06, 0.42 | 2.52, 2.75 | -3.64, 18.56 | 1.0 14.4 56.6 | 9630 |
| 540 | 1.56, 0.28 | 2.26, 0.75 | -5.82, 4.84 | 1.5 5.2 64.2 | 6664 |
| 550 | 1.92, 0.21 | 2.77, 0.31 | -2.76, 1.79 | 2.7 6.4 61.2 | 4398 |
| 560 | 2.20, 0.17 | 3.07, 0.19 | -1.09, 0.92 | 3.9 7.5 49.5 | 2896 |
| 570 | 2.44, 0.15 | 3.29, 0.14 | -0.09, 0.57 | 4.9 8.4 23.2 | 1594 |
| 580 | 2.65, 0.14 | 3.46, 0.13 | 0.58, 0.40 | 5.7 9.1 3.1 | 793 |
| 590 | 2.85, 0.14 | 3.62, 0.12 | 1.07, 0.30 | 6.6 9.7 0.5 | 539 |
| 600 | 3.03, 0.14 | 3.77, 0.12 | 1.45, 0.25 | 7.3 10.3 1.1 | 439 |
| 610 | 3.22, 0.15 | 3.92, 0.13 | 1.77, 0.22 | 8.1 10.8 2.2 | 398 |
| 620 | 3.42, 0.16 | 4.09, 0.15 | 2.05, 0.20 | 8.9 11.5 3.3 | 390 |
| 630 | 3.64, 0.18 | 4.29, 0.18 | 2.31, 0.19 | 9.8 12.2 4.3 | 407 |
| 640 | 3.88, 0.22 | 4.51, 0.22 | 2.56, 0.20 | 10.7 13.0 5.4 | 448 |
| 650 | 4.16, 0.26 | 4.79, 0.27 | 2.83, 0.22 | 11.8 13.9 6.5 | 522 |
| 660 | 4.51, 0.34 | 5.14, 0.37 | 3.11, 0.26 | 13.0 15.1 7.7 | 648 |
| 670 | 4.95, 0.45 | 5.62, 0.56 | 3.45, 0.35 | 14.5 16.7 9.1 | 879 |
| 680 | 5.54, 0.67 | 6.32, 1.01 | 3.89, 0.58 | 16.5 18.9 11.0 | 1393 |
| 690 | 6.38, 1.12 | 6.85, 2.42 | 4.18, 1.33 | 19.2 21.7 13.1 | 2887 |
| 700 | 7.54, 2.00 | 5.68, 2.72 | 3.41, 1.36 | 22.8 19.7 10.8 | 3743 |
| 710 | 9.46, 4.65 | 7.07, 2.77 | 3.98, 0.92 | 29.2 22.7 11.7 | 4383 |
| 720 | 6.57, 12.50 | 8.56, 6.35 | 4.86, 1.18 | 40.3 30.6 14.9 | 9750 |
| 730 | -2.44, 7.58 | 1.39, 10.03 | 5.73, 1.92 | 45.9 39.7 18.4 | 14572 |
| 740 | -0.56, 3.34 | -0.24, 4.18 | 7.30, 3.59 | 29.7 29.7 24.4 | 10967 |
| 750 | 1.39, 3.15 | 1.71, 2.85 | 7.02, 9.74 | 17.6 15.3 35.7 | 10958 |
| 760 | 1.91, 4.07 | 2.86, 2.96 | -2.71, 9.27 | 21.1 15.6 48.2 | 14065 |
| 770 | 0.10, 6.23 | 4.17, 4.80 | -2.96, 4.18 | 34.0 23.2 49.2 | 15501 |
| 780 | -2.22, 3.49 | 0.71, 8.00 | -2.01, 2.13 | 44.8 36.7 48.7 | 17205 |
| 790 | -1.25, 1.79 | -1.83, 4.35 | -0.89, 1.31 | 39.9 40.8 37.4 | 14012 |
| 800 | -0.61, 1.77 | -1.14, 3.55 | -0.34, 1.42 | 28.8 35.0 24.3 | 12139 |
| 810 | -0.88, 1.19 | -1.95, 2.25 | -0.53, 0.98 | 38.8 46.9 32.3 | 12085 |
| 820 | -0.41, 0.59 | -1.22, 1.03 | -0.12, 0.50 | 37.3 49.7 26.1 | 8599 |
| 830 | 0.02, 0.37 | -0.54, 0.59 | 0.25, 0.32 | 21.8 42.6 10.1 | 5257 |
| 840 | 0.34, 0.26 | -0.06, 0.40 | 0.53, 0.23 | 7.2 26.1 2.9 | 2967 |
| 850 | 0.58, 0.20 | 0.28, 0.29 | 0.74, 0.17 | 2.2 9.0 0.8 | 1680 |
| 860 | 0.77, 0.16 | 0.55, 0.22 | 0.92, 0.14 | 0.6 2.7 0.2 | 1103 |
| 870 | 0.93, 0.13 | 0.75, 0.17 | 1.06, 0.11 | 0.1 0.7 0.1 | 807 |
| 880 | 1.06, 0.11 | 0.92, 0.14 | 1.17, 0.10 | 0.1 0.2 0.2 | 627 |
| 890 | 1.18, 0.09 | 1.07, 0.12 | 1.28, 0.08 | 0.2 0.1 0.4 | 508 |
| 900 | 1.27, 0.08 | 1.18, 0.10 | 1.36, 0.07 | 0.4 0.2 0.6 | 422 |
| 910 | 1.36, 0.07 | 1.29, 0.09 | 1.44, 0.06 | 0.6 0.4 0.8 | 359 |
| 920 | 1.44, 0.06 | 1.38, 0.08 | 1.51, 0.06 | 0.8 0.7 1.1 | 310 |
| 930 | 1.51, 0.05 | 1.46, 0.07 | 1.57, 0.05 | 1.0 0.9 1.3 | 272 |
| 940 | 1.57, 0.05 | 1.53, 0.06 | 1.63, 0.04 | 1.3 1.1 1.5 | 241 |
| 950 | 1.62, 0.04 | 1.59, 0.05 | 1.68, 0.04 | 1.5 1.3 1.7 | 215 |
| 960 | 1.67, 0.04 | 1.64, 0.05 | 1.72, 0.04 | 1.6 1.5 1.8 | 194 |
| 970 | 1.72, 0.04 | 1.69, 0.04 | 1.77, 0.03 | 1.8 1.7 2.0 | 176 |
| 980 | 1.76, 0.03 | 1.74, 0.04 | 1.81, 0.03 | 2.0 1.9 2.2 | 160 |

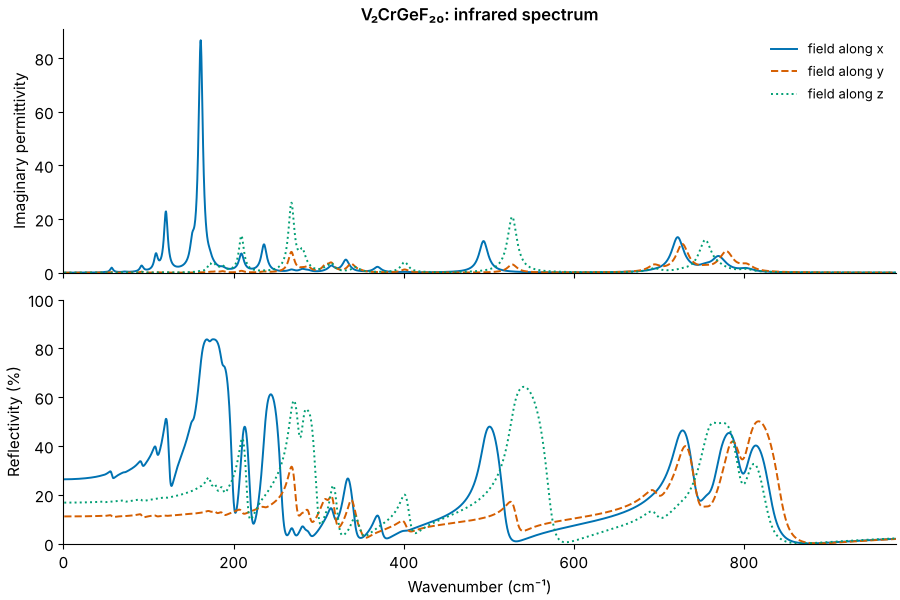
The imaginary permittivity (top) and the reflectivity at normal incidence (bottom) of polymorph S492 of V2CrGeF20, for light polarised along each Cartesian axis. Each line has an assumed width of 3 cm⁻¹ plus 2% of its frequency.

Without damping, the widest bands of negative permittivity are 162–199 cm⁻¹ along x; 803–843 cm⁻¹ along y; 528–572 cm⁻¹ along z.

### Error bars

The whole strength is 8170 ± 289 km/mol per formula unit. Worked out again, it changes by 288.4 with the Born charges raised by the program's estimate of their error. With the field's response in HSE06 instead it is 8542 km/mol per formula unit, which the error bar leaves out.

The error bars are numerical, and rounded up. They leave out the functional's own error, which is usually the larger, and all effects of temperature.

### Limits

Widths are assumed. Overtones, combinations, free carriers and the shifts that a powder's grains cause are left out.

## Phonon polaritons: polymorph S492 of V2CrGeF20

The modes are from r²SCAN+rVV10, and the response to a field from r²SCAN, in our DFT code.

Light and a polar vibration of the same frequency mix into a phonon polariton. Its wave vector is k = 2πν√ε(ν), where ε(ν) is ε∞ plus each mode's S/(ν₀² − ν²). The strengths S follow from the Born charges and the modes, and are printed in the log of the infrared spectrum.

With ε∞ of 2.753, 2.647 and 2.725 along x, y and z, and without damping, these give the following. A dash marks a negative permittivity, at which no wave travels. Only the diagonal is used, which is approximate in a crystal of this low symmetry.

| cm⁻¹ | ε xx | ε yy | ε zz | k/2π along x, y, z's fields (cm⁻¹) |
| --- | --- | --- | --- | --- |
| 15.4 | 9.74 | 4.01 | 5.71 | 48 31 37 |
| 30.4 | 9.98 | 4.03 | 5.75 | 96 61 73 |
| 45.4 | 10.56 | 4.11 | 5.90 | 148 92 110 |
| 60.4 | 9.82 | 3.92 | 5.87 | 189 120 146 |
| 75.4 | 11.51 | 4.06 | 5.84 | 256 152 182 |
| 90.4 | 16.47 | 4.65 | 6.45 | 367 195 230 |
| 105.4 | 19.38 | 4.15 | 6.18 | 464 215 262 |
| 120.4 | 825.78 | 6.29 | 11.22 | 3460 302 403 |
| 135.4 | 13.31 | 4.18 | 6.78 | 494 277 353 |
| 150.4 | 48.51 | 4.40 | 7.63 | 1047 315 415 |
| 165.4 | -61.85 | 4.52 | 8.92 | – 352 494 |
| 180.4 | -9.83 | 3.56 | 1.81 | – 340 243 |
| 195.4 | -1.82 | 4.31 | 8.88 | – 406 582 |
| 210.4 | -20.62 | 2.54 | -37.14 | – 335 – |
| 225.4 | 2.49 | 4.80 | 4.24 | 356 494 464 |
| 240.4 | -8.16 | 5.08 | 7.34 | – 542 651 |
| 255.4 | -0.29 | 6.91 | 13.07 | – 671 923 |
| 270.4 | -0.03 | -8.20 | -37.79 | – – – |
| 285.4 | 1.92 | 5.79 | -6.52 | 395 687 – |
| 300.4 | 2.61 | 4.53 | 0.67 | 485 639 245 |
| 315.4 | -25.02 | -36.59 | -37.63 | – – – |
| 330.4 | 14.92 | 3.84 | 1.90 | 1276 648 455 |
| 345.4 | 0.72 | 0.04 | -1.37 | 294 68 – |
| 360.4 | 2.73 | 1.89 | 2.16 | 595 495 530 |
| 375.4 | 0.46 | 2.56 | 3.18 | 254 600 669 |
| 390.4 | 2.14 | 3.24 | 4.80 | 571 703 856 |
| 405.4 | 2.42 | 1.38 | -1.88 | 630 476 – |
| 420.4 | 3.03 | 2.72 | 2.45 | 732 693 658 |
| 435.4 | 3.52 | 3.01 | 3.31 | 817 755 792 |
| 450.4 | 4.14 | 3.21 | 3.92 | 917 807 892 |
| 465.4 | 5.21 | 3.39 | 4.58 | 1062 857 996 |
| 480.4 | 8.27 | 3.60 | 5.46 | 1382 912 1123 |
| 495.4 | -49.70 | 3.90 | 6.98 | – 978 1309 |
| 510.4 | -1.66 | 4.54 | 10.91 | – 1088 1686 |
| 525.4 | 0.69 | 12.54 | 65.27 | 435 1861 4245 |
| 540.4 | 1.54 | 1.93 | -8.12 | 671 751 – |
| 555.4 | 2.07 | 2.91 | -2.03 | 798 947 – |
| 570.4 | 2.44 | 3.28 | -0.14 | 892 1034 – |
| 585.4 | 2.76 | 3.54 | 0.82 | 972 1102 531 |
| 600.4 | 3.04 | 3.78 | 1.45 | 1048 1167 723 |
| 615.4 | 3.34 | 4.02 | 1.92 | 1124 1234 853 |
| 630.4 | 3.66 | 4.31 | 2.32 | 1206 1308 961 |
| 645.4 | 4.05 | 4.68 | 2.71 | 1298 1396 1063 |
| 660.4 | 4.56 | 5.21 | 3.15 | 1411 1508 1172 |
| 675.4 | 5.34 | 6.18 | 3.78 | 1561 1679 1314 |
| 690.4 | 6.91 | 10.60 | 6.32 | 1814 2248 1735 |
| 705.4 | 9.93 | 6.11 | 3.33 | 2223 1744 1286 |
| 720.4 | 67.44 | 15.93 | 5.34 | 5916 2876 1665 |
| 735.4 | -4.07 | -7.14 | 7.25 | – – 1980 |
| 750.4 | 3.75 | 2.91 | 27.66 | 1453 1280 3947 |
| 765.4 | 9.26 | 5.38 | -5.97 | 2329 1776 – |
| 780.4 | 21.97 | 2120.38 | -3.22 | 3658 35936 – |
| 795.4 | -0.19 | -0.65 | 0.05 | – – 181 |
| 810.4 | -1.86 | -3.95 | -1.31 | – – – |
| 825.4 | -0.28 | -1.04 | 0.00 | – – 43 |
| 840.4 | 0.31 | -0.12 | 0.51 | 466 – 599 |
| 855.4 | 0.67 | 0.40 | 0.82 | 699 541 777 |
| 870.4 | 0.92 | 0.74 | 1.05 | 837 750 892 |
| 885.4 | 1.12 | 0.99 | 1.22 | 936 882 980 |
| 900.4 | 1.27 | 1.18 | 1.36 | 1016 979 1051 |
| 915.4 | 1.40 | 1.33 | 1.48 | 1083 1056 1112 |
| 930.4 | 1.50 | 1.45 | 1.57 | 1141 1122 1167 |
| 945.4 | 1.60 | 1.56 | 1.65 | 1194 1179 1216 |
| 960.4 | 1.67 | 1.64 | 1.72 | 1242 1231 1261 |
| 975.4 | 1.74 | 1.72 | 1.79 | 1287 1278 1304 |
| 990.4 | 1.80 | 1.78 | 1.84 | 1329 1322 1344 |
| 1005.4 | 1.86 | 1.84 | 1.89 | 1369 1363 1382 |
| 1020.4 | 1.90 | 1.89 | 1.93 | 1408 1402 1419 |
| 1035.4 | 1.95 | 1.93 | 1.97 | 1445 1440 1455 |
| 1050.4 | 1.99 | 1.97 | 2.01 | 1481 1476 1490 |

Where some of the whole tensor's principal values are negative and others positive the crystal is hyperbolic, and guides light on cones. These are the ranges over which the number of negative values stays the same, leaving out those narrower than 3 cm⁻¹:

| From (cm⁻¹) | To (cm⁻¹) | Signs |
| --- | --- | --- |
| 121 | 125 | one principal value negative |
| 161 | 172 | one principal value negative |
| 173 | 179 | one principal value negative |
| 180 | 187 | one principal value negative |
| 188 | 196 | one principal value negative |
| 196 | 201 | one principal value negative |
| 209 | 225 | one principal value negative |
| 236 | 259 | one principal value negative |
| 268 | 280 | one principal value negative |
| 281 | 287 | one principal value negative |
| 290 | 302 | one principal value negative |
| 308 | 315 | one principal value negative |
| 315 | 318 | two negative |
| 318 | 325 | one principal value negative |
| 332 | 338 | one principal value negative |
| 343 | 349 | one principal value negative |
| 369 | 374 | one principal value negative |
| 401 | 410 | one principal value negative |
| 494 | 519 | one principal value negative |
| 528 | 580 | one principal value negative |
| 695 | 702 | one principal value negative |
| 722 | 728 | one principal value negative |
| 728 | 744 | two negative |
| 755 | 770 | one principal value negative |
| 770 | 777 | two negative |
| 781 | 790 | all three negative |
| 790 | 803 | two negative |
| 803 | 812 | all three negative |
| 812 | 827 | two negative |
| 827 | 851 | one principal value negative |

A flat face binds a surface polariton near where ε rises through −1, and a small sphere resonates where it rises through −2. Taking each axis as if it were isotropic, and leaving out crossings that lie within 1 cm⁻¹ of a mode with strength along that axis:

| Axis | ε = −1 (cm⁻¹) | ε = −2 (cm⁻¹) |
| --- | --- | --- |
| x | 125, 197, 218, 252, 269, 282, 317, 340, 373, 513, 741, 757, 792, 816 | 124, 195, 216, 248, 269, 282, 317, 337, 372, 509, 739, 757, 788, 810 |
| y | 273, 289, 309, 319, 341, 345, 403, 532, 697, 742, 757, 795, 826 | 272, 289, 309, 318, 341, 402, 531, 697, 741, 756, 793, 817 |
| z | 216, 277, 296, 309, 321, 346, 406, 562, 697, 768, 790, 812 | 215, 276, 293, 319, 345, 405, 556, 697, 768, 776, 785, 808 |

With a break of under 0.5 cm⁻¹ taken as none, the widest band in which ε is under −1 is 161.4–186.7 cm⁻¹ along x, 803.0–825.9 cm⁻¹ along y and 527.7–562.1 cm⁻¹ along z. Such a band can end within 1 cm⁻¹ of a mode, and so at a crossing that the table leaves out.

Along x the end at 186.7 cm⁻¹ is only a weak mode's break. With breaks of under 2 cm⁻¹ passed over, as a little damping would close them, the band goes on to 197.3 cm⁻¹.

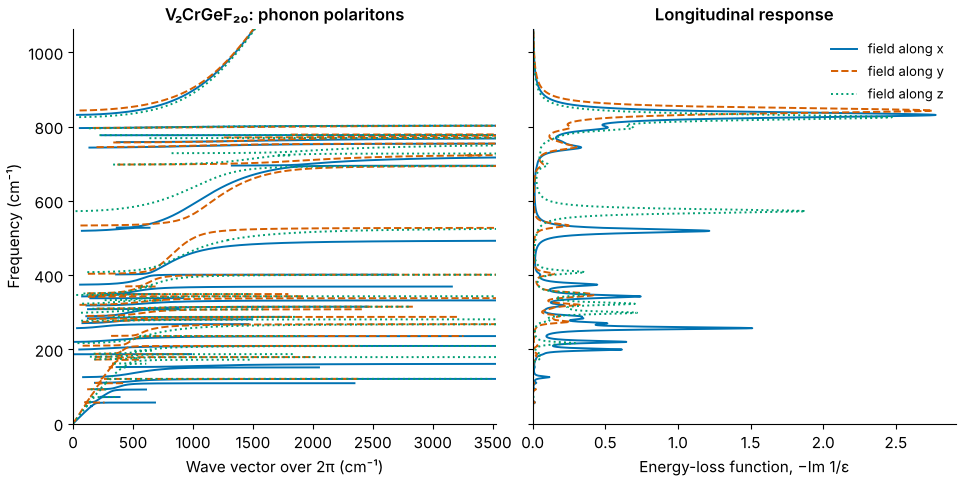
Left: the dispersion of light in polymorph S492 of V2CrGeF20, without damping, for a field along each Cartesian axis. No wave travels where a curve is missing. Right: the energy-loss function with the assumed widths, which peaks at the longitudinal frequencies.

The widest ranges over which it is hyperbolic without a break, on a grid with steps of 0.18 cm⁻¹, are 528–580, 161–201 and 812–851 cm⁻¹.

## Raman spectrum: polymorph S492 of V2CrGeF20

### The Raman tensors

A vibration scatters light if it changes the polarisability. The modes are from r²SCAN+rVV10. Third-order perturbation theory in r²SCAN, in our DFT code, gives how a shift of each atom changes the cell's polarisability. It bounds its own error by the change between its k-meshes and by a sum rule.

It returned these slopes of the polarisability in Å², for a shift of each atom along each axis, and 0.5 Å² as the bound on any one's error. They were then made to sum to zero over the atoms, and averaged over the symmetry.

| Atom | Shift | xx | yy | zz | yz | xz | xy |
| --- | --- | --- | --- | --- | --- | --- | --- |
| F1 | x | -0.7657 | -0.0031 | -2.2269 | 0.2794 | 2.3613 | 0.8835 |
| F1 | y | -0.2943 | -1.0381 | -1.8250 | 0.0647 | 0.8134 | 0.1360 |
| F1 | z | -0.0395 | -0.3793 | -2.9382 | -0.4117 | 0.8260 | 0.9344 |
| F2 | x | 0.7657 | 0.0031 | 2.2269 | -0.2794 | -2.3613 | -0.8835 |
| F2 | y | 0.2943 | 1.0381 | 1.8250 | -0.0647 | -0.8134 | -0.1360 |
| F2 | z | 0.0395 | 0.3793 | 2.9382 | 0.4117 | -0.8260 | -0.9344 |
| F3 | x | -1.3908 | -0.5527 | 0.0916 | 0.1039 | -0.7517 | -0.5250 |
| F3 | y | 0.4852 | 0.0712 | 0.1127 | 0.4257 | 0.7788 | -0.0999 |
| F3 | z | 1.9560 | 1.2177 | 2.9839 | -0.2115 | 1.1676 | 0.5370 |
| F4 | x | 1.3908 | 0.5527 | -0.0916 | -0.1039 | 0.7517 | 0.5250 |
| F4 | y | -0.4852 | -0.0712 | -0.1127 | -0.4257 | -0.7788 | 0.0999 |
| F4 | z | -1.9560 | -1.2177 | -2.9839 | 0.2115 | -1.1676 | -0.5370 |
| F5 | x | 1.3588 | 1.1918 | 1.6809 | 0.0094 | -0.2343 | 0.4104 |
| F5 | y | 3.1685 | 4.2898 | 4.2909 | -0.9019 | -0.2738 | 0.0783 |
| F5 | z | -1.1820 | -1.8816 | -1.3880 | 0.4175 | 0.5336 | 0.0892 |
| F6 | x | -1.3588 | -1.1918 | -1.6809 | -0.0094 | 0.2343 | -0.4104 |
| F6 | y | -3.1685 | -4.2898 | -4.2909 | 0.9019 | 0.2738 | -0.0783 |
| F6 | z | 1.1820 | 1.8816 | 1.3880 | -0.4175 | -0.5336 | -0.0892 |
| F7 | x | 4.0777 | 2.4410 | 2.0709 | -0.5099 | 1.1196 | -2.5166 |
| F7 | y | -2.1712 | -12.5065 | -2.9886 | 1.2894 | -0.0487 | 2.2497 |
| F7 | z | 0.7704 | 1.4740 | 3.4370 | -3.1073 | 2.0685 | -0.5584 |
| F8 | x | -4.0777 | -2.4410 | -2.0709 | 0.5099 | -1.1196 | 2.5166 |
| F8 | y | 2.1712 | 12.5065 | 2.9886 | -1.2894 | 0.0487 | -2.2497 |
| F8 | z | -0.7704 | -1.4740 | -3.4370 | 3.1073 | -2.0685 | 0.5584 |
| F9 | x | 12.2069 | 2.1409 | 2.7023 | 0.0294 | 1.4617 | 1.7032 |
| F9 | y | 2.3306 | 4.2622 | 1.9435 | 1.1445 | 0.4394 | 2.5094 |
| F9 | z | 1.5653 | 1.6530 | 3.0364 | 1.4668 | 2.8636 | 0.4236 |
| F10 | x | -12.2069 | -2.1409 | -2.7023 | -0.0294 | -1.4617 | -1.7032 |
| F10 | y | -2.3306 | -4.2622 | -1.9435 | -1.1445 | -0.4394 | -2.5094 |
| F10 | z | -1.5653 | -1.6530 | -3.0364 | -1.4668 | -2.8636 | -0.4236 |
| F11 | x | 3.2583 | 0.7857 | 2.9012 | -0.1163 | -3.2691 | -0.0774 |
| F11 | y | -0.4794 | -0.8515 | -0.6141 | -3.1742 | -0.0232 | 1.1493 |
| F11 | z | -3.6023 | -2.7013 | -12.1525 | 0.1531 | 1.3867 | 0.2347 |
| F12 | x | -3.2583 | -0.7857 | -2.9012 | 0.1163 | 3.2691 | 0.0774 |
| F12 | y | 0.4794 | 0.8515 | 0.6141 | 3.1742 | 0.0232 | -1.1493 |
| F12 | z | 3.6023 | 2.7013 | 12.1525 | -0.1531 | -1.3867 | -0.2347 |
| F13 | x | 3.3040 | 1.3344 | 2.2842 | 0.2565 | 0.6810 | -2.0323 |
| F13 | y | -3.2331 | -7.2011 | -3.6253 | 1.2884 | 0.2451 | 1.2559 |
| F13 | z | 2.2706 | 2.0959 | 5.0622 | -1.7802 | 1.3203 | -0.3246 |
| F14 | x | -3.3040 | -1.3344 | -2.2842 | -0.2565 | -0.6810 | 2.0323 |
| F14 | y | 3.2331 | 7.2011 | 3.6253 | -1.2884 | -0.2451 | -1.2559 |
| F14 | z | -2.2706 | -2.0959 | -5.0622 | 1.7802 | -1.3203 | 0.3246 |
| F15 | x | 4.0678 | 1.0255 | 1.0153 | 0.6074 | -4.0955 | -0.3094 |
| F15 | y | -0.3675 | -0.9881 | -0.0574 | -2.9580 | -0.0444 | 1.5106 |
| F15 | z | -2.0327 | -1.9107 | -3.2864 | -1.8335 | 3.8931 | -0.1473 |
| F16 | x | -4.0678 | -1.0255 | -1.0153 | -0.6074 | 4.0955 | 0.3094 |
| F16 | y | 0.3675 | 0.9881 | 0.0574 | 2.9580 | 0.0444 | -1.5106 |
| F16 | z | 2.0327 | 1.9107 | 3.2864 | 1.8335 | -3.8931 | 0.1473 |
| F17 | x | -2.4576 | -1.0780 | -2.0412 | 0.6744 | -1.9744 | 1.9004 |
| F17 | y | 3.3437 | 5.9651 | 5.1674 | -2.2492 | 1.6284 | -1.7033 |
| F17 | z | -0.7402 | -0.3917 | -1.7475 | 2.7346 | -1.5089 | 0.3907 |
| F18 | x | 2.4576 | 1.0780 | 2.0412 | -0.6744 | 1.9744 | -1.9004 |
| F18 | y | -3.3437 | -5.9651 | -5.1674 | 2.2492 | -1.6284 | 1.7033 |
| F18 | z | 0.7402 | 0.3917 | 1.7475 | -2.7346 | 1.5089 | -0.3907 |
| F19 | x | -6.8635 | -2.2709 | -2.3862 | -2.1149 | -2.0335 | -2.3201 |
| F19 | y | -1.5154 | -3.8907 | -1.8275 | -2.3339 | -0.9021 | -2.9711 |
| F19 | z | -0.8334 | -0.8443 | -1.8414 | -2.2415 | -2.0519 | -0.6983 |
| F20 | x | 6.8635 | 2.2709 | 2.3862 | 2.1149 | 2.0335 | 2.3201 |
| F20 | y | 1.5154 | 3.8907 | 1.8275 | 2.3339 | 0.9021 | 2.9711 |
| F20 | z | 0.8334 | 0.8443 | 1.8414 | 2.2415 | 2.0519 | 0.6983 |
| V1 | x | -2.8123 | -1.4326 | 0.0563 | -1.0255 | -7.3357 | -3.3639 |
| V1 | y | -0.8454 | -1.6707 | 2.3605 | -3.2769 | 0.7448 | -2.6442 |
| V1 | z | 3.0410 | 2.2625 | 6.9407 | -2.4075 | 3.4799 | -0.3890 |
| V2 | x | 2.8123 | 1.4326 | -0.0563 | 1.0255 | 7.3357 | 3.3639 |
| V2 | y | 0.8454 | 1.6707 | -2.3605 | 3.2769 | -0.7448 | 2.6442 |
| V2 | z | -3.0410 | -2.2625 | -6.9407 | 2.4075 | -3.4799 | 0.3890 |
| Cr1 | x | 0.0000 | 0.0000 | 0.0000 | 0.0000 | 0.0000 | 0.0000 |
| Cr1 | y | 0.0000 | 0.0000 | 0.0000 | 0.0000 | 0.0000 | 0.0000 |
| Cr1 | z | 0.0000 | 0.0000 | 0.0000 | 0.0000 | 0.0000 | 0.0000 |
| Ge1 | x | 0.0000 | 0.0000 | 0.0000 | 0.0000 | 0.0000 | 0.0000 |
| Ge1 | y | 0.0000 | 0.0000 | 0.0000 | 0.0000 | 0.0000 | 0.0000 |
| Ge1 | z | 0.0000 | 0.0000 | 0.0000 | 0.0000 | 0.0000 | 0.0000 |

Summing over the atoms with a mode's eigenvector, over the roots of the masses, gives its Raman tensor, in Å²/√amu. A degenerate mode has one for each partner.

| cm⁻¹ | Symmetry | xx | yy | zz | yz | xz | xy |
| --- | --- | --- | --- | --- | --- | --- | --- |
| 60.8 | Ag | 0.075 | -0.169 | 0.030 | -0.108 | -0.017 | 0.034 |
| 76.5 | Ag | 0.215 | -0.129 | 0.034 | -0.054 | 0.015 | 0.023 |
| 80.1 | Ag | -0.196 | -0.047 | -0.174 | -0.113 | -0.097 | -0.062 |
| 90.6 | Ag | 0.162 | 0.286 | -0.009 | 0.051 | 0.046 | 0.058 |
| 99.5 | Ag | -0.309 | -0.238 | 0.145 | 0.035 | 0.070 | 0.090 |
| 103.7 | Ag | 0.151 | 0.052 | -0.057 | 0.075 | 0.057 | -0.092 |
| 114.3 | Ag | 0.028 | 0.236 | 0.383 | -0.068 | 0.174 | 0.059 |
| 134.8 | Ag | -0.070 | -0.040 | -0.196 | -0.242 | -0.102 | 0.121 |
| 143.9 | Ag | 0.095 | -0.136 | 0.226 | -0.221 | 0.486 | -0.019 |
| 155.5 | Ag | 0.090 | 0.421 | 0.128 | -0.074 | -0.094 | 0.037 |
| 193.7 | Ag | 0.048 | 0.063 | 0.345 | 0.283 | -0.120 | 0.003 |
| 214.7 | Ag | -0.318 | -0.042 | 0.606 | 0.413 | 0.440 | 0.293 |
| 221.3 | Ag | 0.418 | 0.180 | -0.153 | -0.241 | 0.484 | 0.060 |
| 253.3 | Ag | 0.041 | 0.247 | -0.082 | 0.387 | 0.353 | -0.171 |
| 276.0 | Ag | 0.557 | -0.552 | 0.150 | 0.445 | 0.309 | -0.769 |
| 311.9 | Ag | 0.330 | -0.776 | 0.602 | -0.604 | 0.276 | 0.073 |
| 316.4 | Ag | 1.320 | -0.163 | 0.308 | -0.014 | -0.519 | -0.006 |
| 338.4 | Ag | -0.140 | -0.350 | -0.745 | -0.439 | 0.047 | -0.212 |
| 367.6 | Ag | 0.099 | -0.060 | 0.523 | 0.141 | 0.303 | -0.150 |
| 368.4 | Ag | -0.406 | 1.034 | -0.443 | -0.191 | -1.148 | 0.621 |
| 370.2 | Ag | -0.958 | 0.150 | 0.922 | -1.023 | 0.598 | 0.486 |
| 375.5 | Ag | -1.439 | 1.169 | 0.167 | 1.164 | 0.297 | 0.092 |
| 379.7 | Ag | -0.300 | 0.243 | -0.777 | 0.270 | -0.465 | -0.285 |
| 434.0 | Ag | -0.394 | -0.198 | 0.634 | -0.031 | -0.777 | -0.467 |
| 524.5 | Ag | 0.682 | 0.360 | 1.286 | 0.077 | -0.471 | 0.024 |
| 589.9 | Ag | 1.883 | -1.616 | -0.370 | 0.715 | 0.405 | 1.348 |
| 600.1 | Ag | -0.680 | -1.820 | 1.931 | 0.354 | -1.150 | 0.200 |
| 675.8 | Ag | 1.707 | 2.494 | 2.352 | -0.906 | 0.383 | -0.414 |
| 702.2 | Ag | 2.092 | 2.300 | 2.962 | -0.769 | 0.650 | -0.855 |
| 704.6 | Ag | 3.502 | 3.363 | 3.644 | -0.120 | 0.072 | -0.061 |
| 766.3 | Ag | -0.510 | -0.089 | 0.035 | -0.251 | -2.347 | -1.019 |
| 780.8 | Ag | 2.349 | 1.961 | 1.336 | 1.221 | -0.199 | 0.826 |
| 821.7 | Ag | 0.575 | -0.045 | -0.401 | 0.860 | -0.583 | 0.464 |

### The lines of a powder

A powder sees only a tensor's mean a and its anisotropy γ, summed in squares over any partners. The activity, here for each primitive cell, is 45a² + 7γ², and the depolarisation ratio is 3γ²/(45a² + 4γ²), which is 0.75 unless the mode keeps the whole symmetry. For the strongest line, at 705 cm⁻¹ (Ag), a² = 12.2708 and γ² = 0.1294 Å⁴/amu, so 45a² + 7γ² = 553.09. A line's area is the activity times (ν₀ − ν)⁴ (n + 1)/ν, where ν₀ is the laser's 18,797 cm⁻¹ and n is the mode's occupation, here 0.035 at 300 K. As the share of the light that is sent straight back, this line's is 176 × 10⁻⁹ per cm and steradian.

| cm⁻¹ | Symmetry | a² | γ² | Activity (Å⁴/amu) | Depolarisation | Area (strongest = 100) | Kinetic energy and motion |
| --- | --- | --- | --- | --- | --- | --- | --- |
| 60.8 | Ag | 0.0004 | 0.0897 | 0.648 | 0.71 | 6.0 | F 77%, V 23% |
| 76.5 | Ag | 0.0016 | 0.100 | 0.775 | 0.64 | 4.7 | F 93% |
| 80.1 | Ag | 0.0194 | 0.0972 | 1.55 | 0.23 | 8.6 | F 96% |
| 90.6 | Ag | 0.0213 | 0.0898 | 1.59 | 0.20 | 7.0 | F 89% |
| 99.5 | Ag | 0.0179 | 0.222 | 2.36 | 0.39 | 8.8 | F 96% |
| 103.7 | Ag | 0.0024 | 0.0844 | 0.697 | 0.57 | 2.4 | F 88% |
| 114.3 | Ag | 0.0465 | 0.211 | 3.57 | 0.22 | 10.4 | F 88% |
| 134.8 | Ag | 0.0104 | 0.272 | 2.37 | 0.52 | 5.1 | F 93% |
| 143.9 | Ag | 0.0038 | 0.958 | 6.87 | 0.72 | 13.3 | F 95% |
| 155.5 | Ag | 0.0453 | 0.145 | 3.06 | 0.17 | 5.2 | F 96% |
| 193.7 | Ag | 0.0231 | 0.368 | 3.62 | 0.44 | 4.2 | F 93% |
| 214.7 | Ag | 0.0067 | 2.03 | 14.5 | 0.72 | 14.4 | F 93% |
| 221.3 | Ag | 0.0220 | 1.13 | 8.92 | 0.62 | 8.4 | F 74%, V 26% |
| 253.3 | Ag | 0.0047 | 0.994 | 7.17 | 0.71 | 5.5 | F 87% |
| 276.0 | Ag | 0.0027 | 3.60 | 25.3 | 0.74 | 16.9 | F 100% |
| 311.9 | Ag | 0.0027 | 2.94 | 20.7 | 0.74 | 11.5 | F 83%, V 17% |
| 316.4 | Ag | 0.238 | 2.53 | 28.4 | 0.36 | 15.4 | F 77%, V 23% |
| 338.4 | Ag | 0.170 | 1.00 | 14.7 | 0.26 | 7.2 | F 92% |
| 367.6 | Ag | 0.0350 | 0.674 | 6.29 | 0.47 | 2.7 | F 100% |
| 368.4 | Ag | 0.0038 | 7.35 | 51.6 | 0.75 | 22.4 | F 100% |
| 370.2 | Ag | 0.0015 | 7.60 | 53.2 | 0.75 | 22.9 | F 100% |
| 375.5 | Ag | 0.0012 | 9.54 | 66.9 | 0.75 | 28.2 | F 100% |
| 379.7 | Ag | 0.0773 | 1.89 | 16.7 | 0.51 | 6.9 | F 98% |
| 434.0 | Ag | 0.0002 | 3.37 | 23.6 | 0.75 | 8.1 | F 99%; stretches Ge–F |
| 524.5 | Ag | 0.602 | 1.35 | 36.5 | 0.12 | 9.7 | F 99%; stretches Ge–F and V–F |
| 589.9 | Ag | 0.0012 | 16.9 | 118 | 0.75 | 26.9 | F 100% |
| 600.1 | Ag | 0.0359 | 15.6 | 111 | 0.73 | 24.6 | F 100% |
| 675.8 | Ag | 4.77 | 3.94 | 242 | 0.05 | 46.2 | F 99%; stretches Ge–F |
| 702.2 | Ag | 6.01 | 5.85 | 311 | 0.06 | 56.5 | F 94%; stretches V–F |
| 704.6 | Ag | 12.3 | 0.129 | 553 | 0.00 | 100.0 | F 100% |
| 766.3 | Ag | 0.0353 | 20.1 | 142 | 0.74 | 23.1 | F 70%, V 30%; stretches V–F |
| 780.8 | Ag | 3.54 | 7.43 | 211 | 0.12 | 33.5 | F 72%, V 28%; stretches V–F |
| 821.7 | Ag | 0.0019 | 4.62 | 32.4 | 0.75 | 4.8 | F 63%, V 37%; stretches V–F |

The Raman tensors are static ones, which hold for a laser well below the crystal's electronic transitions. On its k-mesh, r²SCAN+rVV10 gives a gap of 1.23 eV and a smallest direct gap of 1.29 eV. The r²SCAN run for the field gives a gap of 1.22 eV on its own mesh. HSE06 gives 2.53 eV, on the mesh of its run in a field. The laser's 2.33 eV lies within the range of these gaps, so the light may be absorbed, and the scattering may be resonant or nearly so.

These gaps are only a guide to where absorption starts, since semilocal functionals tend to make gaps too small, a k-mesh can miss the band edges, and excitons are left out. The modes' frequencies and symmetries don't depend on the laser, but the strengths are those of scattering far from resonance, and a spectrum measured with this laser may have different ones.

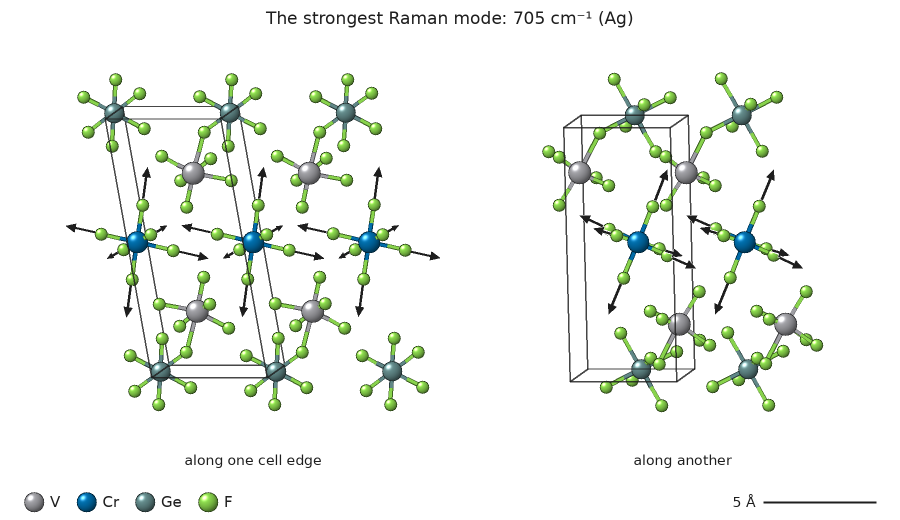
The strongest Raman mode of polymorph S492 of V2CrGeF20, at 705 cm⁻¹ (Ag). Its kinetic energy and motion: F 100%. The arrows give the atoms' displacements, much enlarged and seen along two edges of the cell. Those under 15% of the largest are left out.

With each line a Lorentzian of 6 cm⁻¹, an assumed width, the spectrum's peaks are as follows, in % of the tallest.

| cm⁻¹ | Height |
| --- | --- |
| 61 | 4.7 |
| 80 | 8.4 |
| 91 | 6.6 |
| 100 | 8.1 |
| 114 | 8.3 |
| 135 | 5.1 |
| 144 | 10.4 |
| 155 | 4.6 |
| 194 | 3.5 |
| 215 | 11.6 |
| 221 | 8.2 |
| 253 | 4.4 |
| 276 | 12.5 |
| 316 | 14.2 |
| 338 | 6.1 |
| 370 | 36.1 |
| 375 | 29.3 |
| 434 | 6.1 |
| 524 | 7.2 |
| 590 | 21.0 |
| 600 | 19.5 |
| 676 | 34.8 |
| 704 | 100.0 |
| 766 | 18.0 |
| 781 | 25.2 |
| 822 | 3.8 |

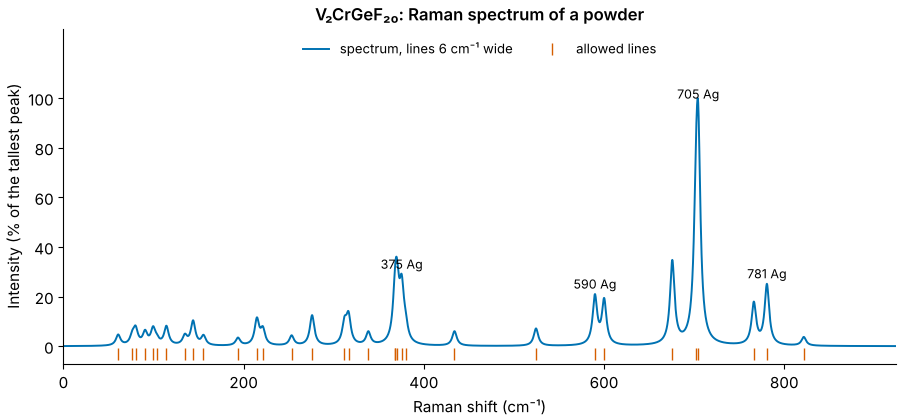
The Stokes Raman spectrum of a powder of polymorph S492 of V2CrGeF20, for a laser at 532 nm and 300 K, with resonance left out, with an assumed width of 6 cm⁻¹. The ticks mark every real line that symmetry allows.

### Error bars

The program's bound of 0.5 Å² is 4% of the largest slope, 12.5 Å². An area goes as a slope's square, so the strongest lines' areas are within about 8%, and weak lines' less well.

The error bars are numerical, and rounded up. They leave out the functional's own error, which is usually the larger, and all effects of temperature.


```
Our DFT code, r²SCAN, the Raman tensors by third-order perturbation theory: 24 atoms (P-1 at rest), 5×5×2 k-points, 500 eV, 116 s on one NVIDIA GB200 GPU
```

### Limits

The polarisability is the static one. Widths are assumed, and overtones and longitudinal lines are left out.

## The vibrations under pressure: polymorph S492 of V2CrGeF20

The modes are from r²SCAN+rVV10, in our DFT code.

Pressure shortens bonds and usually raises their frequencies, and a mode that falls instead may point to a coming distortion. The elastic constants and the atoms' shifts under strain, from strained cells, gave the cell and the atoms for a small pressure of each sign. Each of those cells then had its force constants calculated as the relaxed one had, by displacements of 0.015 Å in r²SCAN+rVV10, in our DFT code.

### The squeezed cell

Its vectors, as rows in Å, are:

```
 4.7754   0.0043   0.0064
-0.0688   5.1883  -0.0082
-0.1640  -1.8742  11.5370
```

It returned this stress in GPa, positive in tension:

```
-0.2321  -0.0016   0.0014
-0.0016  -0.2364   0.0014
 0.0014   0.0014  -0.2241
```

So its pressure is +0.2287 GPa from the relaxed cell's 0.0022, at a volume -1.20% from it. The largest force left on an atom is 2.8 meV/Å. Its displaced cells returned these forces in eV/Å, with the shifts in Å:

```
at rest
F1 -0.00076 -0.00052 -0.00113
F2 0.00076 0.00052 0.00113
F3 0.00041 0.00095 -0.00164
F4 -0.00041 -0.00095 0.00164
F5 -0.00043 -0.00152 0.00051
F6 0.00043 0.00152 -0.00051
F7 -0.00019 0.00053 -0.00017
F8 0.00019 -0.00053 0.00017
F9 -0.00031 -0.00047 -0.00023
F10 0.00031 0.00047 0.00023
F11 -0.00011 0.00009 0.00021
F12 0.00011 -0.00009 -0.00021
F13 -0.00037 0.00114 -0.00118
F14 0.00037 -0.00114 0.00118
F15 -0.00016 0.00002 0.00171
F16 0.00016 -0.00002 -0.00171
F17 0.00016 -0.00073 0.00013
F18 -0.00016 0.00073 -0.00013
F19 0.00103 0.00064 0.00035
F20 -0.00103 -0.00064 -0.00035
V1 0.00176 0.00121 -0.00175
V2 -0.00176 -0.00121 0.00175
Cr1 0.00000 0.00000 0.00000
Ge1 0.00000 0.00000 0.00000

F1 moved by 0.01500 0.00001 0.00002
F1 -0.13130 -0.04172 -0.07920
F2 0.00389 0.00116 0.00534
F3 -0.00405 0.00148 -0.00049
F4 0.05285 -0.00906 -0.01348
F5 -0.00216 -0.00702 0.01001
F6 0.01982 0.02449 0.01182
F7 0.00014 -0.00006 0.00080
F8 0.00077 -0.00164 0.00135
F9 0.00032 -0.00015 0.00076
F10 0.00136 0.00111 0.00139
F11 -0.00084 0.00059 0.00198
F12 -0.00093 0.00015 0.00282
F13 0.00018 0.00047 0.00035
F14 0.00004 0.01384 -0.00224
F15 -0.00178 0.00030 0.00494
F16 0.00047 0.00379 0.00478
F17 0.00062 -0.00178 0.00155
F18 0.03059 -0.00559 0.01750
F19 0.00187 0.00105 0.00142
F20 0.02046 0.00592 -0.00101
V1 -0.00504 0.00243 0.02868
V2 -0.00224 -0.00087 -0.00863
Cr1 -0.00081 0.00031 -0.00967
Ge1 0.01579 0.01080 0.01923

F1 moved by -0.01500 -0.00001 -0.00002
F1 0.12832 0.03976 0.07800
F2 -0.00234 -0.00012 -0.00306
F3 0.00474 0.00055 -0.00248
F4 -0.05365 0.00752 0.01604
F5 0.00152 0.00386 -0.00873
F6 -0.01912 -0.02205 -0.01313
F7 -0.00051 0.00111 -0.00112
F8 -0.00037 0.00055 -0.00099
F9 -0.00095 -0.00079 -0.00120
F10 -0.00069 -0.00015 -0.00090
F11 0.00061 -0.00040 -0.00155
F12 0.00114 -0.00032 -0.00317
F13 -0.00093 0.00181 -0.00269
F14 0.00038 -0.01599 0.00444
F15 0.00142 -0.00026 -0.00144
F16 -0.00034 -0.00380 -0.00807
F17 -0.00030 0.00029 -0.00126
F18 -0.02990 0.00670 -0.01689
F19 0.00020 0.00024 -0.00070
F20 -0.02205 -0.00703 0.00034
V1 0.01087 0.00174 -0.03014
V2 -0.00118 -0.00156 0.01184
Cr1 0.00077 -0.00030 0.00949
Ge1 -0.01763 -0.01136 -0.02263

F1 moved by -0.00020 0.01500 -0.00002
F1 -0.04029 -0.10527 -0.01615
F2 0.00137 -0.00025 0.00282
F3 -0.00485 0.00551 0.01355
F4 0.00618 -0.00698 -0.00714
F5 -0.00231 -0.00091 -0.01297
F6 0.02186 0.01942 0.01123
F7 -0.00006 0.00034 0.00031
F8 0.00057 -0.00126 0.00085
F9 -0.00001 -0.00034 0.00031
F10 0.00103 0.00092 0.00095
F11 -0.00023 0.00068 -0.00006
F12 -0.00041 0.00008 0.00125
F13 -0.00045 0.00149 -0.00047
F14 0.01723 0.03684 0.00282
F15 -0.00151 0.00016 0.00415
F16 0.00347 0.00253 0.00668
F17 0.00052 -0.00182 0.00120
F18 -0.00505 -0.00626 -0.00490
F19 0.00176 0.00129 0.00131
F20 0.00611 0.00472 0.00129
V1 0.00081 0.02941 0.01050
V2 0.00041 -0.00193 -0.00765
Cr1 -0.00073 0.00004 -0.00467
Ge1 -0.00542 0.02159 -0.00524

F1 moved by 0.00020 -0.01500 0.00002
F1 0.03724 0.10293 0.01296
F2 0.00019 0.00132 -0.00051
F3 0.00571 -0.00359 -0.01697
F4 -0.00683 0.00492 0.01031
F5 0.00146 -0.00224 0.01396
F6 -0.02156 -0.01677 -0.01258
F7 -0.00032 0.00072 -0.00064
F8 -0.00019 0.00019 -0.00050
F9 -0.00061 -0.00060 -0.00076
F10 -0.00039 0.00004 -0.00048
F11 -0.00001 -0.00050 0.00053
F12 0.00062 -0.00026 -0.00163
F13 -0.00029 0.00077 -0.00187
F14 -0.01567 -0.03763 -0.00042
F15 0.00119 -0.00012 -0.00071
F16 -0.00311 -0.00256 -0.00991
F17 -0.00021 0.00035 -0.00093
F18 0.00462 0.00771 0.00453
F19 0.00030 -0.00001 -0.00060
F20 -0.00801 -0.00582 -0.00194
V1 0.00361 -0.02649 -0.01305
V2 -0.00394 -0.00048 0.01105
Cr1 0.00073 -0.00004 0.00456
Ge1 0.00546 -0.02180 0.00560

F1 moved by -0.00021 -0.00240 0.01480
F1 -0.06743 0.00185 -0.17400
F2 0.00475 0.00234 0.00564
F3 -0.00708 0.01097 0.01819
F4 0.01110 -0.00898 -0.01262
F5 0.00645 -0.01896 0.03202
F6 0.01221 0.01328 -0.00211
F7 0.00050 -0.00108 0.00195
F8 0.00073 -0.00184 0.00214
F9 0.00097 0.00033 0.00165
F10 0.00135 0.00113 0.00199
F11 -0.00232 -0.00057 0.00853
F12 -0.00184 0.00012 0.00575
F13 -0.00014 0.00030 0.00090
F14 -0.00320 -0.00008 -0.01038
F15 -0.00349 0.00058 0.00809
F16 0.00889 0.00953 0.00887
F17 0.00059 -0.00252 0.00277
F18 0.02192 -0.00116 0.00740
F19 0.00223 0.00141 0.00272
F20 0.01120 0.00660 0.00227
V1 -0.02469 -0.01817 0.03952
V2 0.00201 -0.00089 -0.01889
Cr1 0.00063 0.00102 -0.02090
Ge1 0.02466 0.00480 0.08852

F1 moved by 0.00021 0.00240 -0.01480
F1 0.07062 -0.00146 0.18004
F2 -0.00323 -0.00130 -0.00334
F3 0.00811 -0.00941 -0.02199
F4 -0.01214 0.00715 0.01612
F5 -0.00753 0.01679 -0.03223
F6 -0.01142 -0.01038 0.00132
F7 -0.00088 0.00213 -0.00228
F8 -0.00036 0.00079 -0.00181
F9 -0.00160 -0.00127 -0.00211
F10 -0.00073 -0.00018 -0.00154
F11 0.00209 0.00068 -0.00802
F12 0.00207 -0.00031 -0.00615
F13 -0.00058 0.00197 -0.00324
F14 0.00373 -0.00244 0.01262
F15 0.00320 -0.00055 -0.00470
F16 -0.00832 -0.00918 -0.01188
F17 -0.00027 0.00106 -0.00251
F18 -0.02168 0.00253 -0.00764
F19 -0.00017 -0.00013 -0.00203
F20 -0.01325 -0.00786 -0.00278
V1 0.02865 0.02068 -0.04258
V2 -0.00562 -0.00155 0.02242
Cr1 -0.00062 -0.00100 0.02094
Ge1 -0.03006 -0.00674 -0.09661

F3 moved by 0.01500 0.00001 0.00002
F1 -0.00509 -0.00585 -0.00973
F2 0.05395 0.00795 0.01447
F3 -0.15238 0.06024 0.06166
F4 0.00479 -0.00227 0.00172
F5 0.00250 -0.01948 0.00296
F6 0.03237 0.00652 -0.01790
F7 -0.00068 0.00169 -0.00154
F8 -0.00012 0.00013 -0.00107
F9 -0.00122 -0.00100 -0.00147
F10 -0.00034 0.00015 -0.00092
F11 0.00119 -0.00016 -0.00353
F12 0.00120 -0.00031 -0.00330
F13 0.01578 -0.01714 -0.01136
F14 -0.00027 -0.00094 0.00049
F15 0.01294 0.00093 -0.01037
F16 0.00163 -0.00057 -0.00530
F17 -0.00321 0.00489 -0.00517
F18 -0.00071 0.00139 -0.00159
F19 -0.00444 0.00123 0.00376
F20 -0.00199 -0.00106 -0.00132
V1 0.00525 0.00249 0.00716
V2 -0.00825 -0.01265 0.00554
Cr1 -0.00005 -0.00053 0.01210
Ge1 0.04716 -0.02563 -0.03528

F3 moved by -0.01500 -0.00001 -0.00002
F1 0.00366 0.00480 0.00744
F2 -0.05246 -0.00649 -0.01288
F3 0.15935 -0.06255 -0.06777
F4 -0.00561 0.00043 0.00161
F5 -0.00311 0.01657 -0.00199
F6 -0.03231 -0.00386 0.01773
F7 0.00030 -0.00063 0.00120
F8 0.00050 -0.00119 0.00140
F9 0.00059 0.00005 0.00100
F10 0.00097 0.00080 0.00138
F11 -0.00141 0.00034 0.00394
F12 -0.00097 0.00012 0.00286
F13 -0.01620 0.01880 0.00864
F14 0.00099 -0.00130 0.00182
F15 -0.01305 -0.00086 0.01382
F16 -0.00132 0.00054 0.00188
F17 0.00331 -0.00639 0.00568
F18 0.00039 0.00009 0.00133
F19 0.00643 0.00009 -0.00283
F20 -0.00007 -0.00022 0.00062
V1 -0.00164 -0.00008 -0.01062
V2 0.00538 0.00989 -0.00317
Cr1 0.00004 0.00053 -0.01206
Ge1 -0.05375 0.03052 0.03895

F3 moved by -0.00020 0.01500 -0.00002
F1 -0.00025 0.00412 0.01013
F2 -0.00828 -0.00571 -0.00831
F3 0.06530 -0.11897 -0.02603
F4 -0.00182 0.00103 0.00461
F5 -0.01510 0.03850 -0.00019
F6 0.00230 -0.00195 -0.00397
F7 0.00007 -0.00017 0.00063
F8 0.00030 -0.00081 0.00090
F9 0.00030 -0.00001 0.00057
F10 0.00070 0.00070 0.00091
F11 -0.00084 0.00027 0.00244
F12 -0.00038 0.00014 0.00142
F13 -0.01728 0.01363 0.00990
F14 0.00030 0.00119 -0.00057
F15 -0.00689 0.00112 0.01046
F16 -0.00062 0.00046 0.00064
F17 0.00543 -0.00087 -0.01813
F18 0.00046 0.00026 0.00084
F19 0.00226 0.00429 0.01503
F20 -0.00016 0.00002 0.00051
V1 -0.00126 -0.00280 -0.00935
V2 0.00909 0.02391 -0.00798
Cr1 -0.00010 -0.00009 -0.00690
Ge1 -0.03352 0.04173 0.02248

F3 moved by 0.00020 -0.01500 0.00002
F1 -0.00126 -0.00512 -0.01217
F2 0.00963 0.00662 0.01055
F3 -0.06161 0.11943 0.02156
F4 0.00103 -0.00292 -0.00130
F5 0.01358 -0.04023 0.00122
F6 -0.00137 0.00501 0.00289
F7 -0.00045 0.00123 -0.00097
F8 0.00009 -0.00026 -0.00055
F9 -0.00093 -0.00094 -0.00102
F10 -0.00006 0.00025 -0.00044
F11 0.00060 -0.00009 -0.00200
F12 0.00061 -0.00032 -0.00183
F13 0.01713 -0.01168 -0.01266
F14 0.00046 -0.00351 0.00301
F15 0.00658 -0.00121 -0.00703
F16 0.00093 -0.00050 -0.00403
F17 -0.00509 -0.00060 0.01823
F18 -0.00077 0.00119 -0.00109
F19 -0.00026 -0.00297 -0.01457
F20 -0.00189 -0.00128 -0.00120
V1 0.00475 0.00522 0.00579
V2 -0.01263 -0.02647 0.01175
Cr1 0.00010 0.00010 0.00684
Ge1 0.03084 -0.04092 -0.02099

F3 moved by -0.00021 -0.00240 0.01480
F1 0.00010 0.01412 0.02001
F2 -0.01294 -0.00737 -0.01337
F3 0.05578 -0.00339 -0.15666
F4 -0.00016 0.00165 0.00117
F5 -0.00188 0.00299 -0.01012
F6 -0.02490 -0.00321 0.00838
F7 0.00075 -0.00145 0.00219
F8 0.00084 -0.00184 0.00236
F9 0.00141 0.00055 0.00212
F10 0.00158 0.00112 0.00236
F11 -0.00238 0.00051 0.00679
F12 -0.00187 0.00021 0.00526
F13 -0.01118 0.01364 -0.00517
F14 0.00241 -0.00613 0.00672
F15 -0.01166 -0.00015 0.01800
F16 -0.00216 0.00099 0.00498
F17 -0.00771 -0.01698 0.02946
F18 0.00094 -0.00140 0.00234
F19 0.00375 0.01160 0.01827
F20 0.00140 0.00076 0.00172
V1 -0.00686 -0.00031 -0.01987
V2 0.00474 0.00254 0.05450
Cr1 -0.00045 0.00086 -0.02165
Ge1 0.01046 -0.00931 0.04022

F3 moved by 0.00021 0.00240 -0.01480
F1 -0.00175 -0.01479 -0.02179
F2 0.01498 0.00854 0.01607
F3 -0.05706 0.00616 0.15904
F4 -0.00055 -0.00360 0.00198
F5 0.00123 -0.00647 0.01110
F6 0.02538 0.00609 -0.00940
F7 -0.00114 0.00253 -0.00254
F8 -0.00048 0.00080 -0.00206
F9 -0.00207 -0.00151 -0.00261
F10 -0.00096 -0.00018 -0.00193
F11 0.00218 -0.00033 -0.00646
F12 0.00212 -0.00039 -0.00572
F13 0.01059 -0.01158 0.00310
F14 -0.00165 0.00375 -0.00426
F15 0.01162 0.00025 -0.01509
F16 0.00252 -0.00103 -0.00847
F17 0.00839 0.01646 -0.03053
F18 -0.00126 0.00287 -0.00264
F19 -0.00189 -0.01084 -0.01819
F20 -0.00347 -0.00204 -0.00244
V1 0.01033 0.00270 0.01671
V2 -0.00575 -0.00660 -0.05615
Cr1 0.00047 -0.00087 0.02189
Ge1 -0.01178 0.01008 -0.03959

F5 moved by 0.01500 0.00001 0.00002
F1 -0.00269 -0.00241 0.00550
F2 0.02014 0.02233 0.01683
F3 0.00311 -0.01328 -0.00546
F4 0.03159 0.00118 -0.02260
F5 -0.11113 -0.12235 0.05379
F6 -0.00052 0.00057 -0.00075
F7 -0.00027 0.00066 -0.00032
F8 0.00012 -0.00040 0.00002
F9 -0.00046 -0.00055 -0.00039
F10 0.00019 0.00041 0.00008
F11 0.00002 0.00004 -0.00016
F12 0.00020 -0.00014 -0.00048
F13 0.00727 0.00184 -0.00218
F14 0.00297 -0.00203 0.00529
F15 0.00115 -0.00004 0.00088
F16 0.00156 0.00011 -0.00285
F17 0.00294 -0.00435 -0.00291
F18 0.00009 0.00074 -0.00080
F19 0.00293 0.00185 -0.00033
F20 -0.00087 -0.00090 -0.00091
V1 -0.00693 0.00464 0.00374
V2 -0.01600 -0.00306 0.00513
Cr1 0.00022 -0.00004 0.00129
Ge1 0.06438 0.11518 -0.05240

F5 moved by -0.01500 -0.00001 -0.00002
F1 0.00099 0.00143 -0.00804
F2 -0.01880 -0.02172 -0.01484
F3 -0.00251 0.01527 0.00227
F4 -0.03312 -0.00326 0.02669
F5 0.11011 0.12241 -0.05407
F6 0.00140 0.00246 -0.00027
F7 -0.00012 0.00040 -0.00002
F8 0.00026 -0.00066 0.00032
F9 -0.00017 -0.00040 -0.00007
F10 0.00044 0.00053 0.00038
F11 -0.00024 0.00014 0.00057
F12 0.00003 -0.00004 0.00006
F13 -0.00803 0.00064 -0.00032
F14 -0.00225 -0.00022 -0.00290
F15 -0.00146 0.00007 0.00254
F16 -0.00128 -0.00016 -0.00055
F17 -0.00263 0.00287 0.00313
F18 -0.00041 0.00070 0.00055
F19 -0.00090 -0.00059 0.00104
F20 -0.00118 -0.00037 0.00022
V1 0.01066 -0.00215 -0.00733
V2 0.01255 0.00059 -0.00174
Cr1 -0.00022 0.00004 -0.00129
Ge1 -0.06312 -0.11797 0.05363

F5 moved by -0.00020 0.01500 -0.00002
F1 -0.00613 0.00016 -0.01925
F2 0.02347 0.01852 0.01606
F3 -0.01730 0.03971 0.00920
F4 0.00447 -0.00432 -0.00334
F5 -0.11613 -0.33085 0.11533
F6 -0.00054 0.00662 0.00029
F7 -0.00018 0.00053 -0.00023
F8 0.00017 -0.00047 0.00009
F9 -0.00035 -0.00049 -0.00031
F10 0.00027 0.00043 0.00014
F11 0.00000 0.00008 -0.00022
F12 0.00021 -0.00014 -0.00053
F13 -0.00385 0.00903 -0.00413
F14 0.00361 -0.00271 0.00637
F15 -0.00032 0.00063 0.00252
F16 -0.00031 -0.00064 -0.00194
F17 -0.00075 0.00052 0.00332
F18 -0.00034 -0.00033 -0.00001
F19 0.00526 0.00490 -0.00056
F20 -0.00127 -0.00112 -0.00036
V1 0.00419 0.01030 -0.00190
V2 -0.00456 -0.01732 -0.00955
Cr1 -0.00012 0.00012 0.00112
Ge1 0.11051 0.26685 -0.11207

F5 moved by 0.00020 -0.01500 0.00002
F1 0.00468 -0.00106 0.01720
F2 -0.02244 -0.01772 -0.01415
F3 0.01894 -0.03895 -0.01273
F4 -0.00512 0.00256 0.00641
F5 0.12583 0.34828 -0.12482
F6 0.00134 -0.00337 -0.00123
F7 -0.00020 0.00054 -0.00012
F8 0.00021 -0.00059 0.00024
F9 -0.00029 -0.00046 -0.00016
F10 0.00036 0.00052 0.00031
F11 -0.00022 0.00010 0.00062
F12 0.00003 -0.00004 0.00009
F13 0.00313 -0.00678 0.00174
F14 -0.00284 0.00041 -0.00397
F15 0.00003 -0.00059 0.00085
F16 0.00064 0.00060 -0.00151
F17 0.00102 -0.00184 -0.00308
F18 0.00002 0.00179 -0.00027
F19 -0.00318 -0.00358 0.00116
F20 -0.00078 -0.00016 -0.00035
V1 -0.00069 -0.00782 -0.00138
V2 0.00096 0.01474 0.01326
Cr1 0.00012 -0.00013 -0.00105
Ge1 -0.12155 -0.28647 0.12292

F5 moved by -0.00021 -0.00240 0.01480
F1 0.00954 -0.01401 0.03244
F2 0.00915 0.00924 -0.00103
F3 0.00566 -0.00565 -0.01398
F4 -0.01947 -0.00406 0.01087
F5 0.07552 0.17736 -0.13609
F6 0.00037 0.00146 -0.00506
F7 0.00022 -0.00037 0.00116
F8 0.00064 -0.00153 0.00152
F9 0.00046 -0.00001 0.00103
F10 0.00117 0.00101 0.00153
F11 -0.00145 0.00028 0.00426
F12 -0.00129 0.00017 0.00382
F13 0.00049 -0.00185 -0.00001
F14 0.00320 0.00206 0.00569
F15 -0.00169 0.00059 0.00429
F16 -0.00118 0.00072 0.00209
F17 -0.00374 0.00410 0.00435
F18 0.00192 -0.00064 0.00177
F19 -0.00032 -0.00227 0.00266
F20 0.00106 0.00068 0.00087
V1 -0.00637 -0.00578 -0.01484
V2 -0.00096 -0.00094 0.00426
Cr1 0.00024 0.00036 -0.01396
Ge1 -0.07313 -0.16093 0.10234

F5 moved by 0.00021 0.00240 -0.01480
F1 -0.01070 0.01237 -0.03343
F2 -0.00745 -0.00806 0.00353
F3 -0.00497 0.00786 0.01078
F4 0.01827 0.00212 -0.00760
F5 -0.07335 -0.17325 0.13594
F6 0.00050 0.00156 0.00400
F7 -0.00060 0.00143 -0.00149
F8 -0.00026 0.00047 -0.00118
F9 -0.00109 -0.00094 -0.00148
F10 -0.00053 -0.00006 -0.00107
F11 0.00122 -0.00010 -0.00384
F12 0.00152 -0.00035 -0.00423
F13 -0.00122 0.00416 -0.00232
F14 -0.00237 -0.00422 -0.00325
F15 0.00138 -0.00056 -0.00086
F16 0.00151 -0.00074 -0.00552
F17 0.00421 -0.00572 -0.00421
F18 -0.00220 0.00211 -0.00203
F19 0.00247 0.00371 -0.00209
F20 -0.00309 -0.00194 -0.00157
V1 0.00976 0.00804 0.01146
V2 -0.00268 -0.00156 -0.00105
Cr1 -0.00023 -0.00036 0.01395
Ge1 0.06992 0.15404 -0.10241

F7 moved by 0.01500 0.00001 0.00002
F1 -0.00043 -0.00038 -0.00040
F2 0.00133 0.00091 0.00176
F3 -0.00008 0.00121 -0.00065
F4 -0.00072 -0.00085 0.00232
F5 -0.00051 -0.00151 0.00093
F6 0.00036 0.00150 -0.00005
F7 -0.12335 0.11953 -0.03784
F8 0.01504 -0.00416 0.00249
F9 -0.00620 0.01795 -0.00182
F10 0.03823 -0.01522 0.01846
F11 -0.00907 0.00090 -0.00122
F12 0.00996 -0.02279 -0.01289
F13 0.00006 0.00040 -0.00059
F14 0.00052 -0.00133 0.00150
F15 0.00259 -0.00078 0.00282
F16 0.00102 -0.00091 -0.00334
F17 0.00127 -0.00068 0.00298
F18 0.00025 -0.00043 0.00077
F19 0.00146 0.00040 0.00125
F20 -0.00052 -0.00041 0.00001
V1 0.00000 0.00250 -0.00346
V2 -0.00441 0.00043 -0.00324
Cr1 0.07286 -0.09576 0.03250
Ge1 0.00035 -0.00051 -0.00228

F7 moved by -0.01500 -0.00001 -0.00002
F1 -0.00109 -0.00065 -0.00185
F2 0.00019 0.00013 0.00050
F3 0.00090 0.00069 -0.00263
F4 -0.00010 -0.00105 0.00096
F5 -0.00036 -0.00153 0.00009
F6 0.00050 0.00153 -0.00096
F7 0.12388 -0.12312 0.03894
F8 -0.01494 0.00276 -0.00209
F9 0.00543 -0.01884 0.00136
F10 -0.03880 0.01686 -0.01898
F11 0.00893 -0.00091 0.00186
F12 -0.00975 0.02311 0.01285
F13 -0.00081 0.00188 -0.00176
F14 0.00023 -0.00096 0.00086
F15 -0.00289 0.00076 0.00072
F16 -0.00071 0.00086 -0.00010
F17 -0.00095 -0.00078 -0.00267
F18 -0.00056 0.00190 -0.00104
F19 0.00058 0.00088 -0.00058
F20 -0.00152 -0.00086 -0.00069
V1 0.00351 -0.00008 -0.00006
V2 0.00089 -0.00282 0.00670
Cr1 -0.07223 0.09973 -0.03373
Ge1 -0.00035 0.00051 0.00226

F7 moved by -0.00020 0.01500 -0.00002
F1 -0.00135 -0.00072 -0.00282
F2 -0.00035 -0.00024 -0.00037
F3 0.00159 0.00026 -0.00378
F4 0.00026 -0.00122 0.00024
F5 -0.00030 -0.00152 -0.00042
F6 0.00057 0.00158 -0.00152
F7 0.12899 -0.31843 0.07933
F8 -0.00347 0.02711 -0.00212
F9 0.01138 0.04577 0.00017
F10 -0.00987 -0.00574 -0.00357
F11 -0.00268 0.00709 -0.02082
F12 -0.02109 0.01598 0.01552
F13 -0.00117 0.00242 -0.00218
F14 0.00015 -0.00083 0.00061
F15 0.00023 0.00116 -0.00106
F16 -0.00093 0.00125 0.00055
F17 -0.00060 -0.00087 -0.00089
F18 -0.00105 0.00263 -0.00146
F19 -0.00065 0.00171 -0.00309
F20 -0.00187 -0.00091 -0.00119
V1 0.00405 -0.00128 0.00143
V2 0.00232 -0.00265 0.01145
Cr1 -0.10363 0.22638 -0.06915
Ge1 -0.00055 0.00107 0.00513

F7 moved by 0.00020 -0.01500 0.00002
F1 -0.00017 -0.00032 0.00054
F2 0.00185 0.00126 0.00259
F3 -0.00075 0.00164 0.00047
F4 -0.00107 -0.00068 0.00301
F5 -0.00056 -0.00151 0.00142
F6 0.00030 0.00146 0.00049
F7 -0.11768 0.29897 -0.07245
F8 0.00390 -0.02758 0.00249
F9 -0.01133 -0.04505 -0.00056
F10 0.01050 0.00625 0.00410
F11 0.00245 -0.00708 0.02082
F12 0.02072 -0.01599 -0.01539
F13 0.00041 -0.00011 -0.00020
F14 0.00059 -0.00144 0.00174
F15 -0.00056 -0.00110 0.00450
F16 0.00127 -0.00129 -0.00402
F17 0.00085 -0.00052 0.00106
F18 0.00072 -0.00115 0.00119
F19 0.00273 -0.00044 0.00386
F20 -0.00019 -0.00036 0.00048
V1 -0.00051 0.00369 -0.00487
V2 -0.00578 0.00002 -0.00782
Cr1 0.09177 -0.20759 0.06162
Ge1 0.00054 -0.00106 -0.00504

F7 moved by -0.00021 -0.00240 0.01480
F1 0.00028 0.00000 0.00134
F2 0.00209 0.00132 0.00347
F3 -0.00113 0.00184 0.00117
F4 -0.00174 -0.00020 0.00417
F5 -0.00060 -0.00157 0.00196
F6 0.00026 0.00143 0.00099
F7 -0.05491 0.12045 -0.10058
F8 0.00285 -0.00719 0.01227
F9 -0.00275 -0.00632 -0.01040
F10 0.01939 -0.00612 -0.00038
F11 0.00561 -0.03073 0.03037
F12 -0.01279 0.01937 -0.00369
F13 0.00038 -0.00004 0.00000
F14 0.00073 -0.00170 0.00210
F15 -0.00112 -0.00061 0.00467
F16 -0.00108 0.00061 0.00088
F17 0.00223 0.00004 0.00478
F18 0.00048 -0.00048 0.00100
F19 0.00281 -0.00096 0.00433
F20 -0.00036 -0.00045 0.00035
V1 0.00093 0.00221 -0.00812
V2 -0.00438 -0.00004 -0.00710
Cr1 0.04214 -0.08937 0.06424
Ge1 0.00069 -0.00146 -0.00780

F7 moved by 0.00021 0.00240 -0.01480
F1 -0.00179 -0.00102 -0.00359
F2 -0.00056 -0.00028 -0.00120
F3 0.00194 0.00007 -0.00443
F4 0.00091 -0.00169 -0.00087
F5 -0.00026 -0.00146 -0.00094
F6 0.00060 0.00160 -0.00200
F7 0.05623 -0.12285 0.09989
F8 -0.00233 0.00592 -0.01220
F9 0.00210 0.00512 0.01007
F10 -0.01903 0.00701 0.00105
F11 -0.00596 0.03226 -0.03144
F12 0.01288 -0.01935 0.00316
F13 -0.00111 0.00231 -0.00235
F14 0.00002 -0.00058 0.00026
F15 0.00080 0.00061 -0.00125
F16 0.00143 -0.00070 -0.00435
F17 -0.00182 -0.00141 -0.00433
F18 -0.00079 0.00193 -0.00125
F19 -0.00069 0.00213 -0.00344
F20 -0.00168 -0.00081 -0.00103
V1 0.00258 0.00018 0.00452
V2 0.00077 -0.00239 0.01060
Cr1 -0.04358 0.09195 -0.06267
Ge1 -0.00068 0.00145 0.00776

F9 moved by 0.01500 0.00001 0.00002
F1 -0.00013 -0.00021 0.00023
F2 0.00178 0.00124 0.00231
F3 -0.00050 0.00155 0.00020
F4 -0.00107 -0.00057 0.00298
F5 -0.00058 -0.00155 0.00129
F6 0.00031 0.00148 0.00034
F7 -0.00581 0.01187 -0.00085
F8 0.03815 -0.00993 0.01821
F9 -0.27230 -0.12782 -0.07399
F10 0.02521 0.00432 0.00250
F11 -0.00375 0.00554 0.00939
F12 0.03407 0.01390 -0.01970
F13 0.00015 0.00055 -0.00035
F14 0.00058 -0.00131 0.00158
F15 0.00113 0.00204 0.00295
F16 0.00081 0.00069 -0.00318
F17 0.00058 -0.00218 0.00147
F18 0.00040 -0.00044 0.00096
F19 0.00235 0.00168 0.00085
F20 0.00030 0.00016 0.00054
V1 -0.00120 0.00146 -0.00416
V2 -0.00523 -0.00312 -0.00394
Cr1 0.18407 0.10151 0.06456
Ge1 0.00066 -0.00085 -0.00419

F9 moved by -0.01500 -0.00001 -0.00002
F1 -0.00140 -0.00083 -0.00249
F2 -0.00027 -0.00021 -0.00007
F3 0.00133 0.00034 -0.00351
F4 0.00025 -0.00133 0.00029
F5 -0.00028 -0.00148 -0.00028
F6 0.00055 0.00155 -0.00137
F7 0.00582 -0.01075 0.00060
F8 -0.03886 0.00940 -0.01868
F9 0.28846 0.13878 0.08047
F10 -0.02516 -0.00327 -0.00197
F11 0.00386 -0.00528 -0.00889
F12 -0.03480 -0.01463 0.02013
F13 -0.00091 0.00174 -0.00201
F14 0.00016 -0.00097 0.00077
F15 -0.00145 -0.00197 0.00053
F16 -0.00052 -0.00073 -0.00020
F17 -0.00029 0.00074 -0.00123
F18 -0.00073 0.00192 -0.00124
F19 -0.00035 -0.00047 -0.00022
F20 -0.00238 -0.00144 -0.00125
V1 0.00479 0.00093 0.00068
V2 0.00188 0.00075 0.00750
Cr1 -0.19901 -0.11368 -0.07179
Ge1 -0.00067 0.00086 0.00423

F9 moved by -0.00020 0.01500 -0.00002
F1 -0.00044 -0.00038 -0.00031
F2 0.00138 0.00096 0.00186
F3 -0.00010 0.00141 -0.00055
F4 -0.00072 -0.00073 0.00232
F5 -0.00050 -0.00153 0.00096
F6 0.00037 0.00147 0.00001
F7 0.01782 0.04515 0.00170
F8 -0.01640 -0.00669 -0.00796
F9 -0.12645 -0.14224 -0.04780
F10 0.00389 0.01632 0.00268
F11 0.00831 0.00036 0.01701
F12 0.01236 -0.00512 -0.00671
F13 -0.00013 0.00089 -0.00084
F14 0.00042 -0.00107 0.00132
F15 0.00083 0.00141 0.00264
F16 0.00081 0.00092 -0.00420
F17 0.00012 -0.00014 -0.00076
F18 0.00020 -0.00004 0.00017
F19 0.00198 0.00285 0.00349
F20 -0.00004 0.00010 0.00030
V1 -0.00012 0.00087 -0.00223
V2 -0.00399 -0.00396 -0.00078
Cr1 0.10010 0.08965 0.04020
Ge1 0.00032 -0.00046 -0.00250

F9 moved by 0.00020 -0.01500 0.00002
F1 -0.00107 -0.00065 -0.00194
F2 0.00015 0.00008 0.00040
F3 0.00092 0.00050 -0.00272
F4 -0.00010 -0.00117 0.00097
F5 -0.00036 -0.00150 0.00005
F6 0.00049 0.00156 -0.00103
F7 -0.01906 -0.04587 -0.00211
F8 0.01672 0.00547 0.00829
F9 0.13182 0.14333 0.04944
F10 -0.00298 -0.01574 -0.00217
F11 -0.00856 0.00006 -0.01680
F12 -0.01204 0.00520 0.00630
F13 -0.00062 0.00139 -0.00152
F14 0.00033 -0.00121 0.00104
F15 -0.00113 -0.00133 0.00084
F16 -0.00048 -0.00093 0.00071
F17 0.00018 -0.00128 0.00103
F18 -0.00051 0.00148 -0.00041
F19 0.00009 -0.00155 -0.00272
F20 -0.00201 -0.00137 -0.00100
V1 0.00362 0.00157 -0.00128
V2 0.00046 0.00146 0.00427
Cr1 -0.10555 -0.08998 -0.04213
Ge1 -0.00032 0.00046 0.00249

F9 moved by -0.00021 -0.00240 0.01480
F1 0.00015 0.00001 0.00071
F2 0.00177 0.00116 0.00290
F3 -0.00072 0.00165 0.00064
F4 -0.00150 -0.00034 0.00375
F5 -0.00058 -0.00159 0.00167
F6 0.00029 0.00144 0.00068
F7 -0.00455 -0.00653 -0.01069
F8 0.02058 -0.00290 0.00024
F9 -0.05106 -0.02459 -0.08446
F10 0.00170 0.00039 0.01157
F11 0.01886 0.02138 0.02538
F12 -0.02598 -0.00944 -0.00100
F13 0.00002 0.00056 -0.00030
F14 0.00068 -0.00165 0.00200
F15 0.00028 0.00048 0.00240
F16 -0.00025 -0.00098 0.00112
F17 0.00054 -0.00319 0.00281
F18 0.00003 -0.00011 0.00060
F19 0.00134 0.00347 0.00453
F20 -0.00017 0.00009 0.00053
V1 0.00106 0.00143 -0.00740
V2 -0.00421 -0.00131 -0.00350
Cr1 0.04102 0.02162 0.05195
Ge1 0.00069 -0.00105 -0.00611

F9 moved by 0.00021 0.00240 -0.01480
F1 -0.00166 -0.00103 -0.00295
F2 -0.00025 -0.00012 -0.00063
F3 0.00153 0.00026 -0.00390
F4 0.00067 -0.00156 -0.00045
F5 -0.00028 -0.00144 -0.00064
F6 0.00057 0.00159 -0.00169
F7 0.00428 0.00778 0.01030
F8 -0.02043 0.00191 0.00028
F9 0.05036 0.02356 0.08314
F10 -0.00075 0.00077 -0.01118
F11 -0.01968 -0.02206 -0.02598
F12 0.02567 0.00911 0.00052
F13 -0.00076 0.00172 -0.00205
F14 0.00007 -0.00064 0.00036
F15 -0.00058 -0.00045 0.00097
F16 0.00057 0.00105 -0.00464
F17 -0.00020 0.00163 -0.00242
F18 -0.00035 0.00155 -0.00085
F19 0.00071 -0.00203 -0.00364
F20 -0.00189 -0.00137 -0.00122
V1 0.00247 0.00100 0.00383
V2 0.00059 -0.00112 0.00702
Cr1 -0.03999 -0.02113 -0.05025
Ge1 -0.00068 0.00103 0.00607

F11 moved by 0.01500 0.00001 0.00002
F1 -0.00149 -0.00065 -0.00338
F2 -0.00028 -0.00002 -0.00096
F3 0.00172 0.00024 -0.00405
F4 0.00068 -0.00144 -0.00045
F5 -0.00030 -0.00140 -0.00083
F6 0.00052 0.00160 -0.00192
F7 -0.00918 -0.00211 0.00501
F8 0.01003 -0.02103 -0.01589
F9 -0.00420 0.00800 0.02072
F10 0.03421 0.01279 -0.02289
F11 -0.11269 0.01038 0.11921
F12 0.01375 -0.00052 -0.00353
F13 -0.00062 0.00164 -0.00213
F14 0.00054 -0.00120 0.00052
F15 0.00115 -0.00021 -0.00097
F16 0.00217 0.00001 -0.00294
F17 0.00020 0.00018 -0.00091
F18 0.00385 0.00260 -0.00138
F19 0.00098 0.00072 0.00008
F20 0.00042 0.00109 0.00101
V1 -0.00104 -0.00038 0.00180
V2 -0.00279 -0.00190 0.00874
Cr1 0.06274 -0.00941 -0.10193
Ge1 -0.00035 0.00101 0.00707

F11 moved by -0.01500 -0.00001 -0.00002
F1 -0.00005 -0.00040 0.00112
F2 0.00179 0.00105 0.00319
F3 -0.00088 0.00165 0.00075
F4 -0.00149 -0.00047 0.00370
F5 -0.00056 -0.00163 0.00183
F6 0.00035 0.00143 0.00089
F7 0.00882 0.00329 -0.00560
F8 -0.00969 0.02051 0.01656
F9 0.00345 -0.00887 -0.02106
F10 -0.03468 -0.01245 0.02440
F11 0.11274 -0.01058 -0.12234
F12 -0.01376 0.00031 0.00283
F13 -0.00012 0.00064 -0.00023
F14 0.00020 -0.00107 0.00182
F15 -0.00147 0.00025 0.00440
F16 -0.00184 -0.00005 -0.00052
F17 0.00010 -0.00163 0.00117
F18 -0.00413 -0.00102 0.00096
F19 0.00107 0.00054 0.00061
F20 -0.00249 -0.00242 -0.00175
V1 0.00455 0.00279 -0.00522
V2 -0.00072 -0.00053 -0.00521
Cr1 -0.06152 0.00967 0.10471
Ge1 0.00034 -0.00100 -0.00700

F11 moved by -0.00020 0.01500 -0.00002
F1 -0.00026 0.00008 -0.00167
F2 0.00099 0.00069 0.00137
F3 0.00016 0.00112 -0.00120
F4 -0.00062 -0.00073 0.00197
F5 -0.00048 -0.00153 0.00069
F6 0.00038 0.00147 -0.00025
F7 0.00089 0.00760 -0.03065
F8 -0.02331 0.01566 0.02257
F9 0.00517 -0.00043 0.02170
F10 0.01418 -0.00458 -0.00946
F11 0.01145 -0.06915 -0.03020
F12 -0.00041 0.01216 0.00025
F13 -0.00040 0.00119 -0.00102
F14 0.00016 -0.00081 0.00116
F15 -0.00047 0.00066 0.00234
F16 0.00048 0.00737 -0.00202
F17 -0.00004 -0.00069 0.00001
F18 -0.00069 0.00154 -0.00098
F19 0.00129 0.00113 0.00058
F20 0.00139 0.00185 0.00119
V1 0.00184 -0.00095 -0.00214
V2 -0.00159 -0.00243 0.00070
Cr1 -0.01046 0.02870 0.02610
Ge1 0.00032 0.00005 -0.00103

F11 moved by 0.00020 -0.01500 0.00002
F1 -0.00127 -0.00112 -0.00065
F2 0.00051 0.00033 0.00083
F3 0.00068 0.00076 -0.00214
F4 -0.00017 -0.00119 0.00126
F5 -0.00038 -0.00151 0.00029
F6 0.00048 0.00157 -0.00079
F7 -0.00124 -0.00664 0.03105
F8 0.02291 -0.01628 -0.02156
F9 -0.00567 -0.00067 -0.02190
F10 -0.01353 0.00571 0.00991
F11 -0.01233 0.06990 0.03203
F12 0.00080 -0.01227 -0.00103
F13 -0.00035 0.00110 -0.00135
F14 0.00057 -0.00146 0.00118
F15 0.00016 -0.00062 0.00106
F16 0.00010 -0.00740 -0.00152
F17 0.00035 -0.00075 0.00024
F18 0.00035 -0.00011 0.00072
F19 0.00076 0.00013 0.00011
F20 -0.00355 -0.00323 -0.00198
V1 0.00165 0.00340 -0.00123
V2 -0.00195 0.00000 0.00291
Cr1 0.01144 -0.02963 -0.02863
Ge1 -0.00033 -0.00002 0.00119

F11 moved by -0.00021 -0.00240 0.01480
F1 0.00095 -0.00081 0.00724
F2 0.00371 0.00197 0.00740
F3 -0.00330 0.00310 0.00530
F4 -0.00348 0.00061 0.00738
F5 -0.00079 -0.00193 0.00451
F6 0.00016 0.00121 0.00348
F7 -0.00172 -0.02166 0.03283
F8 -0.00899 0.01239 -0.00448
F9 0.00808 0.01658 0.02479
F10 -0.02234 -0.00567 -0.00017
F11 0.12535 -0.02038 -0.36039
F12 -0.00316 -0.00152 0.01815
F13 0.00053 -0.00036 0.00142
F14 0.00040 -0.00132 0.00301
F15 -0.00256 0.00030 0.00652
F16 -0.00188 -0.00169 -0.00203
F17 0.00105 -0.00302 0.00274
F18 0.00053 -0.00358 0.00274
F19 0.00321 0.00203 0.00289
F20 0.00081 0.00141 0.00057
V1 0.00399 0.00420 -0.01079
V2 -0.00320 -0.00068 -0.01712
Cr1 -0.09813 0.02171 0.28510
Ge1 0.00079 -0.00290 -0.02109

F11 moved by 0.00021 0.00240 -0.01480
F1 -0.00239 -0.00012 -0.00953
F2 -0.00215 -0.00092 -0.00504
F3 0.00407 -0.00117 -0.00848
F4 0.00260 -0.00247 -0.00399
F5 -0.00007 -0.00110 -0.00344
F6 0.00069 0.00180 -0.00443
F7 0.00141 0.02159 -0.03196
F8 0.00935 -0.01332 0.00438
F9 -0.00825 -0.01681 -0.02462
F10 0.02248 0.00647 0.00023
F11 -0.11414 0.01716 0.33642
F12 0.00341 0.00117 -0.01784
F13 -0.00126 0.00262 -0.00374
F14 0.00038 -0.00100 -0.00063
F15 0.00222 -0.00026 -0.00305
F16 0.00212 0.00168 -0.00126
F17 -0.00072 0.00154 -0.00245
F18 -0.00083 0.00500 -0.00297
F19 -0.00111 -0.00073 -0.00214
F20 -0.00283 -0.00268 -0.00123
V1 -0.00045 -0.00175 0.00692
V2 -0.00038 -0.00174 0.02034
Cr1 0.08662 -0.01782 -0.26229
Ge1 -0.00076 0.00285 0.02079

F13 moved by 0.01500 0.00001 0.00002
F1 -0.00020 -0.00059 -0.00090
F2 0.00052 0.01700 0.00028
F3 0.01632 -0.01585 -0.01510
F4 -0.00105 -0.00103 0.00367
F5 0.00725 -0.00499 0.00100
F6 0.00304 0.00481 0.00293
F7 0.00024 -0.00025 0.00046
F8 0.00034 -0.00075 0.00049
F9 0.00021 -0.00022 0.00022
F10 0.00053 0.00053 0.00055
F11 -0.00037 0.00007 0.00111
F12 0.00029 -0.00030 -0.00024
F13 -0.12599 0.12747 -0.09529
F14 0.00045 -0.00139 0.00169
F15 -0.00842 0.00508 -0.00170
F16 -0.00047 0.00004 -0.00052
F17 0.01207 -0.01869 -0.00086
F18 -0.00010 0.00028 0.00047
F19 0.02096 -0.00707 0.01386
F20 -0.00076 -0.00045 0.00008
V1 0.00268 0.00162 -0.00609
V2 0.08351 -0.10815 0.09649
Cr1 -0.00126 0.00079 -0.00283
Ge1 -0.00979 0.00204 0.00021

F13 moved by -0.01500 -0.00001 -0.00002
F1 -0.00131 -0.00044 -0.00134
F2 0.00086 -0.01595 0.00199
F3 -0.01567 0.01813 0.01202
F4 0.00022 -0.00086 -0.00040
F5 -0.00806 0.00178 0.00015
F6 -0.00218 -0.00173 -0.00387
F7 -0.00062 0.00132 -0.00080
F8 0.00004 -0.00031 -0.00016
F9 -0.00085 -0.00073 -0.00067
F10 0.00011 0.00042 -0.00009
F11 0.00013 0.00011 -0.00069
F12 -0.00005 0.00011 -0.00020
F13 0.12533 -0.12958 0.09560
F14 0.00029 -0.00089 0.00067
F15 0.00811 -0.00519 0.00522
F16 0.00079 -0.00007 -0.00290
F17 -0.01202 0.01712 0.00114
F18 -0.00021 0.00118 -0.00073
F19 -0.01944 0.00870 -0.01384
F20 -0.00130 -0.00082 -0.00078
V1 0.00086 0.00079 0.00260
V2 -0.08607 0.10975 -0.09557
Cr1 0.00125 -0.00079 0.00285
Ge1 0.00978 -0.00206 -0.00019

F13 moved by -0.00020 0.01500 -0.00002
F1 -0.00145 -0.00017 -0.00194
F2 0.01595 0.03822 0.00868
F3 -0.01795 0.01365 0.01321
F4 -0.00021 0.00138 -0.00296
F5 0.00007 0.00645 -0.00122
F6 -0.00054 -0.00014 0.00234
F7 -0.00094 0.00180 -0.00118
F8 0.00000 -0.00022 -0.00037
F9 -0.00093 -0.00074 -0.00088
F10 0.00014 0.00053 -0.00029
F11 0.00040 0.00014 -0.00131
F12 0.00006 0.00023 -0.00034
F13 0.13502 -0.28909 0.16262
F14 0.00011 -0.00045 0.00011
F15 0.00303 -0.00102 -0.01018
F16 0.00124 -0.00006 -0.00384
F17 -0.00078 0.03240 0.00343
F18 -0.00033 0.00175 -0.00128
F19 -0.00664 -0.00874 -0.00085
F20 -0.00159 -0.00103 -0.00113
V1 0.00062 0.00012 0.00660
V2 -0.13107 0.21535 -0.16432
Cr1 0.00120 -0.00171 0.00454
Ge1 0.00457 -0.00867 -0.00946

F13 moved by 0.00020 -0.01500 0.00002
F1 -0.00009 -0.00088 -0.00034
F2 -0.01382 -0.03623 -0.00634
F3 0.01844 -0.01164 -0.01624
F4 -0.00060 -0.00332 0.00635
F5 -0.00092 -0.00947 0.00230
F6 0.00136 0.00309 -0.00337
F7 0.00055 -0.00073 0.00084
F8 0.00037 -0.00083 0.00069
F9 0.00028 -0.00021 0.00041
F10 0.00049 0.00041 0.00074
F11 -0.00062 0.00004 0.00170
F12 0.00019 -0.00043 -0.00012
F13 -0.12591 0.27751 -0.15356
F14 0.00062 -0.00180 0.00222
F15 -0.00318 0.00082 0.01351
F16 -0.00091 0.00002 0.00039
F17 0.00104 -0.03352 -0.00314
F18 0.00002 -0.00028 0.00101
F19 0.00859 0.00965 0.00167
F20 -0.00048 -0.00025 0.00043
V1 0.00294 0.00227 -0.00999
V2 0.11736 -0.20485 0.15588
Cr1 -0.00120 0.00170 -0.00443
Ge1 -0.00455 0.00892 0.00940

F13 moved by -0.00021 -0.00240 0.01480
F1 0.00083 0.00014 0.00120
F2 -0.00495 -0.00436 -0.01137
F3 -0.00677 0.01016 -0.00632
F4 -0.00107 -0.00317 0.00762
F5 -0.00156 -0.00567 0.00144
F6 0.00465 0.00697 0.00442
F7 0.00049 -0.00062 0.00101
F8 0.00053 -0.00113 0.00108
F9 0.00059 -0.00009 0.00080
F10 0.00075 0.00062 0.00116
F11 -0.00113 0.00024 0.00303
F12 -0.00052 -0.00015 0.00163
F13 -0.11026 0.19374 -0.18174
F14 0.00092 -0.00228 0.00272
F15 0.00108 -0.01730 0.02480
F16 -0.00146 0.00016 0.00164
F17 0.00398 -0.03012 0.00603
F18 0.00015 -0.00064 0.00153
F19 0.01500 -0.00151 0.00335
F20 -0.00008 -0.00004 0.00081
V1 0.00226 0.00235 -0.01366
V2 0.09861 -0.14927 0.15433
Cr1 -0.00068 0.00094 -0.00909
Ge1 -0.00135 0.00102 0.00357

F13 moved by 0.00021 0.00240 -0.01480
F1 -0.00235 -0.00117 -0.00346
F2 0.00637 0.00502 0.01361
F3 0.00765 -0.00831 0.00294
F4 0.00029 0.00112 -0.00418
F5 0.00067 0.00259 -0.00045
F6 -0.00364 -0.00377 -0.00528
F7 -0.00088 0.00169 -0.00134
F8 -0.00015 0.00006 -0.00075
F9 -0.00123 -0.00086 -0.00126
F10 -0.00010 0.00034 -0.00069
F11 0.00089 -0.00005 -0.00260
F12 0.00075 -0.00003 -0.00202
F13 0.11577 -0.20184 0.18275
F14 -0.00017 0.00000 -0.00036
F15 -0.00129 0.01809 -0.02257
F16 0.00177 -0.00020 -0.00505
F17 -0.00370 0.02922 -0.00614
F18 -0.00047 0.00209 -0.00178
F19 -0.01327 0.00271 -0.00262
F20 -0.00197 -0.00124 -0.00151
V1 0.00128 0.00009 0.01015
V2 -0.10825 0.15640 -0.15304
Cr1 0.00069 -0.00097 0.00904
Ge1 0.00132 -0.00098 -0.00337

F15 moved by 0.01500 0.00001 0.00002
F1 -0.00235 -0.00189 -0.00476
F2 0.00113 0.00384 0.01040
F3 0.01338 -0.00564 -0.01432
F4 0.00106 -0.00170 -0.00083
F5 0.00087 -0.00168 -0.00105
F6 0.00185 0.00106 -0.00192
F7 0.00257 0.00099 -0.00107
F8 0.00106 -0.00162 -0.00127
F9 0.00099 0.00053 0.00039
F10 0.00098 0.00111 -0.00005
F11 0.00119 -0.00021 -0.00224
F12 0.00212 0.00012 -0.00219
F13 -0.00858 0.00411 0.00028
F14 -0.00026 -0.00008 -0.00029
F15 -0.16549 0.02876 0.18610
F16 0.00163 -0.00032 -0.00494
F17 0.00791 -0.01836 -0.00681
F18 -0.00056 0.00175 -0.00146
F19 0.03470 0.00755 -0.00775
F20 -0.00196 -0.00120 -0.00141
V1 0.00264 0.00106 0.00860
V2 0.11999 -0.02273 -0.16442
Cr1 -0.00565 -0.00038 0.00563
Ge1 -0.00924 0.00493 0.00538

F15 moved by -0.01500 -0.00001 -0.00002
F1 0.00084 0.00085 0.00249
F2 0.00033 -0.00280 -0.00817
F3 -0.01262 0.00751 0.01098
F4 -0.00188 -0.00020 0.00411
F5 -0.00174 -0.00136 0.00207
F6 -0.00099 0.00197 0.00090
F7 -0.00291 0.00013 0.00066
F8 -0.00068 0.00056 0.00160
F9 -0.00160 -0.00147 -0.00085
F10 -0.00035 -0.00018 0.00054
F11 -0.00142 0.00039 0.00265
F12 -0.00189 -0.00032 0.00173
F13 0.00795 -0.00185 -0.00289
F14 0.00100 -0.00220 0.00264
F15 0.16736 -0.02986 -0.19151
F16 -0.00132 0.00028 0.00152
F17 -0.00760 0.01728 0.00718
F18 0.00024 -0.00029 0.00120
F19 -0.03316 -0.00664 0.00917
F20 -0.00010 -0.00008 0.00071
V1 0.00090 0.00136 -0.01205
V2 -0.12516 0.02144 0.17629
Cr1 0.00558 0.00039 -0.00561
Ge1 0.00922 -0.00491 -0.00536

F15 moved by -0.00020 0.01500 -0.00002
F1 -0.00048 -0.00038 -0.00053
F2 0.00455 0.00306 0.01101
F3 0.00129 0.00211 -0.00168
F4 -0.00097 -0.00048 0.00273
F5 -0.00050 -0.00092 0.00120
F6 0.00056 0.00091 0.00013
F7 -0.00100 0.00163 -0.00061
F8 -0.00070 0.00074 0.00102
F9 0.00165 0.00089 0.00046
F10 0.00102 0.00140 -0.00066
F11 -0.00034 0.00072 0.00060
F12 0.00023 0.00730 -0.00075
F13 0.00490 0.00027 -0.01905
F14 0.00043 -0.00118 0.00135
F15 0.03053 -0.05829 -0.03430
F16 -0.00014 0.00008 -0.00109
F17 -0.01794 0.01212 0.01635
F18 -0.00010 0.00058 0.00010
F19 0.00583 -0.00414 -0.00742
F20 -0.00089 -0.00053 -0.00014
V1 0.00188 0.00101 -0.00374
V2 -0.02869 0.03607 0.03961
Cr1 0.00023 -0.00309 -0.00047
Ge1 -0.00134 0.00012 -0.00413

F15 moved by 0.00020 -0.01500 0.00002
F1 -0.00107 -0.00069 -0.00180
F2 -0.00298 -0.00205 -0.00862
F3 -0.00019 -0.00039 -0.00196
F4 0.00018 -0.00144 0.00050
F5 -0.00035 -0.00214 -0.00019
F6 0.00033 0.00213 -0.00118
F7 0.00062 -0.00060 0.00027
F8 0.00109 -0.00181 -0.00071
F9 -0.00232 -0.00188 -0.00097
F10 -0.00039 -0.00045 0.00108
F11 0.00015 -0.00056 -0.00022
F12 0.00023 -0.00747 0.00021
F13 -0.00565 0.00208 0.01704
F14 0.00030 -0.00108 0.00097
F15 -0.03208 0.05884 0.03964
F16 0.00049 -0.00012 -0.00240
F17 0.01764 -0.01321 -0.01556
F18 -0.00023 0.00091 -0.00039
F19 -0.00369 0.00559 0.00814
F20 -0.00119 -0.00075 -0.00058
V1 0.00167 0.00141 0.00045
V2 0.02658 -0.03951 -0.03855
Cr1 -0.00029 0.00316 0.00058
Ge1 0.00116 0.00003 0.00426

F15 moved by -0.00021 -0.00240 0.01480
F1 0.00236 0.00194 0.00567
F2 0.00652 0.00843 0.01124
F3 -0.01198 0.00942 0.01649
F4 -0.00390 0.00125 0.00854
F5 -0.00127 -0.00079 0.00311
F6 -0.00076 0.00140 0.00316
F7 0.00092 -0.00238 0.00245
F8 -0.00127 0.00149 0.00298
F9 0.00055 0.00020 0.00054
F10 -0.00125 -0.00207 0.00279
F11 -0.00275 0.00060 0.00504
F12 -0.00116 -0.00153 -0.00045
F13 -0.00456 -0.01080 0.02392
F14 0.00154 -0.00322 0.00420
F15 0.19202 -0.02748 -0.34689
F16 -0.00302 0.00059 0.00503
F17 -0.00564 0.01351 -0.00892
F18 0.00062 -0.00145 0.00267
F19 -0.01694 -0.00761 -0.00903
F20 0.00083 0.00052 0.00189
V1 0.00094 0.00159 -0.02381
V2 -0.16443 0.02176 0.31467
Cr1 0.00563 0.00238 -0.00858
Ge1 0.00698 -0.00771 -0.01671

F15 moved by 0.00021 0.00240 -0.01480
F1 -0.00387 -0.00296 -0.00791
F2 -0.00490 -0.00722 -0.00892
F3 0.01262 -0.00740 -0.01937
F4 0.00308 -0.00315 -0.00526
F5 0.00040 -0.00223 -0.00211
F6 0.00161 0.00164 -0.00418
F7 -0.00132 0.00344 -0.00278
F8 0.00169 -0.00262 -0.00270
F9 -0.00115 -0.00113 -0.00096
F10 0.00195 0.00313 -0.00241
F11 0.00253 -0.00042 -0.00461
F12 0.00129 0.00137 0.00022
F13 0.00373 0.01242 -0.02527
F14 -0.00080 0.00093 -0.00184
F15 -0.17717 0.02390 0.33071
F16 0.00333 -0.00062 -0.00842
F17 0.00607 -0.01489 0.00878
F18 -0.00093 0.00290 -0.00292
F19 0.01867 0.00867 0.00922
F20 -0.00288 -0.00179 -0.00258
V1 0.00258 0.00084 0.02028
V2 0.14596 -0.02010 -0.29198
Cr1 -0.00563 -0.00237 0.00821
Ge1 -0.00686 0.00767 0.01679

F17 moved by 0.01500 0.00001 0.00002
F1 -0.00030 -0.00015 -0.00063
F2 0.03135 -0.00406 0.02334
F3 -0.00277 0.00617 -0.00906
F4 -0.00096 -0.00034 0.00284
F5 0.00235 -0.00234 -0.00356
F6 0.00068 0.00133 0.00155
F7 0.00093 -0.00017 0.00179
F8 0.00059 -0.00140 0.00067
F9 0.00012 -0.00050 0.00016
F10 0.00088 0.00083 0.00049
F11 -0.00006 -0.00010 0.00106
F12 0.00411 -0.00052 0.00037
F13 0.01159 0.00056 0.00259
F14 0.00043 -0.00131 0.00146
F15 0.00761 -0.01785 -0.00707
F16 -0.00024 0.00004 -0.00093
F17 -0.08290 0.10221 -0.02195
F18 -0.00008 0.00045 0.00028
F19 -0.00718 0.01274 -0.00260
F20 -0.00084 -0.00051 -0.00004
V1 0.00205 0.00132 -0.00447
V2 0.04144 -0.09416 0.02062
Cr1 -0.00265 0.00193 -0.00333
Ge1 -0.00614 -0.00418 -0.00356

F17 moved by -0.01500 -0.00001 -0.00002
F1 -0.00122 -0.00089 -0.00164
F2 -0.02912 0.00477 -0.02029
F3 0.00375 -0.00419 0.00559
F4 0.00015 -0.00156 0.00042
F5 -0.00322 -0.00065 0.00467
F6 0.00018 0.00168 -0.00257
F7 -0.00130 0.00124 -0.00212
F8 -0.00022 0.00036 -0.00035
F9 -0.00075 -0.00046 -0.00060
F10 -0.00025 0.00011 -0.00003
F11 -0.00016 0.00029 -0.00066
F12 -0.00387 0.00041 -0.00096
F13 -0.01245 0.00198 -0.00527
F14 0.00032 -0.00096 0.00089
F15 -0.00790 0.01749 0.01032
F16 0.00057 -0.00008 -0.00251
F17 0.08374 -0.10251 0.02162
F18 -0.00024 0.00102 -0.00055
F19 0.00930 -0.01159 0.00327
F20 -0.00123 -0.00077 -0.00066
V1 0.00149 0.00109 0.00107
V2 -0.04630 0.09095 -0.01656
Cr1 0.00264 -0.00195 0.00338
Ge1 0.00610 0.00422 0.00354

F17 moved by -0.00020 0.01500 -0.00002
F1 -0.00180 -0.00163 -0.00315
F2 -0.00593 -0.00638 -0.00243
F3 0.00610 0.00096 -0.01846
F4 0.00025 -0.00143 -0.00061
F5 -0.00409 -0.00041 0.00569
F6 0.00046 0.00048 -0.00212
F7 -0.00011 0.00033 0.00059
F8 -0.00099 0.00135 -0.00077
F9 -0.00179 0.00006 -0.00261
F10 -0.00088 -0.00032 -0.00076
F11 0.00079 0.00012 -0.00209
F12 0.00190 0.00073 -0.00437
F13 -0.01813 0.03338 -0.02580
F14 -0.00008 -0.00013 -0.00005
F15 -0.01786 0.01264 0.01774
F16 0.00119 -0.00018 -0.00394
F17 0.09895 -0.35529 0.06165
F18 -0.00044 0.00169 -0.00126
F19 0.01382 0.02885 0.00360
F20 -0.00173 -0.00106 -0.00118
V1 0.00213 0.00045 0.00599
V2 -0.07382 0.27895 -0.03784
Cr1 0.00249 -0.00077 0.01035
Ge1 -0.00044 0.00757 0.00184

F17 moved by 0.00020 -0.01500 0.00002
F1 0.00028 0.00059 0.00089
F2 0.00719 0.00764 0.00437
F3 -0.00534 0.00121 0.01516
F4 -0.00107 -0.00049 0.00389
F5 0.00320 -0.00271 -0.00462
F6 0.00042 0.00260 0.00107
F7 -0.00016 0.00065 -0.00076
F8 0.00137 -0.00242 0.00111
F9 0.00114 -0.00104 0.00215
F10 0.00151 0.00124 0.00121
F11 -0.00102 0.00004 0.00252
F12 -0.00163 -0.00097 0.00402
F13 0.01800 -0.03202 0.02435
F14 0.00082 -0.00215 0.00241
F15 0.01803 -0.01268 -0.01482
F16 -0.00088 0.00014 0.00052
F17 -0.10884 0.38087 -0.06859
F18 0.00013 -0.00023 0.00100
F19 -0.01231 -0.02828 -0.00298
F20 -0.00034 -0.00021 0.00048
V1 0.00141 0.00198 -0.00947
V2 0.08033 -0.30731 0.04816
Cr1 -0.00260 0.00102 -0.01057
Ge1 0.00036 -0.00746 -0.00152

F17 moved by -0.00021 -0.00240 0.01480
F1 0.00077 0.00073 0.00200
F2 0.01843 -0.00275 0.00833
F3 -0.00596 -0.01750 0.02874
F4 -0.00193 0.00004 0.00457
F5 -0.00294 0.00150 0.00454
F6 -0.00025 0.00181 0.00161
F7 0.00253 -0.00036 0.00407
F8 0.00125 -0.00210 0.00122
F9 0.00120 -0.00140 0.00257
F10 0.00157 0.00089 0.00116
F11 -0.00128 -0.00003 0.00310
F12 -0.00137 -0.00106 0.00314
F13 0.00121 -0.00075 0.00926
F14 0.00103 -0.00242 0.00284
F15 -0.00429 0.01388 -0.00709
F16 -0.00130 0.00023 0.00142
F17 -0.03694 0.12148 -0.08399
F18 0.00029 -0.00052 0.00134
F19 -0.00470 -0.00343 -0.00705
F20 -0.00004 -0.00004 0.00078
V1 0.00100 0.00186 -0.01233
V2 0.02978 -0.10637 0.04793
Cr1 -0.00275 0.00322 -0.00978
Ge1 0.00470 -0.00691 -0.00839

F17 moved by 0.00021 0.00240 -0.01480
F1 -0.00231 -0.00177 -0.00430
F2 -0.01661 0.00369 -0.00613
F3 0.00652 0.01859 -0.03086
F4 0.00115 -0.00196 -0.00136
F5 0.00197 -0.00442 -0.00342
F6 0.00110 0.00122 -0.00266
F7 -0.00300 0.00140 -0.00453
F8 -0.00090 0.00107 -0.00091
F9 -0.00190 0.00051 -0.00317
F10 -0.00096 0.00005 -0.00072
F11 0.00107 0.00022 -0.00272
F12 0.00165 0.00090 -0.00357
F13 -0.00220 0.00324 -0.01183
F14 -0.00029 0.00015 -0.00050
F15 0.00402 -0.01391 0.01067
F16 0.00164 -0.00027 -0.00489
F17 0.03653 -0.12065 0.08455
F18 -0.00062 0.00200 -0.00162
F19 0.00679 0.00490 0.00774
F20 -0.00203 -0.00124 -0.00150
V1 0.00252 0.00056 0.00903
V2 -0.03228 0.10211 -0.04574
Cr1 0.00281 -0.00325 0.00980
Ge1 -0.00466 0.00685 0.00864

F19 moved by 0.01500 0.00001 0.00002
F1 0.00008 0.00023 0.00022
F2 0.02220 0.00803 0.01520
F3 -0.00508 0.00208 0.00125
F4 -0.00138 -0.00008 0.00425
F5 0.00151 0.00276 -0.00020
F6 0.00059 0.00127 0.00158
F7 0.00027 -0.00118 0.00136
F8 0.00070 -0.00137 0.00071
F9 0.00107 0.00054 0.00033
F10 0.00166 0.00148 0.00128
F11 -0.00016 0.00036 0.00246
F12 0.00158 0.00239 0.00203
F13 0.02000 -0.00635 0.01250
F14 0.00064 -0.00169 0.00205
F15 0.03401 0.00535 -0.01537
F16 -0.00078 0.00013 0.00019
F17 -0.00830 0.01231 -0.00381
F18 0.00004 0.00003 0.00077
F19 -0.35719 -0.17955 -0.10655
F20 -0.00046 -0.00025 0.00039
V1 0.00198 0.00141 -0.00838
V2 0.29630 0.15613 0.10525
Cr1 -0.00465 -0.00140 -0.00782
Ge1 -0.00462 -0.00264 -0.00972

F19 moved by -0.01500 -0.00001 -0.00002
F1 -0.00160 -0.00126 -0.00248
F2 -0.02027 -0.00671 -0.01259
F3 0.00578 -0.00035 -0.00477
F4 0.00055 -0.00180 -0.00094
F5 -0.00231 -0.00573 0.00119
F6 0.00029 0.00175 -0.00256
F7 -0.00060 0.00218 -0.00165
F8 -0.00030 0.00030 -0.00037
F9 -0.00164 -0.00140 -0.00068
F10 -0.00102 -0.00053 -0.00082
F11 -0.00007 -0.00018 -0.00202
F12 -0.00133 -0.00261 -0.00252
F13 -0.02039 0.00833 -0.01435
F14 0.00011 -0.00059 0.00031
F15 -0.03387 -0.00499 0.01811
F16 0.00109 -0.00016 -0.00360
F17 0.00818 -0.01365 0.00389
F18 -0.00035 0.00142 -0.00102
F19 0.33898 0.16610 0.09853
F20 -0.00160 -0.00102 -0.00109
V1 0.00157 0.00101 0.00485
V2 -0.28007 -0.14408 -0.09276
Cr1 0.00445 0.00137 0.00777
Ge1 0.00441 0.00261 0.00957

F19 moved by -0.00020 0.01500 -0.00002
F1 -0.00037 0.00013 -0.00026
F2 0.00686 0.00578 0.00915
F3 0.00103 0.00451 0.01028
F4 -0.00081 -0.00032 0.00311
F5 0.00075 0.00263 -0.00176
F6 0.00017 0.00105 0.00070
F7 -0.00042 0.00161 -0.00159
F8 0.00041 -0.00079 0.00030
F9 0.00072 0.00172 0.00289
F10 0.00109 0.00119 0.00108
F11 -0.00003 0.00058 0.00165
F12 0.00182 0.00239 0.00221
F13 -0.00855 -0.00806 -0.00510
F14 0.00055 -0.00152 0.00171
F15 0.00646 -0.00489 -0.00699
F16 -0.00039 0.00009 -0.00057
F17 0.01274 0.02826 0.00087
F18 -0.00003 0.00032 0.00039
F19 -0.16980 -0.14778 -0.05857
F20 -0.00066 -0.00037 0.00011
V1 0.00171 0.00124 -0.00567
V2 0.14971 0.11931 0.05723
Cr1 -0.00274 -0.00341 -0.00452
Ge1 -0.00021 -0.00367 -0.00666

F19 moved by 0.00020 -0.01500 0.00002
F1 -0.00115 -0.00117 -0.00200
F2 -0.00549 -0.00476 -0.00705
F3 -0.00020 -0.00272 -0.01350
F4 0.00000 -0.00159 0.00015
F5 -0.00164 -0.00576 0.00286
F6 0.00070 0.00200 -0.00174
F7 0.00007 -0.00058 0.00125
F8 -0.00003 -0.00027 0.00004
F9 -0.00138 -0.00269 -0.00340
F10 -0.00046 -0.00026 -0.00064
F11 -0.00021 -0.00042 -0.00125
F12 -0.00164 -0.00267 -0.00275
F13 0.00776 0.01035 0.00278
F14 0.00019 -0.00076 0.00064
F15 -0.00688 0.00479 0.01038
F16 0.00071 -0.00012 -0.00287
F17 -0.01178 -0.02884 -0.00049
F18 -0.00028 0.00115 -0.00066
F19 0.16555 0.14820 0.05702
F20 -0.00141 -0.00090 -0.00082
V1 0.00182 0.00118 0.00224
V2 -0.14722 -0.12142 -0.05163
Cr1 0.00274 0.00352 0.00459
Ge1 0.00024 0.00376 0.00684

F19 moved by -0.00021 -0.00240 0.01480
F1 0.00020 0.00033 0.00124
F2 -0.00140 0.00106 0.00222
F3 0.00367 0.01527 0.01736
F4 -0.00127 -0.00024 0.00354
F5 -0.00136 -0.00318 0.00316
F6 -0.00009 0.00159 0.00046
F7 0.00074 -0.00296 0.00329
F8 0.00049 -0.00129 0.00069
F9 0.00002 0.00217 0.00376
F10 0.00105 0.00099 0.00106
F11 -0.00039 0.00024 0.00246
F12 0.00117 0.00104 0.00054
F13 0.01443 0.00167 0.00225
F14 0.00076 -0.00183 0.00212
F15 -0.01002 -0.00708 -0.00706
F16 -0.00078 0.00017 0.00031
F17 -0.00459 -0.00240 -0.00679
F18 0.00012 0.00000 0.00077
F19 -0.06688 -0.03105 -0.07339
F20 -0.00038 -0.00022 0.00040
V1 0.00122 0.00131 -0.00859
V2 0.06153 0.02747 0.05966
Cr1 -0.00337 0.00075 -0.00594
Ge1 0.00513 -0.00382 -0.00352

F19 moved by 0.00021 0.00240 -0.01480
F1 -0.00174 -0.00137 -0.00352
F2 0.00261 -0.00018 -0.00027
F3 -0.00273 -0.01290 -0.02004
F4 0.00049 -0.00168 -0.00031
F5 0.00045 0.00002 -0.00205
F6 0.00095 0.00145 -0.00151
F7 -0.00113 0.00416 -0.00380
F8 -0.00012 0.00025 -0.00037
F9 -0.00064 -0.00326 -0.00440
F10 -0.00042 -0.00006 -0.00061
F11 0.00016 -0.00006 -0.00209
F12 -0.00095 -0.00123 -0.00093
F13 -0.01486 0.00060 -0.00459
F14 -0.00002 -0.00044 0.00023
F15 0.00986 0.00714 0.01063
F16 0.00111 -0.00021 -0.00377
F17 0.00486 0.00078 0.00713
F18 -0.00044 0.00148 -0.00105
F19 0.06991 0.03290 0.07542
F20 -0.00169 -0.00106 -0.00111
V1 0.00231 0.00110 0.00523
V2 -0.06642 -0.03049 -0.05804
Cr1 0.00346 -0.00076 0.00604
Ge1 -0.00500 0.00380 0.00379

V1 moved by 0.01500 0.00001 0.00002
F1 -0.01018 -0.00283 -0.02915
F2 0.00024 0.00269 0.00535
F3 0.00385 -0.00201 -0.01073
F4 -0.00700 0.00982 0.00834
F5 -0.00917 0.00083 -0.00738
F6 -0.01382 -0.00155 -0.00029
F7 -0.00194 0.00277 -0.00067
F8 -0.00248 0.00354 -0.00188
F9 -0.00331 -0.00237 -0.00131
F10 -0.00323 -0.00182 -0.00266
F11 -0.00291 0.00014 0.00236
F12 -0.00094 0.00008 -0.00161
F13 0.00054 -0.00002 -0.00084
F14 0.08593 -0.12194 0.08635
F15 0.00071 0.00013 0.00093
F16 0.12187 -0.02549 -0.15692
F17 0.00044 -0.00038 -0.00056
F18 0.04350 -0.07527 0.01986
F19 0.00124 0.00058 -0.00020
F20 0.29746 0.15943 0.09817
V1 -0.59616 0.06778 -0.05266
V2 -0.00791 -0.00160 0.00634
Cr1 0.01791 -0.00115 0.00636
Ge1 0.08537 -0.01138 0.03280

V1 moved by -0.01500 -0.00001 -0.00002
F1 0.00557 0.00013 0.02548
F2 0.00134 -0.00164 -0.00301
F3 -0.00309 0.00396 0.00760
F4 0.00665 -0.01176 -0.00581
F5 0.00838 -0.00381 0.00850
F6 0.01472 0.00441 -0.00067
F7 0.00158 -0.00175 0.00033
F8 0.00284 -0.00452 0.00213
F9 0.00269 0.00145 0.00085
F10 0.00389 0.00275 0.00306
F11 0.00268 0.00001 -0.00207
F12 0.00112 -0.00025 0.00128
F13 -0.00127 0.00227 -0.00146
F14 -0.08371 0.12383 -0.08576
F15 -0.00107 -0.00009 0.00259
F16 -0.12326 0.02689 0.16146
F17 -0.00011 -0.00112 0.00088
F18 -0.04423 0.07697 -0.01948
F19 0.00085 0.00071 0.00094
F20 -0.27893 -0.14614 -0.08971
V1 0.58263 -0.08359 0.03623
V2 0.00439 -0.00082 -0.00320
Cr1 -0.01791 0.00110 -0.00635
Ge1 -0.08574 0.01098 -0.03380

V1 moved by -0.00020 0.01500 -0.00002
F1 -0.00063 0.02718 -0.01602
F2 0.00116 -0.00020 0.00141
F3 0.00160 -0.00297 -0.00356
F4 -0.01189 0.02416 0.01047
F5 0.00307 0.00754 -0.00481
F6 -0.00121 -0.01454 -0.00274
F7 0.00114 -0.00199 0.00050
F8 0.00183 -0.00195 0.00113
F9 0.00000 -0.00079 -0.00004
F10 -0.00160 -0.00223 -0.00036
F11 -0.00167 -0.00210 0.00266
F12 -0.00059 -0.00132 0.00020
F13 0.00004 0.00007 -0.00016
F14 -0.11496 0.21646 -0.12869
F15 -0.00037 -0.00017 0.00216
F16 -0.02247 0.03722 0.02553
F17 0.00029 -0.00153 0.00072
F18 -0.08839 0.28039 -0.05637
F19 0.00125 0.00069 0.00050
F20 0.14789 0.11993 0.05076
V1 0.08258 -0.71116 0.07856
V2 -0.00210 0.00172 -0.00130
Cr1 0.00006 0.01159 -0.00583
Ge1 0.00497 0.01401 0.04528

V1 moved by 0.00020 -0.01500 0.00002
F1 -0.00139 -0.02869 0.01366
F2 0.00042 0.00126 0.00099
F3 -0.00086 0.00491 0.00043
F4 0.01054 -0.02569 -0.00618
F5 -0.00393 -0.01059 0.00589
F6 0.00204 0.01747 0.00190
F7 -0.00150 0.00302 -0.00082
F8 -0.00150 0.00082 -0.00095
F9 -0.00062 -0.00015 -0.00042
F10 0.00216 0.00318 0.00069
F11 0.00145 0.00228 -0.00257
F12 0.00077 0.00113 -0.00055
F13 -0.00077 0.00219 -0.00214
F14 0.10572 -0.20424 0.11922
F15 -0.00001 0.00022 0.00138
F16 0.02452 -0.03844 -0.03154
F17 0.00005 0.00002 -0.00040
F18 0.09863 -0.30539 0.06367
F19 0.00084 0.00061 0.00024
F20 -0.14370 -0.12073 -0.04933
V1 -0.08648 0.72638 -0.07764
V2 -0.00146 -0.00415 0.00436
Cr1 0.00004 -0.01149 0.00616
Ge1 -0.00499 -0.01391 -0.04604

V1 moved by -0.00021 -0.00240 0.01480
F1 0.02793 0.00697 0.04527
F2 -0.00934 -0.00878 -0.02129
F3 0.00898 -0.00576 -0.02051
F4 0.00727 -0.01540 0.05094
F5 0.00467 -0.00313 -0.01166
F6 0.00431 -0.00711 0.00070
F7 -0.00201 0.00392 -0.00607
F8 -0.00502 0.00918 -0.00742
F9 -0.00265 -0.00085 -0.00594
F10 -0.00497 -0.00163 -0.00537
F11 0.00366 0.00005 -0.00907
F12 0.00712 -0.00091 -0.01890
F13 -0.00471 0.00938 -0.01191
F14 0.10821 -0.18429 0.14848
F15 0.01007 -0.00192 -0.02057
F16 -0.17480 0.03338 0.31324
F17 -0.00261 0.00699 -0.00944
F18 0.03266 -0.08793 0.04918
F19 -0.00553 -0.00338 -0.00732
F20 0.06780 0.03258 0.05849
V1 -0.03481 0.18522 -0.68404
V2 0.00298 -0.00427 0.07459
Cr1 0.00270 -0.01041 0.05688
Ge1 -0.04192 0.04809 0.04170

V1 moved by 0.00021 0.00240 -0.01480
F1 -0.03005 -0.00826 -0.04720
F2 0.01088 0.00984 0.02355
F3 -0.00813 0.00764 0.01727
F4 -0.00494 0.01206 -0.05381
F5 -0.00544 0.00026 0.01257
F6 -0.00346 0.01008 -0.00179
F7 0.00170 -0.00297 0.00581
F8 0.00524 -0.01000 0.00762
F9 0.00211 0.00000 0.00554
F10 0.00557 0.00258 0.00588
F11 -0.00388 0.00018 0.00957
F12 -0.00696 0.00076 0.01877
F13 0.00402 -0.00723 0.00971
F14 -0.11392 0.19209 -0.14762
F15 -0.01040 0.00195 0.02397
F16 0.15900 -0.02912 -0.29644
F17 0.00290 -0.00839 0.00970
F18 -0.03251 0.08749 -0.04991
F19 0.00757 0.00464 0.00801
F20 -0.07101 -0.03411 -0.06077
V1 0.05865 -0.19305 0.66989
V2 -0.00653 0.00188 -0.07139
Cr1 -0.00268 0.01010 -0.05732
Ge1 0.04227 -0.04843 -0.04160

Cr1 moved by 0.01500 0.00001 0.00002
F1 -0.00157 -0.00127 -0.00064
F2 -0.00004 -0.00022 0.00159
F3 0.00038 0.00084 -0.00215
F4 -0.00043 -0.00106 0.00112
F5 -0.00020 -0.00163 0.00071
F6 0.00066 0.00140 -0.00030
F7 0.07204 -0.09739 0.02906
F8 0.07308 -0.09545 0.02856
F9 0.19909 0.11111 0.06427
F10 0.18403 0.10038 0.05795
F11 0.06138 -0.01022 -0.09442
F12 0.06288 -0.01020 -0.09317
F13 -0.00162 0.00231 -0.00171
F14 -0.00090 0.00006 0.00065
F15 -0.00578 0.00020 0.00732
F16 -0.00545 0.00019 0.00397
F17 -0.00247 0.00179 -0.00232
F18 -0.00282 0.00325 -0.00259
F19 -0.00351 -0.00216 -0.00366
F20 -0.00560 -0.00346 -0.00432
V1 0.01971 0.00143 0.00128
V2 0.01610 -0.00093 0.00490
Cr1 -0.65742 0.00031 0.00511
Ge1 -0.00154 0.00073 -0.00122

Cr1 moved by -0.00020 0.01500 -0.00002
F1 -0.00044 -0.00045 -0.00006
F2 0.00109 0.00059 0.00218
F3 -0.00014 0.00086 -0.00074
F4 -0.00096 -0.00104 0.00253
F5 -0.00047 -0.00139 0.00091
F6 0.00039 0.00164 -0.00010
F7 -0.09338 0.20759 -0.05539
F8 -0.10468 0.22636 -0.06230
F9 0.10676 0.08954 0.03775
F10 0.10258 0.09014 0.03651
F11 -0.01111 0.02974 0.02733
F12 -0.00941 0.02863 0.02334
F13 0.00045 -0.00059 -0.00045
F14 0.00118 -0.00284 0.00190
F15 -0.00051 -0.00313 0.00351
F16 -0.00013 -0.00313 0.00015
F17 0.00215 -0.00167 0.00334
F18 0.00180 -0.00016 0.00308
F19 -0.00028 -0.00280 0.00058
F20 -0.00233 -0.00408 -0.00010
V1 0.00040 0.01267 -0.01046
V2 -0.00314 0.01035 -0.00687
Cr1 0.01031 -0.67563 -0.00389
Ge1 -0.00011 -0.00121 -0.00275

Cr1 moved by -0.00021 -0.00240 0.01480
F1 -0.01026 -0.00524 -0.02312
F2 -0.00868 -0.00416 -0.02086
F3 0.01246 -0.00568 -0.02442
F4 0.01164 -0.00760 -0.02121
F5 0.00087 -0.00044 -0.01333
F6 0.00171 0.00253 -0.01431
F7 0.04780 -0.09776 0.06157
F8 0.04685 -0.09643 0.06340
F9 0.04612 0.02464 0.05076
F10 0.04821 0.02631 0.05300
F11 -0.09593 0.01983 0.26203
F12 -0.10788 0.02349 0.28574
F13 -0.00326 0.00573 -0.00964
F14 -0.00257 0.00353 -0.00737
F15 0.00552 0.00006 -0.00702
F16 0.00588 0.00002 -0.01053
F17 -0.00343 0.00970 -0.00852
F18 -0.00375 0.01106 -0.00879
F19 -0.00638 -0.00336 -0.00645
F20 -0.00841 -0.00466 -0.00720
V1 0.00794 -0.00635 0.05589
V2 0.00433 -0.00887 0.05929
Cr1 0.01580 0.10287 -0.78049
Ge1 -0.00459 0.01079 0.07161

Ge1 moved by 0.01500 0.00001 0.00002
F1 0.01664 -0.00534 0.02750
F2 0.01679 -0.00497 0.02689
F3 0.05428 -0.03291 0.00341
F4 0.04652 -0.03006 0.01033
F5 0.06268 0.11633 -0.05255
F6 0.06482 0.11715 -0.05262
F7 0.00016 0.00000 0.00043
F8 0.00054 -0.00106 0.00077
F9 0.00034 -0.00015 0.00051
F10 0.00098 0.00080 0.00097
F11 -0.00045 0.00041 0.00100
F12 -0.00023 0.00023 0.00060
F13 -0.01010 0.00544 -0.00188
F14 -0.00946 0.00338 0.00034
F15 -0.00936 -0.00137 0.00830
F16 -0.00909 -0.00137 0.00495
F17 -0.00603 -0.00114 0.00472
F18 -0.00624 0.00021 0.00440
F19 -0.00357 0.00033 0.00537
F20 -0.00550 -0.00091 0.00464
V1 0.08721 0.00735 -0.04182
V2 0.08407 0.00490 -0.03885
Cr1 -0.00153 -0.00015 -0.00459
Ge1 -0.37347 -0.17710 0.08718

Ge1 moved by -0.00020 0.01500 -0.00002
F1 0.00984 0.02130 0.00748
F2 0.01173 0.02255 0.01055
F3 -0.02692 0.04175 -0.00603
F4 -0.03042 0.04091 -0.00140
F5 0.12083 0.28499 -0.11720
F6 0.11087 0.26834 -0.10742
F7 -0.00070 0.00158 -0.00147
F8 -0.00032 0.00053 -0.00114
F9 -0.00117 -0.00094 -0.00137
F10 -0.00054 0.00000 -0.00091
F11 0.00089 0.00013 -0.00267
F12 0.00111 -0.00005 -0.00305
F13 0.00193 -0.00786 -0.00143
F14 0.00246 -0.00977 0.00067
F15 0.00491 0.00012 -0.00608
F16 0.00518 0.00012 -0.00945
F17 -0.00398 0.00674 -0.00571
F18 -0.00424 0.00817 -0.00602
F19 -0.00159 -0.00315 -0.00421
F20 -0.00349 -0.00432 -0.00491
V1 -0.01074 0.01465 0.04982
V2 -0.01417 0.01283 0.05307
Cr1 0.00074 -0.00118 0.01069
Ge1 -0.17222 -0.69743 0.14821

Ge1 moved by -0.00021 -0.00240 0.01480
F1 0.02061 -0.00794 0.09326
F2 0.01656 -0.00873 0.08703
F3 -0.03217 0.01568 0.04173
F4 -0.03356 0.01412 0.04482
F5 -0.07084 -0.16086 0.10212
F6 -0.07299 -0.16436 0.10096
F7 -0.00234 0.00533 -0.00695
F8 -0.00198 0.00430 -0.00666
F9 -0.00432 -0.00292 -0.00659
F10 -0.00372 -0.00199 -0.00617
F11 0.00672 -0.00095 -0.02046
F12 0.00690 -0.00113 -0.02065
F13 -0.00032 -0.00684 0.00088
F14 0.00034 -0.00908 0.00319
F15 0.00457 -0.00407 -0.01457
F16 0.00477 -0.00411 -0.01782
F17 -0.00268 -0.00016 -0.00736
F18 -0.00280 0.00098 -0.00752
F19 -0.00810 -0.00560 -0.00395
F20 -0.00995 -0.00678 -0.00454
V1 0.03511 0.04465 0.03998
V2 0.03162 0.04190 0.04384
Cr1 -0.00139 -0.00242 0.06950
Ge1 0.11995 0.26100 -0.50407
```

### The stretched cell

Its vectors, as rows in Å, are:

```
 4.8129   0.0014   0.0016
-0.0725   5.2398  -0.0097
-0.1757  -1.8962  11.6106
```

It returned this stress in GPa, positive in tension:

```
 0.2143  -0.0014   0.0011
-0.0014   0.2101   0.0013
 0.0011   0.0013   0.2221
```

So its pressure is -0.2177 GPa from the relaxed cell's 0.0022, at a volume +1.20% from it. The largest force left on an atom is 2.8 meV/Å. Its displaced cells returned these forces in eV/Å, with the shifts in Å:

```
at rest
F1 -0.00078 -0.00059 -0.00108
F2 0.00078 0.00059 0.00108
F3 0.00040 0.00090 -0.00159
F4 -0.00040 -0.00090 0.00159
F5 -0.00035 -0.00152 0.00047
F6 0.00035 0.00152 -0.00047
F7 -0.00010 0.00043 -0.00006
F8 0.00010 -0.00043 0.00006
F9 -0.00028 -0.00034 -0.00016
F10 0.00028 0.00034 0.00016
F11 -0.00002 0.00006 0.00012
F12 0.00002 -0.00006 -0.00012
F13 -0.00024 0.00108 -0.00120
F14 0.00024 -0.00108 0.00120
F15 -0.00017 0.00004 0.00160
F16 0.00017 -0.00004 -0.00160
F17 0.00004 -0.00064 0.00001
F18 -0.00004 0.00064 -0.00001
F19 0.00103 0.00054 0.00032
F20 -0.00103 -0.00054 -0.00032
V1 0.00177 0.00125 -0.00184
V2 -0.00177 -0.00125 0.00184
Cr1 0.00000 0.00000 0.00000
Ge1 0.00000 0.00000 0.00000

F1 moved by 0.01500 0.00000 0.00001
F1 -0.12983 -0.04170 -0.07920
F2 0.00398 0.00126 0.00526
F3 -0.00419 0.00150 -0.00037
F4 0.05260 -0.00925 -0.01353
F5 -0.00189 -0.00717 0.01035
F6 0.01982 0.02470 0.01163
F7 0.00024 -0.00017 0.00092
F8 0.00067 -0.00152 0.00124
F9 0.00035 -0.00001 0.00083
F10 0.00132 0.00097 0.00132
F11 -0.00072 0.00052 0.00194
F12 -0.00101 0.00017 0.00292
F13 0.00029 0.00044 0.00029
F14 0.00011 0.01442 -0.00231
F15 -0.00179 0.00034 0.00478
F16 0.00041 0.00383 0.00491
F17 0.00049 -0.00168 0.00142
F18 0.02994 -0.00565 0.01773
F19 0.00188 0.00095 0.00140
F20 0.02025 0.00619 -0.00066
V1 -0.00586 0.00169 0.02795
V2 -0.00221 -0.00099 -0.00839
Cr1 -0.00084 0.00031 -0.00970
Ge1 0.01598 0.01086 0.01926

F1 moved by -0.01500 0.00000 -0.00001
F1 0.12693 0.03968 0.07817
F2 -0.00240 -0.00007 -0.00308
F3 0.00487 0.00044 -0.00251
F4 -0.05340 0.00779 0.01602
F5 0.00142 0.00400 -0.00916
F6 -0.01930 -0.02225 -0.01286
F7 -0.00042 0.00100 -0.00101
F8 -0.00047 0.00064 -0.00110
F9 -0.00091 -0.00066 -0.00113
F10 -0.00072 -0.00027 -0.00097
F11 0.00067 -0.00038 -0.00169
F12 0.00104 -0.00029 -0.00310
F13 -0.00078 0.00172 -0.00267
F14 0.00005 -0.01643 0.00455
F15 0.00141 -0.00026 -0.00150
F16 -0.00027 -0.00388 -0.00799
F17 -0.00041 0.00038 -0.00136
F18 -0.02902 0.00657 -0.01689
F19 0.00019 0.00013 -0.00072
F20 -0.02183 -0.00710 0.00004
V1 0.01169 0.00253 -0.02963
V2 -0.00123 -0.00152 0.01180
Cr1 0.00080 -0.00030 0.00952
Ge1 -0.01792 -0.01146 -0.02273

F1 moved by -0.00021 0.01500 -0.00003
F1 -0.04023 -0.10402 -0.01652
F2 0.00141 -0.00019 0.00276
F3 -0.00486 0.00555 0.01367
F4 0.00612 -0.00706 -0.00704
F5 -0.00237 -0.00109 -0.01285
F6 0.02191 0.01957 0.01108
F7 0.00004 0.00023 0.00043
F8 0.00047 -0.00114 0.00073
F9 0.00001 -0.00021 0.00038
F10 0.00099 0.00078 0.00087
F11 -0.00016 0.00056 0.00008
F12 -0.00049 0.00010 0.00135
F13 -0.00033 0.00145 -0.00051
F14 0.01758 0.03602 0.00276
F15 -0.00152 0.00020 0.00403
F16 0.00356 0.00258 0.00691
F17 0.00040 -0.00173 0.00109
F18 -0.00502 -0.00645 -0.00477
F19 0.00175 0.00119 0.00131
F20 0.00623 0.00466 0.00134
V1 0.00007 0.02918 0.00985
V2 0.00051 -0.00204 -0.00750
Cr1 -0.00073 0.00006 -0.00469
Ge1 -0.00534 0.02183 -0.00475

F1 moved by 0.00021 -0.01500 0.00003
F1 0.03720 0.10155 0.01347
F2 0.00018 0.00139 -0.00055
F3 0.00570 -0.00372 -0.01700
F4 -0.00675 0.00509 0.01013
F5 0.00169 -0.00207 0.01377
F6 -0.02179 -0.01691 -0.01236
F7 -0.00023 0.00061 -0.00053
F8 -0.00028 0.00029 -0.00060
F9 -0.00058 -0.00047 -0.00069
F10 -0.00040 -0.00009 -0.00053
F11 0.00010 -0.00043 0.00020
F12 0.00052 -0.00022 -0.00155
F13 -0.00014 0.00069 -0.00187
F14 -0.01628 -0.03668 -0.00032
F15 0.00118 -0.00012 -0.00080
F16 -0.00319 -0.00264 -0.00992
F17 -0.00031 0.00044 -0.00106
F18 0.00482 0.00772 0.00464
F19 0.00030 -0.00012 -0.00065
F20 -0.00814 -0.00556 -0.00194
V1 0.00433 -0.02620 -0.01262
V2 -0.00405 -0.00045 0.01110
Cr1 0.00073 -0.00006 0.00458
Ge1 0.00537 -0.02204 0.00510

F1 moved by -0.00022 -0.00242 0.01480
F1 -0.06759 0.00117 -0.17099
F2 0.00474 0.00240 0.00538
F3 -0.00701 0.01108 0.01814
F4 0.01127 -0.00878 -0.01285
F5 0.00708 -0.01868 0.03177
F6 0.01188 0.01311 -0.00238
F7 0.00058 -0.00112 0.00201
F8 0.00065 -0.00172 0.00200
F9 0.00097 0.00044 0.00170
F10 0.00131 0.00099 0.00191
F11 -0.00213 -0.00039 0.00785
F12 -0.00188 0.00015 0.00574
F13 -0.00007 0.00031 0.00078
F14 -0.00345 -0.00008 -0.01043
F15 -0.00343 0.00063 0.00778
F16 0.00897 0.00962 0.00907
F17 0.00043 -0.00237 0.00258
F18 0.02214 -0.00128 0.00762
F19 0.00221 0.00132 0.00266
F20 0.01120 0.00659 0.00241
V1 -0.02482 -0.01819 0.03897
V2 0.00211 -0.00113 -0.01821
Cr1 0.00052 0.00098 -0.02045
Ge1 0.02432 0.00496 0.08696

F1 moved by 0.00022 0.00242 -0.01480
F1 0.07070 -0.00092 0.17682
F2 -0.00318 -0.00123 -0.00317
F3 0.00802 -0.00962 -0.02185
F4 -0.01229 0.00704 0.01625
F5 -0.00801 0.01649 -0.03205
F6 -0.01125 -0.01018 0.00167
F7 -0.00077 0.00196 -0.00213
F8 -0.00047 0.00089 -0.00189
F9 -0.00154 -0.00111 -0.00202
F10 -0.00075 -0.00031 -0.00160
F11 0.00208 0.00047 -0.00754
F12 0.00193 -0.00028 -0.00597
F13 -0.00040 0.00183 -0.00316
F14 0.00371 -0.00232 0.01271
F15 0.00312 -0.00056 -0.00460
F16 -0.00838 -0.00932 -0.01187
F17 -0.00035 0.00110 -0.00256
F18 -0.02166 0.00245 -0.00762
F19 -0.00015 -0.00024 -0.00202
F20 -0.01325 -0.00764 -0.00286
V1 0.02881 0.02078 -0.04221
V2 -0.00573 -0.00139 0.02194
Cr1 -0.00052 -0.00097 0.02049
Ge1 -0.02967 -0.00691 -0.09477

F3 moved by 0.01500 0.00000 0.00001
F1 -0.00526 -0.00595 -0.00965
F2 0.05374 0.00798 0.01467
F3 -0.15006 0.05976 0.06231
F4 0.00477 -0.00238 0.00156
F5 0.00275 -0.01981 0.00293
F6 0.03156 0.00655 -0.01830
F7 -0.00059 0.00157 -0.00142
F8 -0.00022 0.00023 -0.00117
F9 -0.00119 -0.00087 -0.00140
F10 -0.00037 0.00002 -0.00100
F11 0.00126 -0.00018 -0.00362
F12 0.00109 -0.00026 -0.00319
F13 0.01613 -0.01754 -0.01116
F14 -0.00036 -0.00096 0.00056
F15 0.01308 0.00084 -0.01048
F16 0.00162 -0.00062 -0.00513
F17 -0.00317 0.00521 -0.00577
F18 -0.00059 0.00127 -0.00145
F19 -0.00451 0.00101 0.00344
F20 -0.00200 -0.00096 -0.00129
V1 0.00524 0.00266 0.00692
V2 -0.00857 -0.01258 0.00547
Cr1 0.00001 -0.00053 0.01206
Ge1 0.04565 -0.02445 -0.03490

F3 moved by -0.01500 0.00000 -0.00001
F1 0.00379 0.00475 0.00744
F2 -0.05224 -0.00641 -0.01315
F3 0.15693 -0.06204 -0.06829
F4 -0.00557 0.00063 0.00167
F5 -0.00320 0.01690 -0.00203
F6 -0.03166 -0.00387 0.01819
F7 0.00040 -0.00072 0.00130
F8 0.00041 -0.00107 0.00129
F9 0.00062 0.00019 0.00108
F10 0.00094 0.00066 0.00132
F11 -0.00130 0.00030 0.00385
F12 -0.00104 0.00013 0.00293
F13 -0.01628 0.01906 0.00841
F14 0.00081 -0.00116 0.00180
F15 -0.01319 -0.00074 0.01371
F16 -0.00129 0.00054 0.00192
F17 0.00303 -0.00652 0.00603
F18 0.00050 0.00002 0.00142
F19 0.00649 0.00011 -0.00256
F20 -0.00007 -0.00011 0.00065
V1 -0.00162 -0.00017 -0.01057
V2 0.00574 0.00971 -0.00297
Cr1 -0.00002 0.00053 -0.01202
Ge1 -0.05218 0.02926 0.03857

F3 moved by -0.00021 0.01500 -0.00003
F1 -0.00019 0.00414 0.01035
F2 -0.00852 -0.00577 -0.00824
F3 0.06468 -0.11739 -0.02630
F4 -0.00196 0.00093 0.00443
F5 -0.01539 0.03742 -0.00014
F6 0.00230 -0.00200 -0.00393
F7 0.00017 -0.00027 0.00073
F8 0.00021 -0.00071 0.00078
F9 0.00033 0.00013 0.00063
F10 0.00067 0.00057 0.00084
F11 -0.00074 0.00023 0.00233
F12 -0.00047 0.00015 0.00150
F13 -0.01742 0.01380 0.00978
F14 0.00016 0.00121 -0.00037
F15 -0.00696 0.00117 0.01030
F16 -0.00059 0.00046 0.00071
F17 0.00554 -0.00101 -0.01810
F18 0.00058 0.00017 0.00096
F19 0.00208 0.00417 0.01497
F20 -0.00015 0.00012 0.00054
V1 -0.00134 -0.00283 -0.00936
V2 0.00934 0.02408 -0.00775
Cr1 -0.00013 -0.00007 -0.00686
Ge1 -0.03218 0.04129 0.02222

F3 moved by 0.00021 -0.01500 0.00003
F1 -0.00136 -0.00528 -0.01230
F2 0.00991 0.00682 0.01039
F3 -0.06111 0.11779 0.02196
F4 0.00119 -0.00274 -0.00122
F5 0.01405 -0.03915 0.00110
F6 -0.00154 0.00507 0.00293
F7 -0.00036 0.00111 -0.00085
F8 -0.00002 -0.00014 -0.00065
F9 -0.00089 -0.00080 -0.00095
F10 -0.00011 0.00011 -0.00051
F11 0.00069 -0.00011 -0.00208
F12 0.00051 -0.00028 -0.00172
F13 0.01754 -0.01199 -0.01257
F14 0.00034 -0.00340 0.00284
F15 0.00663 -0.00122 -0.00708
F16 0.00092 -0.00053 -0.00390
F17 -0.00544 -0.00027 0.01798
F18 -0.00065 0.00108 -0.00097
F19 -0.00008 -0.00306 -0.01456
F20 -0.00190 -0.00119 -0.00117
V1 0.00485 0.00534 0.00561
V2 -0.01287 -0.02674 0.01168
Cr1 0.00014 0.00008 0.00681
Ge1 0.02956 -0.04049 -0.02074

F3 moved by -0.00022 -0.00242 0.01480
F1 0.00019 0.01412 0.01996
F2 -0.01296 -0.00716 -0.01363
F3 0.05635 -0.00400 -0.15421
F4 -0.00023 0.00159 0.00098
F5 -0.00173 0.00307 -0.01012
F6 -0.02539 -0.00323 0.00877
F7 0.00083 -0.00150 0.00225
F8 0.00074 -0.00171 0.00221
F9 0.00140 0.00067 0.00214
F10 0.00153 0.00098 0.00225
F11 -0.00222 0.00046 0.00659
F12 -0.00189 0.00022 0.00526
F13 -0.01092 0.01355 -0.00551
F14 0.00219 -0.00563 0.00619
F15 -0.01158 0.00002 0.01754
F16 -0.00207 0.00101 0.00485
F17 -0.00838 -0.01674 0.02935
F18 0.00104 -0.00138 0.00238
F19 0.00346 0.01153 0.01816
F20 0.00137 0.00084 0.00172
V1 -0.00683 -0.00056 -0.01934
V2 0.00523 0.00209 0.05321
Cr1 -0.00051 0.00085 -0.02126
Ge1 0.01037 -0.00907 0.04026

F3 moved by 0.00022 0.00242 -0.01480
F1 -0.00186 -0.01492 -0.02165
F2 0.01502 0.00847 0.01623
F3 -0.05758 0.00662 0.15645
F4 -0.00046 -0.00345 0.00208
F5 0.00126 -0.00656 0.01101
F6 0.02567 0.00613 -0.00969
F7 -0.00103 0.00237 -0.00239
F8 -0.00057 0.00088 -0.00212
F9 -0.00200 -0.00136 -0.00249
F10 -0.00097 -0.00031 -0.00196
F11 0.00220 -0.00034 -0.00644
F12 0.00196 -0.00035 -0.00554
F13 0.01058 -0.01162 0.00340
F14 -0.00171 0.00339 -0.00371
F15 0.01152 0.00012 -0.01483
F16 0.00244 -0.00109 -0.00813
F17 0.00885 0.01640 -0.03066
F18 -0.00113 0.00267 -0.00244
F19 -0.00160 -0.01097 -0.01813
F20 -0.00344 -0.00192 -0.00239
V1 0.01031 0.00304 0.01598
V2 -0.00628 -0.00621 -0.05448
Cr1 0.00053 -0.00086 0.02150
Ge1 -0.01172 0.00986 -0.03961

F5 moved by 0.01500 0.00000 0.00001
F1 -0.00252 -0.00261 0.00607
F2 0.02025 0.02253 0.01659
F3 0.00327 -0.01373 -0.00541
F4 0.03086 0.00131 -0.02303
F5 -0.10780 -0.11960 0.05345
F6 -0.00073 0.00083 -0.00063
F7 -0.00017 0.00055 -0.00021
F8 0.00002 -0.00030 -0.00009
F9 -0.00043 -0.00041 -0.00032
F10 0.00016 0.00028 0.00001
F11 0.00010 0.00002 -0.00023
F12 0.00010 -0.00011 -0.00039
F13 0.00675 0.00187 -0.00223
F14 0.00290 -0.00201 0.00526
F15 0.00114 -0.00002 0.00081
F16 0.00159 0.00009 -0.00275
F17 0.00282 -0.00415 -0.00283
F18 0.00026 0.00066 -0.00071
F19 0.00294 0.00172 -0.00030
F20 -0.00084 -0.00080 -0.00088
V1 -0.00729 0.00467 0.00359
V2 -0.01609 -0.00310 0.00507
Cr1 0.00023 -0.00004 0.00127
Ge1 0.06247 0.11234 -0.05210

F5 moved by -0.01500 0.00000 -0.00001
F1 0.00079 0.00149 -0.00851
F2 -0.01887 -0.02179 -0.01469
F3 -0.00268 0.01561 0.00232
F4 -0.03237 -0.00330 0.02701
F5 0.10689 0.11944 -0.05374
F6 0.00144 0.00222 -0.00031
F7 -0.00002 0.00030 0.00009
F8 0.00017 -0.00055 0.00021
F9 -0.00014 -0.00026 0.00000
F10 0.00040 0.00040 0.00031
F11 -0.00014 0.00011 0.00047
F12 -0.00006 -0.00002 0.00015
F13 -0.00723 0.00046 -0.00028
F14 -0.00244 -0.00012 -0.00282
F15 -0.00147 0.00010 0.00239
F16 -0.00130 -0.00019 -0.00044
F17 -0.00275 0.00285 0.00282
F18 -0.00035 0.00059 0.00070
F19 -0.00091 -0.00067 0.00096
F20 -0.00121 -0.00026 0.00024
V1 0.01102 -0.00210 -0.00736
V2 0.01262 0.00056 -0.00148
Cr1 -0.00023 0.00004 -0.00126
Ge1 -0.06115 -0.11491 0.05325

F5 moved by -0.00021 0.01500 -0.00003
F1 -0.00632 -0.00009 -0.01898
F2 0.02370 0.01873 0.01589
F3 -0.01761 0.03859 0.00917
F4 0.00449 -0.00434 -0.00341
F5 -0.11339 -0.32868 0.11716
F6 -0.00036 0.00618 0.00011
F7 -0.00008 0.00041 -0.00012
F8 0.00008 -0.00036 -0.00002
F9 -0.00031 -0.00035 -0.00024
F10 0.00024 0.00029 0.00007
F11 0.00009 0.00005 -0.00029
F12 0.00012 -0.00012 -0.00046
F13 -0.00355 0.00895 -0.00398
F14 0.00342 -0.00274 0.00619
F15 -0.00036 0.00066 0.00248
F16 -0.00030 -0.00066 -0.00185
F17 -0.00075 0.00043 0.00305
F18 -0.00023 -0.00044 0.00009
F19 0.00518 0.00462 -0.00023
F20 -0.00128 -0.00102 -0.00033
V1 0.00418 0.01034 -0.00200
V2 -0.00450 -0.01729 -0.00964
Cr1 -0.00013 0.00014 0.00111
Ge1 0.10768 0.26672 -0.11378

F5 moved by 0.00021 -0.01500 0.00003
F1 0.00484 -0.00094 0.01701
F2 -0.02265 -0.01780 -0.01407
F3 0.01923 -0.03793 -0.01260
F4 -0.00512 0.00266 0.00639
F5 0.12302 0.34612 -0.12691
F6 0.00100 -0.00292 -0.00098
F7 -0.00011 0.00045 -0.00001
F8 0.00011 -0.00049 0.00013
F9 -0.00027 -0.00033 -0.00009
F10 0.00033 0.00039 0.00025
F11 -0.00013 0.00008 0.00051
F12 -0.00007 -0.00001 0.00021
F13 0.00310 -0.00682 0.00155
F14 -0.00292 0.00056 -0.00376
F15 0.00006 -0.00058 0.00068
F16 0.00064 0.00058 -0.00139
F17 0.00078 -0.00156 -0.00306
F18 0.00014 0.00171 -0.00013
F19 -0.00310 -0.00351 0.00079
F20 -0.00077 -0.00006 -0.00033
V1 -0.00067 -0.00777 -0.00148
V2 0.00090 0.01463 0.01354
Cr1 0.00013 -0.00014 -0.00104
Ge1 -0.11847 -0.28632 0.12482

F5 moved by -0.00022 -0.00242 0.01480
F1 0.00996 -0.01387 0.03226
F2 0.00887 0.00907 -0.00141
F3 0.00570 -0.00545 -0.01387
F4 -0.01992 -0.00402 0.01119
F5 0.07497 0.17941 -0.13714
F6 0.00032 0.00133 -0.00502
F7 0.00030 -0.00043 0.00124
F8 0.00054 -0.00141 0.00139
F9 0.00047 0.00011 0.00108
F10 0.00112 0.00087 0.00145
F11 -0.00132 0.00025 0.00410
F12 -0.00135 0.00019 0.00389
F13 0.00047 -0.00169 -0.00026
F14 0.00288 0.00208 0.00526
F15 -0.00161 0.00060 0.00400
F16 -0.00116 0.00073 0.00211
F17 -0.00372 0.00402 0.00377
F18 0.00204 -0.00071 0.00189
F19 -0.00024 -0.00205 0.00219
F20 0.00104 0.00078 0.00091
V1 -0.00620 -0.00595 -0.01476
V2 -0.00100 -0.00100 0.00457
Cr1 0.00021 0.00034 -0.01376
Ge1 -0.07238 -0.16319 0.10489

F5 moved by 0.00022 0.00242 -0.01480
F1 -0.01114 0.01209 -0.03316
F2 -0.00714 -0.00774 0.00381
F3 -0.00504 0.00757 0.01075
F4 0.01872 0.00217 -0.00799
F5 -0.07256 -0.17502 0.13672
F6 0.00037 0.00171 0.00404
F7 -0.00049 0.00128 -0.00135
F8 -0.00035 0.00056 -0.00127
F9 -0.00104 -0.00079 -0.00140
F10 -0.00056 -0.00019 -0.00113
F11 0.00128 -0.00012 -0.00386
F12 0.00140 -0.00032 -0.00413
F13 -0.00093 0.00387 -0.00211
F14 -0.00233 -0.00411 -0.00279
F15 0.00129 -0.00052 -0.00079
F16 0.00150 -0.00079 -0.00532
F17 0.00394 -0.00544 -0.00385
F18 -0.00208 0.00199 -0.00192
F19 0.00238 0.00327 -0.00164
F20 -0.00307 -0.00184 -0.00156
V1 0.00960 0.00829 0.01118
V2 -0.00265 -0.00158 -0.00116
Cr1 -0.00020 -0.00033 0.01375
Ge1 0.06912 0.15600 -0.10481

F7 moved by 0.01500 0.00000 0.00001
F1 -0.00044 -0.00044 -0.00037
F2 0.00135 0.00097 0.00172
F3 -0.00010 0.00116 -0.00061
F4 -0.00072 -0.00079 0.00227
F5 -0.00042 -0.00151 0.00088
F6 0.00027 0.00151 -0.00002
F7 -0.12256 0.11995 -0.03735
F8 0.01485 -0.00423 0.00218
F9 -0.00631 0.01816 -0.00168
F10 0.03795 -0.01546 0.01844
F11 -0.00906 0.00083 -0.00113
F12 0.00981 -0.02277 -0.01290
F13 0.00018 0.00036 -0.00062
F14 0.00039 -0.00127 0.00152
F15 0.00200 -0.00067 0.00260
F16 0.00095 -0.00079 -0.00298
F17 0.00108 -0.00069 0.00264
F18 0.00035 -0.00050 0.00086
F19 0.00148 0.00033 0.00121
F20 -0.00053 -0.00031 0.00004
V1 0.00004 0.00252 -0.00354
V2 -0.00437 0.00037 -0.00307
Cr1 0.07346 -0.09620 0.03218
Ge1 0.00034 -0.00052 -0.00226

F7 moved by -0.01500 0.00000 -0.00001
F1 -0.00110 -0.00073 -0.00179
F2 0.00021 0.00020 0.00045
F3 0.00090 0.00064 -0.00257
F4 -0.00009 -0.00101 0.00092
F5 -0.00027 -0.00154 0.00007
F6 0.00042 0.00154 -0.00092
F7 0.12332 -0.12382 0.03868
F8 -0.01495 0.00305 -0.00199
F9 0.00560 -0.01878 0.00137
F10 -0.03861 0.01682 -0.01909
F11 0.00911 -0.00090 0.00160
F12 -0.00979 0.02314 0.01303
F13 -0.00066 0.00179 -0.00177
F14 0.00009 -0.00089 0.00088
F15 -0.00231 0.00069 0.00071
F16 -0.00062 0.00071 -0.00025
F17 -0.00100 -0.00058 -0.00257
F18 -0.00043 0.00178 -0.00089
F19 0.00057 0.00074 -0.00058
F20 -0.00151 -0.00076 -0.00067
V1 0.00348 -0.00002 -0.00016
V2 0.00084 -0.00284 0.00672
Cr1 -0.07285 0.10023 -0.03342
Ge1 -0.00034 0.00052 0.00223

F7 moved by -0.00021 0.01500 -0.00003
F1 -0.00137 -0.00080 -0.00271
F2 -0.00032 -0.00016 -0.00040
F3 0.00156 0.00022 -0.00368
F4 0.00027 -0.00119 0.00022
F5 -0.00022 -0.00154 -0.00042
F6 0.00047 0.00158 -0.00147
F7 0.12961 -0.31690 0.07874
F8 -0.00374 0.02657 -0.00227
F9 0.01132 0.04542 0.00022
F10 -0.00998 -0.00616 -0.00361
F11 -0.00262 0.00705 -0.02096
F12 -0.02113 0.01586 0.01565
F13 -0.00100 0.00232 -0.00219
F14 0.00002 -0.00076 0.00063
F15 0.00021 0.00103 -0.00096
F16 -0.00078 0.00107 0.00027
F17 -0.00071 -0.00076 -0.00106
F18 -0.00089 0.00249 -0.00131
F19 -0.00059 0.00146 -0.00283
F20 -0.00183 -0.00080 -0.00113
V1 0.00398 -0.00120 0.00131
V2 0.00214 -0.00261 0.01132
Cr1 -0.10390 0.22673 -0.06836
Ge1 -0.00052 0.00108 0.00501

F7 moved by 0.00021 -0.01500 0.00003
F1 -0.00019 -0.00038 0.00052
F2 0.00186 0.00132 0.00254
F3 -0.00075 0.00159 0.00047
F4 -0.00105 -0.00063 0.00294
F5 -0.00047 -0.00150 0.00134
F6 0.00022 0.00146 0.00051
F7 -0.11808 0.29725 -0.07173
F8 0.00398 -0.02680 0.00242
F9 -0.01120 -0.04441 -0.00047
F10 0.01054 0.00640 0.00399
F11 0.00258 -0.00709 0.02076
F12 0.02058 -0.01582 -0.01534
F13 0.00051 -0.00014 -0.00022
F14 0.00046 -0.00139 0.00175
F15 -0.00055 -0.00093 0.00418
F16 0.00113 -0.00115 -0.00353
F17 0.00072 -0.00044 0.00099
F18 0.00080 -0.00121 0.00128
F19 0.00266 -0.00039 0.00353
F20 -0.00023 -0.00027 0.00047
V1 -0.00043 0.00369 -0.00493
V2 -0.00561 -0.00009 -0.00751
Cr1 0.09202 -0.20799 0.06093
Ge1 0.00051 -0.00106 -0.00492

F7 moved by -0.00022 -0.00242 0.01480
F1 0.00027 -0.00006 0.00133
F2 0.00210 0.00138 0.00339
F3 -0.00113 0.00178 0.00116
F4 -0.00172 -0.00016 0.00408
F5 -0.00051 -0.00157 0.00189
F6 0.00018 0.00144 0.00101
F7 -0.05455 0.11953 -0.09831
F8 0.00259 -0.00703 0.01220
F9 -0.00268 -0.00608 -0.01036
F10 0.01933 -0.00609 -0.00067
F11 0.00585 -0.03075 0.03012
F12 -0.01302 0.01956 -0.00350
F13 0.00048 -0.00009 -0.00001
F14 0.00059 -0.00165 0.00213
F15 -0.00107 -0.00045 0.00430
F16 -0.00093 0.00042 0.00065
F17 0.00193 -0.00013 0.00423
F18 0.00057 -0.00057 0.00111
F19 0.00273 -0.00080 0.00391
F20 -0.00035 -0.00033 0.00038
V1 0.00095 0.00224 -0.00821
V2 -0.00436 -0.00003 -0.00693
Cr1 0.04209 -0.08911 0.06380
Ge1 0.00066 -0.00146 -0.00767

F7 moved by 0.00022 0.00242 -0.01480
F1 -0.00181 -0.00110 -0.00349
F2 -0.00054 -0.00020 -0.00121
F3 0.00192 0.00004 -0.00432
F4 0.00091 -0.00164 -0.00087
F5 -0.00018 -0.00147 -0.00095
F6 0.00051 0.00160 -0.00194
F7 0.05607 -0.12211 0.09786
F8 -0.00225 0.00597 -0.01235
F9 0.00210 0.00514 0.01017
F10 -0.01902 0.00671 0.00120
F11 -0.00603 0.03222 -0.03136
F12 0.01293 -0.01948 0.00316
F13 -0.00095 0.00223 -0.00237
F14 -0.00011 -0.00051 0.00027
F15 0.00073 0.00049 -0.00109
F16 0.00129 -0.00054 -0.00389
F17 -0.00176 -0.00107 -0.00404
F18 -0.00065 0.00183 -0.00112
F19 -0.00062 0.00178 -0.00309
F20 -0.00169 -0.00073 -0.00101
V1 0.00257 0.00024 0.00441
V2 0.00075 -0.00248 0.01061
Cr1 -0.04351 0.09163 -0.06221
Ge1 -0.00065 0.00145 0.00763

F9 moved by 0.01500 0.00000 0.00001
F1 -0.00015 -0.00028 0.00024
F2 0.00179 0.00129 0.00226
F3 -0.00050 0.00150 0.00021
F4 -0.00105 -0.00053 0.00291
F5 -0.00049 -0.00155 0.00123
F6 0.00023 0.00148 0.00037
F7 -0.00586 0.01164 -0.00071
F8 0.03781 -0.00987 0.01808
F9 -0.27082 -0.12765 -0.07348
F10 0.02474 0.00424 0.00243
F11 -0.00375 0.00550 0.00939
F12 0.03348 0.01405 -0.01960
F13 0.00026 0.00052 -0.00038
F14 0.00045 -0.00126 0.00161
F15 0.00094 0.00177 0.00269
F16 0.00078 0.00056 -0.00290
F17 0.00045 -0.00198 0.00125
F18 0.00050 -0.00050 0.00103
F19 0.00231 0.00159 0.00094
F20 0.00026 0.00023 0.00055
V1 -0.00109 0.00148 -0.00427
V2 -0.00510 -0.00317 -0.00378
Cr1 0.18416 0.10177 0.06407
Ge1 0.00064 -0.00085 -0.00411

F9 moved by -0.01500 0.00000 -0.00001
F1 -0.00141 -0.00090 -0.00242
F2 -0.00025 -0.00013 -0.00010
F3 0.00131 0.00029 -0.00341
F4 0.00026 -0.00128 0.00027
F5 -0.00020 -0.00149 -0.00030
F6 0.00046 0.00156 -0.00132
F7 0.00605 -0.01072 0.00067
F8 -0.03873 0.00955 -0.01877
F9 0.28701 0.13886 0.08004
F10 -0.02475 -0.00346 -0.00203
F11 0.00405 -0.00530 -0.00907
F12 -0.03439 -0.01472 0.02022
F13 -0.00075 0.00165 -0.00203
F14 0.00003 -0.00089 0.00078
F15 -0.00128 -0.00167 0.00057
F16 -0.00048 -0.00064 -0.00028
F17 -0.00040 0.00074 -0.00124
F18 -0.00059 0.00179 -0.00107
F19 -0.00031 -0.00057 -0.00036
F20 -0.00233 -0.00131 -0.00120
V1 0.00468 0.00100 0.00061
V2 0.00173 0.00072 0.00753
Cr1 -0.19904 -0.11392 -0.07123
Ge1 -0.00065 0.00086 0.00415

F9 moved by -0.00021 0.01500 -0.00003
F1 -0.00046 -0.00045 -0.00029
F2 0.00138 0.00102 0.00181
F3 -0.00012 0.00136 -0.00053
F4 -0.00071 -0.00069 0.00226
F5 -0.00042 -0.00154 0.00091
F6 0.00029 0.00148 0.00005
F7 0.01803 0.04454 0.00190
F8 -0.01663 -0.00688 -0.00799
F9 -0.12634 -0.14083 -0.04727
F10 0.00391 0.01605 0.00241
F11 0.00841 0.00021 0.01687
F12 0.01237 -0.00511 -0.00667
F13 -0.00001 0.00084 -0.00085
F14 0.00030 -0.00103 0.00135
F15 0.00063 0.00122 0.00237
F16 0.00076 0.00071 -0.00369
F17 0.00000 -0.00011 -0.00073
F18 0.00030 -0.00010 0.00027
F19 0.00202 0.00262 0.00318
F20 -0.00008 0.00017 0.00031
V1 -0.00006 0.00092 -0.00237
V2 -0.00395 -0.00402 -0.00078
Cr1 0.10006 0.09007 0.03992
Ge1 0.00031 -0.00046 -0.00245

F9 moved by 0.00021 -0.01500 0.00003
F1 -0.00109 -0.00072 -0.00187
F2 0.00017 0.00015 0.00036
F3 0.00091 0.00046 -0.00265
F4 -0.00009 -0.00112 0.00093
F5 -0.00027 -0.00151 0.00003
F6 0.00040 0.00157 -0.00098
F7 -0.01906 -0.04550 -0.00210
F8 0.01676 0.00588 0.00810
F9 0.13178 0.14222 0.04904
F10 -0.00308 -0.01573 -0.00205
F11 -0.00847 0.00016 -0.01684
F12 -0.01225 0.00525 0.00645
F13 -0.00048 0.00131 -0.00155
F14 0.00018 -0.00112 0.00104
F15 -0.00095 -0.00110 0.00088
F16 -0.00042 -0.00077 0.00043
F17 0.00006 -0.00112 0.00075
F18 -0.00037 0.00134 -0.00029
F19 0.00005 -0.00152 -0.00247
F20 -0.00197 -0.00124 -0.00096
V1 0.00357 0.00160 -0.00132
V2 0.00042 0.00145 0.00445
Cr1 -0.10550 -0.09040 -0.04184
Ge1 -0.00031 0.00045 0.00244

F9 moved by -0.00022 -0.00242 0.01480
F1 0.00014 -0.00006 0.00074
F2 0.00179 0.00122 0.00284
F3 -0.00073 0.00159 0.00064
F4 -0.00149 -0.00029 0.00367
F5 -0.00049 -0.00160 0.00162
F6 0.00021 0.00145 0.00071
F7 -0.00443 -0.00663 -0.01064
F8 0.02052 -0.00269 -0.00010
F9 -0.05033 -0.02400 -0.08248
F10 0.00165 0.00007 0.01157
F11 0.01901 0.02137 0.02524
F12 -0.02637 -0.00953 -0.00086
F13 0.00014 0.00051 -0.00032
F14 0.00054 -0.00159 0.00202
F15 0.00017 0.00041 0.00225
F16 -0.00027 -0.00073 0.00082
F17 0.00041 -0.00286 0.00237
F18 0.00016 -0.00020 0.00072
F19 0.00146 0.00308 0.00403
F20 -0.00020 0.00016 0.00053
V1 0.00110 0.00148 -0.00747
V2 -0.00413 -0.00140 -0.00344
Cr1 0.04048 0.02128 0.05159
Ge1 0.00065 -0.00104 -0.00604

F9 moved by 0.00022 0.00242 -0.01480
F1 -0.00168 -0.00110 -0.00289
F2 -0.00023 -0.00004 -0.00066
F3 0.00152 0.00022 -0.00380
F4 0.00068 -0.00151 -0.00047
F5 -0.00020 -0.00145 -0.00067
F6 0.00048 0.00160 -0.00164
F7 0.00435 0.00767 0.01046
F8 -0.02056 0.00191 0.00040
F9 0.04967 0.02324 0.08132
F10 -0.00077 0.00082 -0.01133
F11 -0.01965 -0.02210 -0.02601
F12 0.02586 0.00925 0.00057
F13 -0.00062 0.00164 -0.00207
F14 -0.00006 -0.00057 0.00038
F15 -0.00048 -0.00033 0.00091
F16 0.00060 0.00073 -0.00411
F17 -0.00031 0.00150 -0.00223
F18 -0.00023 0.00145 -0.00073
F19 0.00059 -0.00187 -0.00321
F20 -0.00185 -0.00124 -0.00117
V1 0.00243 0.00103 0.00370
V2 0.00051 -0.00112 0.00714
Cr1 -0.03940 -0.02076 -0.04990
Ge1 -0.00065 0.00103 0.00599

F11 moved by 0.01500 0.00000 0.00001
F1 -0.00148 -0.00074 -0.00325
F2 -0.00025 0.00006 -0.00096
F3 0.00169 0.00020 -0.00394
F4 0.00068 -0.00138 -0.00044
F5 -0.00022 -0.00142 -0.00083
F6 0.00043 0.00161 -0.00185
F7 -0.00918 -0.00224 0.00526
F8 0.00988 -0.02090 -0.01616
F9 -0.00424 0.00813 0.02081
F10 0.03367 0.01277 -0.02320
F11 -0.11087 0.01032 0.11869
F12 0.01371 -0.00047 -0.00336
F13 -0.00049 0.00159 -0.00213
F14 0.00036 -0.00107 0.00057
F15 0.00111 -0.00020 -0.00096
F16 0.00206 0.00000 -0.00285
F17 0.00007 0.00026 -0.00100
F18 0.00341 0.00238 -0.00117
F19 0.00095 0.00059 0.00003
F20 0.00023 0.00092 0.00084
V1 -0.00101 -0.00031 0.00175
V2 -0.00275 -0.00191 0.00868
Cr1 0.06256 -0.00921 -0.10141
Ge1 -0.00031 0.00100 0.00689

F11 moved by -0.01500 0.00000 -0.00001
F1 -0.00009 -0.00045 0.00108
F2 0.00180 0.00111 0.00310
F3 -0.00088 0.00160 0.00073
F4 -0.00146 -0.00043 0.00359
F5 -0.00047 -0.00163 0.00176
F6 0.00026 0.00143 0.00090
F7 0.00900 0.00320 -0.00562
F8 -0.00973 0.02059 0.01662
F9 0.00356 -0.00873 -0.02101
F10 -0.03421 -0.01270 0.02456
F11 0.11108 -0.01056 -0.12198
F12 -0.01391 0.00031 0.00283
F13 0.00001 0.00057 -0.00027
F14 0.00011 -0.00108 0.00181
F15 -0.00144 0.00027 0.00417
F16 -0.00172 -0.00009 -0.00039
F17 0.00000 -0.00151 0.00102
F18 -0.00346 -0.00100 0.00101
F19 0.00109 0.00047 0.00060
F20 -0.00230 -0.00204 -0.00152
V1 0.00453 0.00280 -0.00536
V2 -0.00077 -0.00060 -0.00496
Cr1 -0.06132 0.00946 0.10415
Ge1 0.00031 -0.00099 -0.00682

F11 moved by -0.00021 0.01500 -0.00003
F1 -0.00033 -0.00009 -0.00145
F2 0.00100 0.00075 0.00132
F3 0.00016 0.00107 -0.00117
F4 -0.00059 -0.00069 0.00190
F5 -0.00039 -0.00154 0.00065
F6 0.00030 0.00147 -0.00022
F7 0.00092 0.00747 -0.03055
F8 -0.02337 0.01562 0.02261
F9 0.00521 -0.00042 0.02175
F10 0.01425 -0.00473 -0.00962
F11 0.01145 -0.06732 -0.02959
F12 -0.00048 0.01230 0.00028
F13 -0.00026 0.00112 -0.00105
F14 0.00008 -0.00080 0.00115
F15 -0.00045 0.00064 0.00218
F16 0.00051 0.00629 -0.00192
F17 -0.00014 -0.00059 -0.00011
F18 -0.00054 0.00138 -0.00077
F19 0.00128 0.00100 0.00054
F20 0.00106 0.00161 0.00098
V1 0.00177 -0.00090 -0.00217
V2 -0.00161 -0.00241 0.00085
Cr1 -0.01011 0.02874 0.02538
Ge1 0.00029 0.00005 -0.00098

F11 moved by 0.00021 -0.01500 0.00003
F1 -0.00124 -0.00109 -0.00078
F2 0.00053 0.00041 0.00079
F3 0.00067 0.00072 -0.00207
F4 -0.00018 -0.00113 0.00123
F5 -0.00030 -0.00151 0.00026
F6 0.00039 0.00158 -0.00075
F7 -0.00108 -0.00673 0.03117
F8 0.02279 -0.01603 -0.02182
F9 -0.00566 -0.00041 -0.02181
F10 -0.01366 0.00559 0.00993
F11 -0.01212 0.06798 0.03123
F12 0.00068 -0.01236 -0.00088
F13 -0.00023 0.00104 -0.00136
F14 0.00039 -0.00134 0.00123
F15 0.00013 -0.00056 0.00101
F16 0.00005 -0.00635 -0.00141
F17 0.00022 -0.00066 0.00011
F18 0.00044 -0.00013 0.00074
F19 0.00077 0.00006 0.00009
F20 -0.00320 -0.00277 -0.00171
V1 0.00174 0.00343 -0.00139
V2 -0.00194 -0.00010 0.00296
Cr1 0.01110 -0.02964 -0.02792
Ge1 -0.00029 -0.00002 0.00114

F11 moved by -0.00022 -0.00242 0.01480
F1 0.00099 -0.00064 0.00672
F2 0.00375 0.00206 0.00726
F3 -0.00330 0.00304 0.00524
F4 -0.00344 0.00064 0.00724
F5 -0.00069 -0.00191 0.00440
F6 0.00008 0.00120 0.00350
F7 -0.00141 -0.02180 0.03277
F8 -0.00917 0.01256 -0.00451
F9 0.00824 0.01669 0.02478
F10 -0.02242 -0.00587 -0.00017
F11 0.12467 -0.01996 -0.35971
F12 -0.00317 -0.00157 0.01822
F13 0.00067 -0.00046 0.00142
F14 0.00036 -0.00142 0.00300
F15 -0.00256 0.00036 0.00637
F16 -0.00184 -0.00151 -0.00169
F17 0.00092 -0.00295 0.00262
F18 0.00066 -0.00356 0.00273
F19 0.00319 0.00191 0.00283
F20 0.00063 0.00126 0.00051
V1 0.00386 0.00435 -0.01107
V2 -0.00318 -0.00071 -0.01691
Cr1 -0.09761 0.02113 0.28526
Ge1 0.00077 -0.00285 -0.02078

F11 moved by 0.00022 0.00242 -0.01480
F1 -0.00247 -0.00044 -0.00890
F2 -0.00215 -0.00087 -0.00499
F3 0.00405 -0.00120 -0.00832
F4 0.00258 -0.00242 -0.00395
F5 0.00000 -0.00112 -0.00341
F6 0.00060 0.00184 -0.00437
F7 0.00130 0.02151 -0.03169
F8 0.00933 -0.01327 0.00420
F9 -0.00833 -0.01665 -0.02447
F10 0.02250 0.00640 0.00010
F11 -0.11333 0.01676 0.33545
F12 0.00324 0.00128 -0.01774
F13 -0.00113 0.00259 -0.00377
F14 0.00014 -0.00077 -0.00056
F15 0.00220 -0.00029 -0.00310
F16 0.00210 0.00146 -0.00139
F17 -0.00082 0.00165 -0.00256
F18 -0.00072 0.00479 -0.00272
F19 -0.00109 -0.00081 -0.00214
F20 -0.00264 -0.00232 -0.00112
V1 -0.00031 -0.00182 0.00701
V2 -0.00041 -0.00179 0.02033
Cr1 0.08615 -0.01730 -0.26236
Ge1 -0.00074 0.00280 0.02049

F13 moved by 0.01500 0.00000 0.00001
F1 -0.00023 -0.00067 -0.00092
F2 0.00074 0.01753 0.00023
F3 0.01652 -0.01618 -0.01496
F4 -0.00099 -0.00099 0.00354
F5 0.00667 -0.00483 0.00081
F6 0.00301 0.00477 0.00278
F7 0.00032 -0.00032 0.00055
F8 0.00024 -0.00065 0.00038
F9 0.00022 -0.00010 0.00027
F10 0.00050 0.00040 0.00048
F11 -0.00027 0.00005 0.00103
F12 0.00015 -0.00022 -0.00005
F13 -0.12159 0.12408 -0.09450
F14 0.00032 -0.00135 0.00172
F15 -0.00845 0.00533 -0.00213
F16 -0.00045 0.00002 -0.00046
F17 0.01171 -0.01823 -0.00109
F18 0.00001 0.00019 0.00057
F19 0.01994 -0.00738 0.01427
F20 -0.00077 -0.00036 0.00010
V1 0.00268 0.00170 -0.00607
V2 0.08079 -0.10550 0.09588
Cr1 -0.00120 0.00075 -0.00283
Ge1 -0.00986 0.00194 0.00040

F13 moved by -0.01500 0.00000 -0.00001
F1 -0.00131 -0.00050 -0.00124
F2 0.00068 -0.01633 0.00195
F3 -0.01589 0.01837 0.01197
F4 0.00018 -0.00080 -0.00036
F5 -0.00732 0.00162 0.00024
F6 -0.00232 -0.00167 -0.00365
F7 -0.00051 0.00118 -0.00067
F8 -0.00005 -0.00021 -0.00026
F9 -0.00079 -0.00058 -0.00059
F10 0.00008 0.00028 -0.00016
F11 0.00022 0.00008 -0.00078
F12 -0.00010 0.00009 -0.00022
F13 0.12107 -0.12605 0.09462
F14 0.00015 -0.00080 0.00068
F15 0.00812 -0.00539 0.00544
F16 0.00078 -0.00010 -0.00275
F17 -0.01188 0.01683 0.00114
F18 -0.00009 0.00108 -0.00060
F19 -0.01842 0.00878 -0.01429
F20 -0.00129 -0.00071 -0.00075
V1 0.00086 0.00079 0.00239
V2 -0.08321 0.10674 -0.09460
Cr1 0.00120 -0.00074 0.00285
Ge1 0.00985 -0.00196 -0.00037

F13 moved by -0.00021 0.01500 -0.00003
F1 -0.00143 -0.00022 -0.00182
F2 0.01650 0.03741 0.00849
F3 -0.01828 0.01385 0.01327
F4 -0.00028 0.00137 -0.00259
F5 0.00027 0.00642 -0.00102
F6 -0.00066 -0.00023 0.00232
F7 -0.00082 0.00166 -0.00106
F8 -0.00010 -0.00010 -0.00049
F9 -0.00086 -0.00059 -0.00079
F10 0.00009 0.00038 -0.00036
F11 0.00050 0.00011 -0.00144
F12 0.00004 0.00020 -0.00043
F13 0.13159 -0.28722 0.16481
F14 -0.00004 -0.00027 0.00003
F15 0.00323 -0.00131 -0.01000
F16 0.00124 -0.00009 -0.00371
F17 -0.00108 0.03178 0.00317
F18 -0.00021 0.00168 -0.00115
F19 -0.00657 -0.00888 -0.00090
F20 -0.00159 -0.00092 -0.00111
V1 0.00069 -0.00003 0.00646
V2 -0.12777 0.21527 -0.16650
Cr1 0.00114 -0.00165 0.00468
Ge1 0.00443 -0.00861 -0.00986

F13 moved by 0.00021 -0.01500 0.00003
F1 -0.00014 -0.00097 -0.00037
F2 -0.01434 -0.03525 -0.00625
F3 0.01875 -0.01193 -0.01620
F4 -0.00050 -0.00323 0.00588
F5 -0.00094 -0.00946 0.00202
F6 0.00132 0.00319 -0.00328
F7 0.00063 -0.00080 0.00093
F8 0.00029 -0.00073 0.00059
F9 0.00029 -0.00009 0.00046
F10 0.00047 0.00030 0.00067
F11 -0.00053 0.00002 0.00165
F12 0.00003 -0.00034 0.00015
F13 -0.12247 0.27556 -0.15561
F14 0.00051 -0.00185 0.00234
F15 -0.00339 0.00114 0.01313
F16 -0.00089 0.00001 0.00047
F17 0.00113 -0.03271 -0.00310
F18 0.00013 -0.00040 0.00112
F19 0.00854 0.00959 0.00167
F20 -0.00048 -0.00015 0.00046
V1 0.00288 0.00250 -0.01005
V2 0.11430 -0.20490 0.15808
Cr1 -0.00114 0.00164 -0.00456
Ge1 -0.00442 0.00886 0.00980

F13 moved by -0.00022 -0.00242 0.01480
F1 0.00078 0.00005 0.00113
F2 -0.00514 -0.00430 -0.01147
F3 -0.00651 0.00997 -0.00661
F4 -0.00100 -0.00292 0.00698
F5 -0.00153 -0.00551 0.00115
F6 0.00451 0.00680 0.00399
F7 0.00058 -0.00072 0.00112
F8 0.00044 -0.00102 0.00099
F9 0.00061 0.00005 0.00088
F10 0.00073 0.00050 0.00109
F11 -0.00102 0.00021 0.00296
F12 -0.00059 -0.00014 0.00170
F13 -0.10875 0.19533 -0.18448
F14 0.00079 -0.00233 0.00287
F15 0.00070 -0.01694 0.02447
F16 -0.00144 0.00015 0.00169
F17 0.00376 -0.03040 0.00581
F18 0.00027 -0.00075 0.00162
F19 0.01529 -0.00167 0.00355
F20 -0.00008 0.00006 0.00085
V1 0.00219 0.00258 -0.01366
V2 0.09745 -0.15095 0.15862
Cr1 -0.00070 0.00094 -0.00916
Ge1 -0.00133 0.00101 0.00391

F13 moved by 0.00022 0.00242 -0.01480
F1 -0.00233 -0.00122 -0.00331
F2 0.00659 0.00509 0.01364
F3 0.00738 -0.00823 0.00332
F4 0.00024 0.00098 -0.00367
F5 0.00081 0.00242 -0.00025
F6 -0.00368 -0.00359 -0.00479
F7 -0.00078 0.00158 -0.00124
F8 -0.00025 0.00017 -0.00087
F9 -0.00118 -0.00073 -0.00120
F10 -0.00015 0.00019 -0.00077
F11 0.00097 -0.00007 -0.00271
F12 0.00063 0.00002 -0.00192
F13 0.11463 -0.20391 0.18584
F14 -0.00032 0.00017 -0.00046
F15 -0.00091 0.01775 -0.02244
F16 0.00177 -0.00023 -0.00490
F17 -0.00370 0.02971 -0.00617
F18 -0.00035 0.00201 -0.00164
F19 -0.01358 0.00266 -0.00288
F20 -0.00198 -0.00113 -0.00149
V1 0.00136 -0.00006 0.00997
V2 -0.10720 0.15835 -0.15749
Cr1 0.00071 -0.00097 0.00912
Ge1 0.00130 -0.00097 -0.00370

F15 moved by 0.01500 0.00000 0.00001
F1 -0.00237 -0.00197 -0.00465
F2 0.00109 0.00399 0.01043
F3 0.01350 -0.00574 -0.01420
F4 0.00105 -0.00164 -0.00079
F5 0.00096 -0.00172 -0.00100
F6 0.00179 0.00107 -0.00187
F7 0.00208 0.00085 -0.00090
F8 0.00088 -0.00137 -0.00121
F9 0.00084 0.00047 0.00033
F10 0.00091 0.00093 -0.00016
F11 0.00126 -0.00021 -0.00232
F12 0.00191 0.00018 -0.00207
F13 -0.00846 0.00426 -0.00010
F14 -0.00038 -0.00002 -0.00026
F15 -0.16784 0.03017 0.18700
F16 0.00161 -0.00035 -0.00476
F17 0.00764 -0.01830 -0.00668
F18 -0.00044 0.00165 -0.00132
F19 0.03494 0.00754 -0.00795
F20 -0.00196 -0.00110 -0.00139
V1 0.00266 0.00112 0.00832
V2 0.12312 -0.02434 -0.16546
Cr1 -0.00549 -0.00045 0.00579
Ge1 -0.00931 0.00498 0.00524

F15 moved by -0.01500 0.00000 -0.00001
F1 0.00082 0.00079 0.00248
F2 0.00040 -0.00281 -0.00829
F3 -0.01277 0.00753 0.01097
F4 -0.00186 -0.00017 0.00397
F5 -0.00165 -0.00134 0.00195
F6 -0.00110 0.00198 0.00092
F7 -0.00223 0.00003 0.00073
F8 -0.00069 0.00052 0.00132
F9 -0.00138 -0.00115 -0.00064
F10 -0.00035 -0.00027 0.00050
F11 -0.00130 0.00034 0.00255
F12 -0.00187 -0.00032 0.00178
F13 0.00810 -0.00213 -0.00255
F14 0.00086 -0.00213 0.00266
F15 0.16996 -0.03133 -0.19289
F16 -0.00128 0.00028 0.00155
F17 -0.00755 0.01740 0.00680
F18 0.00035 -0.00038 0.00130
F19 -0.03344 -0.00683 0.00930
F20 -0.00010 0.00003 0.00074
V1 0.00088 0.00138 -0.01198
V2 -0.12853 0.02307 0.17780
Cr1 0.00542 0.00046 -0.00576
Ge1 0.00929 -0.00496 -0.00521

F15 moved by -0.00021 0.01500 -0.00003
F1 -0.00048 -0.00043 -0.00045
F2 0.00464 0.00320 0.01109
F3 0.00117 0.00210 -0.00147
F4 -0.00098 -0.00042 0.00272
F5 -0.00042 -0.00092 0.00115
F6 0.00048 0.00092 0.00020
F7 -0.00080 0.00138 -0.00039
F8 -0.00066 0.00068 0.00071
F9 0.00140 0.00081 0.00041
F10 0.00088 0.00108 -0.00047
F11 -0.00025 0.00066 0.00054
F12 0.00014 0.00626 -0.00062
F13 0.00525 -0.00009 -0.01877
F14 0.00030 -0.00112 0.00138
F15 0.03199 -0.05721 -0.03656
F16 -0.00015 0.00006 -0.00095
F17 -0.01811 0.01237 0.01601
F18 0.00002 0.00047 0.00023
F19 0.00589 -0.00448 -0.00736
F20 -0.00087 -0.00042 -0.00010
V1 0.00188 0.00104 -0.00394
V2 -0.03019 0.03706 0.04132
Cr1 0.00020 -0.00302 -0.00051
Ge1 -0.00134 0.00003 -0.00419

F15 moved by 0.00021 -0.01500 0.00003
F1 -0.00111 -0.00078 -0.00180
F2 -0.00303 -0.00204 -0.00879
F3 -0.00009 -0.00047 -0.00207
F4 0.00021 -0.00141 0.00041
F5 -0.00027 -0.00216 -0.00021
F6 0.00024 0.00214 -0.00117
F7 0.00062 -0.00055 0.00026
F8 0.00086 -0.00154 -0.00062
F9 -0.00200 -0.00153 -0.00076
F10 -0.00031 -0.00040 0.00075
F11 0.00024 -0.00054 -0.00035
F12 0.00010 -0.00637 0.00027
F13 -0.00573 0.00232 0.01670
F14 0.00017 -0.00101 0.00098
F15 -0.03351 0.05783 0.04159
F16 0.00051 -0.00014 -0.00232
F17 0.01757 -0.01327 -0.01546
F18 -0.00012 0.00083 -0.00029
F19 -0.00375 0.00573 0.00802
F20 -0.00120 -0.00066 -0.00057
V1 0.00168 0.00146 0.00046
V2 0.02803 -0.04063 -0.03998
Cr1 -0.00026 0.00310 0.00063
Ge1 0.00116 0.00012 0.00431

F15 moved by -0.00022 -0.00242 0.01480
F1 0.00230 0.00185 0.00551
F2 0.00656 0.00860 0.01128
F3 -0.01196 0.00931 0.01614
F4 -0.00381 0.00127 0.00825
F5 -0.00114 -0.00073 0.00290
F6 -0.00085 0.00139 0.00310
F7 0.00091 -0.00226 0.00230
F8 -0.00113 0.00125 0.00250
F9 0.00048 0.00022 0.00056
F10 -0.00109 -0.00179 0.00234
F11 -0.00253 0.00052 0.00489
F12 -0.00127 -0.00134 -0.00014
F13 -0.00477 -0.01054 0.02366
F14 0.00137 -0.00313 0.00417
F15 0.19265 -0.02974 -0.34095
F16 -0.00292 0.00060 0.00490
F17 -0.00541 0.01327 -0.00927
F18 0.00072 -0.00151 0.00272
F19 -0.01686 -0.00754 -0.00934
F20 0.00082 0.00062 0.00190
V1 0.00094 0.00158 -0.02328
V2 -0.16520 0.02346 0.31094
Cr1 0.00541 0.00235 -0.00888
Ge1 0.00680 -0.00771 -0.01620

F15 moved by 0.00022 0.00242 -0.01480
F1 -0.00385 -0.00301 -0.00765
F2 -0.00490 -0.00726 -0.00905
F3 0.01258 -0.00739 -0.01894
F4 0.00301 -0.00308 -0.00506
F5 0.00044 -0.00230 -0.00198
F6 0.00153 0.00165 -0.00405
F7 -0.00111 0.00311 -0.00241
F8 0.00135 -0.00215 -0.00242
F9 -0.00102 -0.00088 -0.00085
F10 0.00172 0.00256 -0.00208
F11 0.00250 -0.00040 -0.00463
F12 0.00123 0.00124 0.00008
F13 0.00419 0.01205 -0.02505
F14 -0.00089 0.00097 -0.00177
F15 -0.17787 0.02608 0.32504
F16 0.00324 -0.00067 -0.00809
F17 0.00561 -0.01447 0.00890
F18 -0.00079 0.00276 -0.00273
F19 0.01861 0.00840 0.00949
F20 -0.00286 -0.00168 -0.00254
V1 0.00259 0.00094 0.01957
V2 0.14679 -0.02177 -0.28858
Cr1 -0.00541 -0.00236 0.00855
Ge1 -0.00668 0.00767 0.01628

F17 moved by 0.01500 0.00000 0.00001
F1 -0.00033 -0.00023 -0.00063
F2 0.03060 -0.00405 0.02339
F3 -0.00262 0.00636 -0.00956
F4 -0.00095 -0.00029 0.00277
F5 0.00243 -0.00223 -0.00344
F6 0.00065 0.00133 0.00159
F7 0.00095 -0.00027 0.00171
F8 0.00049 -0.00125 0.00054
F9 0.00014 -0.00036 0.00022
F10 0.00083 0.00067 0.00042
F11 0.00002 -0.00011 0.00096
F12 0.00346 -0.00047 0.00048
F13 0.01149 0.00028 0.00243
F14 0.00029 -0.00124 0.00148
F15 0.00744 -0.01790 -0.00684
F16 -0.00022 0.00003 -0.00085
F17 -0.08073 0.10058 -0.02182
F18 0.00002 0.00037 0.00038
F19 -0.00708 0.01294 -0.00263
F20 -0.00084 -0.00041 -0.00002
V1 0.00208 0.00135 -0.00449
V2 0.04080 -0.09277 0.02076
Cr1 -0.00258 0.00186 -0.00338
Ge1 -0.00634 -0.00419 -0.00348

F17 moved by -0.01500 0.00000 -0.00001
F1 -0.00123 -0.00095 -0.00155
F2 -0.02835 0.00490 -0.02044
F3 0.00359 -0.00448 0.00620
F4 0.00015 -0.00152 0.00040
F5 -0.00314 -0.00077 0.00448
F6 0.00004 0.00169 -0.00253
F7 -0.00113 0.00113 -0.00183
F8 -0.00030 0.00042 -0.00044
F9 -0.00071 -0.00032 -0.00052
F10 -0.00027 -0.00001 -0.00011
F11 -0.00006 0.00025 -0.00074
F12 -0.00341 0.00041 -0.00088
F13 -0.01208 0.00213 -0.00517
F14 0.00019 -0.00090 0.00091
F15 -0.00775 0.01757 0.00989
F16 0.00057 -0.00010 -0.00238
F17 0.08137 -0.10081 0.02127
F18 -0.00011 0.00092 -0.00042
F19 0.00921 -0.01200 0.00325
F20 -0.00122 -0.00066 -0.00063
V1 0.00147 0.00114 0.00090
V2 -0.04569 0.08962 -0.01653
Cr1 0.00257 -0.00188 0.00344
Ge1 0.00631 0.00423 0.00345

F17 moved by -0.00021 0.01500 -0.00003
F1 -0.00181 -0.00170 -0.00305
F2 -0.00590 -0.00640 -0.00254
F3 0.00629 0.00068 -0.01829
F4 0.00024 -0.00138 -0.00055
F5 -0.00390 -0.00061 0.00543
F6 0.00039 0.00047 -0.00206
F7 -0.00012 0.00023 0.00044
F8 -0.00105 0.00142 -0.00088
F9 -0.00166 0.00013 -0.00232
F10 -0.00087 -0.00041 -0.00082
F11 0.00087 0.00010 -0.00220
F12 0.00168 0.00069 -0.00417
F13 -0.01764 0.03259 -0.02631
F14 -0.00021 -0.00004 -0.00005
F15 -0.01788 0.01282 0.01733
F16 0.00119 -0.00021 -0.00380
F17 0.09712 -0.35496 0.06338
F18 -0.00032 0.00159 -0.00112
F19 0.01389 0.02790 0.00356
F20 -0.00172 -0.00096 -0.00115
V1 0.00214 0.00048 0.00579
V2 -0.07275 0.28074 -0.03876
Cr1 0.00246 -0.00089 0.01042
Ge1 -0.00045 0.00770 0.00173

F17 moved by 0.00021 -0.01500 0.00003
F1 0.00026 0.00052 0.00088
F2 0.00719 0.00781 0.00440
F3 -0.00555 0.00139 0.01508
F4 -0.00103 -0.00045 0.00373
F5 0.00317 -0.00252 -0.00444
F6 0.00033 0.00262 0.00109
F7 0.00003 0.00053 -0.00040
F8 0.00124 -0.00228 0.00101
F9 0.00107 -0.00084 0.00200
F10 0.00143 0.00107 0.00114
F11 -0.00091 0.00001 0.00246
F12 -0.00161 -0.00087 0.00400
F13 0.01775 -0.03136 0.02483
F14 0.00069 -0.00211 0.00245
F15 0.01803 -0.01282 -0.01462
F16 -0.00086 0.00013 0.00059
F17 -0.10706 0.38087 -0.07072
F18 0.00024 -0.00031 0.00110
F19 -0.01238 -0.02756 -0.00300
F20 -0.00034 -0.00011 0.00051
V1 0.00141 0.00204 -0.00946
V2 0.07908 -0.30931 0.04944
Cr1 -0.00256 0.00113 -0.01062
Ge1 0.00038 -0.00759 -0.00142

F17 moved by -0.00022 -0.00242 0.01480
F1 0.00074 0.00067 0.00197
F2 0.01855 -0.00263 0.00840
F3 -0.00647 -0.01737 0.02880
F4 -0.00190 0.00009 0.00442
F5 -0.00267 0.00137 0.00404
F6 -0.00037 0.00181 0.00164
F7 0.00243 -0.00052 0.00380
F8 0.00112 -0.00196 0.00112
F9 0.00113 -0.00110 0.00232
F10 0.00148 0.00074 0.00109
F11 -0.00115 -0.00006 0.00302
F12 -0.00135 -0.00093 0.00310
F13 0.00119 -0.00086 0.00922
F14 0.00089 -0.00235 0.00284
F15 -0.00403 0.01366 -0.00742
F16 -0.00128 0.00023 0.00145
F17 -0.03663 0.12372 -0.08375
F18 0.00040 -0.00059 0.00142
F19 -0.00472 -0.00322 -0.00715
F20 -0.00005 0.00006 0.00080
V1 0.00102 0.00186 -0.01222
V2 0.02978 -0.10875 0.04922
Cr1 -0.00273 0.00318 -0.00992
Ge1 0.00464 -0.00706 -0.00824

F17 moved by 0.00022 0.00242 -0.01480
F1 -0.00232 -0.00185 -0.00418
F2 -0.01669 0.00371 -0.00628
F3 0.00699 0.01838 -0.03083
F4 0.00113 -0.00191 -0.00131
F5 0.00187 -0.00432 -0.00301
F6 0.00104 0.00124 -0.00262
F7 -0.00270 0.00136 -0.00403
F8 -0.00096 0.00114 -0.00102
F9 -0.00175 0.00047 -0.00276
F10 -0.00094 -0.00007 -0.00079
F11 0.00113 0.00019 -0.00281
F12 0.00144 0.00082 -0.00335
F13 -0.00191 0.00322 -0.01183
F14 -0.00041 0.00020 -0.00046
F15 0.00374 -0.01364 0.01078
F16 0.00163 -0.00031 -0.00471
F17 0.03594 -0.12255 0.08403
F18 -0.00048 0.00188 -0.00147
F19 0.00681 0.00448 0.00779
F20 -0.00202 -0.00114 -0.00146
V1 0.00252 0.00064 0.00873
V2 -0.03225 0.10426 -0.04682
Cr1 0.00279 -0.00322 0.00995
Ge1 -0.00459 0.00699 0.00848

F19 moved by 0.01500 0.00000 0.00001
F1 0.00007 0.00015 0.00024
F2 0.02201 0.00823 0.01519
F3 -0.00516 0.00183 0.00094
F4 -0.00137 -0.00003 0.00417
F5 0.00161 0.00268 -0.00016
F6 0.00054 0.00127 0.00159
F7 0.00038 -0.00122 0.00140
F8 0.00059 -0.00122 0.00062
F9 0.00106 0.00071 0.00052
F10 0.00158 0.00131 0.00117
F11 -0.00010 0.00032 0.00234
F12 0.00130 0.00207 0.00188
F13 0.01911 -0.00634 0.01279
F14 0.00050 -0.00163 0.00208
F15 0.03428 0.00546 -0.01534
F16 -0.00077 0.00012 0.00028
F17 -0.00832 0.01244 -0.00392
F18 0.00015 -0.00006 0.00088
F19 -0.35402 -0.17781 -0.10876
F20 -0.00046 -0.00015 0.00042
V1 0.00200 0.00144 -0.00843
V2 0.29434 0.15445 0.10741
Cr1 -0.00451 -0.00139 -0.00769
Ge1 -0.00481 -0.00263 -0.00963

F19 moved by -0.01500 0.00000 -0.00001
F1 -0.00161 -0.00132 -0.00241
F2 -0.02005 -0.00678 -0.01268
F3 0.00585 -0.00020 -0.00436
F4 0.00056 -0.00176 -0.00095
F5 -0.00224 -0.00566 0.00108
F6 0.00017 0.00177 -0.00250
F7 -0.00053 0.00202 -0.00147
F8 -0.00038 0.00036 -0.00050
F9 -0.00156 -0.00130 -0.00074
F10 -0.00100 -0.00063 -0.00085
F11 0.00005 -0.00020 -0.00209
F12 -0.00123 -0.00223 -0.00218
F13 -0.01924 0.00819 -0.01468
F14 -0.00002 -0.00052 0.00032
F15 -0.03411 -0.00507 0.01787
F16 0.00110 -0.00019 -0.00348
F17 0.00797 -0.01360 0.00377
F18 -0.00023 0.00132 -0.00090
F19 0.33600 0.16434 0.10053
F20 -0.00159 -0.00092 -0.00106
V1 0.00156 0.00107 0.00471
V2 -0.27837 -0.14265 -0.09455
Cr1 0.00432 0.00136 0.00765
Ge1 0.00461 0.00260 0.00948

F19 moved by -0.00021 0.01500 -0.00003
F1 -0.00038 0.00006 -0.00021
F2 0.00705 0.00568 0.00897
F3 0.00092 0.00445 0.01036
F4 -0.00081 -0.00027 0.00304
F5 0.00080 0.00245 -0.00150
F6 0.00008 0.00105 0.00073
F7 -0.00030 0.00136 -0.00124
F8 0.00031 -0.00067 0.00022
F9 0.00076 0.00172 0.00266
F10 0.00103 0.00103 0.00097
F11 0.00004 0.00053 0.00154
F12 0.00146 0.00208 0.00199
F13 -0.00863 -0.00816 -0.00522
F14 0.00041 -0.00145 0.00173
F15 0.00651 -0.00511 -0.00694
F16 -0.00038 0.00007 -0.00047
F17 0.01294 0.02753 0.00098
F18 0.00008 0.00023 0.00051
F19 -0.16794 -0.14527 -0.05951
F20 -0.00066 -0.00028 0.00014
V1 0.00172 0.00125 -0.00574
V2 0.14786 0.11868 0.05810
Cr1 -0.00267 -0.00332 -0.00449
Ge1 -0.00021 -0.00366 -0.00661

F19 moved by 0.00021 -0.01500 0.00003
F1 -0.00117 -0.00124 -0.00197
F2 -0.00565 -0.00453 -0.00696
F3 -0.00012 -0.00275 -0.01348
F4 0.00002 -0.00155 0.00012
F5 -0.00153 -0.00559 0.00252
F6 0.00062 0.00201 -0.00170
F7 0.00013 -0.00054 0.00112
F8 -0.00012 -0.00018 -0.00010
F9 -0.00136 -0.00243 -0.00304
F10 -0.00047 -0.00037 -0.00067
F11 -0.00009 -0.00042 -0.00132
F12 -0.00145 -0.00229 -0.00234
F13 0.00810 0.01033 0.00286
F14 0.00006 -0.00070 0.00067
F15 -0.00695 0.00505 0.01012
F16 0.00072 -0.00015 -0.00276
F17 -0.01223 -0.02790 -0.00084
F18 -0.00016 0.00105 -0.00054
F19 0.16381 0.14550 0.05788
F20 -0.00140 -0.00080 -0.00079
V1 0.00183 0.00125 0.00212
V2 -0.14549 -0.12093 -0.05229
Cr1 0.00267 0.00343 0.00457
Ge1 0.00023 0.00375 0.00680

F19 moved by -0.00022 -0.00242 0.01480
F1 0.00018 0.00028 0.00125
F2 -0.00111 0.00118 0.00230
F3 0.00342 0.01519 0.01731
F4 -0.00126 -0.00020 0.00346
F5 -0.00121 -0.00281 0.00267
F6 -0.00017 0.00160 0.00051
F7 0.00080 -0.00276 0.00303
F8 0.00040 -0.00115 0.00059
F9 0.00016 0.00205 0.00338
F10 0.00100 0.00084 0.00097
F11 -0.00031 0.00020 0.00234
F12 0.00093 0.00089 0.00055
F13 0.01503 0.00162 0.00248
F14 0.00063 -0.00177 0.00214
F15 -0.01026 -0.00695 -0.00746
F16 -0.00077 0.00016 0.00040
F17 -0.00477 -0.00222 -0.00702
F18 0.00023 -0.00009 0.00088
F19 -0.06897 -0.03234 -0.07360
F20 -0.00038 -0.00012 0.00043
V1 0.00123 0.00133 -0.00865
V2 0.06344 0.02828 0.06154
Cr1 -0.00330 0.00063 -0.00594
Ge1 0.00506 -0.00386 -0.00359

F19 moved by 0.00022 0.00242 -0.01480
F1 -0.00175 -0.00146 -0.00344
F2 0.00235 -0.00015 -0.00043
F3 -0.00250 -0.01291 -0.01991
F4 0.00049 -0.00163 -0.00033
F5 0.00047 -0.00035 -0.00165
F6 0.00086 0.00145 -0.00149
F7 -0.00101 0.00374 -0.00330
F8 -0.00021 0.00032 -0.00048
F9 -0.00073 -0.00286 -0.00385
F10 -0.00044 -0.00018 -0.00066
F11 0.00027 -0.00008 -0.00215
F12 -0.00090 -0.00102 -0.00077
F13 -0.01517 0.00052 -0.00486
F14 -0.00015 -0.00038 0.00024
F15 0.01008 0.00704 0.01082
F16 0.00112 -0.00024 -0.00365
F17 0.00480 0.00080 0.00712
F18 -0.00032 0.00139 -0.00092
F19 0.07187 0.03389 0.07556
F20 -0.00169 -0.00096 -0.00109
V1 0.00230 0.00116 0.00510
V2 -0.06820 -0.03130 -0.05974
Cr1 0.00339 -0.00064 0.00603
Ge1 -0.00493 0.00385 0.00385

V1 moved by 0.01500 0.00000 0.00001
F1 -0.01106 -0.00367 -0.02943
F2 0.00031 0.00287 0.00545
F3 0.00381 -0.00214 -0.01066
F4 -0.00729 0.01008 0.00874
F5 -0.00946 0.00079 -0.00725
F6 -0.01399 -0.00146 -0.00030
F7 -0.00180 0.00259 -0.00055
F8 -0.00252 0.00345 -0.00198
F9 -0.00316 -0.00218 -0.00118
F10 -0.00312 -0.00191 -0.00264
F11 -0.00279 0.00003 0.00213
F12 -0.00098 0.00009 -0.00148
F13 0.00068 -0.00002 -0.00092
F14 0.08304 -0.11878 0.08575
F15 0.00071 0.00015 0.00083
F16 0.12501 -0.02693 -0.15794
F17 0.00035 -0.00028 -0.00066
F18 0.04298 -0.07424 0.02012
F19 0.00126 0.00049 -0.00021
F20 0.29549 0.15770 0.10017
V1 -0.59310 0.06750 -0.05280
V2 -0.00803 -0.00173 0.00637
Cr1 0.01720 -0.00101 0.00620
Ge1 0.08648 -0.01138 0.03224

V1 moved by -0.01500 0.00000 -0.00001
F1 0.00644 0.00087 0.02586
F2 0.00130 -0.00168 -0.00320
F3 -0.00307 0.00400 0.00762
F4 0.00702 -0.01196 -0.00639
F5 0.00884 -0.00378 0.00829
F6 0.01471 0.00435 -0.00059
F7 0.00164 -0.00177 0.00043
F8 0.00270 -0.00424 0.00203
F9 0.00261 0.00153 0.00086
F10 0.00372 0.00257 0.00290
F11 0.00275 0.00007 -0.00200
F12 0.00099 -0.00020 0.00132
F13 -0.00114 0.00215 -0.00143
F14 -0.08097 0.12049 -0.08495
F15 -0.00108 -0.00006 0.00247
F16 -0.12663 0.02839 0.16296
F17 -0.00026 -0.00103 0.00074
F18 -0.04352 0.07590 -0.01951
F19 0.00082 0.00060 0.00089
F20 -0.27723 -0.14439 -0.09150
V1 0.57994 -0.08298 0.03563
V2 0.00450 -0.00077 -0.00302
Cr1 -0.01722 0.00097 -0.00620
Ge1 -0.08685 0.01098 -0.03321

V1 moved by -0.00021 0.01500 -0.00003
F1 -0.00139 0.02685 -0.01606
F2 0.00109 -0.00020 0.00114
F3 0.00171 -0.00309 -0.00383
F4 -0.01173 0.02442 0.01000
F5 0.00315 0.00753 -0.00505
F6 -0.00130 -0.01446 -0.00273
F7 0.00121 -0.00206 0.00060
F8 0.00172 -0.00177 0.00110
F9 0.00001 -0.00065 0.00004
F10 -0.00164 -0.00239 -0.00048
F11 -0.00154 -0.00212 0.00269
F12 -0.00065 -0.00124 0.00031
F13 0.00022 -0.00019 -0.00002
F14 -0.11217 0.21649 -0.13060
F15 -0.00035 -0.00017 0.00200
F16 -0.02413 0.03823 0.02758
F17 0.00016 -0.00145 0.00056
F18 -0.08690 0.28211 -0.05800
F19 0.00124 0.00056 0.00046
F20 0.14622 0.11944 0.05165
V1 0.08211 -0.71316 0.08031
V2 -0.00218 0.00207 -0.00101
Cr1 0.00005 0.01123 -0.00591
Ge1 0.00507 0.01401 0.04523

V1 moved by 0.00021 -0.01500 0.00003
F1 -0.00064 -0.02849 0.01380
F2 0.00052 0.00140 0.00116
F3 -0.00099 0.00493 0.00078
F4 0.01040 -0.02586 -0.00586
F5 -0.00385 -0.01059 0.00604
F6 0.00196 0.01740 0.00197
F7 -0.00138 0.00288 -0.00071
F8 -0.00158 0.00085 -0.00111
F9 -0.00057 -0.00002 -0.00037
F10 0.00214 0.00307 0.00068
F11 0.00151 0.00225 -0.00276
F12 0.00065 0.00110 -0.00049
F13 -0.00068 0.00232 -0.00233
F14 0.10291 -0.20421 0.12097
F15 -0.00003 0.00025 0.00132
F16 0.02615 -0.03953 -0.03327
F17 -0.00006 0.00014 -0.00048
F18 0.09719 -0.30744 0.06573
F19 0.00085 0.00053 0.00023
F20 -0.14214 -0.12009 -0.05016
V1 -0.08595 0.72874 -0.07969
V2 -0.00138 -0.00458 0.00430
Cr1 0.00004 -0.01114 0.00621
Ge1 -0.00509 -0.01391 -0.04596

V1 moved by -0.00022 -0.00242 0.01480
F1 0.02749 0.00642 0.04486
F2 -0.00921 -0.00866 -0.02073
F3 0.00878 -0.00571 -0.01976
F4 0.00718 -0.01526 0.04957
F5 0.00470 -0.00315 -0.01147
F6 0.00409 -0.00727 0.00092
F7 -0.00191 0.00378 -0.00595
F8 -0.00503 0.00904 -0.00748
F9 -0.00264 -0.00077 -0.00585
F10 -0.00494 -0.00185 -0.00548
F11 0.00378 0.00009 -0.00935
F12 0.00684 -0.00084 -0.01870
F13 -0.00448 0.00930 -0.01188
F14 0.10686 -0.18618 0.15260
F15 0.00986 -0.00200 -0.02005
F16 -0.17554 0.03479 0.30946
F17 -0.00265 0.00698 -0.00936
F18 0.03268 -0.08966 0.05064
F19 -0.00549 -0.00346 -0.00731
F20 0.06976 0.03344 0.06030
V1 -0.03470 0.18756 -0.68522
V2 0.00300 -0.00418 0.07309
Cr1 0.00285 -0.01004 0.05644
Ge1 -0.04130 0.04763 0.04071

V1 moved by 0.00022 0.00242 -0.01480
F1 -0.02964 -0.00784 -0.04670
F2 0.01077 0.00987 0.02291
F3 -0.00794 0.00749 0.01661
F4 -0.00485 0.01202 -0.05233
F5 -0.00530 0.00026 0.01231
F6 -0.00340 0.01026 -0.00194
F7 0.00179 -0.00303 0.00591
F8 0.00508 -0.00966 0.00748
F9 0.00217 0.00019 0.00560
F10 0.00547 0.00252 0.00585
F11 -0.00382 0.00009 0.00967
F12 -0.00686 0.00075 0.01873
F13 0.00405 -0.00728 0.00962
F14 -0.11294 0.19450 -0.15208
F15 -0.01020 0.00207 0.02324
F16 0.15982 -0.03044 -0.29299
F17 0.00271 -0.00819 0.00937
F18 -0.03225 0.08884 -0.05110
F19 0.00753 0.00451 0.00794
F20 -0.07286 -0.03469 -0.06255
V1 0.05844 -0.19575 0.67159
V2 -0.00656 0.00171 -0.06968
Cr1 -0.00284 0.00976 -0.05687
Ge1 0.04163 -0.04796 -0.04059

Cr1 moved by 0.01500 0.00000 0.00001
F1 -0.00160 -0.00133 -0.00068
F2 -0.00005 -0.00015 0.00146
F3 0.00042 0.00076 -0.00214
F4 -0.00038 -0.00104 0.00103
F5 -0.00012 -0.00165 0.00066
F6 0.00057 0.00140 -0.00028
F7 0.07275 -0.09781 0.02907
F8 0.07358 -0.09558 0.02832
F9 0.19915 0.11125 0.06396
F10 0.18408 0.10024 0.05754
F11 0.06129 -0.00994 -0.09420
F12 0.06262 -0.00987 -0.09280
F13 -0.00143 0.00219 -0.00175
F14 -0.00097 0.00006 0.00065
F15 -0.00562 0.00019 0.00699
F16 -0.00528 0.00014 0.00385
F17 -0.00251 0.00183 -0.00242
F18 -0.00263 0.00311 -0.00245
F19 -0.00337 -0.00219 -0.00359
F20 -0.00546 -0.00328 -0.00420
V1 0.01901 0.00148 0.00130
V2 0.01540 -0.00098 0.00510
Cr1 -0.65794 0.00040 0.00566
Ge1 -0.00151 0.00079 -0.00106

Cr1 moved by -0.00021 0.01500 -0.00003
F1 -0.00044 -0.00051 -0.00004
F2 0.00111 0.00067 0.00211
F3 -0.00015 0.00084 -0.00070
F4 -0.00095 -0.00097 0.00248
F5 -0.00039 -0.00138 0.00085
F6 0.00030 0.00166 -0.00009
F7 -0.09371 0.20789 -0.05492
F8 -0.10526 0.22684 -0.06198
F9 0.10701 0.09011 0.03768
F10 0.10274 0.09042 0.03630
F11 -0.01077 0.02972 0.02668
F12 -0.00926 0.02869 0.02287
F13 0.00053 -0.00059 -0.00046
F14 0.00100 -0.00272 0.00193
F15 -0.00058 -0.00305 0.00340
F16 -0.00020 -0.00308 0.00025
F17 0.00197 -0.00169 0.00317
F18 0.00185 -0.00037 0.00314
F19 -0.00028 -0.00281 0.00045
F20 -0.00232 -0.00389 -0.00018
V1 0.00053 0.01235 -0.01026
V2 -0.00301 0.00995 -0.00648
Cr1 0.01037 -0.67687 -0.00351
Ge1 -0.00010 -0.00124 -0.00270

Cr1 moved by -0.00022 -0.00242 0.01480
F1 -0.01033 -0.00536 -0.02264
F2 -0.00872 -0.00414 -0.02047
F3 0.01238 -0.00569 -0.02397
F4 0.01159 -0.00751 -0.02085
F5 0.00091 -0.00046 -0.01317
F6 0.00159 0.00253 -0.01407
F7 0.04765 -0.09719 0.06128
F8 0.04654 -0.09573 0.06290
F9 0.04537 0.02426 0.05046
F10 0.04744 0.02569 0.05255
F11 -0.09511 0.01913 0.26197
F12 -0.10718 0.02278 0.28597
F13 -0.00312 0.00579 -0.00971
F14 -0.00269 0.00371 -0.00740
F15 0.00568 0.00003 -0.00745
F16 0.00604 -0.00005 -0.01075
F17 -0.00359 0.00986 -0.00875
F18 -0.00367 0.01104 -0.00879
F19 -0.00626 -0.00346 -0.00646
F20 -0.00830 -0.00455 -0.00715
V1 0.00781 -0.00630 0.05530
V2 0.00420 -0.00890 0.05888
Cr1 0.01620 0.10379 -0.77807
Ge1 -0.00442 0.01072 0.07040

Ge1 moved by 0.01500 0.00000 0.00001
F1 0.01691 -0.00530 0.02716
F2 0.01700 -0.00482 0.02637
F3 0.05273 -0.03164 0.00355
F4 0.04507 -0.02878 0.01038
F5 0.06080 0.11320 -0.05214
F6 0.06283 0.11427 -0.05221
F7 0.00025 -0.00009 0.00052
F8 0.00043 -0.00093 0.00064
F9 0.00036 -0.00002 0.00056
F10 0.00092 0.00065 0.00088
F11 -0.00032 0.00035 0.00091
F12 -0.00029 0.00022 0.00070
F13 -0.01004 0.00525 -0.00191
F14 -0.00967 0.00331 0.00035
F15 -0.00944 -0.00135 0.00803
F16 -0.00915 -0.00139 0.00489
F17 -0.00634 -0.00107 0.00453
F18 -0.00631 0.00007 0.00445
F19 -0.00376 0.00023 0.00528
F20 -0.00568 -0.00080 0.00460
V1 0.08827 0.00750 -0.04125
V2 0.08512 0.00495 -0.03806
Cr1 -0.00151 -0.00013 -0.00450
Ge1 -0.36817 -0.17370 0.08628

Ge1 moved by -0.00021 0.01500 -0.00003
F1 0.00992 0.02148 0.00775
F2 0.01183 0.02288 0.01069
F3 -0.02571 0.04127 -0.00581
F4 -0.02914 0.04051 -0.00128
F5 0.11790 0.28483 -0.11921
F6 0.10802 0.26822 -0.10917
F7 -0.00061 0.00148 -0.00136
F8 -0.00043 0.00064 -0.00125
F9 -0.00114 -0.00081 -0.00129
F10 -0.00057 -0.00013 -0.00098
F11 0.00097 0.00010 -0.00270
F12 0.00100 -0.00002 -0.00291
F13 0.00195 -0.00786 -0.00146
F14 0.00222 -0.00964 0.00069
F15 0.00495 0.00006 -0.00620
F16 0.00523 0.00001 -0.00935
F17 -0.00410 0.00696 -0.00596
F18 -0.00412 0.00819 -0.00603
F19 -0.00158 -0.00325 -0.00429
F20 -0.00348 -0.00421 -0.00494
V1 -0.01075 0.01468 0.04926
V2 -0.01418 0.01277 0.05271
Cr1 0.00081 -0.00120 0.01060
Ge1 -0.16898 -0.69698 0.15249

Ge1 moved by -0.00022 -0.00242 0.01480
F1 0.02067 -0.00753 0.09150
F2 0.01670 -0.00819 0.08547
F3 -0.03192 0.01541 0.04170
F4 -0.03333 0.01396 0.04473
F5 -0.07004 -0.16275 0.10448
F6 -0.07241 -0.16653 0.10356
F7 -0.00222 0.00511 -0.00673
F8 -0.00205 0.00428 -0.00665
F9 -0.00421 -0.00274 -0.00645
F10 -0.00367 -0.00208 -0.00617
F11 0.00662 -0.00094 -0.02024
F12 0.00662 -0.00107 -0.02026
F13 0.00002 -0.00730 0.00112
F14 0.00041 -0.00941 0.00348
F15 0.00440 -0.00409 -0.01418
F16 0.00461 -0.00417 -0.01721
F17 -0.00270 -0.00020 -0.00731
F18 -0.00259 0.00076 -0.00724
F19 -0.00800 -0.00566 -0.00404
F20 -0.00985 -0.00664 -0.00458
V1 0.03453 0.04462 0.03900
V2 0.03102 0.04180 0.04306
Cr1 -0.00117 -0.00235 0.06831
Ge1 0.11857 0.26572 -0.50537
```

### The modes' shifts

Each relaxed mode's eigenvector was applied to the two cells' dynamical matrices, which gives its frequency in each to first order and keeps the modes paired. The bulk modulus from the two cells is 0.4464/0.02400 = 18.6 GPa. For the highest mode the slope is (822.01 − 821.24)/0.4464 = 1.73 cm⁻¹ per GPa, and its Grüneisen parameter, the modulus times the slope over the frequency, is 18.6 × 1.73/821.7 = 0.04. An error bar is half the difference between the slopes from squeezing and from stretching, so it holds both the noise and the curvature.

| cm⁻¹ | Symmetry | Squeezed | Stretched | Slope (cm⁻¹ per GPa) | Grüneisen parameter | Kinetic energy and motion |
| --- | --- | --- | --- | --- | --- | --- |
| 47.09 | Au | 49.27 | 45.02 | 9.52 ± 0.03 | 3.76 | F 66%, Cr 22% |
| 56.70 | Au | 59.00 | 54.52 | 10.02 ± 0.01 | 3.29 | F 67%, Cr 19% |
| 60.76 | Ag | 63.33 | 58.37 | 11.11 ± 0.11 | 3.40 | F 77%, V 23% |
| 71.58 | Au | 75.29 | 68.06 | 16.20 ± 0.01 | 4.21 | F 67%, Cr 22% |
| 76.46 | Ag | 79.34 | 73.78 | 12.45 ± 0.15 | 3.03 | F 93% |
| 80.07 | Ag | 83.07 | 77.31 | 12.89 ± 0.25 | 2.99 | F 96% |
| 90.60 | Ag | 93.26 | 88.11 | 11.54 ± 0.11 | 2.37 | F 89% |
| 91.93 | Au | 95.10 | 88.94 | 13.80 ± 0.06 | 2.79 | F 75% |
| 99.52 | Ag | 103.26 | 96.00 | 16.25 ± 0.08 | 3.04 | F 96% |
| 103.65 | Ag | 107.11 | 100.37 | 15.10 ± 0.03 | 2.71 | F 88% |
| 108.81 | Au | 111.60 | 106.27 | 11.95 ± 0.27 | 2.04 | F 92% |
| 114.28 | Ag | 117.41 | 111.41 | 13.45 ± 0.25 | 2.19 | F 88% |
| 120.47 | Au | 122.89 | 118.37 | 10.12 ± 0.46 | 1.56 | F 90% |
| 134.81 | Ag | 136.86 | 133.02 | 8.59 ± 0.38 | 1.18 | F 93% |
| 143.90 | Ag | 146.11 | 141.84 | 9.59 ± 0.10 | 1.24 | F 95% |
| 151.44 | Au | 152.40 | 150.63 | 3.97 ± 0.23 | 0.49 | F 85% |
| 155.46 | Ag | 156.90 | 154.16 | 6.14 ± 0.19 | 0.73 | F 96% |
| 161.37 | Au | 163.29 | 159.62 | 8.23 ± 0.17 | 0.95 | F 79% |
| 172.17 | Au | 173.98 | 170.51 | 7.78 ± 0.13 | 0.84 | F 98% |
| 176.45 | Au | 178.94 | 174.13 | 10.79 ± 0.15 | 1.14 | F 98% |
| 179.14 | Au | 180.74 | 177.66 | 6.90 ± 0.09 | 0.72 | F 96% |
| 187.18 | Au | 189.53 | 184.98 | 10.21 ± 0.11 | 1.01 | F 97% |
| 193.69 | Ag | 195.81 | 191.75 | 9.10 ± 0.17 | 0.87 | F 93% |
| 196.11 | Au | 197.07 | 195.21 | 4.16 ± 0.01 | 0.39 | F 80%, Ge 16% |
| 209.27 | Au | 210.20 | 208.47 | 3.87 ± 0.18 | 0.34 | F 67%, Ge 20% |
| 214.72 | Ag | 216.05 | 213.54 | 5.62 ± 0.20 | 0.49 | F 93% |
| 221.33 | Ag | 222.65 | 220.09 | 5.74 ± 0.04 | 0.48 | F 74%, V 26% |
| 235.84 | Au | 236.95 | 234.83 | 4.75 ± 0.08 | 0.37 | F 77%, Ge 16% |
| 253.27 | Ag | 254.65 | 251.97 | 5.99 ± 0.04 | 0.44 | F 87% |
| 268.03 | Au | 268.79 | 267.35 | 3.24 ± 0.10 | 0.22 | F 78% |
| 275.98 | Ag | 277.39 | 274.66 | 6.11 ± 0.04 | 0.41 | F 100% |
| 281.00 | Au | 282.39 | 279.71 | 6.01 ± 0.07 | 0.40 | F 88% |
| 287.47 | Au | 288.58 | 286.43 | 4.82 ± 0.06 | 0.31 | F 87% |
| 307.95 | Au | 308.41 | 307.56 | 1.92 ± 0.12 | 0.12 | F 65%, V 18%, Ge 16% |
| 311.93 | Ag | 312.60 | 311.33 | 2.85 ± 0.09 | 0.17 | F 83%, V 17% |
| 315.05 | Au | 315.71 | 314.44 | 2.83 ± 0.06 | 0.17 | F 79% |
| 316.42 | Ag | 316.92 | 315.99 | 2.07 ± 0.11 | 0.12 | F 77%, V 23% |
| 332.05 | Au | 332.67 | 331.49 | 2.65 ± 0.09 | 0.15 | F 69%, Cr 31% |
| 338.02 | Au | 338.90 | 337.21 | 3.78 ± 0.09 | 0.21 | F 72%, Cr 27% |
| 338.40 | Ag | 340.12 | 336.75 | 7.54 ± 0.05 | 0.41 | F 92% |
| 343.13 | Au | 343.90 | 342.41 | 3.34 ± 0.06 | 0.18 | F 81% |
| 348.98 | Au | 349.90 | 348.12 | 3.99 ± 0.05 | 0.21 | F 79%, Cr 16% |
| 367.61 | Ag | 368.51 | 366.75 | 3.93 ± 0.02 | 0.20 | F 100% |
| 368.42 | Ag | 369.38 | 367.52 | 4.15 ± 0.02 | 0.21 | F 100% |
| 369.25 | Au | 370.66 | 367.85 | 6.31 ± 0.13 | 0.32 | F 61%, Ge 29% |
| 370.22 | Ag | 371.13 | 369.37 | 3.94 ± 0.06 | 0.20 | F 100% |
| 375.45 | Ag | 376.78 | 374.22 | 5.74 ± 0.06 | 0.28 | F 100% |
| 379.72 | Ag | 381.35 | 378.13 | 7.21 ± 0.11 | 0.35 | F 98% |
| 401.20 | Au | 402.65 | 399.76 | 6.47 ± 0.14 | 0.30 | F 79%, Ge 18% |
| 434.03 | Ag | 435.20 | 432.80 | 5.37 ± 0.30 | 0.23 | F 99%; stretches Ge–F |
| 493.96 | Au | 495.01 | 492.83 | 4.87 ± 0.31 | 0.18 | F 96%; stretches Ge–F |
| 524.50 | Ag | 525.34 | 523.59 | 3.92 ± 0.28 | 0.14 | F 99%; stretches Ge–F and V–F |
| 527.66 | Au | 528.65 | 526.57 | 4.66 ± 0.34 | 0.16 | F 90%; stretches Ge–F |
| 589.89 | Ag | 590.59 | 589.20 | 3.10 ± 0.04 | 0.10 | F 100% |
| 600.14 | Ag | 600.93 | 599.36 | 3.52 ± 0.04 | 0.11 | F 100% |
| 675.76 | Ag | 676.51 | 674.92 | 3.56 ± 0.28 | 0.10 | F 99%; stretches Ge–F |
| 694.65 | Au | 694.92 | 694.30 | 1.40 ± 0.21 | 0.04 | F 92%; stretches V–F |
| 702.16 | Ag | 702.65 | 701.59 | 2.36 ± 0.22 | 0.06 | F 94%; stretches V–F |
| 704.55 | Ag | 705.27 | 703.86 | 3.17 ± 0.04 | 0.08 | F 100% |
| 722.16 | Au | 722.42 | 721.92 | 1.12 ± 0.03 | 0.03 | F 63%, Cr 36% |
| 727.65 | Au | 727.68 | 727.60 | 0.20 ± 0.04 | 0.01 | F 62%, Cr 37% |
| 754.63 | Au | 755.21 | 753.99 | 2.73 ± 0.19 | 0.07 | F 69%; stretches V–F |
| 766.26 | Ag | 767.08 | 765.35 | 3.87 ± 0.30 | 0.09 | F 70%, V 30%; stretches V–F |
| 770.10 | Au | 770.81 | 769.31 | 3.36 ± 0.25 | 0.08 | F 65%, V 22%; stretches V–F |
| 777.42 | Au | 778.05 | 776.68 | 3.08 ± 0.32 | 0.07 | F 71%, Ge 25%; stretches Ge–F |
| 780.42 | Au | 780.87 | 779.87 | 2.25 ± 0.30 | 0.05 | F 71%, V 25%; stretches V–F |
| 780.76 | Ag | 781.02 | 780.39 | 1.40 ± 0.28 | 0.03 | F 72%, V 28%; stretches V–F |
| 802.98 | Au | 803.23 | 802.64 | 1.32 ± 0.27 | 0.03 | F 60%, V 24%; stretches V–F |
| 821.69 | Ag | 822.01 | 821.24 | 1.73 ± 0.35 | 0.04 | F 63%, V 37%; stretches V–F |

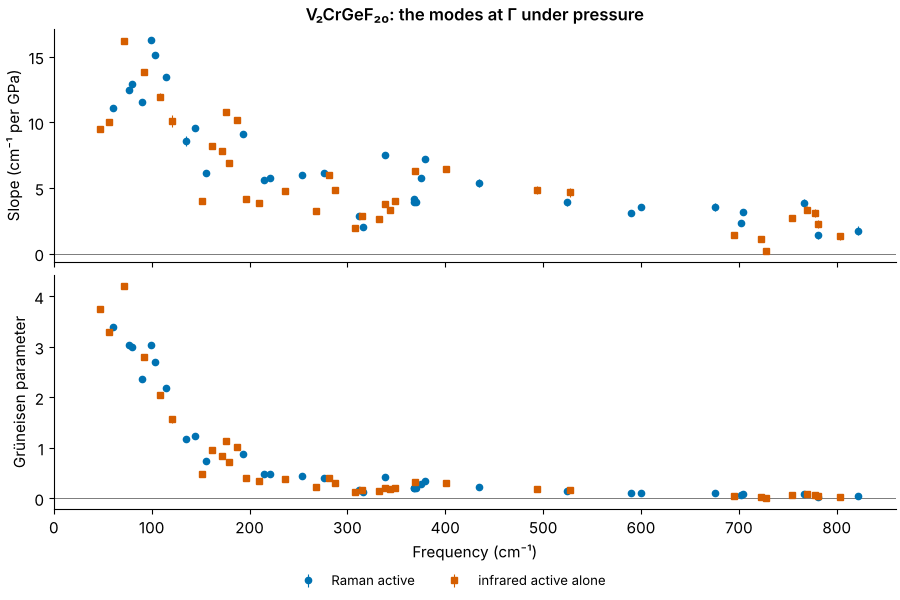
The slope with pressure (top) and the Grüneisen parameter (bottom) of each mode at Γ of polymorph S492 of V2CrGeF20. An error bar is half the difference between the slopes from squeezing and from stretching.

The error bars are numerical, and rounded up. They leave out the functional's own error, which is usually the larger, and all effects of temperature.


```
Our DFT code, r²SCAN+rVV10, the forces in the squeezed cell: 24 atoms (P-1 at rest), 6×6×3 k-points, 500 eV, 4 s (median of 73 runs) on one NVIDIA GB200 GPU
Our DFT code, r²SCAN+rVV10, the forces in the stretched cell: 24 atoms (P-1 at rest), 6×6×3 k-points, 500 eV, 4 s (median of 73 runs) on one NVIDIA GB200 GPU
```

## Photoelasticity: polymorph S492 of V2CrGeF20

The modes are from r²SCAN+rVV10, and the response to a field from r²SCAN, in our DFT code.

A strain changes the refractive indices. The photoelastic tensor p is the slope of the inverse of ε∞ against the strain.

The relaxed cell was strained in each of the six ways, in both senses, with the atoms held at their fractional places. The stress in GPa, positive in tension, and the forces in eV/Å are from r²SCAN+rVV10 on a mesh of 7×7×3 k-points. ε∞ is from r²SCAN on a mesh of 5×5×2. That was only the starting mesh: at a gap of 1.23 eV our DFT code was left to choose the final one, which needn't settle ε∞ itself, and a finer start needn't end on a finer mesh. Shears are engineering strains, and tensors are listed as xx, yy, zz, yz, xz and xy. Our DFT code returned:

```
strain xx +1%
stress 2.2350 0.9020 0.9271 0.1424 0.1104 0.2240
ε∞ 2.762377 2.641797 2.720089 -0.010234 0.007669 -0.024551
F1 0.02590 0.00510 -0.02814
F2 -0.02590 -0.00510 0.02814
F3 -0.06239 0.02792 -0.01528
F4 0.06239 -0.02792 0.01528
F5 -0.07230 -0.07516 0.03103
F6 0.07230 0.07516 -0.03103
F7 -0.10913 0.08799 -0.02730
F8 0.10913 -0.08799 0.02730
F9 -0.30255 -0.11323 -0.06704
F10 0.30255 0.11323 0.06704
F11 -0.09467 0.00908 0.08126
F12 0.09467 -0.00908 -0.08126
F13 -0.08434 0.08056 -0.04624
F14 0.08434 -0.08056 0.04624
F15 -0.12507 0.01931 0.13709
F16 0.12507 -0.01931 -0.13709
F17 0.07247 -0.07063 0.02237
F18 -0.07247 0.07063 -0.02237
F19 0.34475 0.15779 0.08567
F20 -0.34475 -0.15779 -0.08567
V1 0.17682 0.13606 0.08480
V2 -0.17682 -0.13606 -0.08480
Cr1 0.00000 0.00000 0.00000
Ge1 0.00000 0.00000 0.00000

strain xx -1%
stress -2.3704 -0.9798 -0.9806 -0.1550 -0.1271 -0.2583
ε∞ 2.743850 2.653117 2.731357 -0.020655 0.008820 -0.028942
F1 -0.03279 -0.00989 0.02527
F2 0.03279 0.00989 -0.02527
F3 0.07132 -0.03156 0.01023
F4 -0.07132 0.03156 -0.01023
F5 0.07370 0.07547 -0.03230
F6 -0.07370 -0.07547 0.03230
F7 0.11216 -0.09083 0.02912
F8 -0.11216 0.09083 -0.02912
F9 0.32190 0.12448 0.07372
F10 -0.32190 -0.12448 -0.07372
F11 0.09711 -0.00858 -0.08425
F12 -0.09711 0.00858 0.08425
F13 0.08665 -0.08211 0.04639
F14 -0.08665 0.08211 -0.04639
F15 0.12844 -0.01925 -0.14167
F16 -0.12844 0.01925 0.14167
F17 -0.07456 0.07216 -0.02437
F18 0.07456 -0.07216 0.02437
F19 -0.36480 -0.17201 -0.09339
F20 0.36480 0.17201 0.09339
V1 -0.18535 -0.14538 -0.09480
V2 0.18535 0.14538 0.09480
Cr1 0.00000 0.00000 0.00000
Ge1 0.00000 0.00000 0.00000

strain yy +1%
stress 0.9007 2.8185 0.7347 -0.4524 0.1688 -0.1642
ε∞ 2.752276 2.657200 2.725536 -0.020250 0.011336 -0.030328
F1 -0.00018 0.04841 -0.02665
F2 0.00018 -0.04841 0.02665
F3 -0.02311 0.05439 -0.01584
F4 0.02311 -0.05439 0.01584
F5 -0.10829 -0.33543 0.11148
F6 0.10829 0.33543 -0.11148
F7 -0.10441 0.33452 -0.06311
F8 0.10441 -0.33452 0.06311
F9 -0.09547 -0.13305 -0.03458
F10 0.09547 0.13305 0.03458
F11 -0.01992 0.01834 0.05038
F12 0.01992 -0.01834 -0.05038
F13 -0.11767 0.29282 -0.14974
F14 0.11767 -0.29282 0.14974
F15 -0.02339 0.02812 0.04438
F16 0.02339 -0.02812 -0.04438
F17 0.09760 -0.40750 0.05972
F18 -0.09760 0.40750 -0.05972
F19 0.11767 0.11149 0.03957
F20 -0.11767 -0.11149 -0.03957
V1 0.07143 -0.05978 -0.05867
V2 -0.07143 0.05978 0.05867
Cr1 0.00000 0.00000 0.00000
Ge1 0.00000 0.00000 0.00000

strain yy -1%
stress -0.9815 -3.0310 -0.7731 0.5099 -0.1853 0.1903
ε∞ 2.754158 2.638049 2.726670 -0.010962 0.004940 -0.023433
F1 -0.00319 -0.05397 0.02540
F2 0.00319 0.05397 -0.02540
F3 0.02718 -0.05626 0.01223
F4 -0.02718 0.05626 -0.01223
F5 0.11743 0.35620 -0.12144
F6 -0.11743 -0.35620 0.12144
F7 0.11584 -0.35986 0.07026
F8 -0.11584 0.35986 -0.07026
F9 0.09958 0.13802 0.03535
F10 -0.09958 -0.13802 -0.03535
F11 0.02020 -0.01858 -0.05173
F12 -0.02020 0.01858 0.05173
F13 0.12716 -0.30789 0.15993
F14 -0.12716 0.30789 -0.15993
F15 0.02461 -0.02855 -0.04449
F16 -0.02461 0.02855 0.04449
F17 -0.10917 0.44239 -0.06805
F18 0.10917 -0.44239 0.06805
F19 -0.12126 -0.11381 -0.04067
F20 0.12126 0.11381 0.04067
V1 -0.07092 0.08278 0.05763
V2 0.07092 -0.08278 -0.05763
Cr1 0.00000 0.00000 0.00000
Ge1 0.00000 0.00000 0.00000

strain zz +1%
stress 0.9166 0.7246 2.3457 0.0255 -0.3005 -0.0611
ε∞ 2.745365 2.636927 2.734294 -0.012582 0.005212 -0.024034
F1 0.00204 0.02024 -0.10504
F2 -0.00204 -0.02024 0.10504
F3 -0.02404 0.01526 -0.09306
F4 0.02404 -0.01526 0.09306
F5 -0.03003 -0.07475 0.06779
F6 0.03003 0.07475 -0.06779
F7 -0.02892 0.06244 -0.05522
F8 0.02892 -0.06244 0.05522
F9 -0.06334 -0.03542 -0.06149
F10 0.06334 0.03542 0.06149
F11 -0.10215 0.02648 0.38816
F12 0.10215 -0.02648 -0.38816
F13 -0.06207 0.10519 -0.10296
F14 0.06207 -0.10519 0.10296
F15 -0.17678 0.02463 0.34387
F16 0.17678 -0.02463 -0.34387
F17 0.01318 -0.06883 0.05751
F18 -0.01318 0.06883 -0.05751
F19 0.05952 0.03156 0.05671
F20 -0.05952 -0.03156 -0.05671
V1 -0.18977 0.03669 0.14595
V2 0.18977 -0.03669 -0.14595
Cr1 0.00000 0.00000 0.00000
Ge1 0.00000 0.00000 0.00000

strain zz -1%
stress -0.9917 -0.7834 -2.5085 -0.0330 0.3460 0.0658
ε∞ 2.760601 2.657929 2.717074 -0.018212 0.010988 -0.029634
F1 0.00265 -0.02121 0.11720
F2 -0.00265 0.02121 -0.11720
F3 0.02062 -0.01247 0.10364
F4 -0.02062 0.01247 -0.10364
F5 0.02936 0.07596 -0.06975
F6 -0.02936 -0.07596 0.06975
F7 0.02898 -0.06470 0.05647
F8 -0.02898 0.06470 -0.05647
F9 0.06513 0.03665 0.06289
F10 -0.06513 -0.03665 -0.06289
F11 0.11526 -0.02994 -0.42226
F12 -0.11526 0.02994 0.42226
F13 0.06389 -0.10933 0.10400
F14 -0.06389 0.10933 -0.10400
F15 0.19356 -0.02696 -0.36525
F16 -0.19356 0.02696 0.36525
F17 -0.01251 0.07121 -0.05989
F18 0.01251 -0.07121 0.05989
F19 -0.06042 -0.03255 -0.05776
F20 0.06042 0.03255 0.05776
V1 0.20599 -0.03668 -0.15723
V2 -0.20599 0.03668 0.15723
Cr1 0.00000 0.00000 0.00000
Ge1 0.00000 0.00000 0.00000

strain yz +2%
stress 0.2624 -1.0017 0.0309 1.6787 -0.1337 0.3433
ε∞ 2.750159 2.631204 2.720027 -0.004690 0.004467 -0.021848
F1 -0.01531 -0.03488 0.00891
F2 0.01531 0.03488 -0.00891
F3 -0.01379 -0.03553 0.00783
F4 0.01379 0.03553 -0.00783
F5 0.09291 0.25306 -0.17469
F6 -0.09291 -0.25306 0.17469
F7 0.05539 -0.15221 0.16420
F8 -0.05539 0.15221 -0.16420
F9 -0.06320 -0.08412 -0.09538
F10 0.06320 0.08412 0.09538
F11 -0.02027 0.14298 0.05266
F12 0.02027 -0.14298 -0.05266
F13 0.14524 -0.26816 0.26816
F14 -0.14524 0.26816 -0.26816
F15 -0.05127 0.08588 0.06611
F16 0.05127 -0.08588 -0.06611
F17 -0.03695 0.19613 -0.11475
F18 0.03695 -0.19613 0.11475
F19 0.10348 0.08822 0.07220
F20 -0.10348 -0.08822 -0.07220
V1 0.17266 -0.04419 0.18906
V2 -0.17266 0.04419 -0.18906
Cr1 0.00000 0.00000 0.00000
Ge1 0.00000 0.00000 0.00000

strain yz -2%
stress -0.3315 0.9207 -0.0850 -1.6540 0.1279 -0.3333
ε∞ 2.757389 2.665248 2.733676 -0.026731 0.012461 -0.032489
F1 0.01280 0.03176 -0.00800
F2 -0.01280 -0.03176 0.00800
F3 0.01523 0.03579 -0.00516
F4 -0.01523 -0.03579 0.00516
F5 -0.08576 -0.23928 0.16934
F6 0.08576 0.23928 -0.16934
F7 -0.04921 0.14308 -0.16101
F8 0.04921 -0.14308 0.16101
F9 0.06811 0.08481 0.09732
F10 -0.06811 -0.08481 -0.09732
F11 0.02078 -0.14164 -0.05994
F12 -0.02078 0.14164 0.05994
F13 -0.12985 0.24746 -0.25639
F14 0.12985 -0.24746 0.25639
F15 0.05248 -0.08598 -0.06751
F16 -0.05248 0.08598 0.06751
F17 0.03369 -0.18869 0.11377
F18 -0.03369 0.18869 -0.11377
F19 -0.10761 -0.08939 -0.07315
F20 0.10761 0.08939 0.07315
V1 -0.16142 0.03077 -0.17090
V2 0.16142 -0.03077 0.17090
Cr1 0.00000 0.00000 0.00000
Ge1 0.00000 0.00000 0.00000

strain xz +2%
stress 0.1804 0.3147 -0.7083 -0.1437 2.0696 0.2842
ε∞ 2.761414 2.649856 2.721613 -0.013815 0.026302 -0.024015
F1 -0.03821 -0.00258 -0.05134
F2 0.03821 0.00258 0.05134
F3 0.01735 -0.02116 0.02537
F4 -0.01735 0.02116 -0.02537
F5 0.06675 0.07851 -0.05698
F6 -0.06675 -0.07851 0.05698
F7 -0.06654 0.05385 -0.07744
F8 0.06654 -0.05385 0.07744
F9 -0.14078 -0.05794 -0.16422
F10 0.14078 0.05794 0.16422
F11 0.21571 -0.02477 -0.25106
F12 -0.21571 0.02477 0.25106
F13 -0.10077 0.11592 -0.12771
F14 0.10077 -0.11592 0.12771
F15 0.29710 -0.04989 -0.37610
F16 -0.29710 0.04989 0.37610
F17 0.05240 -0.05551 0.02908
F18 -0.05240 0.05551 -0.02908
F19 0.18908 0.09115 0.12389
F20 -0.18908 -0.09115 -0.12389
V1 0.21385 0.11458 -0.31401
V2 -0.21385 -0.11458 0.31401
Cr1 0.00000 0.00000 0.00000
Ge1 0.00000 0.00000 0.00000

strain xz -2%
stress -0.2941 -0.3927 0.5838 0.1184 -2.0398 -0.2887
ε∞ 2.746754 2.645747 2.731065 -0.017084 -0.010228 -0.029505
F1 0.03657 0.00015 0.06074
F2 -0.03657 -0.00015 -0.06074
F3 -0.01377 0.02183 -0.01903
F4 0.01377 -0.02183 0.01903
F5 -0.06411 -0.07564 0.05612
F6 0.06411 0.07564 -0.05612
F7 0.07024 -0.05828 0.07642
F8 -0.07024 0.05828 -0.07642
F9 0.15280 0.06382 0.16460
F10 -0.15280 -0.06382 -0.16460
F11 -0.20636 0.02112 0.22752
F12 0.20636 -0.02112 -0.22752
F13 0.10707 -0.12349 0.12948
F14 -0.10707 0.12349 -0.12948
F15 -0.27578 0.04442 0.34241
F16 0.27578 -0.04442 -0.34241
F17 -0.05541 0.05849 -0.03049
F18 0.05541 -0.05849 0.03049
F19 -0.19931 -0.09606 -0.12437
F20 0.19931 0.09606 0.12437
V1 -0.19525 -0.11737 0.29692
V2 0.19525 0.11737 -0.29692
Cr1 0.00000 0.00000 0.00000
Ge1 0.00000 0.00000 0.00000

strain xy +2%
stress 0.4219 -0.4325 -0.1552 0.3422 0.2735 2.0661
ε∞ 2.763500 2.641285 2.723757 -0.008857 0.008346 -0.005531
F1 0.01674 0.03682 -0.02266
F2 -0.01674 -0.03682 0.02266
F3 0.08074 -0.07027 -0.00021
F4 -0.08074 0.07027 0.00021
F5 -0.14434 -0.19472 0.07145
F6 0.14434 0.19472 -0.07145
F7 0.22080 -0.25166 0.05261
F8 -0.22080 0.25166 -0.05261
F9 -0.24119 -0.22432 -0.05823
F10 0.24119 0.22432 0.05823
F11 0.02333 -0.05653 -0.02324
F12 -0.02333 0.05653 0.02324
F13 0.19970 -0.21650 0.15152
F14 -0.19970 0.21650 -0.15152
F15 0.03629 -0.05105 -0.03719
F16 -0.03629 0.05105 0.03719
F17 -0.13565 0.23067 -0.01528
F18 0.13565 -0.23067 0.01528
F19 0.32354 0.23308 0.08676
F20 -0.32354 -0.23308 -0.08676
V1 0.31146 0.15616 0.20828
V2 -0.31146 -0.15616 -0.20828
Cr1 0.00000 0.00000 0.00000
Ge1 0.00000 0.00000 0.00000

strain xy -2%
stress -0.5427 0.2760 0.0980 -0.3346 -0.3007 -2.0803
ε∞ 2.744928 2.655479 2.728879 -0.022102 0.008543 -0.048304
F1 -0.02374 -0.04527 0.01802
F2 0.02374 0.04527 -0.01802
F3 -0.07057 0.06418 -0.00619
F4 0.07057 -0.06418 0.00619
F5 0.14914 0.21039 -0.07705
F6 -0.14914 -0.21039 0.07705
F7 -0.20919 0.22768 -0.04707
F8 0.20919 -0.22768 0.04707
F9 0.26661 0.23866 0.06828
F10 -0.26661 -0.23866 -0.06828
F11 -0.02023 0.05432 0.01976
F12 0.02023 -0.05432 -0.01976
F13 -0.18998 0.19798 -0.14147
F14 0.18998 -0.19798 0.14147
F15 -0.03397 0.04867 0.03621
F16 0.03397 -0.04867 -0.03621
F17 0.13263 -0.21407 0.01351
F18 -0.13263 0.21407 -0.01351
F19 -0.35001 -0.24573 -0.09719
F20 0.35001 0.24573 0.09719
V1 -0.32160 -0.16316 -0.20528
V2 0.32160 0.16316 0.20528
Cr1 0.00000 0.00000 0.00000
Ge1 0.00000 0.00000 0.00000
```

For the strain xx, ε∞ xx has the slope (2.762377 − 2.743850)/0.02 = 0.9263. The slope of the inverse is −ε∞⁻¹ (slope) ε∞⁻¹. Here and for the indices, ε∞ is the unstrained one of the permittivity's run, from a mesh of 5×5×2, whose xx, yy, zz, yz, xz and xy are 2.7528, 2.6472, 2.7254, -0.0154, 0.0082, -0.0268. With the light's pairs xx, yy, zz, yz, xz and xy as rows and the strains as columns, and averaged over the symmetry, p with the atoms held is:

```
-0.123   0.014   0.100   0.023  -0.048  -0.064
 0.079  -0.135   0.149   0.120  -0.015   0.047
 0.075   0.009  -0.117   0.045   0.032   0.017
-0.071   0.063  -0.038  -0.075  -0.012  -0.045
 0.007  -0.042   0.038   0.026  -0.122   0.000
-0.030   0.046  -0.036  -0.035  -0.020  -0.147
```

The strain's forces shift the atoms by the inverse of the force constants times those forces, and the Raman tensors turn the shifts into a further change of ε∞, 4π/V times their product. That adds:

```
 0.479   0.250   0.241  -0.011  -0.003   0.027
 0.188   0.624   0.222  -0.042   0.033  -0.044
 0.254   0.332   0.473  -0.047  -0.027  -0.013
 0.062  -0.042   0.023   0.184  -0.012   0.031
 0.011   0.024  -0.022  -0.017   0.193   0.010
 0.026  -0.045   0.004   0.029   0.003   0.150
```

So the whole tensor is:

```
 0.356   0.263   0.341   0.012  -0.051  -0.037
 0.267   0.489   0.371   0.078   0.017   0.003
 0.329   0.341   0.356  -0.002   0.005   0.004
-0.009   0.021  -0.015   0.109  -0.025  -0.014
 0.018  -0.018   0.016   0.008   0.071   0.010
-0.005   0.001  -0.032  -0.006  -0.017   0.004
```

The strain xy was repeated from a mesh of 8×7×3, which returned these values of ε∞ for its two senses:

```
2.763387 2.641141 2.723686 -0.008974 0.008362 -0.005541
2.744954 2.655566 2.728987 -0.022228 0.008580 -0.048358
```

Its largest entry is p₂₂ = 0.489. The tests of the frequencies move the ions' part by up to 0.0050, and the Raman tensors' error by up to 0.0297. That repeat moves its column by up to 0.0008. In quadrature, and rounded up, that is ±0.031. The cutoff and the size of the strains weren't tested.

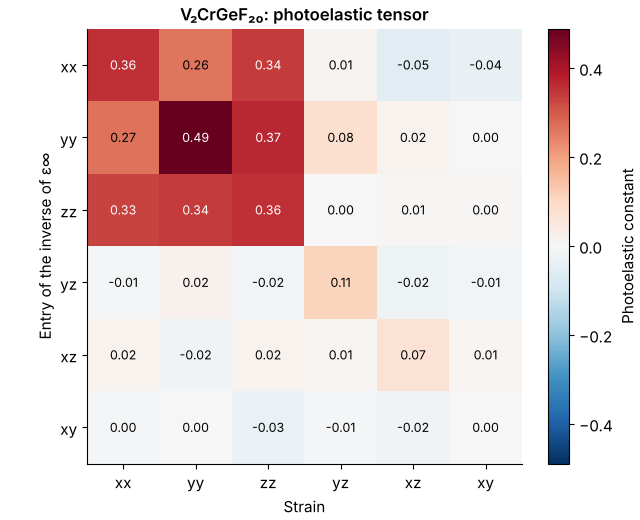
The photoelastic constants of polymorph S492 of V2CrGeF20, with the atoms free: the change of each entry of the inverse of ε∞ for each strain.

The same stresses and forces give the elastic constants in GPa, with the atoms free:

```
36.4   7.1  14.9  -2.9   2.1   0.0
 7.1  31.6  13.2   2.6   0.0   1.5
14.9  13.2  32.9   1.7   2.5   1.0
-2.9   2.6   1.7  16.3   1.4   0.8
 2.1   0.0   2.5   1.4  14.8   1.3
 0.0   1.5   1.0   0.8   1.3  14.5
```

Their inverse gives the strains for a pressure of 1 GPa as -1.7518, -2.2076, -1.4101, 0.1368, 0.4452, 0.2759%. Through p, ε∞ then changes by 0.13022, 0.14383 and 0.13567 along x, y and z, and over 2n that is 0.03924, 0.04420 and 0.04109 in the index for each GPa.

Sound bends light in proportion to n⁶p²/ρv³. The density ρ is 3482 kg/m³, and the speed v of a compression along each axis, taken as √(C/ρ) with that axis's own constant, is 3233, 3011 and 3072 m/s. With the light's polarisation as rows and the sound's direction as columns, the figures in 10⁻¹⁵ s³/kg are:

```
22.52  15.23  24.00
11.26  46.69  25.25
18.60  24.70  25.41
```

That leaves out the coupling to shear waves along an axis of low symmetry.

The error bars are numerical, and rounded up. They leave out the functional's own error, which is usually the larger, and all effects of temperature.


```
Our DFT code, r²SCAN+rVV10, the stress and forces of a strained cell: 24 atoms (P-1 at rest), 7×7×3 k-points, 500 eV, 4 s (median of 12 runs) on one NVIDIA GB200 GPU
Our DFT code, r²SCAN, ε∞ of a strained cell: 24 atoms (P-1 at rest), 5×5×2 k-points, 500 eV, 35 s (median of 12 runs) on one NVIDIA GB200 GPU
Our DFT code, r²SCAN, ε∞ of a strained cell, from a finer mesh: 24 atoms (P-1 at rest), 8×7×3 k-points, 500 eV, 108 s (median of 2 runs) on one NVIDIA GB200 GPU
```

## Thermal conductivity of the lattice of polymorph S492

The phonons here are calculated in the learned interatomic potential that was used for the structure search.

Phonons carry heat in two ways. Each mode travels as a particle until it is scattered, which gives κ = Σ c·v·v·τ/V from its heat capacity c, group velocity v and lifetime τ. Where branches lie closer together than their widths, heat also passes between them like a wave. That second part, the coherence, comes from the terms of the Green–Kubo formula that join two different branches at one wave vector, each weighted by a Lorentzian of their difference in frequency with the sum of their widths. It is negligible in simple crystals, but its share grows with temperature, and it can dominate in large or soft cells. Both need the modes' widths, and so the cubic part of the energy.

### Polymorph S492

The structure (24 atoms in the primitive cell) is at rest in the potential, and its harmonic constants come from a supercell of 3312 atoms.

#### How anharmonic it is

Six supercells were drawn at each temperature from the harmonic phonons' own distribution of displacements, with zero-point motion and without modes under 0.3 THz. The measure is the rms of the force that the harmonic constants miss, over the rms of the whole force. The test's supercell is smaller than the phonons', and has harmonic constants of its own. Perturbation theory is taken here to be rough where that passes 0.4.

| T (K) | All atoms | F | V | Cr | Ge |
| --- | --- | --- | --- | --- | --- |
| 100 | 0.205 | 0.209 | 0.193 | 0.208 | 0.208 |
| 300 | 0.334 | 0.376 | 0.265 | 0.296 | 0.254 |
| 600 | 0.484 | 0.527 | 0.419 | 0.411 | 0.375 |

#### Third-order force constants

Each atom of the primitive cell was moved by ±0.03 Å along each axis, together with each atom within 5.21 Å of it, in a supercell of 192 atoms. That took 42,552 supercells. From the force F on a third atom, Φ = −[F(+,+) − F(+,−) − F(−,+) + F(−,−)]/(4h²), where h is the step. The constants were kept for the 27,390 ordered sets of three atoms, the first in the primitive cell, that all lie within that range of one another. They should not depend on the order of the three, and averaging over the orders changed them by 0.24%. They should also sum to zero over any one atom, since moving the whole crystal costs nothing. The cut-off breaks that rule slightly, and restoring it changed them by 0.87%.

#### Widths

A mode decays into two others, or merges with one, at a rate given by the golden rule, and its width is that rate over 2π. The sum runs over a mesh of 256 wave vectors, of which 132 are distinct, with tetrahedra for the conservation of energy. Natural isotopes add a width that doesn't depend on temperature. Widths here are full widths in THz, and a lifetime is τ = 1/(2π × width). These are the optical modes at Γ. The rule fails for a mode that is wider than its frequency, and overstates the isotopes' width in a flat branch. No separate long-range electric term is added to the phonons, so the splitting of longitudinal from transverse optical modes is missing at Γ and rough near it.

| Mode | THz | Width at 100 K | 300 K | 600 K | From isotopes | Lifetime at 300 K (ps) |
| --- | --- | --- | --- | --- | --- | --- |
| 4 | 1.22 | 0.0283 | 0.0926 | 0.1870 | 0.0000 | 1.72 |
| 5 | 1.47 | 0.0180 | 0.0599 | 0.1213 | 0.0001 | 2.65 |
| 6 | 1.61 | 0.0208 | 0.0679 | 0.1371 | 0.0000 | 2.35 |
| 7 | 1.88 | 0.0317 | 0.1056 | 0.2137 | 0.0001 | 1.51 |
| 8 | 1.95 | 0.0313 | 0.1060 | 0.2151 | 0.0000 | 1.50 |
| 9 | 2.05 | 0.0284 | 0.1058 | 0.2173 | 0.0000 | 1.50 |
| 10 | 2.42 | 0.0517 | 0.1738 | 0.3521 | 0.0000 | 0.916 |
| 11 | 2.44 | 0.0661 | 0.2181 | 0.4413 | 0.0000 | 0.730 |
| 12 | 2.65 | 0.0865 | 0.2822 | 0.5697 | 0.0000 | 0.564 |
| 13 | 2.78 | 0.0586 | 0.1958 | 0.3970 | 0.0000 | 0.813 |
| 14 | 3.03 | 0.0513 | 0.1758 | 0.3588 | 0.0000 | 0.905 |
| 15 | 3.11 | 0.1131 | 0.3507 | 0.7052 | 0.0000 | 0.454 |
| 16 | 3.44 | 0.0753 | 0.2417 | 0.4920 | 0.0000 | 0.658 |
| 17 | 3.89 | 0.0844 | 0.2804 | 0.5701 | 0.0000 | 0.568 |
| 18 | 4.16 | 0.0541 | 0.1832 | 0.3739 | 0.0000 | 0.869 |
| 19 | 4.25 | 0.0582 | 0.1868 | 0.3863 | 0.0002 | 0.851 |
| 20 | 4.41 | 0.1109 | 0.3274 | 0.6674 | 0.0000 | 0.486 |
| 21 | 4.64 | 0.0975 | 0.3374 | 0.6961 | 0.0000 | 0.472 |
| 22 | 4.73 | 0.0675 | 0.2281 | 0.4777 | 0.0001 | 0.697 |
| 23 | 4.79 | 0.0785 | 0.2811 | 0.5855 | 0.0002 | 0.566 |
| 24 | 5.08 | 0.0681 | 0.2782 | 0.5888 | 0.0000 | 0.572 |
| 25 | 5.51 | 0.0813 | 0.2930 | 0.6094 | 0.0001 | 0.543 |
| 26 | 5.71 | 0.0650 | 0.2478 | 0.5204 | 0.0000 | 0.642 |
| 27 | 5.92 | 0.0733 | 0.2744 | 0.5715 | 0.0021 | 0.576 |
| 28 | 6.38 | 0.0586 | 0.2398 | 0.5029 | 0.0014 | 0.660 |
| 29 | 6.48 | 0.0692 | 0.2535 | 0.5304 | 0.0000 | 0.628 |
| 30 | 6.86 | 0.0648 | 0.2712 | 0.5803 | 0.0000 | 0.587 |
| 31 | 7.17 | 0.0606 | 0.2520 | 0.5397 | 0.0050 | 0.619 |
| 32 | 7.61 | 0.0432 | 0.1514 | 0.3153 | 0.0000 | 1.05 |
| 33 | 8.19 | 0.0569 | 0.1664 | 0.3366 | 0.0003 | 0.955 |
| 34 | 8.30 | 0.0654 | 0.1884 | 0.3806 | 0.0000 | 0.845 |
| 35 | 8.49 | 0.0792 | 0.2127 | 0.4260 | 0.0007 | 0.746 |
| 36 | 8.63 | 0.0978 | 0.2697 | 0.5408 | 0.0001 | 0.590 |
| 37 | 9.40 | 0.0405 | 0.1068 | 0.2119 | 0.0002 | 1.49 |
| 38 | 9.50 | 0.0422 | 0.1042 | 0.2050 | 0.0000 | 1.53 |
| 39 | 9.53 | 0.0270 | 0.0903 | 0.1865 | 0.0018 | 1.73 |
| 40 | 9.58 | 0.0723 | 0.3076 | 0.6623 | 0.0015 | 0.515 |
| 41 | 9.70 | 0.0861 | 0.2334 | 0.4696 | 0.0000 | 0.682 |
| 42 | 9.75 | 0.0326 | 0.0945 | 0.1912 | 0.0041 | 1.61 |
| 43 | 10.05 | 0.0435 | 0.1076 | 0.2118 | 0.0016 | 1.46 |
| 44 | 10.23 | 0.0926 | 0.2595 | 0.5254 | 0.0000 | 0.613 |
| 45 | 10.49 | 0.1510 | 0.3691 | 0.7278 | 0.0000 | 0.431 |
| 46 | 10.81 | 0.0166 | 0.0400 | 0.0782 | 0.0000 | 3.98 |
| 47 | 10.87 | 0.0175 | 0.0429 | 0.0839 | 0.0000 | 3.71 |
| 48 | 10.99 | 0.0343 | 0.0822 | 0.1601 | 0.0000 | 1.94 |
| 49 | 11.17 | 0.2136 | 0.4801 | 0.9313 | 0.0000 | 0.332 |
| 50 | 11.24 | 0.2397 | 0.8458 | 1.7760 | 0.0232 | 0.183 |
| 51 | 11.48 | 0.1449 | 0.3398 | 0.6652 | 0.0000 | 0.468 |
| 52 | 12.20 | 0.0872 | 0.2143 | 0.4216 | 0.0279 | 0.657 |
| 53 | 13.39 | 0.2736 | 0.6007 | 1.1594 | 0.0000 | 0.265 |
| 54 | 15.41 | 0.2169 | 0.4369 | 0.8348 | 0.0000 | 0.364 |
| 55 | 16.20 | 0.5827 | 1.0968 | 2.0552 | 0.0000 | 0.145 |
| 56 | 16.34 | 0.3611 | 0.6786 | 1.2759 | 0.0008 | 0.234 |
| 57 | 17.33 | 0.0472 | 0.3193 | 0.7307 | 0.0000 | 0.498 |
| 58 | 17.72 | 0.0670 | 0.4192 | 0.9525 | 0.0000 | 0.380 |
| 59 | 20.33 | 0.0056 | 0.0130 | 0.0254 | 0.0000 | 12.2 |
| 60 | 20.72 | 0.0587 | 0.1134 | 0.2124 | 0.0000 | 1.40 |
| 61 | 21.15 | 0.0889 | 0.1603 | 0.2937 | 0.0000 | 0.993 |
| 62 | 21.48 | 0.1343 | 0.2245 | 0.4015 | 0.0000 | 0.709 |
| 63 | 21.60 | 0.0607 | 0.1246 | 0.2336 | 0.0087 | 1.19 |
| 64 | 21.81 | 0.3724 | 0.6850 | 1.2477 | 0.0171 | 0.227 |
| 65 | 22.73 | 0.0449 | 0.0773 | 0.1396 | 0.0027 | 1.99 |
| 66 | 23.27 | 0.0311 | 0.0601 | 0.1116 | 0.0001 | 2.65 |
| 67 | 23.28 | 0.0394 | 0.0711 | 0.1294 | 0.0003 | 2.23 |
| 68 | 23.75 | 0.0285 | 0.0549 | 0.1013 | 0.0000 | 2.90 |
| 69 | 23.84 | 0.0190 | 0.0384 | 0.0716 | 0.0001 | 4.13 |
| 70 | 23.95 | 0.0320 | 0.0495 | 0.0865 | 0.0267 | 2.09 |
| 71 | 24.50 | 0.0186 | 0.0385 | 0.0719 | 0.0009 | 4.03 |
| 72 | 25.21 | 0.0213 | 0.0370 | 0.0663 | 0.0001 | 4.28 |

Over the whole mesh at 300 K, with the branches numbered by frequency and the means weighted by heat capacity:

| Branch | Mean THz | Heat capacity (kJ/(m³ K)) | Mean speed (km/s) | Mean width (THz) | Particle conductivity (mW/(m K)) |
| --- | --- | --- | --- | --- | --- |
| 1 | 1.08 | 45.2 | 1.339 | 0.0696 | 99.3 |
| 2 | 1.22 | 45.9 | 1.185 | 0.0672 | 90.2 |
| 3 | 1.37 | 45.8 | 1.050 | 0.0695 | 84.3 |
| 4 | 1.52 | 46.0 | 0.833 | 0.0745 | 29.8 |
| 5 | 1.67 | 45.9 | 0.821 | 0.0767 | 31.7 |
| 6 | 1.82 | 45.9 | 0.659 | 0.0827 | 17.7 |
| 7 | 1.95 | 45.8 | 0.494 | 0.0927 | 8.6 |
| 8 | 2.08 | 45.8 | 0.466 | 0.1126 | 6.0 |
| 9 | 2.24 | 45.7 | 0.484 | 0.1561 | 4.9 |
| 10 | 2.37 | 45.7 | 0.464 | 0.1835 | 4.2 |
| 11 | 2.50 | 45.6 | 0.391 | 0.2052 | 2.3 |
| 12 | 2.62 | 45.5 | 0.368 | 0.2158 | 2.1 |
| 13 | 2.89 | 45.4 | 0.550 | 0.1927 | 6.2 |
| 14 | 3.14 | 45.2 | 0.324 | 0.2097 | 1.6 |
| 15 | 3.40 | 45.1 | 0.598 | 0.2183 | 5.8 |
| 16 | 3.59 | 45.0 | 0.444 | 0.2256 | 3.3 |
| 17 | 3.99 | 44.7 | 0.401 | 0.2468 | 2.0 |
| 18 | 4.24 | 44.5 | 0.252 | 0.2039 | 1.0 |
| 19 | 4.33 | 44.4 | 0.228 | 0.2233 | 0.7 |
| 20 | 4.46 | 44.3 | 0.307 | 0.2675 | 1.0 |
| 21 | 4.64 | 44.1 | 0.303 | 0.3374 | 0.8 |
| 22 | 4.77 | 44.0 | 0.203 | 0.3027 | 0.4 |
| 23 | 4.87 | 43.9 | 0.443 | 0.2997 | 2.6 |
| 24 | 5.17 | 43.7 | 0.464 | 0.2590 | 3.0 |
| 25 | 5.39 | 43.4 | 0.638 | 0.2867 | 4.3 |
| 26 | 5.65 | 43.2 | 0.370 | 0.2628 | 1.6 |
| 27 | 5.97 | 42.9 | 0.610 | 0.2158 | 5.7 |
| 28 | 6.23 | 42.6 | 0.371 | 0.2135 | 1.9 |
| 29 | 6.50 | 42.3 | 0.507 | 0.2150 | 4.4 |
| 30 | 6.86 | 41.8 | 0.384 | 0.2530 | 1.9 |
| 31 | 7.14 | 41.5 | 0.542 | 0.2186 | 4.5 |
| 32 | 7.64 | 40.9 | 0.655 | 0.2351 | 5.6 |
| 33 | 8.09 | 40.3 | 0.284 | 0.1898 | 1.2 |
| 34 | 8.36 | 39.9 | 0.216 | 0.2104 | 0.7 |
| 35 | 8.56 | 39.6 | 0.337 | 0.2661 | 1.3 |
| 36 | 8.82 | 39.3 | 0.623 | 0.2393 | 6.3 |
| 37 | 9.14 | 38.8 | 0.588 | 0.2438 | 4.8 |
| 38 | 9.43 | 38.4 | 0.184 | 0.1570 | 0.6 |
| 39 | 9.51 | 38.2 | 0.124 | 0.1197 | 0.3 |
| 40 | 9.62 | 38.1 | 0.254 | 0.1609 | 1.0 |
| 41 | 9.74 | 37.9 | 0.274 | 0.1100 | 1.9 |
| 42 | 9.89 | 37.7 | 0.232 | 0.0631 | 2.5 |
| 43 | 9.99 | 37.5 | 0.192 | 0.0566 | 1.8 |
| 44 | 10.31 | 37.0 | 0.100 | 0.3334 | 0.1 |
| 45 | 10.61 | 36.5 | 0.267 | 0.3310 | 0.6 |
| 46 | 10.78 | 36.3 | 0.087 | 0.0376 | 0.5 |
| 47 | 10.85 | 36.2 | 0.031 | 0.0437 | 0.1 |
| 48 | 10.94 | 36.0 | 0.057 | 0.0800 | 0.1 |
| 49 | 11.26 | 35.5 | 0.139 | 0.3491 | 0.1 |
| 50 | 11.38 | 35.3 | 0.229 | 0.4741 | 0.2 |
| 51 | 11.50 | 35.1 | 0.172 | 0.3442 | 0.2 |
| 52 | 12.27 | 33.8 | 0.303 | 0.3974 | 0.5 |
| 53 | 13.92 | 31.0 | 1.051 | 0.6502 | 3.9 |
| 54 | 15.49 | 28.4 | 0.803 | 0.5493 | 2.8 |
| 55 | 15.97 | 27.5 | 0.607 | 0.7670 | 1.0 |
| 56 | 16.28 | 27.0 | 0.785 | 1.0242 | 2.1 |
| 57 | 17.43 | 25.1 | 0.190 | 0.5303 | 0.1 |
| 58 | 17.63 | 24.8 | 0.141 | 0.4787 | 0.1 |
| 59 | 20.26 | 20.6 | 0.083 | 0.0138 | 0.7 |
| 60 | 20.82 | 19.7 | 0.231 | 0.1333 | 0.5 |
| 61 | 21.12 | 19.3 | 0.257 | 0.1402 | 0.6 |
| 62 | 21.32 | 19.0 | 0.403 | 0.2447 | 0.8 |
| 63 | 21.86 | 18.2 | 0.854 | 0.7922 | 1.7 |
| 64 | 22.30 | 17.6 | 0.499 | 1.1646 | 0.5 |
| 65 | 22.58 | 17.2 | 0.674 | 0.2026 | 7.2 |
| 66 | 23.33 | 16.2 | 0.494 | 0.0468 | 5.9 |
| 67 | 23.52 | 15.9 | 0.572 | 0.0538 | 7.3 |
| 68 | 23.83 | 15.5 | 0.250 | 0.1635 | 0.5 |
| 69 | 24.13 | 15.1 | 0.707 | 0.0603 | 8.8 |
| 70 | 24.36 | 14.8 | 0.836 | 0.0605 | 15.4 |
| 71 | 24.94 | 14.1 | 0.806 | 0.0412 | 18.3 |
| 72 | 25.43 | 13.5 | 1.134 | 0.0543 | 24.5 |

The heat capacity comes to 2.57 MJ/(m³ K), and the last column to 0.567 W/(m K). The mean mode moves at 0.46 km/s and has a width of 0.23 THz, against a mean spacing between branches of 26.09/72 = 0.36 THz. Weighted by the particle conductivity, the median speed is 1.45 km/s, the median lifetime 2.6 ps and the median mean free path 3.7 nm.

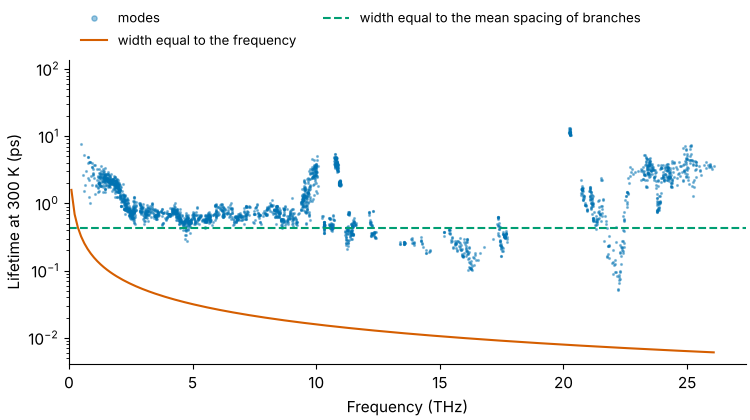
The lifetimes at 300 K of 2,500 modes of S492, picked at random from the mesh's distinct wave vectors. Modes below the dashed line overlap their neighbours, as do some above it where branches crowd. Below the solid line a mode would hardly oscillate, and none of those drawn lies there.

#### The conductivity

Conductivities are in W/(m K). x, y and z are the Cartesian axes in which the conventional cell's unit vectors are a = (1.000, 0.000, 0.000), b = (−0.017, 1.000, 0.000), c = (−0.018, −0.159, 0.987).

| T (K) | xx | yy | zz | yz | xz | xy | Mean as particles | Mean between branches | Mean in total | Width ÷ frequency, capped at 100%, mean by heat capacity |
| --- | --- | --- | --- | --- | --- | --- | --- | --- | --- | --- |
| 50 | 4.315 | 2.162 | 2.315 | −0.049 | 0.385 | 0.170 | 2.894 | 0.037 | 2.931 | 0.8% |
| 100 | 2.266 | 1.036 | 1.105 | −0.015 | 0.155 | 0.070 | 1.372 | 0.097 | 1.469 | 1.6% |
| 150 | 1.703 | 0.752 | 0.806 | 0.000 | 0.098 | 0.041 | 0.936 | 0.151 | 1.087 | 2.2% |
| 200 | 1.462 | 0.655 | 0.693 | 0.005 | 0.074 | 0.023 | 0.740 | 0.197 | 0.937 | 2.8% |
| 300 | 1.267 | 0.617 | 0.629 | 0.009 | 0.056 | −0.005 | 0.567 | 0.270 | 0.838 | 4.0% |
| 400 | 1.173 | 0.616 | 0.619 | 0.013 | 0.047 | −0.019 | 0.476 | 0.327 | 0.803 | 5.2% |
| 500 | 1.109 | 0.616 | 0.622 | 0.018 | 0.041 | −0.026 | 0.410 | 0.372 | 0.782 | 6.3% |
| 600 | 1.061 | 0.616 | 0.630 | 0.024 | 0.036 | −0.028 | 0.358 | 0.411 | 0.769 | 7.5% |
| 750 | 1.011 | 0.621 | 0.646 | 0.032 | 0.030 | −0.029 | 0.300 | 0.460 | 0.759 | 9.2% |
| 900 | 0.978 | 0.631 | 0.664 | 0.038 | 0.026 | −0.028 | 0.256 | 0.502 | 0.758 | 11.0% |

At 300 K the principal values are 0.611, 0.630 and 1.27, and the terms between branches give 32% of the mean. From 300 to 600 K the mean goes as T to the power −0.12, where particles with a classical heat capacity would give −1. The value at 50 K hangs on few modes, and is the least sure.

With the heat capacity C, the mean conductivity gives the diffusivity κ/C, which sets how fast a change of temperature spreads, and the effusivity √(κC), which sets how much heat a surface takes up.

| T (K) | κ (W/(m K)) | C (MJ/(m³ K)) | Diffusivity (mm²/s) | Effusivity (W √s/(m² K)) |
| --- | --- | --- | --- | --- |
| 100 | 1.47 | 1.29 | 1.14 | 1380 |
| 300 | 0.838 | 2.57 | 0.326 | 1470 |
| 600 | 0.769 | 3.07 | 0.250 | 1540 |

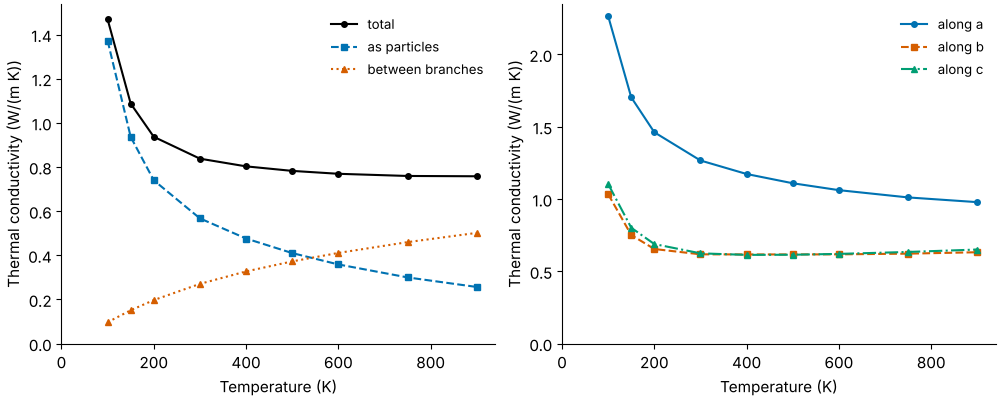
The lattice's thermal conductivity of S492, from the first run (on a mesh, with Lorentzian lines), as the mean over directions with its two parts (left), and in total along the conventional cell's axes (right).

#### Which phonons carry it

| Frequency (THz) | Particle conductivity at 300 K (mW/(m K)) |
| --- | --- |
| 0.00 to 1.30 | 246.5 |
| 1.30 to 2.61 | 133.2 |
| 2.61 to 3.91 | 18.9 |
| 3.91 to 5.22 | 9.8 |
| 5.22 to 6.52 | 16.0 |
| 6.52 to 7.82 | 15.1 |
| 7.82 to 9.13 | 10.4 |
| 9.13 to 10.43 | 12.3 |
| 10.43 to 11.74 | 1.8 |
| 11.74 to 13.04 | 0.5 |
| 13.04 to 14.34 | 3.5 |
| 14.34 to 15.65 | 2.3 |
| 15.65 to 16.95 | 3.7 |
| 16.95 to 18.25 | 0.4 |
| 18.25 to 19.56 | 0.0 |
| 19.56 to 20.86 | 1.0 |
| 20.86 to 22.17 | 3.4 |
| 22.17 to 23.47 | 15.2 |
| 23.47 to 24.77 | 35.0 |
| 24.77 to 26.08 | 37.9 |

| Mean free path up to (nm) | Share of the particle conductivity |
| --- | --- |
| 0.12 | 0.4% |
| 0.24 | 2.1% |
| 0.48 | 8.2% |
| 0.96 | 17.7% |
| 1.9 | 29.4% |
| 3.9 | 51.8% |
| 7.7 | 75.8% |
| 15 | 89.4% |

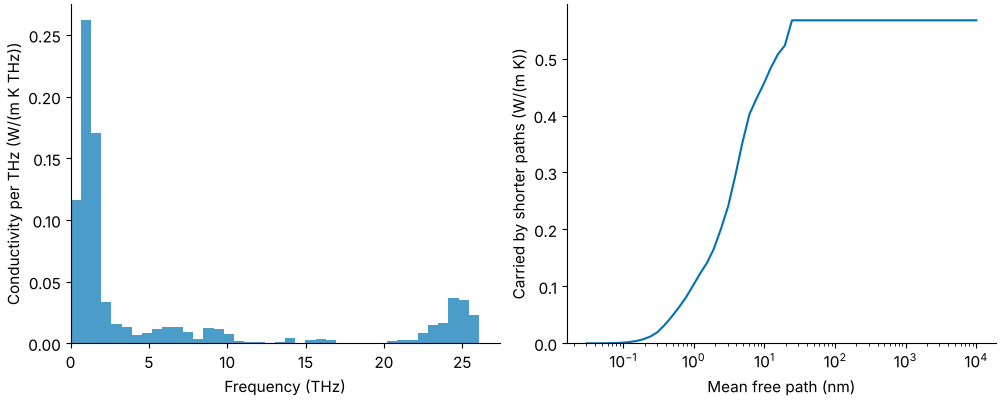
Which phonons of S492 carry the particle part of the conductivity at 300 K, by frequency (left) and accumulated over mean free path (right). Half of it comes from under 1.4 THz, and half from paths shorter than 3.7 nm.

Walls a distance L apart add a rate of about v/L to each mode. This is the mean conductivity with them, taking the terms between branches as unchanged, beside that of an isotopically pure crystal.

| T (K) | Large crystal | L = 10 nm | L = 30 nm | L = 100 nm | L = 1,000 nm | No isotopes |
| --- | --- | --- | --- | --- | --- | --- |
| 100 | 1.47 | 0.714 | 1.01 | 1.26 | 1.44 | 1.47 |
| 300 | 0.838 | 0.670 | 0.757 | 0.808 | 0.834 | 0.842 |
| 600 | 0.769 | 0.700 | 0.740 | 0.759 | 0.768 | 0.772 |

#### Convergence

At 300 K, as means over directions in W/(m K):

| Run | Wave vectors | Range of the constants (Å) | As particles | Between branches | Total |
| --- | --- | --- | --- | --- | --- |
| Main | 256 | 5.21 | 0.567 | 0.270 | 0.838 |
| Coarser mesh | 108 | 5.21 | 0.508 | 0.273 | 0.781 |
| Coarser mesh and shorter range | 108 | 4.27 | 0.486 | 0.273 | 0.759 |

The potential was tested against r²SCAN+rVV10 in a cell of 24 atoms of S492, at rest and with every atom moved at random by about 0.06 Å along each axis, one way and then the opposite way. The part of the forces that changes sign is harmonic, and the part that keeps its sign is anharmonic.

| Part | DFT's rms force (eV/Å) | The potential's over DFT's, by least squares | Rms miss |
| --- | --- | --- | --- |
| Harmonic | 1.2546 | 0.99 | 4% |
| Anharmonic | 0.4636 | 0.97 | 4% |

The runs' differences give an error bar on the mean at 300 K. Where the finer mesh gives more, what a mesh misses is taken to go as its spacing. The particle part goes as the harmonic constants to the power 3.5, over the square of the cubic ones, and the coherence roughly as the root of the harmonic ones. Scaling each set to match DFT's forces gives the last two rows.

| Source | Arithmetic | Change (W/(m K)) |
| --- | --- | --- |
| Mesh, carried on to an endless one | (0.838 − 0.781)/(∛(256/108) − 1) | 0.171 |
| Range of the constants | 0.759 − 0.781 | −0.022 |
| The potential against DFT, in the particle part | 0.567 × (0.97²/0.99^3.5 − 1) | −0.014 |
| The potential against DFT, in the coherence | 0.270 × (1/√0.99 − 1) | 0.001 |

The root of the sum of their squares is 0.173 W/(m K).

A finite mesh misses the longest sound waves, and relaxation times treat collisions that keep the crystal momentum as if they resisted the flow. Both tend to make the value too low, and leaving out four-phonon scattering and defects makes it too high.

### The polymorph's values

At 300 K the mean is 0.84 ± 0.17 W/(m K). That bar is the mean's alone, and covers the mesh and the range of the third-order constants, and the potential's difference from DFT. It doesn't cover the harmonic supercell's size, four-phonon scattering, the shift of frequencies with temperature or defects, which may matter more.

At 300 K S492 conducts 1.27, 0.617 and 0.624 W/(m K) along its conventional axes a, b and c. Half of its particle part comes from mean free paths under 3.7 nm, and grains of 30 nm would bring the mean down to 0.757 W/(m K).

The formula for the coherence counts beating within one layer, chain or molecular unit as flow, even where no force joins that unit to the next. So it can overstate the conductivity across weak bonds, and with it the mean, which the bar doesn't cover. With the force constants interpolated between the supercell's own wave vectors, S492 has imaginary modes down to 0.57i THz, which are left out of any sum that meets them. At q = (−1/21, −4/21, 2/21) in the conventional cell's reciprocal axes, interpolation gives 0.57i THz, and a supercell that holds that wave vector gives 0.62 THz. So that mode is an artefact of the interpolation. False softness tends to overstate the atoms' thermal motion, and makes other values that hang on the lowest modes less sure. In S492 48% of the rms force at 600 K isn't harmonic, so its values at that temperature and above are rough. No separate long-range electric term is added to the phonons, so the splitting of longitudinal from transverse optical modes is missing at Γ and rough near it. The values are for a perfect crystal, and assume that the phase survives at each temperature.



## Inelastic neutron scattering of polymorph S492

The phonons here are calculated in the learned interatomic potential that was used for the structure search.

A neutron that creates a phonon loses that phonon's energy, so the scattering at each momentum transfer Q maps the spectrum. For one mode of angular frequency ω and eigenvector e, the strength is |Σ b·exp(−Q·U·Q/2)·(Q·e)/√m|²·(n + 1)·ħ/(2ω). Σ runs over the primitive cell's N atoms, b is the natural element's coherent scattering length in pymatgen's table, U the atom's mean square displacement, m its mass and n the mode's occupation. The dynamical matrix is taken at Q with the atoms' positions in its phases, so e already holds the phase factor through which the atoms interfere. S(Q, E) is the sum of the strengths in an energy bin, averaged over the directions of Q, and divided by N and by the bin's width. Modes under 0.1 THz are left out.

### Polymorph S492

The phonons are the learned potential's, from a supercell of 3312 atoms. In each of 40 shells of Q, 0.25 1/Å thick, 100 vectors were drawn at random. The table gives S(Q, E) in thousandths of fm² per meV and atom, averaged over ranges of Q in 1/Å. Empty rows are skipped. Below the optical modes the scattering comes from few of the vectors, and is the least sure. Warming fills the low modes, but its thermal factor also weakens every one-phonon line, so the warm spectrum can lie under the cold one at high energies.

| Energy (meV) | 20 K, Q 0 to 2 | 20 K, Q 2 to 4 | 20 K, Q 4 to 6 | 20 K, Q 6 to 8 | 20 K, Q 8 to 10 | 300 K, Q 2 to 10 |
| --- | --- | --- | --- | --- | --- | --- |
| 0.0 to 2.6 | 1.1 | 35.1 | 200.0 | 60.5 | 110.9 | 524.6 |
| 2.6 to 5.2 | 3.5 | 37.5 | 110.1 | 187.6 | 270.6 | 313.9 |
| 5.2 to 7.8 | 7.4 | 98.8 | 227.1 | 338.6 | 506.9 | 408.9 |
| 7.8 to 10.4 | 5.3 | 83.3 | 193.6 | 317.6 | 390.0 | 249.6 |
| 10.4 to 13.0 | 2.1 | 42.2 | 97.9 | 156.6 | 223.5 | 125.1 |
| 13.0 to 15.7 | 1.6 | 25.4 | 60.4 | 96.6 | 132.2 | 65.2 |
| 15.7 to 18.3 | 2.3 | 29.5 | 70.4 | 113.1 | 167.3 | 63.3 |
| 18.3 to 20.9 | 3.3 | 33.5 | 79.0 | 132.3 | 165.8 | 62.1 |
| 20.9 to 23.5 | 1.6 | 17.7 | 42.0 | 73.2 | 96.9 | 39.9 |
| 23.5 to 26.1 | 1.4 | 14.0 | 31.8 | 60.5 | 81.3 | 30.3 |
| 26.1 to 28.7 | 1.3 | 10.7 | 26.8 | 41.1 | 59.3 | 20.6 |
| 28.7 to 31.3 | 0.9 | 7.2 | 18.3 | 30.1 | 42.2 | 14.7 |
| 31.3 to 33.9 | 1.0 | 7.2 | 18.1 | 29.1 | 43.6 | 12.6 |
| 33.9 to 36.5 | 2.1 | 10.4 | 27.7 | 48.8 | 64.5 | 18.8 |
| 36.5 to 39.1 | 1.5 | 6.6 | 18.7 | 34.9 | 47.3 | 12.1 |
| 39.1 to 41.8 | 3.6 | 14.5 | 39.4 | 72.5 | 93.4 | 20.7 |
| 41.8 to 44.4 | 1.5 | 6.4 | 17.1 | 30.4 | 41.8 | 12.1 |
| 44.4 to 47.0 | 3.9 | 13.0 | 36.5 | 65.7 | 85.5 | 17.0 |
| 47.0 to 49.6 | 1.2 | 4.5 | 12.3 | 22.3 | 37.0 | 9.5 |
| 49.6 to 52.2 | 0.4 | 2.7 | 6.2 | 12.1 | 18.8 | 5.1 |
| 54.8 to 57.4 | 0.1 | 1.3 | 4.1 | 7.2 | 9.3 | 2.9 |
| 57.4 to 60.0 | 0.1 | 1.4 | 3.4 | 6.0 | 8.4 | 2.5 |
| 60.0 to 62.6 | 0.0 | 0.2 | 0.2 | 0.8 | 0.8 | 0.3 |
| 62.6 to 65.2 | 0.6 | 2.5 | 7.1 | 11.3 | 17.6 | 5.0 |
| 65.2 to 67.9 | 0.7 | 4.2 | 11.2 | 18.7 | 31.1 | 8.3 |
| 67.9 to 70.5 | 0.1 | 0.6 | 1.0 | 2.0 | 2.8 | 0.9 |
| 70.5 to 73.1 | 0.3 | 4.3 | 10.7 | 15.9 | 23.3 | 4.3 |
| 73.1 to 75.7 | 0.0 | 0.7 | 1.5 | 2.4 | 3.9 | 0.6 |
| 83.5 to 86.1 | 1.1 | 2.6 | 7.3 | 14.0 | 19.6 | 3.8 |
| 86.1 to 88.7 | 1.0 | 3.8 | 9.6 | 16.9 | 26.2 | 6.1 |
| 88.7 to 91.3 | 0.4 | 1.2 | 3.0 | 6.4 | 8.0 | 1.6 |
| 91.3 to 93.9 | 0.5 | 2.9 | 5.9 | 11.2 | 15.9 | 3.0 |
| 93.9 to 96.6 | 0.1 | 0.9 | 2.6 | 4.5 | 5.8 | 1.4 |
| 96.6 to 99.2 | 0.6 | 3.4 | 7.9 | 14.9 | 21.5 | 5.1 |
| 99.2 to 101.8 | 0.3 | 2.1 | 5.1 | 9.1 | 12.5 | 3.0 |
| 101.8 to 104.4 | 0.2 | 1.4 | 3.3 | 5.6 | 8.8 | 1.9 |
| 104.4 to 107.0 | 0.1 | 0.6 | 1.5 | 2.8 | 3.7 | 0.9 |
| 107.0 to 109.6 | 0.0 | 0.1 | 0.2 | 0.5 | 0.6 | 0.1 |

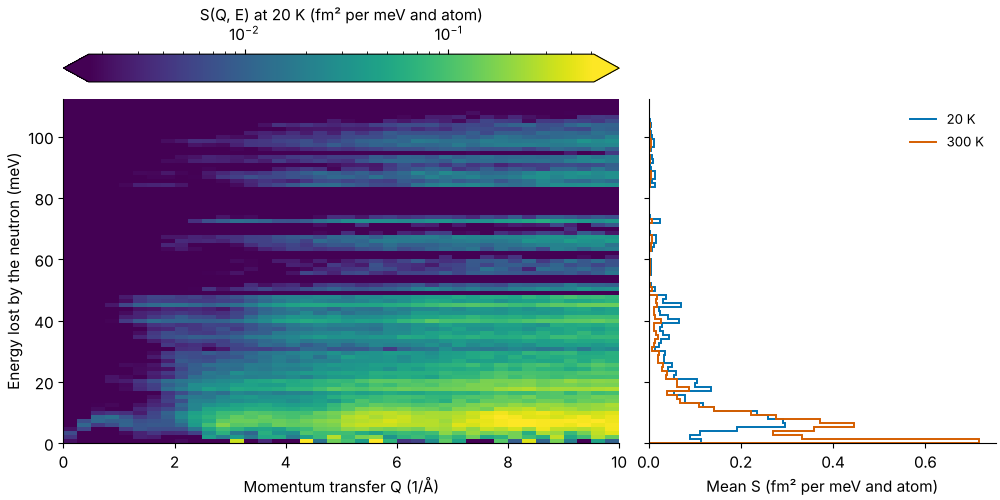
The coherent one-phonon scattering by a powder of S492 at 20 K (left, on a logarithmic scale), and its mean over Q from 2 to 10 1/Å at two temperatures (right). The speckle comes from sampling 100 vectors in each shell of Q.

These are the peaks of the mean spectrum at 20 K. A peak is a bin, 1.30 meV wide, that stands over three combined standard errors above the dip between it and any higher one. The search starts after the first bin that lies wholly above 0.1 THz, and at most the ten highest are listed.

| Energy (meV) | THz | S (fm² per meV and atom) | Standard error of S over ten batches of directions |
| --- | --- | --- | --- |
| 5.9 | 1.42 | 0.2950 | ±0.0072 |
| 17.6 | 4.26 | 0.1355 | ±0.0017 |
| 25.4 | 6.15 | 0.0516 | ±0.0015 |
| 34.6 | 8.36 | 0.0434 | ±0.0008 |
| 39.8 | 9.62 | 0.0670 | ±0.0008 |
| 45.0 | 10.88 | 0.0694 | ±0.0007 |
| 47.6 | 11.52 | 0.0381 | ±0.0006 |
| 67.2 | 16.25 | 0.0164 | ±0.0005 |
| 72.4 | 17.51 | 0.0251 | ±0.0004 |
| 86.8 | 20.98 | 0.0142 | ±0.0004 |

### Limits

As a test, six supercells were drawn from the harmonic phonons' own distribution of displacements, with zero-point motion. This is the rms force that the harmonic constants miss in them, as a share of the whole, at the first of 100, 300 and 600 K where it passes 40%. The test's supercell is smaller than the phonons', and has harmonic constants of its own. A large share need not shift an element's mean frequency much.

| T (K) | All atoms of S492 | F | V | Cr | Ge |
| --- | --- | --- | --- | --- | --- |
| 600 | 48% | 53% | 42% | 41% | 38% |

The bars cover the sampling alone. Incoherent scattering, absorption, scattering by several phonons and the modes' widths are left out, as is which Q and E an instrument can reach. With the force constants interpolated between the supercell's own wave vectors, S492 has imaginary modes down to 0.57i THz, which are left out of any sum that meets them. At q = (−1/21, −4/21, 2/21) in the conventional cell's reciprocal axes, interpolation gives 0.57i THz, and a supercell that holds that wave vector gives 0.62 THz. So that mode is an artefact of the interpolation. False softness tends to overstate the atoms' thermal motion, and makes other values that hang on the lowest modes less sure. In S492 48% of the rms force at 600 K isn't harmonic, so its values at that temperature and above are rough. No separate long-range electric term is added to the phonons, so the splitting of longitudinal from transverse optical modes is missing at Γ and rough near it.

## Powder patterns and thermal motion of polymorph S492

DFT here is VASP in r²SCAN+rVV10.

The phonons here are calculated in the learned interatomic potential that was used for the structure search.

A powder pattern is how a laboratory would recognise the phase. The lines' places follow from the cell by Bragg's law, λ = 2d sin θ, and their strengths from the structure factor F = Σ f·exp(−2π² g·U·g)·exp(2πi g·r), summed over the atoms. Here g is the reciprocal vector of length 1/d, r an atom's place, U its tensor of mean square displacements, and f its scattering strength. For X-rays f starts at the atomic number and falls with sin θ/λ, and for neutrons it's a fixed length, which doesn't grow with the atomic number. Both come from standard tables for neutral, natural atoms. The wavelength is set to λ = 1.5406 Å (copper Kα₁) throughout.

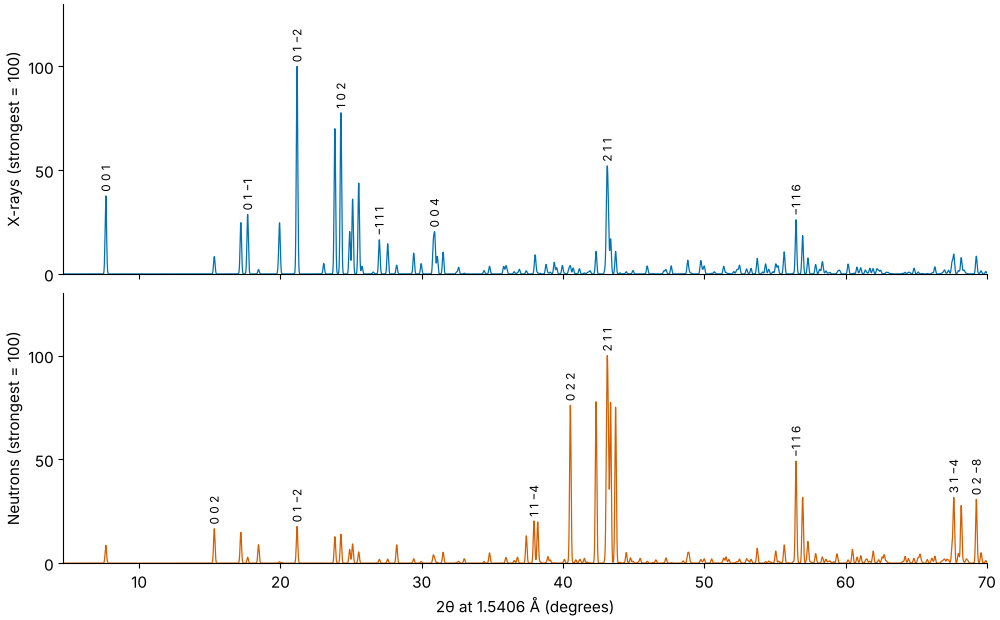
The calculated powder pattern of S492, for X-rays (top) and neutrons (bottom). Lines are given a full width of 0.12°, and some strong peaks are labelled, in the conventional cell of S492, by the reflection that adds the most at their top.

### Polymorph S492

DFT's static cell, in P-1, has a = 4.806, b = 5.219 and c = 11.708 Å, with α = 99.2°, β = 90.9° and γ = 90.8°. No thermal expansion could be calculated for it, so that cell is used, and a warm sample's lines would shift.

#### Thermal motion

An atom of mass m has U = Σ E·e·e*/(m·ω²), averaged over the mesh's wave vectors and summed over the branches, where E is a mode's energy with its zero-point part and e the atom's part of its eigenvector. These come from the learned potential's harmonic phonons, on a mesh of 12×12×6. A finite mesh misses a little of the longest waves' motion. At 300 K the distinct sites have the following, in Å², with B = 8π²U for the mean.

| Element and Wyckoff letter | x | y | z | Least U | Middle | Greatest | Mean U | B |
| --- | --- | --- | --- | --- | --- | --- | --- | --- |
| F i | 0.7025 | 0.0992 | 0.1383 | 0.0122 | 0.0196 | 0.0268 | 0.0195 | 1.54 |
| F i | 0.7997 | 0.8003 | 0.9394 | 0.0131 | 0.0196 | 0.0245 | 0.0190 | 1.50 |
| F i | 0.6318 | 0.2609 | 0.9448 | 0.0134 | 0.0230 | 0.0257 | 0.0207 | 1.63 |
| F i | 0.6543 | 0.7280 | 0.5380 | 0.0254 | 0.0389 | 0.0509 | 0.0384 | 3.04 |
| F i | 0.7982 | 0.1808 | 0.5429 | 0.0208 | 0.0406 | 0.0521 | 0.0378 | 2.99 |
| F i | 0.6286 | 0.9233 | 0.3623 | 0.0210 | 0.0384 | 0.0530 | 0.0375 | 2.96 |
| F i | 0.1269 | 0.4539 | 0.8649 | 0.0158 | 0.0259 | 0.0350 | 0.0256 | 2.02 |
| F i | 0.1603 | 0.5883 | 0.6668 | 0.0150 | 0.0298 | 0.0423 | 0.0290 | 2.29 |
| F i | 0.8704 | 0.9668 | 0.7536 | 0.0168 | 0.0255 | 0.0326 | 0.0249 | 1.97 |
| F i | 0.6819 | 0.5028 | 0.7478 | 0.0133 | 0.0323 | 0.0402 | 0.0286 | 2.26 |
| V i | 0.0222 | 0.3258 | 0.2099 | 0.0118 | 0.0137 | 0.0202 | 0.0152 | 1.20 |
| Cr f | 0.5000 | 0.0000 | 0.5000 | 0.0185 | 0.0213 | 0.0253 | 0.0217 | 1.71 |
| Ge d | 0.5000 | 0.0000 | 0.0000 | 0.0100 | 0.0124 | 0.0150 | 0.0124 | 0.98 |

| T (K) | Mean U of F | Mean U of V | Mean U of Cr | Mean U of Ge |
| --- | --- | --- | --- | --- |
| 0 | 0.0052 | 0.0021 | 0.0026 | 0.0016 |
| 100 | 0.0108 | 0.0056 | 0.0077 | 0.0045 |
| 200 | 0.0193 | 0.0103 | 0.0146 | 0.0084 |
| 300 | 0.0281 | 0.0152 | 0.0217 | 0.0124 |
| 400 | 0.0371 | 0.0202 | 0.0288 | 0.0165 |
| 600 | 0.0552 | 0.0301 | 0.0431 | 0.0246 |
| 900 | 0.0826 | 0.0450 | 0.0645 | 0.0369 |

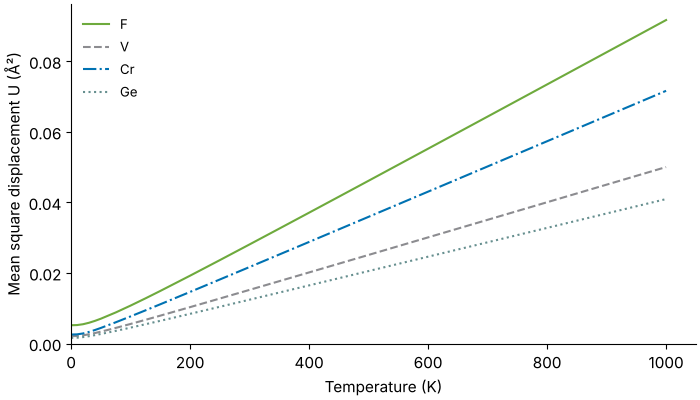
The harmonic mean square displacement along one direction in S492, averaged over directions and over each element's atoms. What remains at 0 K is zero-point motion.

#### The strongest X-ray line, worked through

For 0 1 −2, d = 4.1916 Å, so 2θ = 21.18° and sin θ/λ = 0.1193 per Å. Each element's sum is over its atoms in the calculated cell of 24, and holds their phases and thermal factors.

| Element | f (electrons) | Sum, real part | Imaginary part |
| --- | --- | --- | --- |
| F | 8.04 | 1.924 | 0.000 |
| V | 19.75 | 1.625 | 0.000 |
| Cr | 21.11 | 0.975 | 0.000 |
| Ge | 28.76 | 0.984 | 0.000 |

Adding f times each sum gives |F| = 96.4 electrons. The line's strength is |F|² times the number of equivalent reflections, 2, times the Lorentz and polarisation factor (1 + cos²2θ)/(sin²θ·cos θ) = 56.3. Neutrons have the same form without the factor 1 + cos²2θ.

#### Lines

From 2θ = 3.1° to 70°, 173 distinct reflections reach 1% of the strongest for X-rays or for neutrons. These are the 150 strongest. Reflections that overlap are listed apart.

| h k l | d (Å) | 2θ (°) | Equivalents | X-ray F (electrons) | X-ray strength (strongest = 100) | Neutron F (fm) | Neutron strength (strongest = 100) |
| --- | --- | --- | --- | --- | --- | --- | --- |
| 0 0 1 | 11.5567 | 7.64 | 2 | 21.0 | 37.6 | 5.6 | 11.0 |
| 0 0 2 | 5.7783 | 15.32 | 2 | 20.0 | 8.4 | 15.4 | 21.4 |
| 0 1 0 | 5.1514 | 17.20 | 2 | 38.7 | 24.7 | 16.4 | 19.1 |
| 0 1 −1 | 5.0117 | 17.68 | 2 | 42.9 | 28.7 | 7.3 | 3.6 |
| 1 0 0 | 4.8045 | 18.45 | 2 | 12.2 | 2.1 | 13.6 | 11.4 |
| 1 0 −1 | 4.4646 | 19.87 | 2 | 15.2 | 2.8 | 0.7 | 0.0 |
| 0 1 1 | 4.4487 | 19.94 | 2 | 44.0 | 23.5 | 3.9 | 0.8 |
| 0 1 −2 | 4.1916 | 21.18 | 2 | 96.4 | 100.0 | 21.9 | 22.7 |
| 0 0 3 | 3.8522 | 23.07 | 2 | 23.6 | 5.0 | 1.3 | 0.1 |
| 1 0 −2 | 3.7270 | 23.86 | 2 | 91.3 | 70.0 | 20.8 | 16.4 |
| 1 0 2 | 3.6625 | 24.28 | 2 | 98.1 | 77.7 | 22.1 | 17.9 |
| 0 1 2 | 3.5726 | 24.90 | 2 | 51.6 | 20.4 | 15.6 | 8.5 |
| 1 −1 0 | 3.5434 | 25.11 | 2 | 69.2 | 36.0 | 18.7 | 11.9 |
| 1 1 0 | 3.4845 | 25.54 | 2 | 72.6 | 38.3 | 14.4 | 6.9 |
| 1 −1 1 | 3.4833 | 25.55 | 2 | 27.6 | 5.5 | 1.7 | 0.1 |
| 1 1 −1 | 3.4534 | 25.78 | 2 | 22.9 | 3.7 | 0.1 | 0.0 |
| −1 1 1 | 3.2996 | 27.00 | 2 | 50.5 | 16.5 | 8.8 | 2.3 |
| 1 1 1 | 3.2301 | 27.59 | 2 | 48.6 | 14.6 | 9.3 | 2.5 |
| 1 −1 2 | 3.1597 | 28.22 | 2 | 19.7 | 2.3 | 12.8 | 4.5 |
| 1 1 −2 | 3.1573 | 28.24 | 2 | 18.8 | 2.1 | 16.1 | 7.1 |
| 1 0 −3 | 3.0318 | 29.44 | 2 | 43.2 | 10.0 | 10.3 | 2.7 |
| 1 0 3 | 2.9797 | 29.96 | 2 | 31.0 | 5.0 | 6.5 | 1.0 |
| −1 1 2 | 2.8985 | 30.82 | 2 | 53.9 | 14.1 | 14.5 | 4.8 |
| 0 0 4 | 2.8892 | 30.93 | 2 | 60.6 | 17.8 | 9.5 | 2.1 |
| 0 1 3 | 2.8731 | 31.10 | 2 | 42.0 | 8.4 | 4.7 | 0.5 |
| 1 1 2 | 2.8363 | 31.52 | 2 | 47.5 | 10.5 | 17.4 | 6.7 |
| 1 −1 3 | 2.7433 | 32.62 | 2 | 27.2 | 3.2 | 7.4 | 1.2 |
| 0 1 −4 | 2.7111 | 33.01 | 2 | 9.2 | 0.4 | 11.6 | 2.8 |
| 0 2 −1 | 2.6037 | 34.42 | 2 | 20.5 | 1.6 | 7.3 | 1.0 |
| 0 2 0 | 2.5757 | 34.80 | 2 | 31.3 | 3.7 | 18.5 | 6.3 |
| 0 2 −2 | 2.5059 | 35.80 | 2 | 31.8 | 3.6 | 0.1 | 0.0 |
| 1 0 −4 | 2.4956 | 35.96 | 2 | 30.9 | 3.3 | 13.7 | 3.3 |
| −1 1 3 | 2.4908 | 36.03 | 2 | 21.1 | 1.5 | 6.1 | 0.6 |
| 1 0 4 | 2.4568 | 36.55 | 2 | 18.1 | 1.1 | 9.8 | 1.6 |
| 1 1 3 | 2.4416 | 36.78 | 2 | 13.3 | 0.6 | 14.8 | 3.7 |
| 0 2 1 | 2.4330 | 36.92 | 2 | 26.1 | 2.2 | 2.3 | 0.1 |
| 2 0 0 | 2.4022 | 37.41 | 2 | 21.9 | 1.5 | 32.3 | 16.9 |
| 1 1 −4 | 2.3691 | 37.95 | 2 | 13.0 | 0.5 | 40.5 | 25.9 |
| 0 1 4 | 2.3642 | 38.03 | 2 | 52.6 | 8.5 | 7.2 | 0.8 |
| 1 −1 4 | 2.3533 | 38.21 | 2 | 12.5 | 0.5 | 40.5 | 25.5 |
| 0 2 −3 | 2.3189 | 38.80 | 2 | 39.5 | 4.6 | 5.1 | 0.4 |
| 0 0 5 | 2.3113 | 38.93 | 2 | 14.2 | 0.6 | 16.4 | 4.0 |
| 1 −2 1 | 2.3017 | 39.10 | 2 | 17.3 | 0.9 | 11.5 | 2.0 |
| 1 −2 0 | 2.2861 | 39.38 | 2 | 44.4 | 5.6 | 4.2 | 0.3 |
| 1 2 −1 | 2.2768 | 39.55 | 2 | 32.6 | 3.0 | 0.4 | 0.0 |
| 1 2 0 | 2.2544 | 39.96 | 2 | 38.4 | 4.1 | 3.1 | 0.1 |
| 0 1 −5 | 2.2469 | 40.10 | 2 | 11.6 | 0.4 | 12.8 | 2.3 |
| 1 −2 2 | 2.2297 | 40.42 | 2 | 28.7 | 2.2 | 8.8 | 1.1 |
| 0 2 2 | 2.2244 | 40.52 | 2 | 37.1 | 3.7 | 83.5 | 97.7 |
| 1 2 −2 | 2.2140 | 40.72 | 2 | 32.8 | 2.9 | 4.5 | 0.3 |
| 2 0 2 | 2.2043 | 40.91 | 2 | 9.7 | 0.2 | 12.2 | 2.0 |
| 2 −1 0 | 2.1913 | 41.16 | 2 | 31.4 | 2.6 | 9.8 | 1.3 |
| −1 2 1 | 2.1879 | 41.23 | 2 | 2.2 | 0.0 | 10.7 | 1.6 |
| 2 −1 1 | 2.1736 | 41.51 | 2 | 14.5 | 0.5 | 15.0 | 3.0 |
| 1 2 1 | 2.1536 | 41.92 | 2 | 24.5 | 1.5 | 3.8 | 0.2 |
| −2 1 1 | 2.1329 | 42.34 | 2 | 67.0 | 10.9 | 87.8 | 100.0 |
| 1 1 4 | 2.1028 | 42.98 | 2 | 26.9 | 1.7 | 11.2 | 1.6 |
| 1 0 −5 | 2.0974 | 43.09 | 2 | 100.4 | 23.5 | 68.6 | 59.1 |
| 0 2 −4 | 2.0958 | 43.13 | 2 | 39.1 | 3.6 | 1.5 | 0.0 |
| 2 1 1 | 2.0951 | 43.14 | 2 | 103.0 | 24.7 | 74.0 | 68.7 |
| 1 −2 3 | 2.0920 | 43.21 | 2 | 98.9 | 22.7 | 67.0 | 56.3 |
| 2 −1 2 | 2.0849 | 43.37 | 2 | 34.1 | 2.7 | 11.1 | 1.5 |
| 1 2 −3 | 2.0847 | 43.37 | 2 | 67.7 | 10.6 | 87.7 | 95.7 |
| 2 1 −2 | 2.0835 | 43.40 | 2 | 41.8 | 4.0 | 12.5 | 1.9 |
| 1 0 5 | 2.0685 | 43.73 | 2 | 69.4 | 10.9 | 88.8 | 96.6 |
| −1 2 2 | 2.0352 | 44.48 | 2 | 22.1 | 1.1 | 23.5 | 6.6 |
| 2 0 3 | 2.0223 | 44.78 | 2 | 6.7 | 0.1 | 16.8 | 3.3 |
| −2 1 2 | 2.0147 | 44.96 | 2 | 27.7 | 1.6 | 10.4 | 1.3 |
| 0 1 5 | 1.9934 | 45.46 | 2 | 1.6 | 0.0 | 16.1 | 3.0 |
| 2 1 2 | 1.9729 | 45.96 | 2 | 43.6 | 3.8 | 10.0 | 1.1 |
| 2 −1 3 | 1.9484 | 46.57 | 2 | 0.0 | 0.0 | 13.6 | 2.0 |
| 1 2 −4 | 1.9204 | 47.30 | 2 | 28.7 | 1.6 | 17.3 | 3.2 |
| 0 1 −6 | 1.9066 | 47.66 | 2 | 45.9 | 3.9 | 5.2 | 0.3 |
| −2 1 3 | 1.8638 | 48.82 | 2 | 49.5 | 4.3 | 22.7 | 5.2 |
| 2 0 −4 | 1.8635 | 48.83 | 2 | 34.1 | 2.1 | 1.2 | 0.0 |
| −1 2 3 | 1.8603 | 48.92 | 2 | 27.3 | 1.3 | 23.1 | 5.4 |
| 2 0 4 | 1.8312 | 49.75 | 2 | 60.4 | 6.1 | 14.9 | 2.2 |
| 1 1 5 | 1.8272 | 49.87 | 2 | 33.5 | 1.9 | 8.1 | 0.6 |
| 2 1 3 | 1.8228 | 50.00 | 2 | 47.6 | 3.8 | 16.7 | 2.7 |
| 2 1 −4 | 1.8050 | 50.52 | 2 | 14.0 | 0.3 | 16.4 | 2.6 |
| 1 0 6 | 1.7769 | 51.38 | 2 | 45.8 | 3.3 | 16.8 | 2.6 |
| 2 −2 0 | 1.7717 | 51.54 | 2 | 22.3 | 0.8 | 20.7 | 4.0 |
| 1 −1 6 | 1.7653 | 51.74 | 2 | 13.2 | 0.3 | 15.8 | 2.3 |
| 1 −2 5 | 1.7457 | 52.37 | 2 | 32.5 | 1.6 | 6.4 | 0.4 |
| 2 −2 2 | 1.7417 | 52.50 | 2 | 46.4 | 3.2 | 13.2 | 1.6 |
| 2 2 −2 | 1.7267 | 52.99 | 2 | 33.5 | 1.6 | 14.6 | 1.9 |
| 0 3 −2 | 1.7227 | 53.12 | 2 | 11.5 | 0.2 | 12.9 | 1.5 |
| 0 3 0 | 1.7171 | 53.31 | 2 | 41.4 | 2.5 | 9.2 | 0.7 |
| 0 1 6 | 1.7166 | 53.33 | 2 | 13.7 | 0.3 | 13.7 | 1.6 |
| −2 1 4 | 1.7041 | 53.75 | 2 | 72.9 | 7.5 | 32.7 | 9.3 |
| −1 2 4 | 1.6869 | 54.34 | 2 | 59.2 | 4.8 | 10.5 | 0.9 |
| 2 0 −5 | 1.6805 | 54.56 | 2 | 40.6 | 2.3 | 12.5 | 1.3 |
| 2 1 4 | 1.6666 | 55.06 | 2 | 57.3 | 4.4 | 30.0 | 7.5 |
| 1 2 4 | 1.6621 | 55.22 | 2 | 52.9 | 3.7 | 3.2 | 0.1 |
| 2 0 5 | 1.6510 | 55.62 | 2 | 39.8 | 2.1 | 16.3 | 2.2 |
| −2 2 2 | 1.6498 | 55.67 | 2 | 78.7 | 8.1 | 33.9 | 9.4 |
| 1 −3 2 | 1.6276 | 56.49 | 2 | 100.6 | 12.8 | 61.0 | 29.8 |
| −1 1 6 | 1.6276 | 56.49 | 2 | 102.3 | 13.2 | 63.3 | 32.0 |
| 1 −3 0 | 1.6257 | 56.57 | 2 | 14.3 | 0.3 | 17.7 | 2.5 |
| 1 3 −2 | 1.6157 | 56.95 | 2 | 79.0 | 7.7 | 39.5 | 12.3 |
| 2 2 2 | 1.6150 | 56.97 | 2 | 95.7 | 11.4 | 61.2 | 29.6 |
| 1 1 6 | 1.6056 | 57.34 | 2 | 79.1 | 7.6 | 41.3 | 13.4 |
| 0 3 −4 | 1.5918 | 57.88 | 2 | 61.5 | 4.5 | 27.2 | 5.7 |
| 1 2 −6 | 1.5847 | 58.17 | 2 | 42.7 | 2.2 | 0.7 | 0.0 |
| 1 −2 6 | 1.5803 | 58.35 | 2 | 52.4 | 3.2 | 15.6 | 1.9 |
| 2 −2 4 | 1.5799 | 58.36 | 2 | 37.9 | 1.7 | 15.0 | 1.7 |
| 2 2 −4 | 1.5786 | 58.41 | 2 | 39.5 | 1.8 | 2.0 | 0.0 |
| 1 3 −3 | 1.5737 | 58.61 | 2 | 35.0 | 1.4 | 17.8 | 2.4 |
| 1 −1 7 | 1.5551 | 59.38 | 2 | 13.3 | 0.2 | 26.2 | 5.1 |
| 3 0 −2 | 1.5504 | 59.58 | 2 | 37.6 | 1.6 | 0.3 | 0.0 |
| 3 0 2 | 1.5363 | 60.19 | 2 | 60.3 | 4.0 | 16.0 | 1.9 |
| 3 −1 1 | 1.5293 | 60.49 | 2 | 9.2 | 0.1 | 34.4 | 8.5 |
| 3 1 0 | 1.5221 | 60.81 | 2 | 50.8 | 2.8 | 11.6 | 1.0 |
| 3 1 −1 | 1.5217 | 60.82 | 2 | 22.0 | 0.5 | 19.9 | 2.8 |
| 2 0 −6 | 1.5159 | 61.08 | 2 | 48.1 | 2.5 | 25.2 | 4.5 |
| 1 3 −4 | 1.5084 | 61.42 | 2 | 21.9 | 0.5 | 14.7 | 1.5 |
| 1 2 5 | 1.5063 | 61.51 | 2 | 22.4 | 0.5 | 18.0 | 2.3 |
| 2 1 −6 | 1.5017 | 61.72 | 2 | 50.2 | 2.6 | 12.7 | 1.1 |
| 0 3 −5 | 1.4974 | 61.92 | 2 | 35.9 | 1.3 | 14.7 | 1.5 |
| 3 −1 2 | 1.4964 | 61.96 | 2 | 32.8 | 1.1 | 29.4 | 6.0 |
| 1 3 2 | 1.4909 | 62.22 | 2 | 47.2 | 2.3 | 5.5 | 0.2 |
| 3 0 −3 | 1.4882 | 62.34 | 2 | 39.7 | 1.6 | 17.5 | 2.1 |
| 2 −1 6 | 1.4852 | 62.48 | 2 | 41.5 | 1.7 | 4.6 | 0.1 |
| 0 3 3 | 1.4829 | 62.59 | 2 | 4.2 | 0.0 | 23.7 | 3.8 |
| 2 2 −5 | 1.4798 | 62.74 | 2 | 12.4 | 0.2 | 27.6 | 5.2 |
| −2 2 4 | 1.4492 | 64.22 | 2 | 16.7 | 0.3 | 21.8 | 3.1 |
| 0 0 8 | 1.4446 | 64.45 | 2 | 27.8 | 0.7 | 20.5 | 2.8 |
| 0 2 6 | 1.4366 | 64.85 | 2 | 54.1 | 2.7 | 16.6 | 1.8 |
| 1 −3 5 | 1.4309 | 65.14 | 2 | 31.8 | 0.9 | 22.7 | 3.3 |
| 1 3 −5 | 1.4283 | 65.27 | 2 | 5.6 | 0.0 | 28.7 | 5.3 |
| 2 −3 1 | 1.4185 | 65.78 | 2 | 11.7 | 0.1 | 15.7 | 1.6 |
| −3 1 3 | 1.4125 | 66.10 | 2 | 2.4 | 0.0 | 20.2 | 2.6 |
| 2 −3 0 | 1.4082 | 66.32 | 2 | 60.1 | 3.2 | 25.2 | 4.0 |
| 1 1 −8 | 1.3954 | 67.01 | 2 | 45.9 | 1.8 | 19.3 | 2.3 |
| 2 3 −2 | 1.3924 | 67.18 | 2 | 18.6 | 0.3 | 19.3 | 2.3 |
| 1 0 −8 | 1.3902 | 67.29 | 2 | 44.4 | 1.7 | 15.2 | 1.4 |
| 2 3 0 | 1.3860 | 67.53 | 2 | 66.4 | 3.8 | 31.9 | 6.3 |
| 3 1 3 | 1.3856 | 67.55 | 2 | 31.6 | 0.9 | 18.3 | 2.1 |
| 3 1 −4 | 1.3836 | 67.66 | 2 | 98.7 | 8.3 | 77.1 | 36.5 |
| 2 1 6 | 1.3827 | 67.71 | 2 | 28.0 | 0.7 | 30.1 | 5.5 |
| −2 3 1 | 1.3781 | 67.97 | 2 | 35.1 | 1.0 | 23.5 | 3.4 |
| 2 2 −6 | 1.3775 | 68.00 | 2 | 16.3 | 0.2 | 19.7 | 2.4 |
| 3 −1 4 | 1.3742 | 68.19 | 2 | 96.5 | 7.8 | 76.6 | 35.6 |
| 3 −2 0 | 1.3704 | 68.40 | 2 | 44.2 | 1.6 | 6.9 | 0.3 |
| 1 2 6 | 1.3679 | 68.55 | 2 | 14.2 | 0.2 | 18.3 | 2.0 |
| 2 3 −3 | 1.3660 | 68.65 | 2 | 0.2 | 0.0 | 16.0 | 1.5 |
| 0 2 −8 | 1.3556 | 69.26 | 2 | 98.7 | 7.9 | 79.9 | 37.9 |
| 3 −2 2 | 1.3548 | 69.30 | 2 | 23.4 | 0.4 | 19.7 | 2.3 |
| 3 2 0 | 1.3499 | 69.59 | 2 | 42.6 | 1.5 | 24.2 | 3.5 |
| 2 0 7 | 1.3495 | 69.61 | 2 | 4.7 | 0.0 | 17.9 | 1.9 |

### Limits

As a test, six supercells were drawn from the harmonic phonons' own distribution of displacements, with zero-point motion. This is the rms force that the harmonic constants miss in them, as a share of the whole, at the first of 100, 300 and 600 K where it passes 40%. The test's supercell is smaller than the phonons', and has harmonic constants of its own. A large share need not shift an element's mean frequency much.

| T (K) | All atoms of S492 | F | V | Cr | Ge |
| --- | --- | --- | --- | --- | --- |
| 600 | 48% | 53% | 42% | 41% | 38% |

Texture, absorption, anomalous scattering and diffuse scattering are left out. No thermal expansion could be calculated for S492, so its cell is the static one, and a warm sample's lines would shift. With the force constants interpolated between the supercell's own wave vectors, S492 has imaginary modes down to 0.57i THz, which are left out of any sum that meets them. At q = (−1/21, −4/21, 2/21) in the conventional cell's reciprocal axes, interpolation gives 0.57i THz, and a supercell that holds that wave vector gives 0.62 THz. So that mode is an artefact of the interpolation. False softness tends to overstate the atoms' thermal motion, and makes other values that hang on the lowest modes less sure. In S492 48% of the rms force at 600 K isn't harmonic, so its values at that temperature and above are rough. No separate long-range electric term is added to the phonons, so the splitting of longitudinal from transverse optical modes is missing at Γ and rough near it.



Further known sources of error: the mesh of k-points or wave vectors; the form of the fit or interpolation.

## Local structure and the atoms' vibrations of polymorph S492

The phonons here are calculated in the learned interatomic potential that was used for the structure search.

Total scattering and X-ray absorption fine structure see distances between atoms, blurred by vibration. Neighbours tend to move together, so the blur is less than their separate motions would give. For two atoms joined by the unit vector d, the mean square relative displacement is σ² = d·U₁·d + d·U₂·d − 2⟨(d·u₁)(d·u₂)⟩, where U is an atom's own mean square displacement and the last term is summed over all the phonons with their phases.

### Polymorph S492

The phonons are the learned potential's, from a supercell of 3312 atoms and a mesh of 12×12×6 wave vectors. Distances are those of its static structure, with no thermal expansion.

#### Near contacts

Each row is a set of contacts that symmetry makes equal, in the first shell of its two elements. Two elements are listed if their shortest distance is within 1.25 times the larger of their nearest-neighbour distances. A shell ends at the widest gap in their distances that begins within 1.35 times the shortest. σ² is in Å². The last column is the share of the two atoms' separate motion at 300 K that their moving together removes.

| Pair | Length (Å) | In the primitive cell | σ² at 20 K | σ² at 100 K | σ² at 200 K | σ² at 300 K | σ² at 450 K | σ² at 600 K | Correlation |
| --- | --- | --- | --- | --- | --- | --- | --- | --- | --- |
| V–F | 1.686 | 2 | 0.0015 | 0.0015 | 0.0016 | 0.0016 | 0.0018 | 0.0021 | 95% |
| V–F | 1.696 | 2 | 0.0016 | 0.0016 | 0.0016 | 0.0017 | 0.0019 | 0.0022 | 95% |
| V–F | 1.701 | 2 | 0.0015 | 0.0016 | 0.0016 | 0.0016 | 0.0019 | 0.0022 | 95% |
| V–F | 1.724 | 2 | 0.0016 | 0.0016 | 0.0017 | 0.0018 | 0.0020 | 0.0024 | 95% |
| V–F | 1.980 | 2 | 0.0030 | 0.0031 | 0.0038 | 0.0047 | 0.0064 | 0.0081 | 84% |
| V–F | 2.014 | 2 | 0.0032 | 0.0035 | 0.0044 | 0.0056 | 0.0076 | 0.0098 | 80% |
| Cr–F | 1.724 | 2 | 0.0017 | 0.0017 | 0.0018 | 0.0019 | 0.0022 | 0.0026 | 95% |
| Cr–F | 1.729 | 2 | 0.0018 | 0.0018 | 0.0018 | 0.0019 | 0.0022 | 0.0027 | 96% |
| Cr–F | 1.730 | 2 | 0.0018 | 0.0018 | 0.0018 | 0.0019 | 0.0022 | 0.0027 | 96% |
| Ge–F | 1.700 | 2 | 0.0015 | 0.0015 | 0.0015 | 0.0016 | 0.0019 | 0.0022 | 94% |
| Ge–F | 1.850 | 2 | 0.0025 | 0.0025 | 0.0029 | 0.0035 | 0.0045 | 0.0057 | 88% |
| Ge–F | 1.855 | 2 | 0.0025 | 0.0026 | 0.0029 | 0.0036 | 0.0047 | 0.0059 | 86% |

Where a shell is narrow, a measurement sees its thermal σ² and the static variance of its lengths added together. By kind, and split at any gap of over 0.2 Å, these are:

| Pair | Contacts in the primitive cell | Mean length (Å) | Static variance (Å²) | Thermal σ² at 20 K (Å²) | At 300 K | Range of lengths (Å) | Range of σ² at 300 K |
| --- | --- | --- | --- | --- | --- | --- | --- |
| V–F from 1.69 Å | 8 | 1.702 | 0.0002 | 0.0016 | 0.0017 | 1.686 to 1.724 | 0.0016 to 0.0018 |
| V–F from 1.98 Å | 4 | 1.997 | 0.0003 | 0.0031 | 0.0051 | 1.980 to 2.014 | 0.0047 to 0.0056 |
| Cr–F | 6 | 1.728 | 0.0000 | 0.0018 | 0.0019 | 1.724 to 1.730 | 0.0019 to 0.0019 |
| Ge–F | 6 | 1.802 | 0.0052 | 0.0022 | 0.0029 | 1.700 to 1.855 | 0.0016 to 0.0036 |

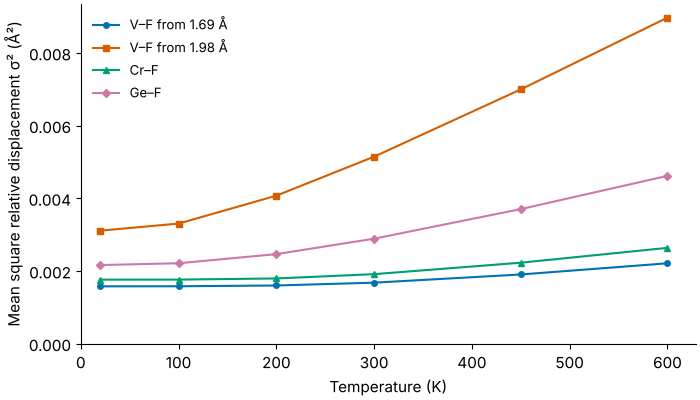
The mean σ² of each kind of near contact in S492. A stiff bond has a small value that rises slowly.

#### Pair distribution

Every pair within 13.5 Å adds a Gaussian of variance σ² at its distance. With ρᵢⱼ(r) the pairs of two elements per Å and per atom, each counted from both of its atoms, ρ the atoms per Å³ and w an element's weight, G(r) = Σ wᵢ·wⱼ·ρᵢⱼ(r)/(⟨w⟩²·r) − 4πr·ρ. Here ρ = 1/12.449. For X-rays w is taken as the atomic number, and for neutrons it is the natural element's scattering length in pymatgen's table. That length is negative for V, whose pairs with the other elements give negative peaks. At 300 K, in 1/Å²:

| r (Å) | X-rays | neutrons |
| --- | --- | --- |
| 1.20 | −1.21 | −1.21 |
| 1.30 | −1.31 | −1.31 |
| 1.40 | −1.41 | −1.41 |
| 1.50 | −1.51 | −1.51 |
| 1.60 | −1.11 | −1.52 |
| 1.70 | 9.27 | 1.43 |
| 1.80 | 1.49 | 0.19 |
| 1.90 | 0.47 | −0.47 |
| 2.00 | −0.56 | −2.00 |
| 2.10 | −1.64 | −2.13 |
| 2.20 | −2.11 | −2.06 |
| 2.30 | −1.67 | −0.99 |
| 2.40 | −0.09 | 2.32 |
| 2.50 | 1.18 | 5.03 |
| 2.60 | 0.38 | 3.50 |
| 2.70 | −0.67 | 1.46 |
| 2.80 | −0.95 | 1.00 |
| 2.90 | −1.03 | 0.94 |
| 3.00 | −1.24 | 0.58 |
| 3.10 | −1.57 | −0.11 |
| 3.20 | −1.82 | −0.88 |
| 3.30 | −1.61 | −1.21 |
| 3.40 | −0.71 | −0.72 |
| 3.50 | 0.12 | −1.03 |
| 3.60 | 1.89 | −1.10 |
| 3.70 | 2.46 | −0.81 |
| 3.80 | 0.01 | −1.39 |
| 3.90 | −1.07 | −1.65 |
| 4.00 | −1.07 | −1.51 |
| 4.10 | −0.65 | −1.18 |
| 4.20 | −0.03 | −0.76 |
| 4.30 | 0.48 | −0.37 |
| 4.40 | 0.71 | −0.05 |
| 4.50 | 0.78 | 0.45 |
| 4.60 | 0.81 | 1.15 |
| 4.70 | 0.93 | 1.84 |
| 4.80 | 1.15 | 2.26 |
| 4.90 | 1.08 | 2.26 |
| 5.00 | 0.75 | 1.94 |
| 5.10 | 0.78 | 1.60 |
| 5.20 | 1.32 | 1.39 |
| 5.30 | 1.64 | 0.99 |
| 5.40 | 1.13 | −0.02 |
| 5.50 | 0.38 | −0.95 |
| 5.60 | −0.27 | −1.42 |
| 5.70 | −0.56 | −1.56 |
| 5.80 | −0.72 | −1.54 |
| 5.90 | −0.98 | −1.47 |
| 6.00 | −1.28 | −1.36 |
| 6.10 | −1.54 | −1.23 |
| 6.20 | −1.64 | −1.12 |
| 6.30 | −1.44 | −0.96 |
| 6.40 | −1.04 | −0.67 |
| 6.50 | −0.71 | −0.38 |
| 6.60 | −0.48 | −0.06 |
| 6.70 | −0.16 | 0.40 |
| 6.80 | 0.34 | 1.00 |
| 6.90 | 0.83 | 1.69 |
| 7.00 | 1.29 | 2.35 |
| 7.10 | 1.66 | 2.68 |
| 7.20 | 1.76 | 2.50 |
| 7.30 | 1.47 | 1.86 |
| 7.40 | 0.78 | 0.93 |
| 7.50 | −0.14 | −0.08 |
| 7.60 | −0.91 | −0.98 |
| 7.70 | −1.33 | −1.69 |
| 7.80 | −1.58 | −2.15 |
| 7.90 | −1.85 | −2.31 |
| 8.00 | −1.94 | −2.14 |

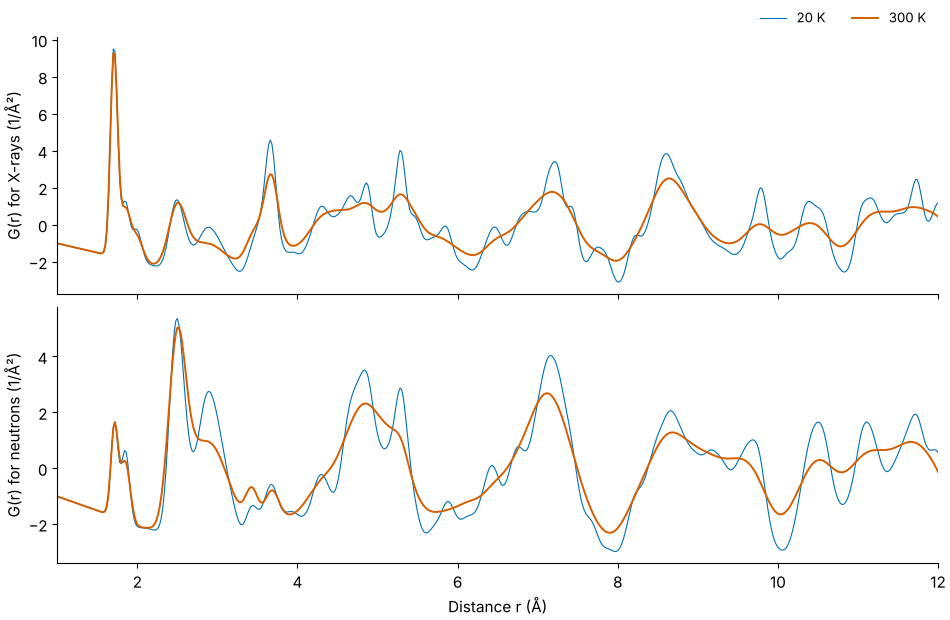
The reduced pair distribution function of S492 at 20 and 300 K, weighted for X-rays and for neutrons. The peaks' widths come from harmonic vibration alone, with no instrument's blur.

#### Kinetic energies and isotopes

An atom's kinetic energy K is half of its share of every mode's energy, and its mean force constant is its mass times its mean square angular frequency. K exceeds the classical 3kT/2 by an amount that, when hot, goes as the force constant over the mass, so among one element's sites the stiffest draws the heavy isotopes most. Modes too soft to count elsewhere are given their classical energy here. For a nominal isotope one unit heavier than the element's mean mass m, whether or not it has one, ln β = (K/kT − 3/2)/(m + 1), to first order in the mass. For the first site below at 300 K that is (48.403/25.852 − 1.5)/(19.00 + 1) = 18.62×10⁻³. Between two phases at equilibrium the difference of their 1000 ln β is the vibrational part of the fractionation, per thousand. In the heaviest elements the nucleus's size matters more.

| Element | Atoms | Nearest neighbour (Å) | K at 20 K (meV) | K at 300 K | K at 600 K | Force constant (N/m) | 1000 ln β at 300 K | At 600 K |
| --- | --- | --- | --- | --- | --- | --- | --- | --- |
| F | 2 | 1.850 | 31.375 | 48.403 | 82.662 | 157 | 18.62 | 4.94 |
| F | 2 | 1.855 | 32.076 | 48.713 | 82.825 | 162 | 19.22 | 5.10 |
| F | 2 | 1.700 | 33.329 | 50.933 | 84.297 | 212 | 23.51 | 6.52 |
| F | 2 | 1.729 | 29.926 | 49.246 | 83.275 | 178 | 20.25 | 5.53 |
| F | 2 | 1.730 | 29.853 | 49.202 | 83.250 | 178 | 20.16 | 5.51 |
| F | 2 | 1.724 | 30.034 | 49.378 | 83.361 | 181 | 20.50 | 5.61 |
| F | 2 | 1.701 | 31.927 | 50.650 | 84.207 | 210 | 22.96 | 6.43 |
| F | 2 | 1.696 | 31.353 | 50.431 | 84.081 | 206 | 22.54 | 6.31 |
| F | 2 | 1.724 | 31.247 | 49.919 | 83.723 | 193 | 21.55 | 5.96 |
| F | 2 | 1.686 | 31.824 | 50.816 | 84.329 | 214 | 23.29 | 6.55 |
| V | 2 | 1.686 | 37.527 | 54.635 | 86.574 | 768 | 11.81 | 3.36 |
| Cr | 1 | 1.724 | 37.543 | 54.588 | 86.432 | 766 | 11.54 | 3.24 |
| Ge | 1 | 1.700 | 28.399 | 48.031 | 82.618 | 604 | 4.86 | 1.33 |

### Limits

As a test, six supercells were drawn from the harmonic phonons' own distribution of displacements, with zero-point motion. This is the rms force that the harmonic constants miss in them, as a share of the whole, at the first of 100, 300 and 600 K where it passes 40%. The test's supercell is smaller than the phonons', and has harmonic constants of its own. A large share need not shift an element's mean frequency much.

| T (K) | All atoms of S492 | F | V | Cr | Ge |
| --- | --- | --- | --- | --- | --- |
| 600 | 48% | 53% | 42% | 41% | 38% |

The motion is harmonic, so the peaks are symmetric. These values have no error bar of their own. With the force constants interpolated between the supercell's own wave vectors, S492 has imaginary modes down to 0.57i THz, which are left out of any sum that meets them. At q = (−1/21, −4/21, 2/21) in the conventional cell's reciprocal axes, interpolation gives 0.57i THz, and a supercell that holds that wave vector gives 0.62 THz. So that mode is an artefact of the interpolation. False softness tends to overstate the atoms' thermal motion, and makes other values that hang on the lowest modes less sure. In S492 48% of the rms force at 600 K isn't harmonic, so its values at that temperature and above are rough. No separate long-range electric term is added to the phonons, so the splitting of longitudinal from transverse optical modes is missing at Γ and rough near it.

## Optical properties of V2CrGeF20 in polymorph S492

It is one ordered structure, in space group P-1.

#### Set-up

The cell has 24 atoms, and these vectors in Å, which fix the axes x, y and z and all fractional coordinates: a₁ = (4.8057, 0.0061, 0.0060); a₂ = (-0.0805, 5.2181, -0.0055); a₃ = (-0.1909, -1.8551, 11.5584). The ground state is that of r²SCAN+rVV10 in VASP, at 600 eV on a 5×5×2 mesh, with 194 valence electrons.

```
       N       E                     dE             d eps       ncg     rms          rms(c)
DAV:   1    -0.189014178572E+03   -0.18901E+03   -0.50176E+00 11560   0.580E+01    0.481E+01
DAV:   2    -0.266687134155E+03   -0.77673E+02   -0.22278E+02 10112   0.412E+02    0.734E+01
DAV:   3    -0.236599065394E+03    0.30088E+02   -0.12688E+02 11496   0.256E+02    0.423E+01
DAV:   4    -0.200653114161E+03    0.35946E+02   -0.18526E+01 11488   0.708E+01    0.281E+01
DAV:   5    -0.186645917106E+03    0.14007E+02   -0.14145E+01 11954   0.574E+01    0.137E+01
DAV:   6    -0.185403096157E+03    0.12428E+01   -0.28426E+00 12000   0.174E+01    0.125E+01
DAV:   7    -0.183777295207E+03    0.16258E+01   -0.73849E-01 12008   0.149E+01    0.878E+00
DAV:   8    -0.182518445976E+03    0.12588E+01   -0.61486E-01 11800   0.156E+01    0.578E+00
DAV:   9    -0.181882237871E+03    0.63621E+00   -0.79186E-01 11944   0.135E+01    0.406E+00
DAV:  10    -0.181790058987E+03    0.92179E-01   -0.27664E-01 11400   0.473E+00    0.316E+00
DAV:  11    -0.181741109278E+03    0.48950E-01   -0.25964E-02 12328   0.194E+00    0.307E+00
DAV:  12    -0.181549437370E+03    0.19167E+00   -0.38809E-02 11512   0.596E+00    0.216E+00
DAV:  13    -0.181428383033E+03    0.12105E+00   -0.88793E-02 12024   0.529E+00    0.172E+00
DAV:  14    -0.181395080781E+03    0.33302E-01   -0.43260E-02 12104   0.230E+00    0.146E+00
DAV:  15    -0.181369806673E+03    0.25274E-01   -0.66339E-03 12008   0.164E+00    0.139E+00
DAV:  16    -0.181299450557E+03    0.70356E-01   -0.24399E-02 11968   0.534E+00    0.115E+00
DAV:  17    -0.181276231655E+03    0.23219E-01   -0.55890E-02 11736   0.345E+00    0.844E-01
DAV:  18    -0.181269744300E+03    0.64874E-02   -0.23908E-02 12280   0.193E+00    0.410E-01
DAV:  19    -0.181268400277E+03    0.13440E-02   -0.71017E-03 11752   0.873E-01    0.291E-01
DAV:  20    -0.181268204882E+03    0.19539E-03   -0.11950E-03 12008   0.391E-01    0.292E-01
DAV:  21    -0.181267650568E+03    0.55431E-03   -0.27311E-04 10856   0.272E-01    0.220E-01
DAV:  22    -0.181266338883E+03    0.13117E-02   -0.28805E-03 11824   0.120E+00    0.796E-02
DAV:  23    -0.181266450850E+03   -0.11197E-03   -0.19208E-03 11664   0.396E-01    0.128E-01
DAV:  24    -0.181266455521E+03   -0.46709E-05   -0.22280E-04 11496   0.137E-01    0.113E-01
DAV:  25    -0.181266434248E+03    0.21273E-04   -0.35328E-05  6240   0.147E-01    0.921E-02
DAV:  26    -0.181266400865E+03    0.33383E-04   -0.32583E-05  6680   0.247E-01    0.628E-02
DAV:  27    -0.181266393363E+03    0.75017E-05   -0.98042E-05  9416   0.115E-01    0.373E-02
DAV:  28    -0.181266393780E+03   -0.41633E-06   -0.14263E-05  4560   0.386E-02
   1 F= -.18126639E+03 E0= -.18126639E+03  d E =-.229845E-54
```

Its density was then held while many empty bands were found on other meshes. ε₂ is the sum of the squared dipoles of all the vertical transitions at each energy, integrated by tetrahedra, and ε₁ follows from it by the Kramers–Kronig relation. This treats electrons and holes as independent, so it has no excitons, no local fields and no transitions that need a phonon. These are the optical run's main settings.

```
ENCUT = 600
NBANDS = 192
ISMEAR = -5
SIGMA = 0.03
METAGGA = R2SCAN
LUSE_VDW = True
BPARAM = 11.95
CPARAM = 0.0093
ICHARG = 11
LOPTICS = True
OMEGAMAX = 120
NEDOS = 12001
CSHIFT = 1e-06
```

#### Convergence

On the 4×4×2 mesh VASP's real part begins with the static tensor:

```
  frequency dependent      REAL DIELECTRIC FUNCTION (independent particle, no local field effects) density-density
     E(ev)        X           Y           Z          XY          YZ          ZX
    0.000000    3.670713    3.806087    3.640953   -0.114436   -0.154110    0.028406
```

On the 6×6×3 mesh VASP's real part begins with the static tensor:

```
  frequency dependent      REAL DIELECTRIC FUNCTION (independent particle, no local field effects) density-density
     E(ev)        X           Y           Z          XY          YZ          ZX
    0.000000    3.674514    3.814298    3.646899   -0.114912   -0.155797    0.027861
```

| Mesh | Distinct points | Bands | Complete to (eV) | Least direct gap (eV) | ε₁(0) along x | Along y | Along z | Mean |
| --- | --- | --- | --- | --- | --- | --- | --- | --- |
| 4×4×2 | 20 | 192 | 30.46 | 1.288 | 3.671 | 3.806 | 3.641 | 3.706 |
| 6×6×3 | 56 | 192 | 30.2 | 1.289 | 3.675 | 3.814 | 3.647 | 3.712 |

A run is complete up to its top band's lowest level, measured from the valence top. VASP rounds the number of bands up to suit its processors, so two meshes can have unlike numbers. The finer mesh is the one used from here on. As a check, the static limit was also summed directly from the dipoles at the mesh's points, as ε = 1 + (8π e²/V) Σ w r²/ΔE, where r² is the squared dipole as a mean over x, y and z, with e² = 14.400 eV Å, V = 289.81 Å³ and w each point's weight with its spins. That gives 3.704, against 3.712 from VASP. Up to 28 eV, where both runs are complete, this sum is 3.627 on the coarser mesh and 3.626 on the finer. The table shows how this sum and the oscillator strengths build up with the transitions' energy.

| Up to (eV) | ε₁(0) so far | Electrons' worth of strength |
| --- | --- | --- |
| 2 | 1.020 | 0.01 |
| 3 | 1.388 | 0.60 |
| 4 | 1.844 | 1.62 |
| 5 | 2.274 | 3.53 |
| 6 | 2.457 | 4.67 |
| 7 | 2.680 | 6.65 |
| 8 | 2.903 | 9.36 |
| 9 | 3.070 | 11.86 |
| 10 | 3.139 | 13.14 |
| 12 | 3.170 | 13.93 |
| 14 | 3.232 | 16.16 |
| 16 | 3.295 | 19.11 |
| 18 | 3.351 | 22.54 |
| 20 | 3.409 | 26.92 |
| 22 | 3.472 | 32.85 |
| 24 | 3.534 | 39.75 |
| 26 | 3.589 | 46.99 |
| 28 | 3.626 | 52.56 |
| 30 | 3.653 | 57.28 |
| all | 3.704 | 73.51 |

A complete set of bands would give about the cell's 194 electrons, so 120 are missing, all in transitions above 30.2 eV. One electron's strength at the energy ΔE adds (4π e² ħ²/mV)/ΔE² = 4.76 eV²/ΔE² to the static permittivity. So the permittivity here is too low, by at most 120 × 4.76/30.2² = 0.63, and by less as far as those transitions lie higher.

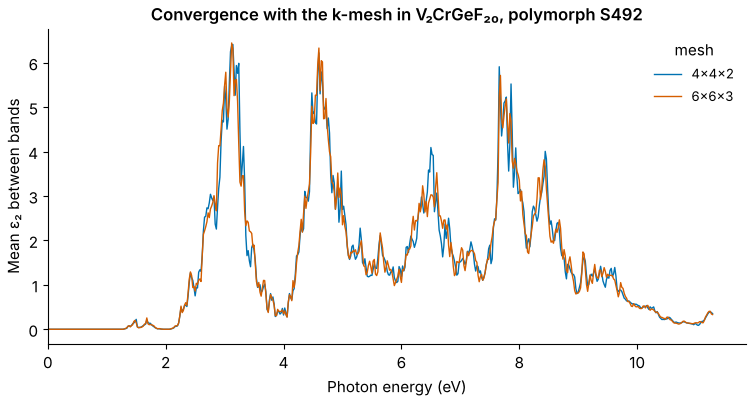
The mean ε₂ of transitions between bands on each k-mesh, as calculated, with no shift and no further smoothing.

#### The gap

The band edges were sought on the finer mesh and in a further run at the held density, at Γ and at the band edges' own points. These are VASP's levels in eV round the gap, where the edges and the least direct gap lie.

```
 k-point     2 :       0.0000   -0.5000    0.5000
  band No.  band energies     occupation
     96      -2.1076      2.00000
     97      -1.9574      2.00000
     98      -0.6647      0.00000
     99      -0.6072      0.00000
 k-point     3 :       0.0000    0.0000    0.0000
  band No.  band energies     occupation
     96      -2.0685      2.00000
     97      -2.0499      2.00000
     98      -0.7376      0.00000
     99      -0.5953      0.00000
 k-point     1 :       0.0000    0.1667    0.0000
  band No.  band energies     occupation
     96      -2.0674      2.00000
     97      -1.9984      2.00000
     98      -0.7092      0.00000
     99      -0.5937      0.00000
```

So r²SCAN+rVV10 has the valence top at (0, -0.5, 0.5) and the conduction bottom at Γ, and its gap is -0.7376 − (-1.9574) = 1.220 eV. The least direct gap is 1.289 eV, at (0, 0.167, 0).

A semilocal functional tends to make gaps too narrow, so the levels were calculated again in the hybrid HSE06. A gap needs fewer k-points than a spectrum does. It was run at 500 eV on a 4×3×2 mesh, with the band edges' own points added at no weight where the mesh lacks them. r²SCAN was run first with the same settings and no rVV10, to give the starting orbitals and a gap to compare with.

```
 k-point    15 :       0.0000   -0.5000    0.5000
  band No.  band energies     occupation
     96      -2.1055      2.00000
     97      -1.9567      2.00000
     98      -0.6602      0.00000
     99      -0.6025      0.00000
 k-point     1 :       0.0000    0.0000    0.0000
  band No.  band energies     occupation
     96      -2.0673      2.00000
     97      -2.0484      2.00000
     98      -0.7324      0.00000
     99      -0.5912      0.00000
 k-point     4 :       0.0000    0.3333    0.0000
  band No.  band energies     occupation
     96      -2.0919      2.00000
     97      -1.9644      2.00000
     98      -0.6697      0.00000
     99      -0.5970      0.00000
```

Its gap is -0.7324 − (-1.9567) = 1.224 eV, and its least direct gap among these few points 1.295 eV. The hybrid then took these settings and cycles.

```
ENCUT = 500
NBANDS = 110
GGA = PE
LHFCALC = True
HFSCREEN = 0.20787
PRECFOCK = Fast
```

```
       N       E                     dE             d eps       ncg     rms          rms(c)
DAV:   1    -0.168323119848E+03   -0.16832E+03   -0.27106E+00  6068   0.348E+01    0.504E+00
DAV:   2    -0.167930718479E+03    0.39240E+00   -0.83460E-01  5718   0.169E+01    0.194E+00
DAV:   3    -0.168008587676E+03   -0.77869E-01   -0.25227E-01  6280   0.591E+00    0.221E+00
DAV:   4    -0.167989367990E+03    0.19220E-01   -0.50382E-02  5676   0.449E+00    0.142E+00
DAV:   5    -0.167987815684E+03    0.15523E-02   -0.26384E-02  5656   0.220E+00    0.846E-01
DAV:   6    -0.167988495177E+03   -0.67949E-03   -0.30792E-03  3142   0.110E+00    0.653E-01
DAV:   7    -0.167987723744E+03    0.77143E-03   -0.18625E-03  2552   0.966E-01    0.475E-01
DAV:   8    -0.167987836619E+03   -0.11288E-03   -0.10223E-03  1872   0.465E-01
   1 F= -.16798784E+03 E0= -.16798784E+03  d E =-.140493E-11
```

These are its levels at every point that was run.

```
 k-point     1 :       0.0000    0.0000    0.0000
  band No.  band energies     occupation
     96      -3.1489      2.00000
     97      -3.1448      2.00000
     98      -0.5005      0.00000
     99      -0.3547      0.00000
 k-point     2 :       0.2500    0.0000    0.0000
  band No.  band energies     occupation
     96      -3.1855      2.00000
     97      -3.1469      2.00000
     98      -0.4407      0.00000
     99      -0.3506      0.00000
 k-point     3 :       0.5000    0.0000    0.0000
  band No.  band energies     occupation
     96      -3.1799      2.00000
     97      -3.1783      2.00000
     98      -0.4652      0.00000
     99      -0.3465      0.00000
 k-point     4 :       0.0000    0.3333    0.0000
  band No.  band energies     occupation
     96      -3.1955      2.00000
     97      -3.0630      2.00000
     98      -0.4344      0.00000
     99      -0.3592      0.00000
 k-point     5 :       0.2500    0.3333    0.0000
  band No.  band energies     occupation
     96      -3.1943      2.00000
     97      -3.0557      2.00000
     98      -0.3617      0.00000
     99      -0.3501      0.00000
 k-point     6 :       0.5000    0.3333    0.0000
  band No.  band energies     occupation
     96      -3.1931      2.00000
     97      -3.0850      2.00000
     98      -0.4102      0.00000
     99      -0.3598      0.00000
 k-point     7 :      -0.2500    0.3333    0.0000
  band No.  band energies     occupation
     96      -3.1732      2.00000
     97      -3.1067      2.00000
     98      -0.3646      0.00000
     99      -0.3469      0.00000
 k-point     8 :       0.0000    0.0000    0.5000
  band No.  band energies     occupation
     96      -3.1479      2.00000
     97      -3.1477      2.00000
     98      -0.5002      0.00000
     99      -0.3541      0.00000
 k-point     9 :       0.2500    0.0000    0.5000
  band No.  band energies     occupation
     96      -3.1851      2.00000
     97      -3.1468      2.00000
     98      -0.4406      0.00000
     99      -0.3511      0.00000
 k-point    10 :       0.5000    0.0000    0.5000
  band No.  band energies     occupation
     96      -3.1793      2.00000
     97      -3.1781      2.00000
     98      -0.4654      0.00000
     99      -0.3466      0.00000
 k-point    11 :       0.0000    0.3333    0.5000
  band No.  band energies     occupation
     96      -3.1934      2.00000
     97      -3.0630      2.00000
     98      -0.4344      0.00000
     99      -0.3586      0.00000
 k-point    12 :       0.2500    0.3333    0.5000
  band No.  band energies     occupation
     96      -3.1942      2.00000
     97      -3.0558      2.00000
     98      -0.3620      0.00000
     99      -0.3501      0.00000
 k-point    13 :       0.5000    0.3333    0.5000
  band No.  band energies     occupation
     96      -3.1910      2.00000
     97      -3.0843      2.00000
     98      -0.4101      0.00000
     99      -0.3599      0.00000
 k-point    14 :      -0.2500    0.3333    0.5000
  band No.  band energies     occupation
     96      -3.1727      2.00000
     97      -3.1070      2.00000
     98      -0.3642      0.00000
     99      -0.3466      0.00000
 k-point    15 :       0.0000   -0.5000    0.5000
  band No.  band energies     occupation
     96      -3.2109      2.00000
     97      -3.0565      2.00000
     98      -0.4242      0.00000
     99      -0.3652      0.00000
```

The valence top lies at (0.25, 0.333, 0) and the conduction bottom at Γ, so the gap is -0.5005 − (-3.0557) = 2.555 eV. Among these points the least direct gap is 2.629 eV, at (0, 0.333, 0). At the same settings the hybrid thus changes the gap by +1.331 eV. Those settings, with no rVV10, a lower cutoff and fewer points, take the gap from r²SCAN+rVV10's 1.220 to 1.224 eV, which no error bar here covers. Against the gap of the spectrum's own bands, HSE06's lies 2.5552 − 1.2198 = 1.3354 eV higher. Moving all their empty levels up by that puts their least direct gap at 1.289 + 1.335 = 2.62 eV.

For an error bar both were run again on a 3×2×1 mesh. First r²SCAN, then HSE06:

```
 k-point     5 :       0.0000   -0.5000    0.5000
  band No.  band energies     occupation
     96      -2.1065      2.00000
     97      -1.9577      2.00000
     98      -0.6603      0.00000
     99      -0.6019      0.00000
 k-point     1 :       0.0000    0.0000    0.0000
  band No.  band energies     occupation
     96      -2.0683      2.00000
     97      -2.0494      2.00000
     98      -0.7322      0.00000
     99      -0.5911      0.00000
```

```
 k-point     3 :       0.0000    0.5000    0.0000
  band No.  band energies     occupation
     96      -3.2150      2.00000
     97      -3.0591      2.00000
     98      -0.4224      0.00000
     99      -0.3637      0.00000
 k-point     1 :       0.0000    0.0000    0.0000
  band No.  band energies     occupation
     96      -3.1505      2.00000
     97      -3.1467      2.00000
     98      -0.4951      0.00000
     99      -0.3527      0.00000
```

Here the gaps are -0.7322 − (-1.9577) = 1.226 eV and -0.4951 − (-3.0591) = 2.564 eV, so the hybrid's change is +1.339 eV. HSE06's gaps on the two meshes differ by |2.5552 − 2.5640| = 0.0088 eV.

r²SCAN was also run with spinors and spin–orbit coupling, self-consistently on a 3×3×1 mesh with the band edges' own points added. These are the edges without the coupling, and then with it, where each level holds one electron.

```
 k-point     6 :       0.0000   -0.5000    0.5000
  band No.  band energies     occupation
     96      -2.1055      2.00000
     97      -1.9566      2.00000
     98      -0.6605      0.00000
     99      -0.6028      0.00000
 k-point     1 :       0.0000    0.0000    0.0000
  band No.  band energies     occupation
     96      -2.0672      2.00000
     97      -2.0484      2.00000
     98      -0.7327      0.00000
     99      -0.5915      0.00000
```

```
 k-point     6 :       0.0000   -0.5000    0.5000
  band No.  band energies     occupation
    191      -2.1085      1.00000
    192      -2.1085      1.00000
    193      -1.9555      1.00000
    194      -1.9555      1.00000
    195      -0.6685      0.00000
    196      -0.6684      0.00000
    197      -0.6017      0.00000
    198      -0.6017      0.00000
 k-point     1 :       0.0000    0.0000    0.0000
  band No.  band energies     occupation
    191      -2.0664      1.00000
    192      -2.0664      1.00000
    193      -2.0455      1.00000
    194      -2.0455      1.00000
    195      -0.7371      0.00000
    196      -0.7371      0.00000
    197      -0.5978      0.00000
    198      -0.5978      0.00000
```

The gap goes from -0.7327 − (-1.9566) = 1.224 eV to -0.7371 − (-1.9555) = 1.218 eV, a change of -0.006 eV. Added to HSE06's gap, that gives 2.55 eV. The spectrum below leaves the coupling out.

#### Which transitions are allowed

A transition's oscillator strength along an axis is f = ΔE |r|² / (ħ²/2m), with r the dipole between its two states, read from VASP's file WAVEDER. It is added up over degenerate levels, for one spin. ħ²/2m is 3.810 eV Å². Here and below, physical constants are CODATA's. V1 is the highest filled band and C1 the lowest empty one. Here a transition counts as allowed if f reaches 0.05 along some axis, as forbidden if it stays under 0.001, and as weak in between. These are the lowest at the points of the further run, among those from at most the 11 highest filled bands to at most the 7 lowest empty ones, with r²SCAN+rVV10's own energies.

At (0, 0.167, 0):

| ΔE (eV) | From | To | r² along x, y, z (Å²) | f along x | f along y | f along z | Kind |
| --- | --- | --- | --- | --- | --- | --- | --- |
| 1.289 | V1 (F p 99%) | C1 (Cr d 74% and F p 26%) | 0.0001, 0.0000, 0.0041 | 0.0001 | 0.0000 | 0.0014 | weak |
| 1.358 | V2 (F p 98%) | C1 (Cr d 74% and F p 26%) | 0.0001, 0.0001, 0.0004 | 0.0000 | 0.0000 | 0.0001 | forbidden |
| 1.405 | V1 (F p 99%) | C2 (Cr d 70% and F p 29%) | 0.0000, 0.0000, 0.0024 | 0.0000 | 0.0000 | 0.0009 | forbidden |
| 1.451 | V1 (F p 99%) | C3 (Cr d 69% and F p 30%) | 0.0006, 0.0000, 0.0020 | 0.0002 | 0.0000 | 0.0008 | forbidden |
| 1.474 | V2 (F p 98%) | C2 (Cr d 70% and F p 29%) | 0.0000, 0.0009, 0.0006 | 0.0000 | 0.0003 | 0.0003 | forbidden |
| 1.509 | V3 (F p 99%) | C1 (Cr d 74% and F p 26%) | 0.0001, 0.0007, 0.0005 | 0.0001 | 0.0003 | 0.0002 | forbidden |
| 1.520 | V2 (F p 98%) | C3 (Cr d 69% and F p 30%) | 0.0000, 0.0000, 0.0000 | 0.0000 | 0.0000 | 0.0000 | forbidden |
| 1.567 | V4 (F p 99%) | C1 (Cr d 74% and F p 26%) | 0.0000, 0.0001, 0.0000 | 0.0000 | 0.0000 | 0.0000 | forbidden |
| 1.624 | V3 (F p 99%) | C2 (Cr d 70% and F p 29%) | 0.0009, 0.0017, 0.0042 | 0.0004 | 0.0007 | 0.0018 | weak |
| 1.671 | V3 (F p 99%) | C3 (Cr d 69% and F p 30%) | 0.0010, 0.0004, 0.0008 | 0.0004 | 0.0002 | 0.0004 | forbidden |
| 1.683 | V4 (F p 99%) | C2 (Cr d 70% and F p 29%) | 0.0042, 0.0037, 0.0204 | 0.0018 | 0.0016 | 0.0090 | weak |
| 1.729 | V4 (F p 99%) | C3 (Cr d 69% and F p 30%) | 0.0014, 0.0000, 0.0028 | 0.0007 | 0.0000 | 0.0013 | weak |

At (0, -0.5, 0.5):

| ΔE (eV) | From | To | r² along x, y, z (Å²) | f along x | f along y | f along z | Kind |
| --- | --- | --- | --- | --- | --- | --- | --- |
| 1.293 | V1 (F p 98%) | C1 (Cr d 73% and F p 27%) | 0.0004, 0.0006, 0.0016 | 0.0001 | 0.0002 | 0.0005 | forbidden |
| 1.350 | V1 (F p 98%) | C2 (Cr d 71% and F p 29%) | 0.0003, 0.0057, 0.0003 | 0.0001 | 0.0020 | 0.0001 | weak |
| 1.443 | V2 (F p 98%) | C1 (Cr d 73% and F p 27%) | 0.0000, 0.0020, 0.0022 | 0.0000 | 0.0008 | 0.0008 | forbidden |
| 1.455 | V1 (F p 98%) | C3 (Cr d 68% and F p 31%) | 0.0009, 0.0001, 0.0004 | 0.0003 | 0.0000 | 0.0001 | forbidden |
| 1.500 | V2 (F p 98%) | C2 (Cr d 71% and F p 29%) | 0.0007, 0.0022, 0.0142 | 0.0003 | 0.0009 | 0.0056 | weak |
| 1.605 | V2 (F p 98%) | C3 (Cr d 68% and F p 31%) | 0.0009, 0.0007, 0.0019 | 0.0004 | 0.0003 | 0.0008 | forbidden |
| 1.628 | V3 (F p 99%) | C1 (Cr d 73% and F p 27%) | 0.0000, 0.0000, 0.0000 | 0.0000 | 0.0000 | 0.0000 | forbidden |
| 1.686 | V3 (F p 99%) | C2 (Cr d 71% and F p 29%) | 0.0000, 0.0000, 0.0000 | 0.0000 | 0.0000 | 0.0000 | forbidden |
| 1.757 | V4 (F p 98%) | C1 (Cr d 73% and F p 27%) | 0.0000, 0.0000, 0.0000 | 0.0000 | 0.0000 | 0.0000 | forbidden |
| 1.790 | V3 (F p 99%) | C3 (Cr d 68% and F p 31%) | 0.0000, 0.0000, 0.0000 | 0.0000 | 0.0000 | 0.0000 | forbidden |
| 1.814 | V4 (F p 98%) | C2 (Cr d 71% and F p 29%) | 0.0000, 0.0000, 0.0000 | 0.0000 | 0.0000 | 0.0000 | forbidden |
| 1.919 | V4 (F p 98%) | C3 (Cr d 68% and F p 31%) | 0.0000, 0.0000, 0.0000 | 0.0000 | 0.0000 | 0.0000 | forbidden |

At Γ:

| ΔE (eV) | From | To | r² along x, y, z (Å²) | f along x | f along y | f along z | Kind |
| --- | --- | --- | --- | --- | --- | --- | --- |
| 1.312 | V1 (F p 98%) | C1 (Cr d 74% and F p 25%) | 0.0000, 0.0000, 0.0000 | 0.0000 | 0.0000 | 0.0000 | forbidden |
| 1.331 | V2 (F p 99%) | C1 (Cr d 74% and F p 25%) | 0.0006, 0.0013, 0.0030 | 0.0002 | 0.0005 | 0.0011 | weak |
| 1.370 | V3 (F p 98%) | C1 (Cr d 74% and F p 25%) | 0.0000, 0.0000, 0.0000 | 0.0000 | 0.0000 | 0.0000 | forbidden |
| 1.455 | V1 (F p 98%) | C2 (Cr d 70% and F p 29%) | 0.0000, 0.0000, 0.0000 | 0.0000 | 0.0000 | 0.0000 | forbidden |
| 1.473 | V2 (F p 99%) | C2 (Cr d 70% and F p 29%) | 0.0020, 0.0014, 0.0011 | 0.0008 | 0.0005 | 0.0004 | forbidden |
| 1.500 | V1 (F p 98%) | C3 (Cr d 69% and F p 30%) | 0.0000, 0.0000, 0.0000 | 0.0000 | 0.0000 | 0.0000 | forbidden |
| 1.512 | V3 (F p 98%) | C2 (Cr d 70% and F p 29%) | 0.0000, 0.0000, 0.0000 | 0.0000 | 0.0000 | 0.0000 | forbidden |
| 1.519 | V2 (F p 99%) | C3 (Cr d 69% and F p 30%) | 0.0003, 0.0024, 0.0003 | 0.0001 | 0.0009 | 0.0001 | forbidden |
| 1.538 | V4 (F p 99%) | C1 (Cr d 74% and F p 25%) | 0.0000, 0.0006, 0.0000 | 0.0000 | 0.0002 | 0.0000 | forbidden |
| 1.558 | V3 (F p 98%) | C3 (Cr d 69% and F p 30%) | 0.0000, 0.0000, 0.0000 | 0.0000 | 0.0000 | 0.0000 | forbidden |
| 1.681 | V4 (F p 99%) | C2 (Cr d 70% and F p 29%) | 0.0070, 0.0053, 0.0251 | 0.0031 | 0.0023 | 0.0111 | weak |
| 1.726 | V4 (F p 99%) | C3 (Cr d 69% and F p 30%) | 0.0006, 0.0014, 0.0014 | 0.0003 | 0.0006 | 0.0006 | forbidden |

The lowest transition, at (0, 0.167, 0), goes from F p 99% to Cr d 74% and F p 26%. It is weak, with f = 0.001 along z. None of the transitions listed is allowed.

#### The spectrum

These are rows of VASP's imaginary part, every 0.1 eV and then every 0.5, on the 6×6×3 mesh, from just under the gap, before any shift.

```
  frequency dependent IMAGINARY DIELECTRIC FUNCTION (independent particle, no local field effects) density-density
     E(ev)      X         Y         Z        XY        YZ        ZX
    1.000000    0.000000    0.000000    0.000000    0.000000    0.000000    0.000000
    1.100000    0.000000    0.000000    0.000000    0.000000    0.000000    0.000000
    1.200000    0.000000    0.000000    0.000000    0.000000    0.000000    0.000000
    1.300000    0.002804    0.004747    0.027821    0.000662    0.005269    0.006571
    1.400000    0.027462    0.020450    0.084240   -0.012568   -0.003501   -0.011468
    1.500000    0.119546    0.071936    0.217306   -0.042572   -0.039119    0.076638
    1.600000    0.032137    0.035351    0.088461   -0.010596   -0.011444    0.018254
    1.700000    0.051212    0.045094    0.154882   -0.018752   -0.027870    0.055377
    1.800000    0.058461    0.042132    0.142489   -0.036358    0.032579   -0.052993
    1.900000    0.013661    0.004434    0.030910   -0.005279   -0.005544    0.015471
    2.000000    0.000000    0.000000    0.000000    0.000000    0.000000    0.000000
    2.100000    0.013177    0.011573    0.021427   -0.008543   -0.013412    0.013116
    2.200000    0.073740    0.057582    0.107984   -0.032076   -0.012586    0.025474
    2.300000    0.390795    0.221226    0.530776   -0.052521   -0.014990   -0.025230
    2.400000    1.254971    1.139581    0.883199   -0.427072   -0.092582    0.156183
    2.500000    0.954814    0.752307    0.630438   -0.322764   -0.103949    0.220652
    2.600000    1.345071    0.775727    0.934434    0.153289   -0.151624    0.226889
    2.700000    2.707566    2.511235    1.880133    0.112317   -0.231116    0.044147
    2.800000    2.751722    3.191738    2.685401    0.422042   -0.069255    0.120362
    2.900000    4.582068    3.947707    4.109353    0.223531    0.410243   -0.336542
    3.000000    6.140496    4.467764    5.809211    0.722703    0.299720    0.163128
    3.100000    5.301182    5.488992    6.521165   -0.484695   -0.203642   -0.644879
    3.200000    5.746952    6.387705    4.948128   -1.643367    0.889234   -1.563153
    3.300000    2.804728    4.499775    3.535100   -1.142380    0.250158    0.374211
    3.400000    2.533031    2.576652    2.232466   -0.143697   -0.234993   -0.267661
    3.500000    2.319134    2.072824    1.519964   -0.713252   -0.054401    0.421121
    3.600000    0.913234    1.076533    0.460790   -0.097912   -0.125214    0.108874
    3.700000    0.501767    0.959079    0.892892   -0.443372   -0.721761    0.479603
    3.800000    0.586723    0.646398    1.011537   -0.146032    0.163693    0.085537
    3.900000    0.912051    0.220434    0.474797   -0.063781    0.085150   -0.219457
    4.000000    0.393310    0.211480    0.369762    0.129696    0.060803   -0.061660
    4.100000    0.355020    0.977856    0.765399   -0.165571   -0.027788    0.161082
    4.200000    0.707867    1.938681    0.729762   -0.312290   -0.317647    0.232172
    4.300000    2.215108    3.405348    2.260218    0.012467    0.361520    0.733656
    4.400000    2.579395    3.374954    2.305644   -0.031526    0.202982   -0.191458
    4.500000    3.612750    6.700793    3.340450   -0.915931   -1.925430   -0.295709
    4.600000    5.155404    9.056097    5.005311   -1.628447   -3.486301    0.435010
    4.700000    4.797716    5.079457    3.988750   -0.968969   -2.581633    0.369090
    4.800000    4.164093    4.245750    3.389869   -0.829457   -2.108259    0.027454
    4.900000    2.491761    4.035873    1.985535   -0.663697   -1.045241    0.277388
    5.000000    2.205268    2.353781    2.165980   -0.181009   -0.336337   -0.044497
    5.100000    1.549795    2.626336    0.839879   -0.178547   -0.419926    0.313144
    5.200000    1.953680    2.020241    1.241895    0.010013   -0.106155   -0.250270
    5.300000    1.923967    1.886842    1.912399   -0.448334    0.162584   -0.123288
    5.400000    1.346805    1.128475    1.124833    0.131712    0.396992   -0.159568
    5.500000    1.647775    1.033888    1.053493    0.352958    0.101122    0.171192
    5.600000    1.600035    0.844443    1.390549    0.117055    0.073616   -0.119623
    5.700000    2.019062    1.035749    1.478024   -0.459392   -0.178738    0.088056
    5.800000    1.645921    1.179290    1.064794    0.208795    0.481207    0.111197
    5.900000    1.020998    0.895096    1.254188   -0.139644    0.321893   -0.126191
    6.000000    1.338048    0.774095    1.002354   -0.159661    0.353541   -0.050472
    6.100000    1.334576    2.079015    1.441413   -0.008186   -0.147440    0.290761
    6.200000    3.216262    2.882969    2.083630    0.451510    0.081676    0.818020
    6.300000    3.394988    2.614498    2.775903   -0.080126    0.036475    0.461279
    6.400000    2.904935    2.408856    2.794201    0.213928    0.223457   -0.276632
    6.500000    3.248307    2.540446    3.302960    0.623237    0.429212   -0.617438
    6.600000    3.926585    3.390087    3.520918    0.471921    0.251089    0.207425
    6.700000    2.078555    2.054543    2.599398    0.498883    0.381606    0.388867
    6.800000    1.684597    1.793633    2.059326    0.321544    0.015360   -0.159019
    6.900000    1.236095    0.680264    1.611758    0.266265    0.364416   -0.339944
    7.000000    1.514841    1.675405    1.902734    0.214710    0.153150   -0.270785
    7.100000    1.255842    1.584895    1.587699    0.315844   -0.041364   -0.004029
    7.200000    1.680938    1.619083    2.092347   -0.014165    0.238291   -0.042120
    7.300000    1.058684    0.948256    1.426028    0.158785   -0.085179   -0.028404
    7.400000    1.346615    0.988347    1.131724    0.342771    0.037868    0.056977
    7.500000    2.017391    2.044843    1.234199    0.535122    0.348437    0.345261
    7.600000    2.871307    2.875952    1.638987   -0.816964   -0.182105    0.417506
    7.700000    3.844730    5.974105    4.101029   -1.133967   -1.008059   -0.092551
    7.800000    3.712817    4.625431    5.462651   -1.196676   -0.384438    0.037049
    7.900000    3.102137    4.577253    3.108818   -0.490078   -0.460938    0.251065
    8.000000    3.074557    4.352945    2.813610   -0.608437   -0.376506    0.269315
    8.100000    1.828551    2.987494    1.491961   -1.090786   -0.588597    0.066347
    8.200000    2.197289    2.419690    1.577013   -0.354333   -0.356087    0.189698
    8.300000    2.785460    2.895468    2.984733   -0.531925    0.020159   -0.130971
    8.400000    4.192118    3.610355    3.088205   -0.131181   -0.540998   -0.450415
    8.500000    3.131380    2.181433    1.932862    0.175505   -0.167470   -0.378554
    8.600000    1.879533    1.998719    2.470174   -0.190035   -0.037711    0.069901
    8.700000    2.492068    2.457317    1.966573   -0.118034   -0.500837    0.096899
    8.800000    1.782960    1.294845    0.912239    0.329229   -0.427499   -0.310879
    8.900000    0.999081    1.661985    0.967877    0.010047   -0.672119    0.032797
    9.000000    0.545177    1.011020    0.894310    0.114121   -0.258136    0.095378
    9.100000    0.696180    1.715890    2.800155    0.541748    0.801481    0.644269
    9.200000    0.567461    1.389623    1.868785    0.340733    0.405560    0.297646
    9.300000    1.210656    1.020733    1.437135    0.065206    0.185333   -0.192590
    9.400000    0.842098    1.023394    1.652925    0.238864    0.366502    0.118073
    9.500000    1.117523    0.902628    1.771048    0.441774    0.759515    0.219207
    9.600000    1.103306    0.791772    1.487329    0.377383    0.555549   -0.013672
    9.700000    1.105500    0.569619    0.654503    0.347388    0.136627   -0.164035
    9.800000    1.017144    0.554206    0.612093    0.336941    0.062394   -0.148345
    9.900000    0.643740    0.450906    0.455280    0.170115   -0.039487   -0.152657
   10.000000    0.622973    0.412707    0.474808    0.101506   -0.083109   -0.104190
   10.100000    0.641906    0.443535    0.491602    0.006756   -0.140599   -0.004504
   10.200000    0.619851    0.459373    0.375791    0.026829   -0.209471   -0.023441
   10.300000    0.530536    0.339789    0.350628   -0.028789   -0.098499   -0.140206
   10.400000    0.444758    0.186197    0.177071    0.019222   -0.064722   -0.081094
   10.500000    0.470999    0.198598    0.177352    0.082211   -0.067648   -0.186920
   10.600000    0.253498    0.162429    0.103563    0.053404   -0.045926   -0.096726
   10.700000    0.123934    0.148830    0.074229    0.046322   -0.048192   -0.045484
   10.800000    0.216001    0.201947    0.133481    0.086620   -0.078033   -0.102570
   10.900000    0.109842    0.180120    0.115764    0.059825   -0.081186   -0.060405
   11.000000    0.120829    0.188325    0.136767    0.076655   -0.087156   -0.073037
   11.100000    0.109902    0.239246    0.099252    0.091765   -0.090789   -0.063399
   11.200000    0.193933    0.630586    0.294865    0.307426   -0.157112   -0.111021
   11.500000    0.203936    0.471064    0.149682    0.247621   -0.132501   -0.070450
   12.000000    0.182535    0.354166    0.256393    0.017109   -0.036057    0.033744
   12.500000    0.330248    0.500600    0.399117    0.001259   -0.064456    0.008310
   13.000000    0.552193    0.810451    0.737260    0.026788   -0.090440   -0.032975
   13.500000    1.076818    0.883481    0.994625   -0.233976   -0.069953    0.081101
   14.000000    0.826464    0.559620    0.868141   -0.106836    0.098971    0.053335
   14.500000    0.836534    0.579908    0.845942   -0.110617    0.115631    0.075261
   15.000000    0.749437    0.652808    0.807425   -0.011408    0.079208    0.024251
   15.500000    0.682823    0.673006    0.748506    0.038898    0.021446    0.009361
   16.000000    0.731602    0.718651    0.675195    0.042554    0.028914   -0.012664
   16.500000    0.801484    0.685078    0.651280    0.023851    0.037996   -0.023177
   17.000000    0.805954    0.673639    0.746037   -0.039532    0.063018   -0.018265
   17.500000    0.830691    0.765782    0.821033   -0.004257    0.045853   -0.008037
   18.000000    0.750991    0.770981    0.761494    0.002280    0.024740   -0.008244
   18.500000    0.781144    0.872123    0.755159    0.055327    0.014127    0.026711
   19.000000    0.842567    0.869686    0.819163    0.027161    0.007365    0.012644
   19.500000    0.976817    0.870707    0.898721    0.030731    0.046994    0.021202
   20.000000    1.051051    0.915367    0.929639    0.082378    0.020500   -0.010475
   20.500000    1.077185    0.936878    1.093214    0.015347    0.062987   -0.048998
   21.000000    1.133173    0.983223    1.118889    0.026197   -0.037770   -0.029980
   21.500000    1.079925    1.042237    1.117818   -0.009393   -0.078402   -0.012026
   22.000000    1.233140    1.028905    1.183043   -0.000986   -0.064712   -0.042089
   22.500000    1.096322    0.987001    1.007620    0.010505   -0.054709   -0.013230
   23.000000    0.982733    1.051473    0.990767   -0.022830   -0.010616   -0.008781
   23.500000    1.534523    2.042399    2.273786   -0.203154    0.284282   -0.060165
```

Every transition under 30 eV was moved up by the 1.335 eV that brings the gap to HSE06's, with its dipole kept, and ε₁ was found again. That takes the mean static permittivity from 3.71 to 3.18, with principal values from 3.04 to 3.36.

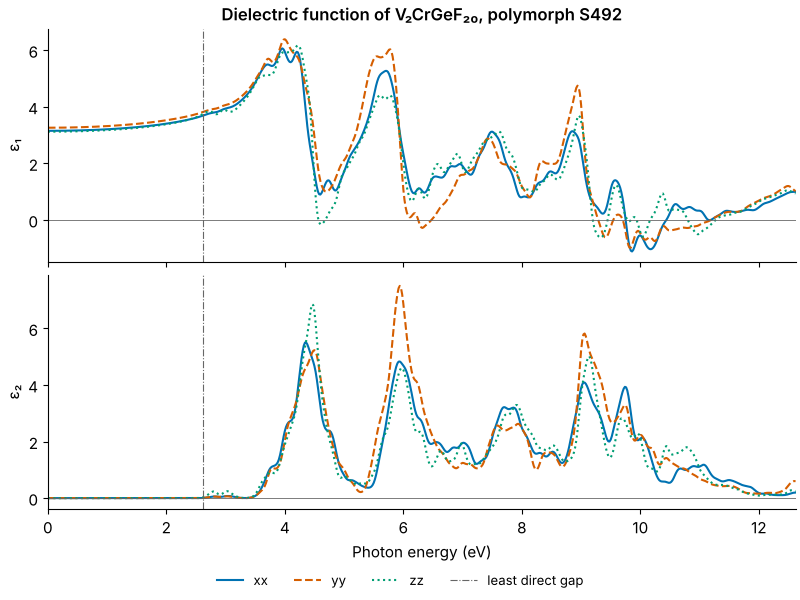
The real (top) and imaginary (bottom) diagonal parts of the dielectric tensor from independent transitions in r²SCAN+rVV10, moved up by 1.34 eV to HSE06's gap, smoothed by 0.05 eV.

The table gives the tensor that results, in the axes above, each value as a mean over 0.02 eV. The complex index is n + ik = √ε, the absorption coefficient is α = 4πk/λ, and the reflectance face on is |(√ε − 1)/(√ε + 1)|². In the table n, k and α are those of the mean of the tensor's diagonal, and R is the mean over its three principal polarisations.

| Energy (eV) | ε₁ xx | ε₁ yy | ε₁ zz | ε₁ xy | ε₁ xz | ε₁ yz | ε₂ xx | ε₂ yy | ε₂ zz | ε₂ xy | ε₂ xz | ε₂ yz | n | k | α (1/µm) | R (%) |
| --- | --- | --- | --- | --- | --- | --- | --- | --- | --- | --- | --- | --- | --- | --- | --- | --- |
| 0.0 | 3.15 | 3.26 | 3.12 | -0.08 | 0.02 | -0.12 | 0.00 | 0.00 | 0.00 | 0.00 | 0.00 | 0.00 | 1.782 | 0.000 | 0.00 | 7.9 |
| 0.5 | 3.16 | 3.27 | 3.13 | -0.09 | 0.02 | -0.12 | 0.00 | 0.00 | 0.00 | 0.00 | 0.00 | 0.00 | 1.786 | 0.000 | 0.00 | 8.0 |
| 1.0 | 3.20 | 3.32 | 3.18 | -0.09 | 0.02 | -0.12 | 0.00 | 0.00 | 0.00 | 0.00 | 0.00 | 0.00 | 1.798 | 0.000 | 0.00 | 8.1 |
| 1.5 | 3.28 | 3.40 | 3.25 | -0.09 | 0.02 | -0.13 | 0.00 | 0.00 | 0.00 | 0.00 | 0.00 | 0.00 | 1.819 | 0.000 | 0.00 | 8.4 |
| 1.7 | 3.32 | 3.44 | 3.30 | -0.10 | 0.02 | -0.13 | 0.00 | 0.00 | 0.00 | 0.00 | 0.00 | 0.00 | 1.831 | 0.000 | 0.00 | 8.6 |
| 1.8 | 3.35 | 3.47 | 3.32 | -0.10 | 0.02 | -0.13 | 0.00 | 0.00 | 0.00 | 0.00 | 0.00 | 0.00 | 1.838 | 0.000 | 0.00 | 8.7 |
| 1.9 | 3.37 | 3.49 | 3.35 | -0.10 | 0.02 | -0.14 | 0.00 | 0.00 | 0.00 | 0.00 | 0.00 | 0.00 | 1.845 | 0.000 | 0.00 | 8.8 |
| 2.0 | 3.40 | 3.52 | 3.38 | -0.10 | 0.03 | -0.14 | 0.00 | 0.00 | 0.00 | 0.00 | 0.00 | 0.00 | 1.854 | 0.000 | 0.00 | 8.9 |
| 2.1 | 3.44 | 3.56 | 3.42 | -0.10 | 0.03 | -0.14 | 0.00 | 0.00 | 0.00 | 0.00 | 0.00 | 0.00 | 1.863 | 0.000 | 0.00 | 9.1 |
| 2.2 | 3.47 | 3.59 | 3.46 | -0.11 | 0.03 | -0.14 | 0.00 | 0.00 | 0.00 | 0.00 | 0.00 | 0.00 | 1.873 | 0.000 | 0.00 | 9.2 |
| 2.3 | 3.51 | 3.64 | 3.50 | -0.11 | 0.03 | -0.15 | 0.00 | 0.00 | 0.00 | 0.00 | 0.00 | 0.00 | 1.884 | 0.000 | 0.00 | 9.4 |
| 2.4 | 3.56 | 3.68 | 3.56 | -0.11 | 0.03 | -0.15 | 0.00 | 0.00 | 0.00 | 0.00 | 0.00 | 0.00 | 1.897 | 0.000 | 0.00 | 9.6 |
| 2.5 | 3.61 | 3.74 | 3.62 | -0.12 | 0.03 | -0.15 | 0.00 | 0.00 | 0.00 | 0.00 | 0.00 | 0.00 | 1.912 | 0.000 | 0.00 | 9.8 |
| 2.6 | 3.67 | 3.80 | 3.72 | -0.12 | 0.04 | -0.16 | 0.00 | 0.00 | 0.00 | 0.00 | 0.00 | 0.00 | 1.932 | 0.000 | 0.00 | 10.1 |
| 2.7 | 3.75 | 3.87 | 3.84 | -0.14 | 0.04 | -0.18 | 0.04 | 0.05 | 0.13 | 0.00 | -0.01 | -0.01 | 1.955 | 0.018 | 0.50 | 10.4 |
| 2.8 | 3.81 | 3.95 | 3.82 | -0.13 | 0.07 | -0.19 | 0.07 | 0.07 | 0.41 | -0.02 | 0.01 | -0.05 | 1.965 | 0.046 | 1.31 | 10.6 |
| 2.9 | 3.85 | 3.99 | 3.80 | -0.13 | 0.05 | -0.15 | 0.03 | 0.02 | 0.07 | -0.01 | 0.03 | -0.01 | 1.970 | 0.010 | 0.29 | 10.7 |
| 3.0 | 3.95 | 4.06 | 3.99 | -0.15 | 0.09 | -0.18 | 0.08 | 0.07 | 0.32 | -0.05 | 0.09 | -0.07 | 2.001 | 0.039 | 1.20 | 11.1 |
| 3.1 | 3.99 | 4.13 | 3.83 | -0.13 | -0.06 | -0.12 | 0.07 | 0.05 | 0.17 | -0.03 | 0.03 | 0.00 | 1.995 | 0.025 | 0.78 | 11.0 |
| 3.2 | 4.11 | 4.24 | 3.97 | -0.12 | 0.03 | -0.16 | 0.01 | 0.00 | 0.03 | 0.00 | 0.01 | 0.00 | 2.027 | 0.003 | 0.11 | 11.5 |
| 3.3 | 4.28 | 4.42 | 4.18 | -0.14 | 0.03 | -0.17 | 0.00 | 0.00 | 0.00 | 0.00 | 0.00 | 0.00 | 2.072 | 0.000 | 0.00 | 12.2 |
| 3.4 | 4.52 | 4.64 | 4.44 | -0.18 | 0.06 | -0.19 | 0.00 | 0.00 | 0.00 | 0.00 | 0.00 | 0.00 | 2.128 | 0.000 | 0.01 | 13.0 |
| 3.5 | 4.82 | 4.93 | 4.79 | -0.21 | 0.05 | -0.19 | 0.07 | 0.05 | 0.11 | -0.04 | 0.05 | -0.03 | 2.202 | 0.017 | 0.61 | 14.1 |
| 3.6 | 5.24 | 5.21 | 5.07 | -0.17 | 0.13 | -0.22 | 0.36 | 0.34 | 0.77 | -0.22 | -0.11 | -0.02 | 2.278 | 0.107 | 3.90 | 15.3 |
| 3.7 | 5.63 | 5.83 | 5.18 | -0.20 | 0.06 | -0.12 | 0.65 | 0.41 | 0.73 | -0.13 | 0.20 | -0.08 | 2.359 | 0.127 | 4.78 | 16.5 |
| 3.8 | 5.37 | 5.27 | 4.99 | -0.17 | 0.10 | -0.22 | 1.02 | 0.93 | 0.88 | -0.31 | 0.26 | -0.07 | 2.292 | 0.206 | 7.93 | 15.7 |
| 3.9 | 5.73 | 5.81 | 5.82 | 0.21 | -0.15 | -0.36 | 1.02 | 1.19 | 1.13 | -0.10 | 0.31 | -0.12 | 2.416 | 0.230 | 9.09 | 17.6 |
| 4.0 | 5.96 | 6.64 | 5.65 | 0.11 | -0.08 | 0.03 | 2.55 | 2.09 | 2.08 | 0.22 | 0.02 | -0.27 | 2.507 | 0.446 | 18.10 | 19.8 |
| 4.1 | 5.41 | 6.07 | 6.01 | 0.17 | -0.26 | 0.07 | 2.88 | 2.72 | 2.58 | 0.56 | 0.15 | -0.22 | 2.476 | 0.550 | 22.86 | 20.1 |
| 4.2 | 6.61 | 5.89 | 6.37 | -0.33 | -0.79 | 0.67 | 3.07 | 3.11 | 2.57 | 0.30 | 0.07 | 0.29 | 2.572 | 0.567 | 24.12 | 21.3 |
| 4.3 | 5.35 | 5.25 | 5.88 | -0.42 | -0.22 | -0.17 | 5.37 | 4.49 | 5.03 | 0.53 | -0.34 | 0.49 | 2.540 | 0.977 | 42.57 | 24.8 |
| 4.4 | 2.80 | 4.56 | 4.73 | -1.18 | -0.61 | -0.56 | 4.96 | 4.28 | 5.32 | -0.32 | -0.39 | 0.62 | 2.274 | 1.068 | 47.61 | 24.0 |
| 4.5 | 1.95 | 3.33 | 0.35 | -0.99 | 0.09 | 0.36 | 4.43 | 5.02 | 6.56 | -0.40 | -1.26 | -0.05 | 1.941 | 1.375 | 62.73 | 26.7 |
| 4.6 | 0.76 | 1.24 | -0.41 | -0.02 | 0.90 | -0.94 | 2.69 | 3.82 | 3.37 | -0.41 | -0.09 | 0.40 | 1.390 | 1.185 | 55.24 | 23.3 |
| 4.7 | 1.45 | 1.06 | 0.00 | 0.00 | 0.10 | -0.58 | 2.04 | 2.74 | 2.29 | 0.24 | 0.13 | -0.12 | 1.292 | 0.912 | 43.44 | 16.8 |
| 4.8 | 1.14 | 1.25 | 0.38 | -0.16 | 0.65 | -0.38 | 2.40 | 1.90 | 1.96 | -0.40 | 0.21 | -0.03 | 1.266 | 0.824 | 40.08 | 14.6 |
| 4.9 | 1.20 | 1.85 | 0.93 | -0.04 | 0.09 | -0.54 | 1.12 | 1.26 | 0.55 | 0.10 | 0.18 | -0.08 | 1.218 | 0.402 | 19.95 | 4.9 |
| 5.0 | 1.69 | 2.14 | 1.92 | -0.10 | 0.28 | -0.68 | 0.97 | 1.24 | 1.09 | -0.65 | 0.62 | -0.65 | 1.437 | 0.383 | 19.39 | 5.6 |
| 5.1 | 2.45 | 2.70 | 2.28 | 0.04 | -0.05 | -0.04 | 0.77 | 0.61 | 0.57 | -0.10 | 0.00 | -0.15 | 1.588 | 0.205 | 10.59 | 5.8 |
| 5.2 | 2.62 | 2.95 | 2.33 | 0.05 | -0.16 | -0.39 | 0.48 | 0.23 | 0.22 | -0.04 | 0.01 | 0.03 | 1.626 | 0.095 | 5.00 | 5.8 |
| 5.3 | 2.99 | 3.93 | 2.85 | -0.04 | 0.12 | -0.51 | 0.35 | 0.18 | 0.70 | 0.07 | -0.11 | 0.09 | 1.809 | 0.114 | 6.12 | 8.5 |
| 5.4 | 3.51 | 5.16 | 3.54 | -0.37 | 0.25 | -0.67 | 0.23 | 0.48 | 0.34 | -0.06 | 0.06 | -0.08 | 2.020 | 0.087 | 4.75 | 11.2 |
| 5.5 | 4.33 | 5.81 | 3.87 | -0.35 | 0.20 | -0.73 | 0.37 | 1.75 | 1.06 | 0.04 | 0.05 | -0.34 | 2.175 | 0.244 | 13.60 | 14.0 |
| 5.6 | 5.33 | 5.60 | 4.65 | -0.05 | 0.16 | -0.22 | 1.54 | 2.62 | 1.70 | 0.05 | 0.44 | 0.24 | 2.317 | 0.421 | 23.92 | 17.1 |
| 5.7 | 5.29 | 5.70 | 4.00 | -0.69 | -0.55 | -1.73 | 2.53 | 4.07 | 2.20 | -0.39 | 0.19 | 0.53 | 2.323 | 0.631 | 36.46 | 19.3 |
| 5.8 | 4.92 | 6.93 | 4.89 | -1.16 | 0.04 | -3.03 | 4.13 | 5.06 | 3.47 | -0.09 | -0.76 | -1.15 | 2.508 | 0.842 | 49.48 | 22.4 |
| 5.9 | 3.68 | 4.83 | 3.85 | -1.08 | 0.80 | -1.98 | 5.08 | 7.13 | 4.07 | -1.05 | 0.13 | -2.54 | 2.338 | 1.160 | 69.38 | 23.7 |
| 6.0 | 2.27 | 0.04 | 1.62 | 0.34 | -0.09 | 0.40 | 4.59 | 7.47 | 5.11 | -2.03 | 1.31 | -3.77 | 1.895 | 1.510 | 91.85 | 25.2 |
| 6.1 | 1.13 | -0.15 | 0.72 | 0.57 | -0.54 | 1.21 | 4.16 | 4.85 | 3.60 | -0.76 | 0.16 | -2.01 | 1.551 | 1.355 | 83.78 | 24.2 |
| 6.2 | 0.63 | 0.40 | 0.86 | 0.71 | -0.22 | 1.32 | 2.74 | 4.16 | 2.14 | -0.87 | 0.20 | -1.37 | 1.362 | 1.106 | 69.52 | 19.7 |
| 6.3 | 1.15 | -0.65 | 1.21 | 0.68 | -0.34 | 1.47 | 3.20 | 3.44 | 2.79 | -0.35 | -0.18 | -0.97 | 1.372 | 1.146 | 73.19 | 22.8 |
| 6.4 | 0.89 | -0.18 | 0.61 | 0.76 | 0.04 | 1.25 | 2.12 | 2.75 | 1.51 | -0.47 | 0.18 | -0.49 | 1.142 | 0.931 | 60.39 | 18.2 |
| 6.5 | 1.54 | 0.17 | 1.74 | 0.49 | -0.24 | 1.15 | 1.98 | 2.13 | 1.07 | -0.04 | -0.17 | -0.38 | 1.271 | 0.680 | 44.80 | 14.8 |
| 6.6 | 1.52 | 0.45 | 2.13 | 0.35 | 0.01 | 1.12 | 1.94 | 1.54 | 1.65 | -0.30 | -0.09 | -0.02 | 1.334 | 0.642 | 42.92 | 13.3 |
| 6.7 | 1.47 | 0.54 | 1.44 | 0.69 | 0.13 | 0.80 | 1.50 | 1.54 | 1.23 | 0.04 | 0.01 | 0.43 | 1.220 | 0.584 | 39.63 | 11.4 |
| 6.8 | 1.94 | 0.88 | 1.99 | 0.35 | 0.12 | 0.46 | 1.82 | 1.19 | 1.50 | 0.43 | 0.11 | 0.32 | 1.379 | 0.545 | 37.59 | 8.2 |
| 6.9 | 1.64 | 1.27 | 2.32 | -0.11 | -0.18 | 0.39 | 1.51 | 0.82 | 1.37 | 0.18 | -0.20 | 0.11 | 1.392 | 0.444 | 31.02 | 6.2 |
| 7.0 | 1.90 | 1.48 | 1.43 | -0.31 | 0.06 | 0.09 | 2.14 | 1.51 | 2.20 | -0.24 | -0.08 | -0.02 | 1.437 | 0.679 | 48.18 | 10.2 |
| 7.1 | 1.72 | 1.84 | 1.76 | 0.50 | 0.15 | 0.64 | 2.11 | 1.31 | 1.14 | -0.35 | -0.11 | 0.28 | 1.433 | 0.529 | 38.09 | 8.3 |
| 7.2 | 1.67 | 1.71 | 2.21 | 0.17 | 0.04 | 0.35 | 1.09 | 0.96 | 1.25 | -0.09 | -0.23 | 0.23 | 1.419 | 0.388 | 28.34 | 5.5 |
| 7.3 | 2.38 | 2.18 | 2.50 | 0.26 | 0.06 | 0.11 | 1.44 | 1.27 | 1.22 | -0.05 | 0.12 | 0.52 | 1.588 | 0.413 | 30.57 | 7.6 |
| 7.4 | 2.74 | 3.23 | 2.74 | 0.19 | 0.30 | -0.23 | 1.34 | 1.61 | 1.57 | 0.15 | 0.04 | 0.12 | 1.757 | 0.429 | 32.16 | 9.7 |
| 7.5 | 3.37 | 3.02 | 3.01 | 0.55 | 0.17 | 0.25 | 2.01 | 2.15 | 1.78 | -0.06 | 0.25 | -0.22 | 1.849 | 0.535 | 40.66 | 12.2 |
| 7.6 | 2.95 | 2.14 | 3.16 | 0.49 | -0.29 | 0.34 | 2.65 | 2.57 | 2.13 | -0.53 | 0.60 | -0.30 | 1.793 | 0.683 | 52.59 | 14.1 |
| 7.7 | 2.12 | 2.02 | 2.81 | 0.56 | -0.63 | 0.40 | 3.52 | 2.43 | 3.61 | 0.32 | -0.03 | 0.44 | 1.768 | 0.901 | 70.28 | 16.7 |
| 7.8 | 1.92 | 1.98 | 2.60 | 0.61 | -0.37 | 0.50 | 3.14 | 2.68 | 2.77 | 0.60 | -0.45 | 0.16 | 1.696 | 0.844 | 66.73 | 15.3 |
| 7.9 | 1.34 | 2.04 | 1.96 | 0.39 | 0.41 | 0.06 | 3.14 | 2.28 | 3.15 | 0.39 | -0.29 | 0.60 | 1.603 | 0.891 | 71.32 | 15.4 |
| 8.0 | 0.95 | 1.06 | 0.95 | -0.03 | 0.29 | -0.14 | 2.29 | 2.66 | 2.62 | 0.79 | 0.29 | 0.52 | 1.360 | 0.928 | 75.27 | 15.1 |
| 8.1 | 0.64 | 0.91 | 1.06 | -0.37 | -0.41 | -0.19 | 2.04 | 2.21 | 2.57 | 0.41 | 0.30 | 0.16 | 1.286 | 0.884 | 72.61 | 14.7 |
| 8.2 | 0.81 | 0.91 | 0.78 | -0.32 | -0.23 | -0.24 | 1.56 | 0.98 | 2.49 | 0.23 | -0.43 | 0.40 | 1.163 | 0.721 | 59.89 | 10.9 |
| 8.3 | 1.24 | 2.18 | 1.35 | -0.27 | 0.09 | -0.44 | 1.74 | 1.02 | 1.76 | 0.47 | -0.23 | 0.51 | 1.375 | 0.548 | 46.13 | 9.2 |
| 8.4 | 1.35 | 1.78 | 1.32 | -0.38 | 0.27 | -0.24 | 1.31 | 1.42 | 1.51 | 0.26 | -0.13 | -0.07 | 1.328 | 0.531 | 45.22 | 7.5 |
| 8.5 | 1.81 | 1.94 | 1.70 | -0.38 | 0.05 | -0.11 | 1.85 | 1.51 | 1.88 | -0.17 | 0.06 | 0.14 | 1.472 | 0.593 | 51.05 | 9.0 |
| 8.6 | 1.53 | 1.87 | 1.40 | -0.17 | 0.22 | -0.39 | 1.51 | 1.37 | 1.74 | 0.13 | -0.04 | 0.20 | 1.382 | 0.557 | 48.51 | 8.2 |
| 8.7 | 2.27 | 2.69 | 1.69 | -0.31 | 0.19 | -0.31 | 1.22 | 1.09 | 1.30 | 0.34 | 0.04 | 0.07 | 1.540 | 0.392 | 34.53 | 7.3 |
| 8.8 | 3.09 | 3.61 | 2.24 | -0.50 | 0.23 | -0.19 | 1.80 | 1.57 | 1.36 | 0.37 | 0.09 | 0.03 | 1.782 | 0.442 | 39.47 | 10.4 |
| 8.9 | 3.05 | 4.58 | 3.02 | -1.63 | 0.01 | -1.05 | 3.07 | 2.44 | 1.51 | -0.27 | 0.31 | 0.01 | 1.976 | 0.592 | 53.44 | 14.8 |
| 9.0 | 3.02 | 5.07 | 3.95 | -0.81 | -0.08 | -1.07 | 4.80 | 6.59 | 4.61 | -0.77 | 0.18 | -0.76 | 2.311 | 1.154 | 105.28 | 24.6 |
| 9.1 | 1.24 | 1.09 | 2.68 | -0.42 | -0.42 | 0.30 | 4.21 | 5.74 | 5.23 | -1.13 | 0.52 | -1.19 | 1.870 | 1.353 | 124.76 | 25.6 |
| 9.2 | 0.54 | 0.64 | -1.09 | 0.42 | 0.45 | -0.07 | 3.57 | 5.21 | 4.66 | -1.34 | -0.68 | -0.20 | 1.501 | 1.491 | 139.06 | 28.5 |
| 9.3 | 0.46 | 0.01 | -0.76 | -0.12 | -0.09 | -0.13 | 3.09 | 4.32 | 3.21 | -0.18 | 0.54 | -0.54 | 1.313 | 1.349 | 127.15 | 26.9 |
| 9.4 | 0.11 | -0.98 | -0.53 | 0.38 | -0.22 | 0.20 | 2.29 | 3.41 | 1.91 | -1.47 | -0.13 | -0.37 | 1.027 | 1.234 | 117.57 | 25.8 |
| 9.5 | 1.29 | -0.17 | 0.70 | 0.79 | -0.15 | 0.25 | 1.67 | 2.56 | 1.07 | -0.72 | 0.25 | -0.50 | 1.112 | 0.793 | 76.32 | 13.5 |
| 9.6 | 1.28 | 0.16 | 1.51 | 0.66 | -0.54 | 0.25 | 2.89 | 2.75 | 2.18 | -0.40 | 0.02 | -0.30 | 1.372 | 0.950 | 92.39 | 17.2 |
| 9.7 | 0.80 | 0.15 | 0.34 | 0.64 | -0.33 | -0.17 | 3.65 | 2.77 | 2.51 | -0.02 | -0.33 | -0.27 | 1.310 | 1.136 | 111.64 | 21.7 |
| 9.8 | -1.07 | -1.51 | -0.28 | 0.70 | -0.08 | 0.62 | 3.88 | 2.98 | 2.38 | -0.02 | -0.24 | -0.58 | 1.066 | 1.446 | 143.62 | 32.1 |
| 9.9 | -0.96 | -0.53 | 0.31 | 0.31 | 0.36 | 0.13 | 2.10 | 1.71 | 2.12 | -0.12 | -0.32 | -0.07 | 0.901 | 1.097 | 110.12 | 25.5 |
| 10.0 | -0.26 | -0.33 | -0.45 | 0.52 | -0.04 | -0.14 | 2.16 | 2.42 | 2.39 | -0.24 | 0.27 | -0.27 | 1.001 | 1.162 | 117.74 | 25.3 |
| 10.1 | -0.87 | -0.75 | -0.35 | 0.59 | -0.14 | 0.20 | 2.05 | 2.15 | 1.08 | 0.02 | -0.17 | -0.80 | 0.782 | 1.126 | 115.22 | 31.1 |
| 10.2 | -1.09 | -0.60 | 0.12 | 0.42 | 0.18 | 0.46 | 1.27 | 2.24 | 1.25 | -0.33 | 0.09 | -1.10 | 0.757 | 1.048 | 108.33 | 26.9 |
| 10.3 | -0.62 | -0.60 | 0.57 | 0.56 | 0.11 | 0.89 | 0.54 | 1.02 | 0.84 | 0.03 | 0.10 | -0.35 | 0.553 | 0.722 | 75.41 | 30.2 |
| 10.4 | -0.03 | 0.03 | 1.59 | 0.66 | 0.34 | 1.29 | 0.63 | 1.49 | 1.95 | 0.37 | 0.34 | 0.32 | 0.997 | 0.682 | 71.84 | 24.0 |
| 10.5 | 0.25 | -0.34 | 0.36 | 0.29 | -0.16 | 0.53 | 0.45 | 1.10 | 1.13 | 0.21 | 0.15 | 0.08 | 0.702 | 0.637 | 67.83 | 18.2 |
| 10.6 | 0.80 | -0.29 | 0.49 | 0.23 | -0.34 | 0.49 | 1.01 | 1.22 | 1.69 | 0.14 | -0.01 | 0.25 | 0.918 | 0.711 | 76.44 | 17.0 |
| 10.7 | 0.44 | -0.23 | 0.40 | 0.37 | -0.04 | 0.50 | 1.18 | 1.10 | 1.70 | 0.32 | -0.05 | 0.38 | 0.879 | 0.755 | 81.92 | 20.9 |
| 10.8 | 0.48 | -0.35 | -0.17 | 0.30 | -0.11 | 0.33 | 0.96 | 1.00 | 1.85 | 0.39 | 0.17 | 0.71 | 0.793 | 0.801 | 87.69 | 26.9 |
| 10.9 | 0.37 | -0.19 | -0.35 | 0.19 | -0.17 | -0.09 | 1.21 | 0.87 | 1.57 | 0.45 | 0.08 | 0.67 | 0.761 | 0.797 | 88.04 | 26.3 |
| 11.0 | 0.33 | -0.22 | -0.63 | 0.08 | -0.25 | -0.40 | 0.92 | 0.65 | 0.94 | 0.31 | -0.06 | 0.33 | 0.584 | 0.717 | 79.94 | 26.3 |
| 11.1 | 0.04 | -0.10 | -0.39 | -0.07 | -0.12 | -0.35 | 1.26 | 0.64 | 0.79 | 0.43 | -0.19 | 0.16 | 0.616 | 0.727 | 81.79 | 23.5 |
| 11.2 | -0.02 | 0.02 | -0.13 | -0.15 | -0.06 | -0.26 | 0.80 | 0.48 | 0.57 | 0.22 | -0.19 | -0.02 | 0.534 | 0.575 | 65.32 | 21.8 |
| 11.3 | 0.12 | 0.12 | 0.07 | -0.17 | 0.00 | -0.20 | 0.69 | 0.44 | 0.45 | 0.17 | -0.11 | -0.05 | 0.564 | 0.466 | 53.35 | 17.1 |
| 11.4 | 0.31 | 0.25 | 0.15 | -0.11 | 0.00 | -0.16 | 0.54 | 0.41 | 0.45 | 0.02 | 0.01 | -0.14 | 0.616 | 0.379 | 43.77 | 12.8 |
| 11.5 | 0.34 | 0.31 | 0.18 | -0.04 | -0.08 | -0.09 | 0.69 | 0.45 | 0.44 | 0.04 | -0.01 | -0.16 | 0.662 | 0.398 | 46.41 | 10.5 |
| 11.6 | 0.29 | 0.26 | 0.27 | -0.03 | -0.10 | 0.05 | 0.63 | 0.40 | 0.31 | -0.03 | -0.10 | -0.17 | 0.633 | 0.353 | 41.51 | 9.7 |
| 11.7 | 0.32 | 0.27 | 0.26 | 0.07 | -0.05 | 0.07 | 0.47 | 0.29 | 0.26 | -0.03 | -0.07 | -0.11 | 0.605 | 0.284 | 33.68 | 9.4 |
| 11.8 | 0.36 | 0.47 | 0.43 | 0.09 | -0.07 | 0.03 | 0.41 | 0.16 | 0.16 | 0.04 | -0.13 | -0.05 | 0.672 | 0.178 | 21.34 | 5.4 |
| 11.9 | 0.31 | 0.57 | 0.52 | 0.05 | 0.04 | 0.03 | 0.35 | 0.17 | 0.12 | 0.06 | -0.13 | -0.06 | 0.700 | 0.152 | 18.35 | 4.2 |
| 12.0 | 0.44 | 0.68 | 0.64 | 0.07 | 0.03 | 0.00 | 0.17 | 0.16 | 0.08 | 0.04 | -0.06 | -0.04 | 0.774 | 0.088 | 10.69 | 2.2 |
| 12.1 | 0.64 | 0.80 | 0.76 | 0.09 | -0.03 | -0.01 | 0.18 | 0.18 | 0.12 | 0.07 | -0.08 | -0.07 | 0.861 | 0.094 | 11.51 | 1.0 |
| 12.2 | 0.65 | 0.85 | 0.81 | 0.08 | 0.02 | 0.00 | 0.12 | 0.19 | 0.12 | 0.06 | -0.06 | -0.08 | 0.882 | 0.080 | 9.90 | 0.8 |
| 12.3 | 0.77 | 0.97 | 0.90 | 0.11 | 0.00 | -0.01 | 0.11 | 0.17 | 0.12 | 0.07 | -0.06 | -0.08 | 0.941 | 0.070 | 8.78 | 0.4 |
| 12.4 | 0.87 | 1.08 | 0.96 | 0.14 | 0.00 | 0.01 | 0.11 | 0.27 | 0.13 | 0.11 | -0.07 | -0.13 | 0.989 | 0.086 | 10.85 | 0.4 |
| 12.5 | 0.99 | 1.29 | 1.10 | 0.21 | -0.03 | -0.02 | 0.12 | 0.44 | 0.30 | 0.19 | -0.06 | -0.08 | 1.070 | 0.135 | 17.06 | 0.8 |
| 12.6 | 0.99 | 1.00 | 0.89 | 0.03 | 0.03 | 0.01 | 0.20 | 0.61 | 0.21 | 0.30 | -0.11 | -0.17 | 0.996 | 0.171 | 21.88 | 1.2 |
| 13.0 | 1.08 | 0.93 | 1.22 | -0.18 | 0.09 | 0.11 | 0.20 | 0.39 | 0.13 | 0.20 | -0.06 | -0.13 | 1.045 | 0.115 | 15.09 | 1.0 |
| 13.5 | 1.40 | 1.23 | 1.45 | -0.08 | 0.02 | 0.08 | 0.29 | 0.43 | 0.38 | 0.02 | 0.00 | -0.08 | 1.175 | 0.156 | 21.31 | 1.2 |
| 14.0 | 1.58 | 1.34 | 1.59 | -0.08 | 0.03 | 0.08 | 0.39 | 0.52 | 0.46 | 0.01 | 0.00 | -0.09 | 1.240 | 0.184 | 26.17 | 1.9 |
| 14.5 | 1.74 | 1.24 | 1.65 | -0.21 | 0.09 | 0.18 | 0.66 | 0.62 | 0.77 | -0.05 | 0.03 | 0.00 | 1.270 | 0.268 | 39.38 | 3.0 |
| 15.0 | 1.27 | 1.05 | 1.31 | 0.03 | 0.05 | 0.17 | 1.10 | 0.72 | 0.82 | -0.30 | 0.13 | -0.05 | 1.164 | 0.378 | 57.48 | 3.7 |
| 15.5 | 1.37 | 1.21 | 1.32 | 0.02 | 0.02 | 0.13 | 0.93 | 0.64 | 0.86 | -0.12 | 0.09 | 0.11 | 1.191 | 0.341 | 53.50 | 3.1 |
| 16.0 | 1.20 | 1.26 | 1.22 | 0.11 | -0.08 | 0.04 | 0.80 | 0.53 | 0.84 | -0.09 | 0.02 | 0.10 | 1.151 | 0.314 | 50.91 | 2.7 |
| 16.5 | 1.17 | 1.27 | 1.13 | 0.09 | -0.05 | 0.00 | 0.67 | 0.64 | 0.73 | -0.01 | -0.01 | 0.04 | 1.131 | 0.300 | 50.18 | 2.4 |
| 17.0 | 1.30 | 1.28 | 1.21 | 0.04 | -0.03 | 0.02 | 0.71 | 0.69 | 0.64 | 0.06 | -0.03 | 0.00 | 1.162 | 0.291 | 50.20 | 2.3 |
| 17.5 | 1.31 | 1.24 | 1.28 | 0.02 | -0.03 | 0.05 | 0.77 | 0.76 | 0.67 | 0.03 | 0.00 | 0.03 | 1.172 | 0.313 | 55.51 | 2.7 |
| 18.0 | 1.24 | 1.24 | 1.35 | 0.01 | 0.01 | 0.03 | 0.77 | 0.63 | 0.69 | -0.01 | -0.01 | 0.06 | 1.168 | 0.299 | 54.63 | 2.5 |
| 18.5 | 1.25 | 1.30 | 1.31 | 0.04 | 0.01 | 0.00 | 0.79 | 0.71 | 0.78 | -0.03 | -0.02 | 0.06 | 1.178 | 0.322 | 60.40 | 2.8 |
| 19.0 | 1.21 | 1.32 | 1.27 | 0.03 | 0.01 | -0.02 | 0.83 | 0.81 | 0.85 | 0.02 | -0.01 | 0.04 | 1.177 | 0.352 | 67.79 | 3.2 |
| 19.5 | 1.23 | 1.31 | 1.26 | 0.07 | 0.00 | -0.01 | 0.76 | 0.84 | 0.74 | 0.00 | 0.01 | 0.00 | 1.174 | 0.332 | 65.59 | 2.9 |
| 20.0 | 1.31 | 1.25 | 1.35 | 0.01 | 0.00 | 0.01 | 0.81 | 0.82 | 0.77 | 0.00 | 0.02 | -0.01 | 1.190 | 0.336 | 68.12 | 3.0 |
| 20.5 | 1.31 | 1.24 | 1.33 | 0.02 | 0.00 | 0.02 | 0.89 | 0.84 | 0.87 | 0.03 | 0.01 | 0.03 | 1.194 | 0.364 | 75.53 | 3.4 |
| 21.0 | 1.30 | 1.25 | 1.34 | 0.05 | -0.03 | -0.04 | 0.93 | 0.91 | 0.87 | -0.01 | -0.01 | 0.05 | 1.199 | 0.376 | 80.05 | 3.7 |
| 21.5 | 1.26 | 1.21 | 1.36 | -0.02 | -0.03 | -0.01 | 1.00 | 0.92 | 0.99 | 0.04 | -0.04 | 0.05 | 1.200 | 0.404 | 88.08 | 4.1 |
| 22.0 | 1.21 | 1.22 | 1.28 | 0.00 | -0.01 | -0.10 | 1.08 | 0.96 | 1.14 | 0.01 | -0.05 | 0.01 | 1.198 | 0.444 | 98.90 | 4.7 |
| 22.5 | 1.07 | 1.16 | 1.08 | 0.00 | 0.01 | -0.04 | 1.08 | 1.00 | 1.08 | 0.05 | -0.04 | -0.07 | 1.146 | 0.458 | 104.46 | 4.8 |
| 23.0 | 1.09 | 1.01 | 1.01 | -0.01 | 0.01 | 0.00 | 1.07 | 1.00 | 1.08 | -0.02 | 0.00 | -0.04 | 1.121 | 0.468 | 109.19 | 5.0 |
| 23.5 | 0.86 | 1.07 | 0.94 | -0.04 | 0.02 | 0.04 | 1.22 | 1.01 | 1.11 | -0.02 | -0.02 | -0.07 | 1.101 | 0.504 | 120.13 | 5.7 |
| 24.0 | 0.82 | 1.03 | 0.90 | -0.02 | 0.05 | 0.10 | 1.07 | 1.10 | 1.08 | 0.03 | 0.02 | -0.09 | 1.080 | 0.501 | 121.96 | 5.7 |
| 24.5 | 0.91 | 1.12 | 1.01 | 0.01 | 0.01 | 0.09 | 1.00 | 1.10 | 1.02 | 0.00 | -0.01 | 0.02 | 1.111 | 0.467 | 115.97 | 5.0 |
| 25.0 | 0.41 | 0.50 | 0.43 | -0.04 | 0.02 | 0.11 | 1.26 | 1.32 | 1.20 | -0.04 | 0.03 | 0.09 | 0.945 | 0.667 | 169.05 | 10.7 |

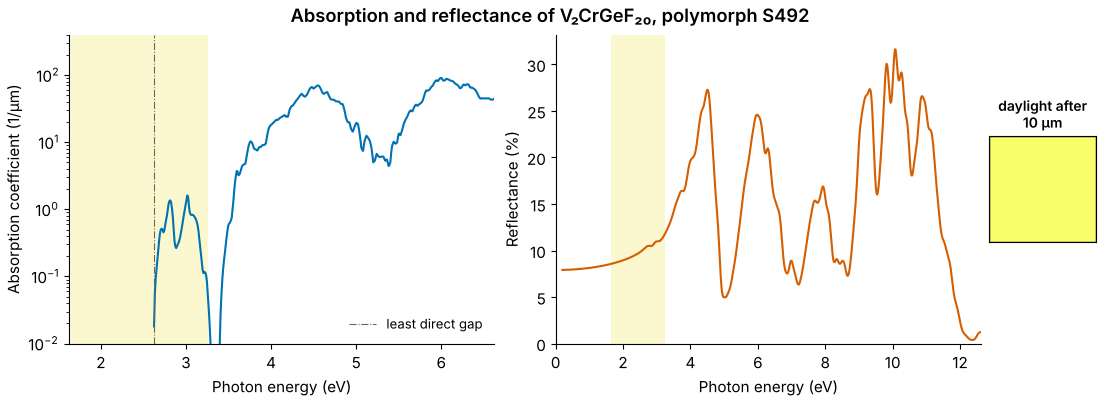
The absorption coefficient of the mean permittivity (left), and the reflectance face on as a mean over polarisations, smoothed by 0.05 eV (middle), moved up by 1.34 eV to HSE06's gap. Yellow marks the visible range. The square is the colour of daylight after 10 µm of the crystal, with no loss to reflection.

Daylight that has passed 10 µm of the crystal has the CIELAB coordinates L* 99, a* -25, b* 71, which is yellow. With no shift it has L* 53, a* 77, b* 91, which is red. Daylight and the eye are the CIE's standards, D65 and the observer of 1931.

These are the most prominent peaks of the mean ε₂ between bands below 13 eV, after smoothing by 0.1 eV. The shares are those of the transitions within 0.25 eV of each, by the shells on which they start and end.

| Energy (eV) | ε₂ | Largest shares |
| --- | --- | --- |
| 4.42 | 5.20 | F p → Cr d 64% and F p → F p 27% |
| 5.96 | 5.10 | F p → V d 63%, F p → F p 22% and F p → Cr d 11% |
| 7.84 | 2.89 | F p → Cr d 36%, F p → V d 29% and F p → F p 27% |
| 9.12 | 4.41 | F p → Cr d 34%, F p → V d 27% and F p → F p 27% |
| 9.72 | 2.99 | F p → V d 57% and F p → F p 23% |

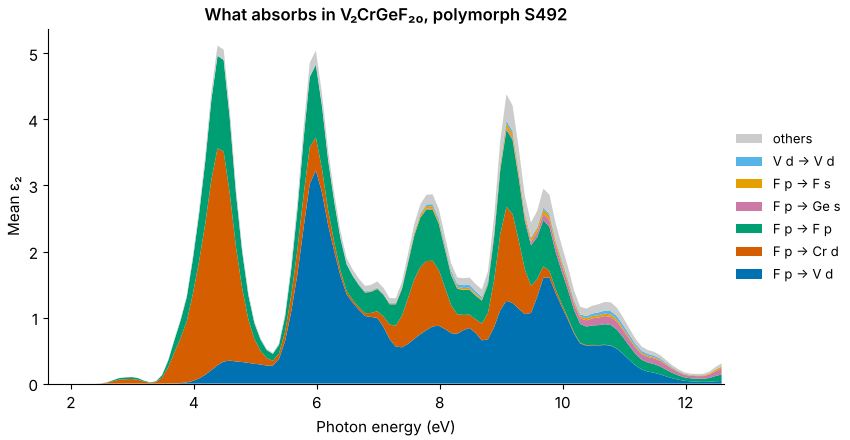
The mean ε₂, moved up by 1.34 eV to HSE06's gap, smoothed by 0.1 eV and split by the shells on which its transitions start and end. The shares are those at the coarser mesh's points, by the states' weights in the atoms' spheres.

#### Energy loss and films

A fast electron loses energy in proportion to −Im(1/ε), which peaks at a plasmon, where ε₁ passes through zero. A peak at which ε₁ stays far from zero comes from transitions between bands, and the main plasmon can lie above the range shown. Local fields, which are left out, move such peaks, and transitions above 30 eV count here only by their static part.

A free-standing film of thickness d passes the share |(1 − r²) e^(iδ) / (1 − r² e^(2iδ))|² of the light, with r = (√ε − 1)/(√ε + 1) and δ = 2π √ε d/λ. The table gives it in %, for the mean permittivity.

| Wavelength (nm) | 50 nm | 200 nm | 1000 nm |
| --- | --- | --- | --- |
| 193 | 8.2 | 0.0 | 0.0 |
| 248 | 36.4 | 2.0 | 0.0 |
| 355 | 59.2 | 52.5 | 38.7 |
| 405 | 62.4 | 81.5 | 36.5 |
| 486 | 69.5 | 68.5 | 96.0 |
| 589 | 76.4 | 80.6 | 75.6 |
| 656 | 79.8 | 94.2 | 73.4 |
| 1064 | 90.9 | 78.1 | 74.3 |
| 1550 | 95.4 | 72.7 | 79.2 |
| 2500 | 98.2 | 81.3 | 73.7 |

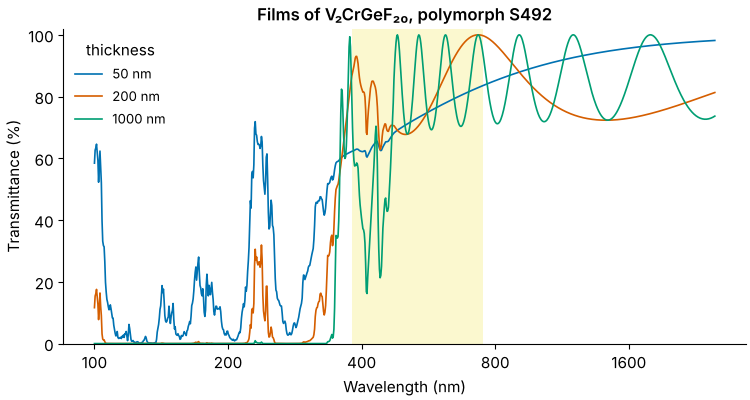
The transmittance of free-standing films of fine grains, with their interference fringes, moved up by 1.34 eV to HSE06's gap. Yellow marks the visible range.

#### Refractive index

Under the gap the principal indices are the roots of the tensor's eigenvalues, and the birefringence is the greatest less the least. The lattice's part, which lowers the index in the infrared, is left out.

| Wavelength (nm) | Least | Middle | Greatest | Mean | Birefringence |
| --- | --- | --- | --- | --- | --- |
| 589 | 1.822 | 1.846 | 1.920 | 1.863 | 0.098 |
| 656 | 1.804 | 1.828 | 1.900 | 1.844 | 0.096 |
| 1064 | 1.765 | 1.788 | 1.857 | 1.803 | 0.092 |
| 1550 | 1.754 | 1.777 | 1.844 | 1.792 | 0.091 |
| 2500 | 1.748 | 1.771 | 1.838 | 1.786 | 0.090 |
| 5000 | 1.745 | 1.769 | 1.835 | 1.783 | 0.090 |

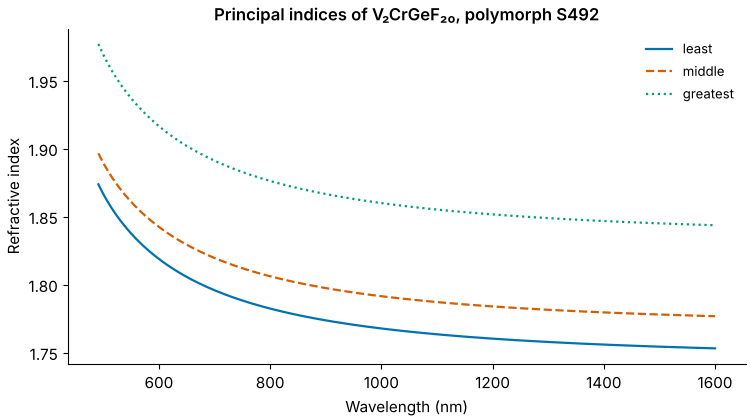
The three principal refractive indices where the crystal doesn't absorb by direct transitions, moved up by 1.34 eV to HSE06's gap. The lattice's part is left out.

Up to 1.97 eV the mean permittivity fits Sellmeier's form n² = 2.0260 + 1.1509 λ²/(λ² − 0.07061), with λ in µm, and misses by 6.8e-05 as a root mean square. From it come the group index, n − λ dn/dλ, and the dispersion of the group velocity, λ³/(2πc²) d²n/dλ². The lattice's part, which turns the dispersion negative in the infrared, is left out.

| Wavelength (nm) | Index | Group index | Dispersion (fs²/mm) |
| --- | --- | --- | --- |
| 656 | 1.845 | 1.991 | 631 |
| 1064 | 1.804 | 1.849 | 276 |
| 1550 | 1.792 | 1.812 | 171 |
| 2500 | 1.786 | 1.794 | 100 |

#### Excitons

The gap is indirect, so this is the exciton between the two band edges, and not the one that light makes directly. The band structure's run gave the edges' curvatures along x, y and z, as inverse masses in units of the free electron's: 0.063, 0.042, 0.010 for holes and 0.273, 0.231, 0.010 for electrons. Their means are 0.038 and 0.171, so the reduced mass is μ = 1/(0.038 + 0.171) = 4.769. With the electronic permittivity ε = 3.18, the hydrogen model binds an exciton by 13.606 eV × μ/ε² = 6430 meV, at a radius of 0.529 Å × ε/μ = 0.4 Å. That radius is under 8 Å, the least at which the model is trusted here, so the number only says that the exciton is tightly bound.

#### As a solar absorber

A film of thickness d with a mirror behind it absorbs the share 1 − exp(−2αd) of each energy in the standard spectrum AM1.5G (ASTM G173, 1000 W/m²), which gives its short-circuit current J. Its dark current is taken as the emission of a perfect absorber with its gap of 2.5552 eV, without spin–orbit coupling, at 300 K: J₀ = 2πq (kT)³ (x² + 2x + 2) exp(−x)/(h³c²) = 3.24e-37 mA/cm², with q the electron's charge and x the gap over kT. So a weak edge lowers the current, and isn't allowed to raise the open-circuit voltage, V = kT ln(J/J₀ + 1)/q. The efficiency is the greatest power on the diode's curve, J × V × the fill factor, over the sunlight's. All the sunlight above the gap would give 5.6 mA/cm² and 11.5%, which is Shockley and Queisser's limit. Defects, reflection and transport are left out.

| Thickness (nm) | J (mA/cm²) | Share of the light above the gap (%) | V (V) | Fill factor | Efficiency (%) |
| --- | --- | --- | --- | --- | --- |
| 50 | 0.39 | 7 | 2.148 | 0.935 | 0.8 |
| 100 | 0.68 | 12 | 2.162 | 0.936 | 1.4 |
| 200 | 1.12 | 20 | 2.175 | 0.936 | 2.3 |
| 500 | 2.00 | 36 | 2.190 | 0.936 | 4.1 |
| 1000 | 2.82 | 51 | 2.199 | 0.937 | 5.8 |
| 2000 | 3.55 | 64 | 2.205 | 0.937 | 7.3 |
| 5000 | 4.13 | 74 | 2.209 | 0.937 | 8.5 |

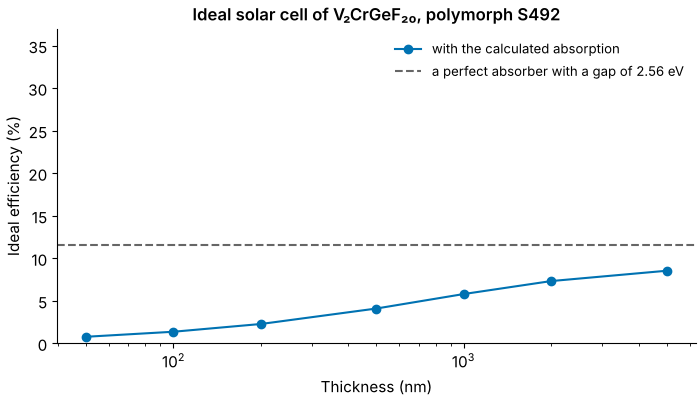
An ideal solar cell's efficiency against the film's thickness, with two passes of the light and a perfect absorber's dark current.

#### Error bars

Each value was found again from the coarser mesh's spectrum, and with the gap raised by its own error bar. Its error bar is the root of the sum of the two changes' squares. That covers the sampling of the Brillouin zone alone. The last column has each value with r²SCAN+rVV10's own gap, and so shows how much it hangs on the functional. Neither covers excitons, local fields or the lattice's motion.

|  | Finer mesh | Coarser mesh | Gap raised by its error bar | ± | With no shift |
| --- | --- | --- | --- | --- | --- |
| Mean electronic permittivity after the shift | 3.177 | 3.173 | 3.174 | 0.004 | 3.712 |
| Least principal permittivity | 3.042 | 3.040 | 3.040 | 0.004 | 3.541 |
| Greatest principal permittivity | 3.363 | 3.357 | 3.360 | 0.007 | 3.954 |
| Mean index at 589 nm | 1.8628 | 1.8617 | 1.8616 | 0.0016 | – |
| Birefringence at 589 nm without local fields | 0.0980 | 0.0972 | 0.0979 | 0.0008 | – |
| Energy at which absorption first reaches 1 per µm (eV) | 2.787 | 2.790 | 2.793 | 0.007 | 1.678 |
| Absorption 0.5 eV above the least direct gap (1/µm) | 0.66 | 0.54 | 0.67 | 0.13 | 0.37 |
| Absorption 1 eV above the least direct gap (1/µm) | 3.22 | 3.41 | 3.30 | 0.21 | 1.97 |
| Ideal solar efficiency of a 500 nm film (%) | 4.10 | 4.10 | 4.02 | 0.08 | 12.97 |
| Ideal solar efficiency of a 2 µm film (%) | 7.33 | 7.23 | 7.20 | 0.16 | 20.35 |
| Solar limit of a perfect absorber with the same gap (%) | 11.53 | 11.53 | 11.37 | 0.16 | 33.24 |
| Reflectance at 589 nm (%) | 9.09 | 9.07 | 9.07 | 0.02 | 14.18 |

The error bar of HSE06's gaps is the 0.0088 eV between its two meshes, and covers the mesh alone.

#### Limits

The least gap is 0.07 eV under the least direct one, and absorption between the two, which needs a phonon, is left out.

The shift rests on HSE06. Another hybrid can give another gap, which the error bars don't cover.

The exciton's radius is too small for the hydrogen model, so its binding is only a rough size.

Local fields differ between the axes, so they can change the birefringence by far more than its error bar here. A self-consistent response to a field includes them, and this spectrum doesn't.

HSE06's gap may not have fully settled, since a run with more cycles gives a slightly different one. The error bars don't cover that.



Further known sources of error: the limited number of empty bands; the electrons' incomplete convergence.

## Carrier masses and polarons of V2CrGeF20 (S492)

The bands are VASP's, in r²SCAN, with a Hubbard U where the polymorph has one.

The values are those of state S492, which stands for the polymorph.

### The bands

The cell, in Å, is the one relaxed in r²SCAN+rVV10, with 24 atoms. Tensors below are in its Cartesian frame, directions in square brackets are the nearest short multiples of its vectors, within 8°, and k-points are fractions of its reciprocal vectors.

```
    4.8057     0.0061     0.0060
   -0.0805     5.2181    -0.0055
   -0.1909    -1.8551    11.5584
```

The density was found in r²SCAN without spin–orbit coupling, in VASP, with plane waves to 500 eV on a 5×5×3 mesh. rVV10, which serves the forces, is left out.

VASP printed these iterations, with the energy, its change and the residuals:

```
       N       E                     dE             d eps       ncg     rms          rms(c)
DAV:   1    -0.191229139838E+03   -0.19123E+03   -0.52811E+00 14768   0.502E+01    0.142E+01
DAV:   2    -0.198425158903E+03   -0.71960E+01   -0.54713E+01 15776   0.766E+01    0.484E+01
DAV:   3    -0.188740926221E+03    0.96842E+01   -0.19747E+01 14568   0.800E+01    0.591E+00
DAV:   4    -0.188185789524E+03    0.55514E+00   -0.15886E+00 16928   0.186E+01    0.382E+00
DAV:   5    -0.188090402673E+03    0.95387E-01   -0.21873E-01 17760   0.553E+00    0.305E+00
DAV:   6    -0.187956502027E+03    0.13390E+00   -0.13679E-01 17264   0.530E+00    0.174E+00
DAV:   7    -0.187917180608E+03    0.39321E-01   -0.37693E-02 17424   0.245E+00    0.143E+00
DAV:   8    -0.187881173123E+03    0.36007E-01   -0.13135E-02 17824   0.219E+00    0.110E+00
DAV:   9    -0.187846236306E+03    0.34937E-01   -0.12829E-02 17696   0.236E+00    0.858E-01
DAV:  10    -0.187831199291E+03    0.15037E-01   -0.13065E-02 17552   0.132E+00    0.704E-01
DAV:  11    -0.187825998799E+03    0.52005E-02   -0.25880E-03 16664   0.520E-01    0.658E-01
DAV:  12    -0.187821787056E+03    0.42117E-02   -0.33964E-04 10432   0.351E-01    0.638E-01
DAV:  13    -0.187786910662E+03    0.34876E-01   -0.30742E-02 17416   0.495E+00    0.446E-01
DAV:  14    -0.187789014458E+03   -0.21038E-02   -0.27451E-02 16160   0.838E-01    0.200E-01
DAV:  15    -0.187787827686E+03    0.11868E-02   -0.23665E-03 14864   0.106E+00    0.220E-01
DAV:  16    -0.187788131817E+03   -0.30413E-03   -0.11706E-03 15880   0.424E-01    0.106E-01
DAV:  17    -0.187787980670E+03    0.15115E-03   -0.17290E-04  7800   0.284E-01    0.687E-02
DAV:  18    -0.187787982270E+03   -0.16002E-05   -0.29820E-04 11704   0.117E-01    0.318E-02
DAV:  19    -0.187787967781E+03    0.14490E-04   -0.25585E-05  5600   0.789E-02    0.287E-02
DAV:  20    -0.187787925456E+03    0.42325E-04   -0.31542E-05  6288   0.153E-01    0.263E-02
DAV:  21    -0.187787930664E+03   -0.52083E-05   -0.10393E-04  6104   0.833E-02    0.242E-02
DAV:  22    -0.187787933036E+03   -0.23721E-05   -0.31953E-05  5472   0.915E-02
   1 F= -.18778793E+03 E0= -.18778793E+03  d E =-.599179E-17
```

Transport needs the bands' slopes within a few kT of each edge, which a uniform mesh smooths over where a valley is narrow. So the levels were found on an 8×8×4 mesh. No band bends sharply enough near an edge to need a finer spacing there. The mesh has 132 distinct k-points. 12 valence and 3 conduction bands come within 1.2 eV of the edges, and BoltzTraP2 fitted each by a Fourier series that reaches 85 Å in real space.

These are the levels in eV that VASP returned at those k-points, beginning with the nearest to either edge. V1 is the highest valence level and C1 the lowest conduction level.

| k | V3 | V2 | V1 | C1 | C2 | C3 |
| --- | --- | --- | --- | --- | --- | --- |
| (0, 0, 0) | −2.1044 | −2.0656 | −2.0469 | −0.7343 | −0.5931 | −0.5475 |
| (0, 0, 0.25) | −2.1040 | −2.0666 | −2.0464 | −0.7341 | −0.5926 | −0.5476 |
| (0.125, 0.375, −0.25) | −2.2818 | −2.0949 | −1.9535 | −0.6397 | −0.5998 | −0.5275 |
| (0, 0, 0.5) | −2.1037 | −2.0680 | −2.0457 | −0.7338 | −0.5922 | −0.5477 |
| (0.125, 0.375, 0.5) | −2.2854 | −2.0935 | −1.9536 | −0.6396 | −0.6004 | −0.5275 |
| (0.125, 0.375, 0) | −2.2824 | −2.0944 | −1.9539 | −0.6398 | −0.6006 | −0.5277 |
| (0.125, 0.375, 0.25) | −2.2859 | −2.0929 | −1.9539 | −0.6397 | −0.6012 | −0.5276 |
| (0, 0.5, 0.5) | −2.2885 | −2.1039 | −1.9550 | −0.6620 | −0.6044 | −0.5014 |
| (0, 0.5, 0.25) | −2.2855 | −2.1051 | −1.9553 | −0.6621 | −0.6050 | −0.5017 |
| (0.25, 0.375, 0) | −2.2732 | −2.0915 | −1.9555 | −0.6054 | −0.5879 | −0.5523 |
| (0.25, 0.375, −0.25) | −2.2718 | −2.0916 | −1.9555 | −0.6053 | −0.5879 | −0.5521 |
| (0, 0.5, 0) | −2.2830 | −2.1062 | −1.9557 | −0.6620 | −0.6056 | −0.5018 |
| (0.25, 0.375, 0.5) | −2.2728 | −2.0915 | −1.9558 | −0.6058 | −0.5877 | −0.5521 |
| (0.25, 0.375, 0.25) | −2.2740 | −2.0909 | −1.9559 | −0.6061 | −0.5877 | −0.5522 |
| (0.5, 0.5, 0.5) | −2.2558 | −2.1024 | −1.9578 | −0.6444 | −0.5989 | −0.4799 |
| (0.5, 0.5, 0.25) | −2.2554 | −2.1036 | −1.9582 | −0.6443 | −0.5987 | −0.4796 |
| (0.5, 0.5, 0) | −2.2547 | −2.1051 | −1.9583 | −0.6444 | −0.5986 | −0.4794 |
| (0, 0.375, 0.25) | −2.2824 | −2.0952 | −1.9588 | −0.6671 | −0.6016 | −0.5130 |
| (0, 0.375, 0.5) | −2.2845 | −2.0947 | −1.9591 | −0.6671 | −0.6007 | −0.5128 |
| (0, 0.375, −0.25) | −2.2810 | −2.0961 | −1.9594 | −0.6671 | −0.6006 | −0.5129 |
| (0, 0.375, 0) | −2.2788 | −2.0966 | −1.9595 | −0.6671 | −0.6016 | −0.5130 |
| (0.375, 0.375, 0) | −2.2594 | −2.0960 | −1.9596 | −0.6271 | −0.5960 | −0.5121 |
| (0.375, 0.375, 0.5) | −2.2596 | −2.0943 | −1.9596 | −0.6271 | −0.5963 | −0.5119 |
| (0.375, 0.375, −0.25) | −2.2596 | −2.0948 | −1.9596 | −0.6271 | −0.5961 | −0.5120 |
| (0.375, 0.375, 0.25) | −2.2591 | −2.0954 | −1.9597 | −0.6271 | −0.5961 | −0.5119 |
| (0.125, 0.5, 0.5) | −2.2842 | −2.0964 | −1.9606 | −0.6347 | −0.6047 | −0.5159 |
| (0.125, 0.5, −0.25) | −2.2807 | −2.0978 | −1.9611 | −0.6347 | −0.6049 | −0.5160 |
| (0.125, 0.5, 0.25) | −2.2838 | −2.0964 | −1.9613 | −0.6348 | −0.6054 | −0.5160 |
| (0.125, 0.5, 0) | −2.2805 | −2.0978 | −1.9616 | −0.6348 | −0.6058 | −0.5161 |
| (0.125, 0.25, 0) | −2.2673 | −2.0807 | −1.9617 | −0.6574 | −0.5923 | −0.5508 |
| (0.125, 0.25, 0.5) | −2.2701 | −2.0798 | −1.9619 | −0.6574 | −0.5925 | −0.5509 |
| (0.125, 0.25, −0.25) | −2.2654 | −2.0815 | −1.9619 | −0.6573 | −0.5919 | −0.5509 |
| (0.125, 0.25, 0.25) | −2.2719 | −2.0792 | −1.9620 | −0.6576 | −0.5929 | −0.5509 |
| (0.375, 0.5, 0.5) | −2.2610 | −2.0952 | −1.9638 | −0.6307 | −0.5938 | −0.4999 |
| (0.375, 0.5, 0.25) | −2.2610 | −2.0960 | −1.9639 | −0.6308 | −0.5938 | −0.4996 |
| (0.375, 0.5, −0.25) | −2.2609 | −2.0956 | −1.9642 | −0.6305 | −0.5937 | −0.4999 |
| (0.375, 0.5, 0) | −2.2606 | −2.0966 | −1.9643 | −0.6308 | −0.5938 | −0.4996 |
| (0.25, 0.25, −0.25) | −2.2518 | −2.0824 | −1.9654 | −0.5972 | −0.5921 | −0.5880 |
| (0.25, 0.25, 0) | −2.2532 | −2.0820 | −1.9656 | −0.5973 | −0.5922 | −0.5879 |
| (0.25, 0.25, 0.25) | −2.2544 | −2.0817 | −1.9659 | −0.5973 | −0.5925 | −0.5883 |
| (0.25, 0.25, 0.5) | −2.2531 | −2.0822 | −1.9659 | −0.5973 | −0.5924 | −0.5885 |
| (0.25, 0.5, −0.25) | −2.2714 | −2.0886 | −1.9686 | −0.6119 | −0.5862 | −0.5358 |
| (0.25, 0.5, 0.5) | −2.2727 | −2.0880 | −1.9687 | −0.6123 | −0.5860 | −0.5357 |
| (0.25, 0.5, 0.25) | −2.2732 | −2.0877 | −1.9690 | −0.6129 | −0.5859 | −0.5358 |
| (0.25, 0.5, 0) | −2.2723 | −2.0886 | −1.9692 | −0.6126 | −0.5863 | −0.5359 |
| (0, 0.125, 0) | −2.1797 | −2.0597 | −2.0103 | −0.7167 | −0.5916 | −0.5470 |
| (0, 0.125, 0.25) | −2.1817 | −2.0586 | −2.0107 | −0.7167 | −0.5917 | −0.5472 |
| (0, 0.125, 0.5) | −2.1812 | −2.0585 | −2.0112 | −0.7167 | −0.5912 | −0.5474 |
| (0, 0.125, −0.25) | −2.1790 | −2.0597 | −2.0110 | −0.7167 | −0.5911 | −0.5471 |
| (0.5, 0.375, 0.5) | −2.2495 | −2.0938 | −1.9716 | −0.6438 | −0.5997 | −0.4907 |
| (0.5, 0.375, 0.25) | −2.2493 | −2.0947 | −1.9717 | −0.6437 | −0.5995 | −0.4906 |
| (0.5, 0.375, −0.25) | −2.2498 | −2.0949 | −1.9719 | −0.6440 | −0.5998 | −0.4908 |
| (0.5, 0.375, 0) | −2.2491 | −2.0961 | −1.9721 | −0.6438 | −0.5996 | −0.4908 |
| (0, 0.25, 0) | −2.2680 | −2.0764 | −1.9743 | −0.6855 | −0.5937 | −0.5358 |
| (0, 0.25, 0.25) | −2.2733 | −2.0752 | −1.9744 | −0.6856 | −0.5941 | −0.5358 |
| (0, 0.25, −0.25) | −2.2693 | −2.0762 | −1.9748 | −0.6856 | −0.5928 | −0.5357 |
| (0, 0.25, 0.5) | −2.2745 | −2.0749 | −1.9750 | −0.6857 | −0.5932 | −0.5357 |
| (0.125, −0.375, 0.25) | −2.2699 | −2.0865 | −1.9755 | −0.6378 | −0.6017 | −0.5286 |
| (0.125, −0.375, 0) | −2.2667 | −2.0877 | −1.9756 | −0.6378 | −0.6025 | −0.5290 |
| (0.125, −0.375, 0.5) | −2.2706 | −2.0865 | −1.9760 | −0.6380 | −0.6015 | −0.5287 |
| (0.125, −0.375, −0.25) | −2.2677 | −2.0876 | −1.9761 | −0.6378 | −0.6023 | −0.5289 |
| (0.125, 0, 0) | −2.1155 | −2.0778 | −2.0454 | −0.7104 | −0.5928 | −0.5581 |
| (0.125, 0, −0.25) | −2.1152 | −2.0786 | −2.0467 | −0.7104 | −0.5930 | −0.5583 |
| (0.125, 0, 0.25) | −2.1156 | −2.0782 | −2.0444 | −0.7102 | −0.5923 | −0.5582 |
| (0.125, 0, 0.5) | −2.1154 | −2.0791 | −2.0455 | −0.7101 | −0.5926 | −0.5583 |
| (0.375, 0.25, 0.25) | −2.2398 | −2.0827 | −1.9844 | −0.6338 | −0.5950 | −0.5383 |
| (0.375, 0.25, 0) | −2.2399 | −2.0832 | −1.9845 | −0.6339 | −0.5948 | −0.5383 |
| (0.375, 0.25, 0.5) | −2.2400 | −2.0822 | −1.9846 | −0.6339 | −0.5951 | −0.5381 |
| (0.375, 0.25, −0.25) | −2.2403 | −2.0823 | −1.9848 | −0.6341 | −0.5951 | −0.5380 |
| (0.375, −0.375, 0.5) | −2.2477 | −2.0826 | −1.9897 | −0.6294 | −0.5954 | −0.5112 |
| (0.375, −0.375, 0.25) | −2.2482 | −2.0838 | −1.9898 | −0.6297 | −0.5958 | −0.5113 |
| (0.375, −0.375, 0) | −2.2480 | −2.0837 | −1.9902 | −0.6293 | −0.5956 | −0.5111 |
| (0.375, −0.375, −0.25) | −2.2478 | −2.0831 | −1.9902 | −0.6292 | −0.5954 | −0.5110 |
| (0.5, 0, 0.5) | −2.1966 | −2.0995 | −2.0722 | −0.6965 | −0.5869 | −0.5423 |
| (0.5, 0, 0.25) | −2.1969 | −2.0987 | −2.0729 | −0.6964 | −0.5867 | −0.5419 |
| (0.5, 0, 0) | −2.1972 | −2.0986 | −2.0739 | −0.6962 | −0.5866 | −0.5413 |
| (0.25, −0.375, 0) | −2.2550 | −2.0772 | −1.9930 | −0.6084 | −0.5849 | −0.5537 |
| (0.25, −0.375, 0.25) | −2.2569 | −2.0766 | −1.9930 | −0.6085 | −0.5848 | −0.5538 |
| (0.25, −0.375, 0.5) | −2.2557 | −2.0768 | −1.9930 | −0.6077 | −0.5845 | −0.5537 |
| (0.25, −0.375, −0.25) | −2.2546 | −2.0774 | −1.9934 | −0.6080 | −0.5848 | −0.5538 |
| (0.125, −0.125, 0) | −2.1934 | −2.0609 | −2.0329 | −0.6912 | −0.5915 | −0.5608 |
| (0.125, −0.125, 0.25) | −2.1930 | −2.0608 | −2.0328 | −0.6911 | −0.5906 | −0.5607 |
| (0.125, −0.125, −0.25) | −2.1952 | −2.0604 | −2.0335 | −0.6911 | −0.5916 | −0.5608 |
| (0.125, −0.125, 0.5) | −2.1945 | −2.0603 | −2.0337 | −0.6910 | −0.5908 | −0.5608 |
| (0.125, 0.125, 0) | −2.1881 | −2.0620 | −2.0010 | −0.6909 | −0.5917 | −0.5585 |
| (0.125, 0.125, 0.5) | −2.1897 | −2.0616 | −2.0018 | −0.6909 | −0.5914 | −0.5592 |
| (0.125, 0.125, −0.25) | −2.1877 | −2.0629 | −2.0017 | −0.6909 | −0.5917 | −0.5589 |
| (0.125, 0.125, 0.25) | −2.1898 | −2.0606 | −2.0014 | −0.6908 | −0.5915 | −0.5588 |
| (0.125, −0.25, 0) | −2.2540 | −2.0695 | −1.9988 | −0.6560 | −0.5942 | −0.5531 |
| (0.125, −0.25, −0.25) | −2.2550 | −2.0689 | −1.9991 | −0.6560 | −0.5939 | −0.5530 |
| (0.125, −0.25, 0.25) | −2.2573 | −2.0686 | −1.9993 | −0.6562 | −0.5933 | −0.5528 |
| (0.125, −0.25, 0.5) | −2.2582 | −2.0685 | −1.9998 | −0.6562 | −0.5933 | −0.5528 |
| (0.375, 0, −0.25) | −2.1731 | −2.0990 | −2.0665 | −0.6846 | −0.5848 | −0.5577 |
| (0.375, 0, 0.5) | −2.1730 | −2.0991 | −2.0663 | −0.6845 | −0.5848 | −0.5578 |
| (0.375, 0, 0) | −2.1730 | −2.0994 | −2.0673 | −0.6843 | −0.5847 | −0.5574 |
| (0.375, 0, 0.25) | −2.1730 | −2.0990 | −2.0672 | −0.6842 | −0.5847 | −0.5575 |
| (0.5, 0.125, 0.5) | −2.2085 | −2.0717 | −2.0666 | −0.6801 | −0.5901 | −0.5359 |
| (0.5, 0.125, −0.25) | −2.2084 | −2.0725 | −2.0666 | −0.6800 | −0.5900 | −0.5356 |
| (0.5, 0.125, 0.25) | −2.2090 | −2.0725 | −2.0667 | −0.6799 | −0.5899 | −0.5361 |
| (0.5, 0.125, 0) | −2.2087 | −2.0736 | −2.0669 | −0.6798 | −0.5899 | −0.5356 |
| (0.5, 0.25, 0.5) | −2.2318 | −2.0786 | −2.0109 | −0.6532 | −0.5971 | −0.5158 |
| (0.5, 0.25, 0.25) | −2.2324 | −2.0795 | −2.0113 | −0.6531 | −0.5971 | −0.5160 |
| (0.5, 0.25, −0.25) | −2.2321 | −2.0797 | −2.0114 | −0.6533 | −0.5973 | −0.5158 |
| (0.5, 0.25, 0) | −2.2321 | −2.0805 | −2.0116 | −0.6531 | −0.5970 | −0.5162 |
| (0.25, 0.125, 0) | −2.1947 | −2.0680 | −2.0121 | −0.6499 | −0.5889 | −0.5787 |
| (0.25, 0, 0) | −2.1377 | −2.0950 | −2.0540 | −0.6752 | −0.5879 | −0.5750 |
| (0.25, 0, −0.25) | −2.1376 | −2.0950 | −2.0541 | −0.6752 | −0.5883 | −0.5750 |
| (0.25, 0.125, 0.25) | −2.1952 | −2.0675 | −2.0122 | −0.6498 | −0.5893 | −0.5789 |
| (0.25, 0, 0.25) | −2.1377 | −2.0950 | −2.0533 | −0.6751 | −0.5879 | −0.5750 |
| (0.25, 0, 0.5) | −2.1378 | −2.0948 | −2.0538 | −0.6750 | −0.5885 | −0.5751 |
| (0.25, 0.125, 0.5) | −2.1946 | −2.0683 | −2.0126 | −0.6498 | −0.5896 | −0.5791 |
| (0.25, 0.125, −0.25) | −2.1944 | −2.0686 | −2.0127 | −0.6499 | −0.5893 | −0.5790 |
| (0.375, −0.125, 0.5) | −2.2201 | −2.0732 | −2.0662 | −0.6669 | −0.5890 | −0.5526 |
| (0.375, −0.125, −0.25) | −2.2207 | −2.0733 | −2.0667 | −0.6668 | −0.5888 | −0.5529 |
| (0.375, −0.125, 0) | −2.2218 | −2.0733 | −2.0674 | −0.6666 | −0.5890 | −0.5526 |
| (0.375, −0.125, 0.25) | −2.2214 | −2.0734 | −2.0670 | −0.6666 | −0.5893 | −0.5524 |
| (0.375, 0.125, −0.25) | −2.1961 | −2.0722 | −2.0411 | −0.6649 | −0.5872 | −0.5546 |
| (0.375, 0.125, 0.5) | −2.1961 | −2.0720 | −2.0408 | −0.6648 | −0.5874 | −0.5550 |
| (0.375, 0.125, 0.25) | −2.1960 | −2.0726 | −2.0407 | −0.6647 | −0.5873 | −0.5550 |
| (0.375, 0.125, 0) | −2.1959 | −2.0729 | −2.0410 | −0.6646 | −0.5871 | −0.5546 |
| (0.25, −0.25, 0) | −2.2390 | −2.0660 | −2.0235 | −0.6004 | −0.5954 | −0.5851 |
| (0.25, −0.25, 0.25) | −2.2406 | −2.0653 | −2.0235 | −0.6004 | −0.5953 | −0.5849 |
| (0.25, −0.25, 0.5) | −2.2391 | −2.0657 | −2.0241 | −0.6004 | −0.5949 | −0.5847 |
| (0.25, −0.25, −0.25) | −2.2375 | −2.0662 | −2.0241 | −0.6004 | −0.5951 | −0.5851 |
| (0.375, −0.25, 0.25) | −2.2308 | −2.0709 | −2.0300 | −0.6365 | −0.5965 | −0.5359 |
| (0.375, −0.25, 0.5) | −2.2300 | −2.0699 | −2.0301 | −0.6366 | −0.5962 | −0.5358 |
| (0.375, −0.25, 0) | −2.2308 | −2.0711 | −2.0304 | −0.6365 | −0.5965 | −0.5361 |
| (0.375, −0.25, −0.25) | −2.2300 | −2.0701 | −2.0307 | −0.6363 | −0.5964 | −0.5358 |
| (0.25, −0.125, −0.25) | −2.2144 | −2.0659 | −2.0556 | −0.6524 | −0.5867 | −0.5819 |
| (0.25, −0.125, 0) | −2.2150 | −2.0662 | −2.0553 | −0.6523 | −0.5865 | −0.5821 |
| (0.25, −0.125, 0.25) | −2.2158 | −2.0662 | −2.0549 | −0.6521 | −0.5863 | −0.5820 |
| (0.25, −0.125, 0.5) | −2.2152 | −2.0658 | −2.0552 | −0.6521 | −0.5864 | −0.5817 |

BoltzTraP2 returned −1.9530 eV for the valence band's top and −0.7343 eV for the conduction band's bottom. Their difference is a gap of 1.219 eV, against 1.229 eV in the run that relaxed the cell, which had rVV10 and other settings. A semilocal gap is too narrow, and a hybrid functional widens it by mixing in exact exchange. In separate runs in our DFT code, the dielectric-dependent hybrid of r²SCAN made this state's gap 3.404 eV wider than r²SCAN did, so for transport the two sides were moved that much further apart. That matters only for carriers that heat excites across it, and leaves the masses as they are.

A series can swing between its points, so 40 further k-points beside the edges were calculated and kept out of the fit:

| k | V1 calculated | V1 fitted | C1 calculated | C1 fitted |
| --- | --- | --- | --- | --- |
| (0.004, −0.009, −0.011) | −2.0467 | −2.0467 | −0.7341 | −0.7342 |
| (−0.02, −0.007, 0.028) | −2.0470 | −2.0464 | −0.7335 | −0.7336 |
| (−0.012, 0.024, −0.071) | −2.0448 | −2.0452 | −0.7333 | −0.7333 |
| (−0.051, 0.044, 0.057) | −2.0409 | −2.0434 | −0.7273 | −0.7274 |
| (0.004, −0.009, 0.239) | −2.0460 | −2.0462 | −0.7339 | −0.7340 |
| (−0.02, −0.007, 0.278) | −2.0466 | −2.0461 | −0.7333 | −0.7334 |
| (−0.012, 0.024, 0.179) | −2.0450 | −2.0451 | −0.7331 | −0.7332 |
| (−0.051, 0.044, 0.307) | −2.0414 | −2.0434 | −0.7272 | −0.7272 |
| (0.004, −0.009, 0.489) | −2.0455 | −2.0455 | −0.7338 | −0.7337 |
| (−0.02, −0.007, −0.472) | −2.0458 | −2.0452 | −0.7331 | −0.7331 |
| (−0.012, 0.024, 0.429) | −2.0445 | −2.0444 | −0.7329 | −0.7329 |
| (−0.051, 0.044, −0.443) | −2.0406 | −2.0427 | −0.7271 | −0.7271 |
| (0.004, 0.116, −0.011) | −2.0133 | −2.0134 | −0.7188 | −0.7188 |
| (−0.02, 0.119, 0.028) | −2.0157 | −2.0158 | −0.7177 | −0.7176 |
| (−0.012, 0.149, −0.071) | −2.0035 | −2.0033 | −0.7104 | −0.7105 |
| (−0.051, 0.169, 0.057) | −2.0043 | −2.0040 | −0.7005 | −0.7011 |
| (0.004, 0.116, 0.239) | −2.0136 | −2.0137 | −0.7188 | −0.7188 |
| (−0.02, 0.119, 0.278) | −2.0161 | −2.0163 | −0.7175 | −0.7176 |
| (−0.012, 0.149, 0.179) | −2.0035 | −2.0035 | −0.7104 | −0.7106 |
| (−0.051, 0.169, 0.307) | −2.0046 | −2.0046 | −0.7003 | −0.7011 |
| (0.004, 0.491, −0.011) | −1.9557 | −1.9557 | −0.6620 | −0.6620 |
| (−0.02, 0.494, 0.028) | −1.9559 | −1.9560 | −0.6612 | −0.6611 |
| (−0.012, −0.476, −0.071) | −1.9557 | −1.9556 | −0.6619 | −0.6618 |
| (−0.051, −0.456, 0.057) | −1.9556 | −1.9556 | −0.6578 | −0.6572 |
| (0.129, 0.366, −0.011) | −1.9537 | −1.9537 | −0.6389 | −0.6390 |
| (0.105, 0.369, 0.028) | −1.9541 | −1.9541 | −0.6479 | −0.6478 |
| (0.113, 0.399, −0.071) | −1.9545 | −1.9545 | −0.6429 | −0.6427 |
| (0.074, 0.419, 0.057) | −1.9550 | −1.9550 | −0.6541 | −0.6536 |
| (0.129, 0.366, 0.239) | −1.9538 | −1.9537 | −0.6390 | −0.6389 |
| (0.105, 0.369, 0.278) | −1.9539 | −1.9539 | −0.6478 | −0.6476 |
| (0.113, 0.399, 0.179) | −1.9544 | −1.9546 | −0.6429 | −0.6426 |
| (0.074, 0.419, 0.307) | −1.9547 | −1.9546 | −0.6541 | −0.6535 |
| (0.129, 0.366, 0.489) | −1.9534 | −1.9535 | −0.6388 | −0.6388 |
| (0.105, 0.369, −0.472) | −1.9535 | −1.9537 | −0.6476 | −0.6475 |
| (0.113, 0.399, 0.429) | −1.9542 | −1.9542 | −0.6427 | −0.6425 |
| (0.074, 0.419, −0.443) | −1.9546 | −1.9544 | −0.6541 | −0.6535 |
| (0.129, 0.366, −0.261) | −1.9534 | −1.9533 | −0.6388 | −0.6389 |
| (0.105, 0.369, −0.222) | −1.9537 | −1.9538 | −0.6477 | −0.6477 |
| (0.113, 0.399, −0.321) | −1.9541 | −1.9540 | −0.6426 | −0.6426 |
| (0.074, 0.419, −0.193) | −1.9547 | −1.9548 | −0.6542 | −0.6537 |

Over all the bands, weighted by how near each level is to its edge, the root mean square miss is 0.6 meV. The series doesn't overshoot the calculated edges.

### Valleys and band edges

A valley is a minimum of a band's distance from the gap. Minima with a barrier of under 15 meV between them count as one valley, which is placed at a point of symmetry if it holds one, and its depth is that of its lowest point. These lie within 0.3 eV of their edge. Copies are those that symmetry makes, less any that are joined in that way, and more copies or bands hold more carriers at the same energy.

| Carriers | k | Depth (eV) | Copies | Bands |
| --- | --- | --- | --- | --- |
| holes | (0, 0.5, 0.5) | 0.000 | 1 | 1 |
| holes | (0, 0, 0) | 0.105 | 1 | 1 |
| holes | (0, 0, 0.5) | 0.151 | 1 | 1 |
| electrons | (0, 0, 0) | 0.000 | 1 | 1 |
| electrons | (0.5, 0, 0.5) | 0.038 | 1 | 1 |
| electrons | (0, 0.5, 0) | 0.127 | 1 | 1 |
| electrons | (0.25, 0.222, 0.5) | 0.144 | 2 | 1 |

The highest valence band is 0.12 eV wide among the calculated points, and the lowest conduction band 0.14 eV.

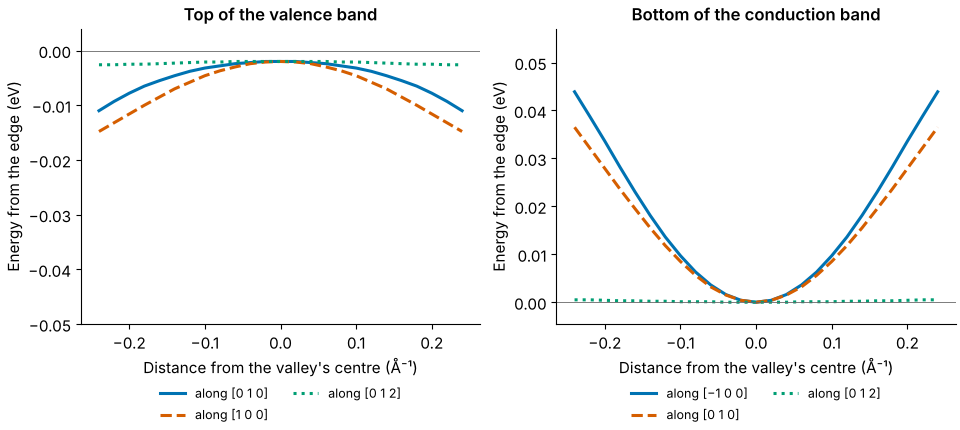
The interpolated bands of V2CrGeF20 (S492) near each edge, in r²SCAN, along the three principal axes of that side's conductivity. Thick lines are the band at the edge, and thin ones any of the next three that come into view. The two panels have their own scales.

The band at the holes' edge, in eV from that edge, through k = (0, 0.5, 0.5):

| Distance (Å⁻¹) | Along [0 1 0] | Along [1 0 0] | Along [0 1 2] |
| --- | --- | --- | --- |
| −0.24 | −0.0110 | −0.0148 | −0.0026 |
| −0.22 | −0.0093 | −0.0132 | −0.0026 |
| −0.20 | −0.0078 | −0.0116 | −0.0025 |
| −0.18 | −0.0065 | −0.0100 | −0.0025 |
| −0.16 | −0.0055 | −0.0085 | −0.0024 |
| −0.14 | −0.0046 | −0.0070 | −0.0023 |
| −0.12 | −0.0038 | −0.0058 | −0.0022 |
| −0.10 | −0.0032 | −0.0046 | −0.0021 |
| −0.08 | −0.0028 | −0.0037 | −0.0021 |
| −0.06 | −0.0024 | −0.0030 | −0.0020 |
| −0.04 | −0.0022 | −0.0024 | −0.0020 |
| −0.02 | −0.0020 | −0.0021 | −0.0020 |
| 0.00 | −0.0020 | −0.0020 | −0.0020 |
| 0.02 | −0.0020 | −0.0021 | −0.0020 |
| 0.04 | −0.0022 | −0.0024 | −0.0020 |
| 0.06 | −0.0024 | −0.0030 | −0.0020 |
| 0.08 | −0.0028 | −0.0037 | −0.0021 |
| 0.10 | −0.0032 | −0.0046 | −0.0021 |
| 0.12 | −0.0038 | −0.0058 | −0.0022 |
| 0.14 | −0.0046 | −0.0070 | −0.0023 |
| 0.16 | −0.0055 | −0.0085 | −0.0024 |
| 0.18 | −0.0065 | −0.0100 | −0.0025 |
| 0.20 | −0.0078 | −0.0116 | −0.0025 |
| 0.22 | −0.0093 | −0.0132 | −0.0026 |
| 0.24 | −0.0110 | −0.0148 | −0.0026 |

Its rise is its mean move away from the gap at ±0.04 Å⁻¹, and a parabola has m/mₑ = 3.81 eV Å² × k² over that rise. These masses are the fitted series' at this one point, and the next section's average over all the warm carriers. A rise that is smaller than the fit's miss of 0.6 meV gives only a rough one.

| Along | Rise (meV) | Mass (mₑ) |
| --- | --- | --- |
| [0 1 0] | 0.20 | flat |
| [1 0 0] | 0.40 | 15 |
| [0 1 2] | 0.00 | flat |

The band at the electrons' edge, in eV from that edge, through k = (0, 0, 0):

| Distance (Å⁻¹) | Along [−1 0 0] | Along [0 1 0] | Along [0 1 2] |
| --- | --- | --- | --- |
| −0.24 | 0.0439 | 0.0365 | 0.0005 |
| −0.22 | 0.0388 | 0.0322 | 0.0005 |
| −0.20 | 0.0336 | 0.0279 | 0.0004 |
| −0.18 | 0.0282 | 0.0236 | 0.0003 |
| −0.16 | 0.0230 | 0.0195 | 0.0003 |
| −0.14 | 0.0181 | 0.0155 | 0.0002 |
| −0.12 | 0.0136 | 0.0118 | 0.0002 |
| −0.10 | 0.0097 | 0.0085 | 0.0001 |
| −0.08 | 0.0063 | 0.0056 | 0.0001 |
| −0.06 | 0.0036 | 0.0032 | 0.0001 |
| −0.04 | 0.0016 | 0.0015 | 0.0000 |
| −0.02 | 0.0004 | 0.0004 | 0.0000 |
| 0.00 | 0.0000 | 0.0000 | 0.0000 |
| 0.02 | 0.0004 | 0.0004 | 0.0000 |
| 0.04 | 0.0016 | 0.0015 | 0.0000 |
| 0.06 | 0.0036 | 0.0032 | 0.0001 |
| 0.08 | 0.0063 | 0.0056 | 0.0001 |
| 0.10 | 0.0097 | 0.0085 | 0.0001 |
| 0.12 | 0.0136 | 0.0118 | 0.0002 |
| 0.14 | 0.0181 | 0.0155 | 0.0002 |
| 0.16 | 0.0230 | 0.0195 | 0.0003 |
| 0.18 | 0.0282 | 0.0236 | 0.0003 |
| 0.20 | 0.0336 | 0.0279 | 0.0004 |
| 0.22 | 0.0388 | 0.0322 | 0.0005 |
| 0.24 | 0.0439 | 0.0365 | 0.0005 |

Its rises and masses are found in the same way.

| Along | Rise (meV) | Mass (mₑ) |
| --- | --- | --- |
| [−1 0 0] | 1.60 | 3.8 |
| [0 1 0] | 1.50 | 4.1 |
| [0 1 2] | 0.00 | flat |

### Effective masses

The mass that counts for conduction averages over every valley and band that the carriers occupy. With one time τ between collisions, σ = ne²τ/m, so the calculated σ/τ and n give the tensor 1/m without any knowledge of τ.

For holes at 300 K, BoltzTraP2 returned these densities and conductivities, with σ/τ in 10¹⁶ S/(m s):

| Fermi level into the band (eV) | Holes per cm³ | xx | xy | xz | yy | yz | zz |
| --- | --- | --- | --- | --- | --- | --- | --- |
| −0.310 | 1.45×10¹⁶ | 0.0011 | −0.0004 | 0.0000 | 0.0044 | 0.0000 | 0.0000 |
| −0.290 | 3.14×10¹⁶ | 0.0024 | −0.0008 | 0.0000 | 0.0095 | 0.0000 | 0.0000 |
| −0.270 | 6.81×10¹⁶ | 0.0051 | −0.0017 | 0.0000 | 0.0205 | 0.0000 | 0.0000 |
| −0.250 | 1.48×10¹⁷ | 0.0111 | −0.0037 | 0.0000 | 0.0444 | −0.0001 | 0.0000 |
| −0.230 | 3.20×10¹⁷ | 0.0241 | −0.0080 | 0.0000 | 0.0963 | −0.0001 | 0.0000 |
| −0.210 | 6.93×10¹⁷ | 0.0523 | −0.0174 | 0.0001 | 0.2088 | −0.0002 | 0.0001 |
| −0.190 | 1.50×10¹⁸ | 0.1133 | −0.0376 | 0.0001 | 0.4525 | −0.0005 | 0.0002 |
| −0.170 | 3.26×10¹⁸ | 0.2455 | −0.0815 | 0.0003 | 0.9804 | −0.0011 | 0.0003 |
| −0.150 | 7.05×10¹⁸ | 0.5315 | −0.1766 | 0.0007 | 2.1228 | −0.0024 | 0.0007 |
| −0.130 | 1.52×10¹⁹ | 1.1490 | −0.3821 | 0.0015 | 4.5905 | −0.0053 | 0.0016 |
| −0.110 | 3.29×10¹⁹ | 2.4757 | −0.8250 | 0.0033 | 9.8996 | −0.0113 | 0.0034 |
| −0.090 | 7.06×10¹⁹ | 5.2979 | −1.7732 | 0.0070 | 21.2235 | −0.0243 | 0.0072 |

Between those rows, the 1.0×10¹⁷ holes per cm³ of a net doping of 10¹⁷ have this σ/τ, in the same unit:

```
    0.007543    -0.002504     0.000010
   -0.002504     0.030115    -0.000034
    0.000010    -0.000034     0.000010
```

Dividing by ne²/mₑ = 0.2818, also in that unit, gives 1/m in 1/mₑ:

```
    0.02677    -0.00889     0.00004
   -0.00889     0.10687    -0.00012
    0.00004    -0.00012     0.00004
```

Its principal masses are 9.3 along [0 1 0], over 30 along [1 0 0] and over 30 along [0 1 2]. The conductivity mass of grains side by side is their harmonic mean, 22.4 mₑ. The Fermi level lies 0.260 eV from the edge, inside the gap, where one parabolic band of free electrons would hold 1.07×10¹⁵ per cm³. The density-of-states mass is therefore (1.00×10¹⁷/1.07×10¹⁵)^(2/3) = 20.6 mₑ.

With four different tenths of the k-points left out of the fit, though never the two at the edges, the conductivity mass is 22.45, 22.36, 22.44 and 22.40. Its largest change, 0.083 mₑ, is taken as the error from the sampling.

For electrons at 300 K, BoltzTraP2 returned these densities and conductivities, with σ/τ in 10¹⁶ S/(m s):

| Fermi level into the band (eV) | Electrons per cm³ | xx | xy | xz | yy | yz | zz |
| --- | --- | --- | --- | --- | --- | --- | --- |
| −0.280 | 1.41×10¹⁶ | 0.0054 | −0.0001 | 0.0000 | 0.0043 | 0.0000 | 0.0000 |
| −0.260 | 3.05×10¹⁶ | 0.0118 | −0.0002 | 0.0000 | 0.0094 | 0.0000 | 0.0000 |
| −0.240 | 6.60×10¹⁶ | 0.0255 | −0.0003 | 0.0000 | 0.0204 | 0.0000 | 0.0000 |
| −0.220 | 1.43×10¹⁷ | 0.0553 | −0.0007 | 0.0001 | 0.0442 | 0.0000 | 0.0000 |
| −0.200 | 3.10×10¹⁷ | 0.1199 | −0.0016 | 0.0002 | 0.0957 | −0.0001 | 0.0000 |
| −0.180 | 6.73×10¹⁷ | 0.2598 | −0.0034 | 0.0003 | 0.2074 | −0.0002 | 0.0000 |
| −0.160 | 1.46×10¹⁸ | 0.5629 | −0.0073 | 0.0007 | 0.4494 | −0.0005 | 0.0000 |
| −0.140 | 3.16×10¹⁸ | 1.2186 | −0.0159 | 0.0015 | 0.9730 | −0.0010 | 0.0001 |
| −0.120 | 6.83×10¹⁸ | 2.6348 | −0.0343 | 0.0033 | 2.1035 | −0.0022 | 0.0002 |
| −0.100 | 1.48×10¹⁹ | 5.6801 | −0.0740 | 0.0072 | 4.5344 | −0.0048 | 0.0005 |
| −0.080 | 3.17×10¹⁹ | 12.1688 | −0.1587 | 0.0155 | 9.7125 | −0.0103 | 0.0010 |
| −0.060 | 6.77×10¹⁹ | 25.7347 | −0.3365 | 0.0327 | 20.5323 | −0.0217 | 0.0022 |

Between those rows, the 1.0×10¹⁷ electrons per cm³ of a net doping of 10¹⁷ have this σ/τ, in the same unit:

```
    0.038638    -0.000503     0.000049
   -0.000503     0.030850    -0.000033
    0.000049    -0.000033     0.000003
```

Dividing by ne²/mₑ = 0.2818, also in that unit, gives 1/m in 1/mₑ:

```
    0.13711    -0.00178     0.00017
   -0.00178     0.10948    -0.00012
    0.00017    -0.00012     0.00001
```

Its principal masses are 7.3 along [1 0 0], 9.1 along [0 1 0] and over 30 along [0 1 2]. The conductivity mass of grains side by side is their harmonic mean, 12.2 mₑ. The Fermi level lies 0.229 eV from the edge, inside the gap, where one parabolic band of free electrons would hold 3.53×10¹⁵ per cm³. The density-of-states mass is therefore (1.00×10¹⁷/3.53×10¹⁵)^(2/3) = 9.29 mₑ.

With four different tenths of the k-points left out of the fit, though never the two at the edges, the conductivity mass is 12.12, 12.12, 12.20 and 12.11. Its largest change, 0.052 mₑ, is taken as the error from the sampling. BoltzTraP2's four fits and sums, for both carriers, took 17 s on 4 CPUs (AMD EPYC).

Hotter carriers reach further from the edge, where a band is no longer a parabola and other valleys begin:

| Carriers | T (K) | Lightest | Middle | Heaviest | Conductivity mass | Density-of-states mass |
| --- | --- | --- | --- | --- | --- | --- |
| holes | 300 | 9.27 | over 30 | over 30 | 22.4 | 20.6 |
| holes | 600 | 13.0 | over 30 | over 30 | over 30 | 14.8 |
| holes | 900 | 17.0 | over 30 | over 30 | over 30 | 12.4 |
| electrons | 300 | 7.29 | 9.14 | over 30 | 12.2 | 9.29 |
| electrons | 600 | 14.8 | 20.5 | over 30 | 25.8 | 10.5 |
| electrons | 900 | 23.3 | over 30 | over 30 | over 30 | 10.4 |

### Polarons

A carrier in a polar crystal polarises the ions round it, and drags that cloud along. The coupling comes from the gap between the electronic permittivity ε∞ and the static one ε₀, which were calculated with the infrared response:

```
    2.753    -0.027     0.008
   -0.027     2.647    -0.015
    0.008    -0.015     2.725
```

```
    9.665     0.238    -0.422
    0.238     4.007     0.710
   -0.422     0.710     5.699
```

For long waves along x, y and z the longitudinal modes are the zeros of ε(ω), and each contributes a part of 1/ε∞ − 1/ε₀, here divided by three for the mean over the directions. The strongest are:

| Wave along | Energy (meV) | Frequency (THz) | Part of 1/ε∞ − 1/ε₀ |
| --- | --- | --- | --- |
| y | 104.5 | 25.28 | 0.0200 |
| x | 103.1 | 24.93 | 0.0199 |
| z | 102.3 | 24.74 | 0.0178 |
| z | 70.9 | 17.15 | 0.0149 |
| x | 31.9 | 7.71 | 0.0145 |
| x | 64.4 | 15.56 | 0.0100 |
| x | 24.7 | 5.98 | 0.0067 |
| x | 27.3 | 6.60 | 0.0066 |
| z | 37.0 | 8.95 | 0.0066 |
| z | 40.0 | 9.68 | 0.0062 |
| x | 42.4 | 10.26 | 0.0059 |
| x | 46.4 | 11.22 | 0.0038 |
| z | 98.6 | 23.84 | 0.0036 |
| x | 33.5 | 8.11 | 0.0035 |
| z | 26.9 | 6.50 | 0.0032 |
| z | 50.6 | 12.22 | 0.0031 |
| y | 39.6 | 9.59 | 0.0028 |
| x | 98.7 | 23.86 | 0.0025 |
| y | 34.0 | 8.21 | 0.0023 |
| y | 43.5 | 10.51 | 0.0023 |
| x | 92.2 | 22.28 | 0.0022 |
| y | 42.8 | 10.35 | 0.0021 |
| x | 35.8 | 8.66 | 0.0021 |
| y | 66.2 | 16.00 | 0.0021 |
| y | 92.3 | 22.32 | 0.0019 |
| x | 35.1 | 8.48 | 0.0019 |
| z | 42.9 | 10.39 | 0.0018 |
| z | 43.4 | 10.50 | 0.0018 |
| x | 15.5 | 3.75 | 0.0016 |
| x | 39.4 | 9.53 | 0.0016 |

All of them add up to 0.1932. They are replaced by the one phonon that a slow carrier would absorb as often, which is 48.4 meV at 300 K.

For holes, with their conductivity mass at 300 K, Fröhlich's coupling is α = (1/ε∞ − 1/ε₀) √(m Ry/ħω) = 0.1932 × √(22.4 × 13.606/0.0484) = 15.34. Feynman's model ties the carrier by a spring to a second particle that stands for the cloud, and chooses its two frequencies v and w, in units of ω, to make the energy least. At 0 K they are 31.54 and 1.07, which binds the polaron by 1350 meV. At 300 K the free energy is least for 34.37 and 1.27. The length √(ħ/mω) is 2.6 Å, so the radius is 2.6 × √(3v/(2(v² − w²))) = 0.55 Å. That is under 5 Å, no more than a few bonds, so the continuum fails: its binding isn't to be believed, and its mass and mobility aren't given. Such a carrier is likely to trap itself on one site and move by hopping.

For electrons, with their conductivity mass at 300 K, Fröhlich's coupling is α = (1/ε∞ − 1/ε₀) √(m Ry/ħω) = 0.1932 × √(12.2 × 13.606/0.0484) = 11.29. Feynman's model ties the carrier by a spring to a second particle that stands for the cloud, and chooses its two frequencies v and w, in units of ω, to make the energy least. At 0 K they are 16.34 and 1.15, which binds the polaron by 794 meV. At 300 K the free energy is least for 19.38 and 1.50. The length √(ħ/mω) is 3.6 Å, so the radius is 3.6 × √(3v/(2(v² − w²))) = 1.0 Å. That is under 5 Å, no more than a few bonds, so the continuum fails: its binding isn't to be believed, and its mass and mobility aren't given. Such a carrier is likely to trap itself on one site and move by hopping.

| Carriers | T (K) | Phonon (meV) | α | v | w | Radius (Å) |
| --- | --- | --- | --- | --- | --- | --- |
| holes | 300 | 48.4 | 15.34 | 34.37 | 1.27 | 0.55 |
| holes | 600 | 51.7 | 14.84 | 34.08 | 2.12 | 0.54 |
| holes | 900 | 52.3 | 14.76 | 35.77 | 3.56 | 0.52 |
| electrons | 300 | 48.4 | 11.29 | 19.38 | 1.50 | 1.0 |
| electrons | 600 | 51.7 | 10.93 | 20.47 | 2.88 | 0.95 |
| electrons | 900 | 52.3 | 10.86 | 22.96 | 4.96 | 0.91 |

The model takes one round, parabolic band, with its mass at 300 K in every row, and one phonon, and leaves out the short-range pull of the lattice, which can trap a carrier even where the radius is large.

### The undoped crystal, and its dopants

A band holds carriers as N = 2(m kT/2πħ²)^(3/2) levels at its edge would, with m the density-of-states mass above. Heat then excites nᵢ = √(N_c N_v) exp(−E_g/2kT) of each kind. The gap is 1.219 + 3.404 = 4.623 eV, with the correction from the dielectric-dependent hybrid of r²SCAN, and is kept at its value for atoms at rest. Hybrids differ in how much exact exchange they mix in, and so in the gap. In the calculation of this polymorph's optics, HSE06 widens it by 2.555 − 1.220 = 1.335 eV. That would multiply nᵢ at 300 K by exp((3.404 − 1.335) eV/2kT), which is about 2.4×10¹⁷, and shows how uncertain nᵢ is.

| T (K) | N_c (per cm³) | N_v (per cm³) | E_g/2kT | nᵢ (per cm³) | Fermi level above the valence top (eV) |
| --- | --- | --- | --- | --- | --- |
| 300 | 7.11×10²⁰ | 2.34×10²¹ | 89.41 | 1.91×10⁻¹⁸ | 2.327 |
| 600 | 2.41×10²¹ | 4.04×10²¹ | 44.70 | 120 | 2.325 |
| 900 | 4.39×10²¹ | 5.73×10²¹ | 29.80 | 5.71×10⁸ | 2.322 |

A singly charged acceptor that kept the band's shape would hold one of its holes as a hydrogen atom does. With the mean static permittivity of 6.457, it is bound by 13.606 eV × 22.4/6.457² = 7320 meV, at a radius of 0.529 Å × 6.457/22.4 = 0.15 Å. That is under 5 Å, too small for this picture, so the real level depends on the dopant and is likely to be deep.

A singly charged donor that kept the band's shape would hold one of its electrons as a hydrogen atom does. With the mean static permittivity of 6.457, it is bound by 13.606 eV × 12.2/6.457² = 3970 meV, at a radius of 0.529 Å × 6.457/12.2 = 0.28 Å. That is under 5 Å, too small for this picture, so the real level depends on the dopant and is likely to be deep.

### Limits

A mass's error bar is its largest change when a tenth of the k-points is left out of the fit. That covers the sampling alone, and not the functional or the model. No Boltzmann mobility is given for holes. The holes' conductivity mass is over 3 electron masses, so they would go only about an atomic spacing between collisions, and band transport doesn't describe them. No Boltzmann mobility is given for electrons. The electrons' conductivity mass is over 3 electron masses, so they would go only about an atomic spacing between collisions, and band transport doesn't describe them. Whether the crystal can be doped is a question for its defects.

## Thermoelectric transport in V2CrGeF20 (S492)

The bands are VASP's, in r²SCAN, with a Hubbard U where the polymorph has one.

The values are those of state S492, which stands for the polymorph. The bands, and any rates of scattering, are those of the calculation of the carriers.

### From the bands alone

The Seebeck coefficient S is the mean entropy that a carrier takes with it, over its charge. It depends on how the time between collisions changes with energy, and not on its size, so with few carriers, all of one kind, the bands nearly settle it. Rigid bands are filled to each doping. Two simple models show how much it hangs on the scattering: one time for all carriers, and a rate in proportion to the density of states, as sound waves give. σ/τ is the conductivity for each second of that one time. A mean S is tr(σS)/tr σ, in which each direction counts by its conductivity, so off-diagonal terms can put it outside the three entries shown. The second model's rate can turn the sign of S, which is that model's doing and no prediction. Where heat excites about as many carriers as the doping gives, electrons and holes cancel in S, which then hangs on the gap and on the ratio of their times.

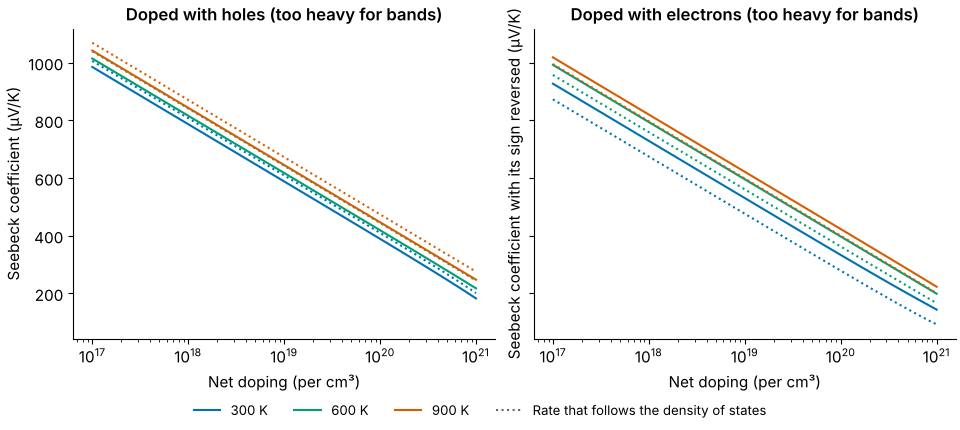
The Seebeck coefficient of V2CrGeF20 (S492) from its bands alone, for grains side by side. Solid lines give every carrier the same time between collisions, and dotted ones a rate of scattering in proportion to the density of states. Where the carriers are too heavy for bands, the values are only formal.

With holes, which are too heavy for band transport, so that these are formal values, BoltzTraP2's sums give the following, with S in μV/K:

| T (K) | Net doping per cm³ | Fermi level into the band (eV) | S xx | S yy | S zz | Mean S | Mean S in the second model | σ/τ (S/(m s)) |
| --- | --- | --- | --- | --- | --- | --- | --- | --- |
| 300 | 10¹⁷ | −0.260 | +970 | +989 | +983 | +986 | +1006 | 1.26×10¹⁴ |
| 300 | 3×10¹⁷ | −0.232 | +875 | +894 | +888 | +891 | +912 | 3.77×10¹⁴ |
| 300 | 10¹⁸ | −0.201 | +772 | +790 | +784 | +787 | +808 | 1.26×10¹⁵ |
| 300 | 3×10¹⁸ | −0.172 | +677 | +696 | +690 | +692 | +713 | 3.77×10¹⁵ |
| 300 | 10¹⁹ | −0.141 | +573 | +592 | +586 | +589 | +610 | 1.26×10¹⁶ |
| 300 | 3×10¹⁹ | −0.112 | +478 | +497 | +492 | +494 | +515 | 3.76×10¹⁶ |
| 300 | 10²⁰ | −0.081 | +374 | +393 | +389 | +389 | +410 | 1.25×10¹⁷ |
| 300 | 3×10²⁰ | −0.051 | +277 | +296 | +297 | +293 | +313 | 3.73×10¹⁷ |
| 300 | 10²¹ | −0.014 | +167 | +186 | +205 | +183 | +201 | 1.21×10¹⁸ |
| 600 | 10¹⁷ | −0.548 | +996 | +1019 | +1076 | +1015 | +1040 | 8.68×10¹³ |
| 600 | 3×10¹⁷ | −0.492 | +901 | +924 | +981 | +920 | +945 | 2.61×10¹⁴ |
| 600 | 10¹⁸ | −0.429 | +797 | +821 | +878 | +817 | +842 | 8.68×10¹⁴ |
| 600 | 3×10¹⁸ | −0.373 | +703 | +726 | +783 | +722 | +747 | 2.60×10¹⁵ |
| 600 | 10¹⁹ | −0.310 | +599 | +622 | +679 | +618 | +643 | 8.68×10¹⁵ |
| 600 | 3×10¹⁹ | −0.253 | +504 | +527 | +585 | +523 | +549 | 2.60×10¹⁶ |
| 600 | 10²⁰ | −0.190 | +400 | +423 | +481 | +419 | +445 | 8.63×10¹⁶ |
| 600 | 3×10²⁰ | −0.132 | +304 | +328 | +387 | +324 | +349 | 2.55×10¹⁷ |
| 600 | 10²¹ | −0.065 | +197 | +222 | +286 | +218 | +244 | 8.11×10¹⁷ |
| 900 | 10¹⁷ | −0.850 | +1018 | +1047 | +1114 | +1042 | +1070 | 6.52×10¹³ |
| 900 | 3×10¹⁷ | −0.764 | +923 | +953 | +1020 | +948 | +975 | 1.96×10¹⁴ |
| 900 | 10¹⁸ | −0.671 | +820 | +849 | +916 | +844 | +871 | 6.52×10¹⁴ |
| 900 | 3×10¹⁸ | −0.586 | +725 | +754 | +821 | +749 | +777 | 1.96×10¹⁵ |
| 900 | 10¹⁹ | −0.492 | +621 | +650 | +717 | +646 | +673 | 6.52×10¹⁵ |
| 900 | 3×10¹⁹ | −0.407 | +526 | +556 | +623 | +551 | +578 | 1.95×10¹⁶ |
| 900 | 10²⁰ | −0.313 | +422 | +452 | +519 | +447 | +474 | 6.48×10¹⁶ |
| 900 | 3×10²⁰ | −0.226 | +327 | +357 | +425 | +352 | +380 | 1.92×10¹⁷ |
| 900 | 10²¹ | −0.128 | +221 | +253 | +321 | +248 | +276 | 6.14×10¹⁷ |

With four different tenths of the k-points left out of the fit, the mean S at 300 K and 10¹⁹ holes per cm³ is +588.2, +588.2, +588.3 and +588.2.

With electrons, which are too heavy for band transport, so that these are formal values, BoltzTraP2's sums give the following, with S in μV/K:

| T (K) | Net doping per cm³ | Fermi level into the band (eV) | S xx | S yy | S zz | Mean S | Mean S in the second model | σ/τ (S/(m s)) |
| --- | --- | --- | --- | --- | --- | --- | --- | --- |
| 300 | 10¹⁷ | −0.229 | −931 | −923 | −983 | −928 | −873 | 2.32×10¹⁴ |
| 300 | 3×10¹⁷ | −0.201 | −836 | −829 | −888 | −833 | −779 | 6.95×10¹⁴ |
| 300 | 10¹⁸ | −0.170 | −733 | −725 | −785 | −729 | −675 | 2.32×10¹⁵ |
| 300 | 3×10¹⁸ | −0.141 | −638 | −630 | −690 | −635 | −580 | 6.94×10¹⁵ |
| 300 | 10¹⁹ | −0.110 | −534 | −527 | −587 | −531 | −477 | 2.31×10¹⁶ |
| 300 | 3×10¹⁹ | −0.081 | −440 | −432 | −494 | −437 | −382 | 6.90×10¹⁶ |
| 300 | 10²⁰ | −0.050 | −337 | −329 | −397 | −334 | −279 | 2.26×10¹⁷ |
| 300 | 3×10²⁰ | −0.019 | −246 | −236 | −317 | −241 | −187 | 6.48×10¹⁷ |
| 300 | 10²¹ | +0.019 | −150 | −136 | −246 | −144 | −93 | 1.86×10¹⁸ |
| 600 | 10¹⁷ | −0.522 | −999 | −984 | −1058 | −993 | −958 | 1.09×10¹⁴ |
| 600 | 3×10¹⁷ | −0.465 | −905 | −889 | −964 | −898 | −863 | 3.28×10¹⁴ |
| 600 | 10¹⁸ | −0.403 | −801 | −785 | −860 | −794 | −760 | 1.09×10¹⁵ |
| 600 | 3×10¹⁸ | −0.346 | −706 | −691 | −765 | −700 | −665 | 3.28×10¹⁵ |
| 600 | 10¹⁹ | −0.283 | −602 | −587 | −662 | −596 | −561 | 1.09×10¹⁶ |
| 600 | 3×10¹⁹ | −0.226 | −508 | −492 | −567 | −501 | −466 | 3.27×10¹⁶ |
| 600 | 10²⁰ | −0.164 | −404 | −389 | −463 | −398 | −363 | 1.08×10¹⁷ |
| 600 | 3×10²⁰ | −0.106 | −310 | −294 | −369 | −303 | −269 | 3.15×10¹⁷ |
| 600 | 10²¹ | −0.039 | −206 | −189 | −264 | −199 | −166 | 9.57×10¹⁷ |
| 900 | 10¹⁷ | −0.829 | −1024 | −1011 | −1059 | −1019 | −996 | 6.73×10¹³ |
| 900 | 3×10¹⁷ | −0.744 | −930 | −916 | −965 | −924 | −901 | 2.02×10¹⁴ |
| 900 | 10¹⁸ | −0.650 | −826 | −812 | −861 | −820 | −797 | 6.73×10¹⁴ |
| 900 | 3×10¹⁸ | −0.565 | −731 | −718 | −766 | −726 | −703 | 2.02×10¹⁵ |
| 900 | 10¹⁹ | −0.472 | −628 | −614 | −662 | −622 | −599 | 6.72×10¹⁵ |
| 900 | 3×10¹⁹ | −0.386 | −533 | −519 | −568 | −527 | −504 | 2.01×10¹⁶ |
| 900 | 10²⁰ | −0.293 | −429 | −415 | −464 | −423 | −400 | 6.66×10¹⁶ |
| 900 | 3×10²⁰ | −0.206 | −334 | −320 | −368 | −328 | −306 | 1.96×10¹⁷ |
| 900 | 10²¹ | −0.109 | −229 | −215 | −262 | −223 | −201 | 6.11×10¹⁷ |

With four different tenths of the k-points left out of the fit, the mean S at 300 K and 10¹⁹ electrons per cm³ is −530.9, −531.3, −531.6 and −531.2.

### Limits

The error bar on a Seebeck coefficient from the bands alone is its largest change when a tenth of the k-points is left out of the fit. That covers the sampling alone, and not the functional or the model. No power factor is given for holes. The holes' conductivity mass is over 3 electron masses, so they would go only about an atomic spacing between collisions, and band transport doesn't describe them. No power factor is given for electrons. The electrons' conductivity mass is over 3 electron masses, so they would go only about an atomic spacing between collisions, and band transport doesn't describe them. The holes are so heavy that they may hop, and the Seebeck coefficient of a band then doesn't apply. The electrons are so heavy that they may hop, and the Seebeck coefficient of a band then doesn't apply. The bands are taken as rigid, and as they are at 0 K. Whether the crystal can be doped so far, or survives these temperatures, isn't decided here.

## The gap against temperature of V2CrGeF20 in polymorph S492

Structure: S492 (P-1), 24 atoms

Atoms move even at 0 K, and that moves the band edges. The shift is found here by freezing the motion. In a supercell every phonon is given its root mean square amplitude at a temperature, with a random sign, and DFT gives the levels of that one arrangement. Each pattern of signs is calculated forward and reversed, which cancels every term that is odd in the displacements, and several patterns show how much is left of the cross terms between modes. The same signs serve at every temperature. Freezing the atoms is sound between levels that lie far more than a phonon's energy apart, and is rough for closer ones.

The levels are from VASP with r²SCAN+rVV10 at a cutoff of 500 eV. The density is summed at the one wave vector (¼, ¼, ¼) of the supercell, which can split degenerate levels a little, and the wave vectors of the band edges are added with no weight. The weighted point alone sets the Fermi level, so the occupations that VASP prints at the others mean nothing, and the edges are found by counting bands. Only differences from the same supercell at rest are used. A single edge's shift is measured from the cell's mean electrostatic potential, and only the gap's is free of that reference.

### The supercells and their phonons

A displaced supercell samples only the phonons whose waves fit it, so it should be wide in every direction. Among the multiples of the cell of its size, the roundest was taken, and a smaller one to show how much the size matters.

| Supercell | Atoms | Rows, in the cell's vectors | Lengths (Å) | Volume (Å³) |
| --- | --- | --- | --- | --- |
| Main | 144 | −1 2 0; 1 −1 −1; −2 −2 0 | 11.55, 13.05, 14.09 | 1739 |
| Small | 72 | 1 −1 0; 2 1 0; 0 0 1 | 7.14, 10.87, 11.71 | 869 |

The phonons come from PET-MAD, a potential learned from r²SCAN, which is the one meant here unless another is named, by displacements of 0.02 Å at DFT's lattice. Its atoms were first relaxed, and moved by at most 0.034 Å. The modes are then laid on DFT's own positions. The main supercell has 429 modes besides the translations, all real. Their frequencies in THz are:

```
1.18 1.30 1.30 1.33 1.41 1.44 1.44 1.45 1.48 1.48 1.59 1.59 1.59 1.63 1.63 1.74
1.76 1.80 1.80 1.82 1.82 1.91 1.91 1.93 1.93 2.00 2.00 2.05 2.05 2.09 2.09 2.11
2.11 2.17 2.19 2.22 2.24 2.24 2.26 2.26 2.28 2.28 2.28 2.33 2.33 2.35 2.41 2.49
2.62 2.62 2.63 2.66 2.66 2.66 2.66 2.71 2.73 2.73 2.76 2.76 2.76 2.77 2.77 2.79
2.81 2.81 2.92 2.92 2.96 2.96 3.01 3.10 3.10 3.15 3.15 3.23 3.29 3.36 3.38 3.38
3.47 3.48 3.48 3.50 3.54 3.54 3.57 3.57 3.57 3.67 3.67 3.78 3.78 3.79 3.94 4.05
4.05 4.09 4.09 4.29 4.29 4.29 4.29 4.33 4.43 4.46 4.47 4.51 4.51 4.53 4.53 4.55
4.65 4.88 4.90 4.90 4.96 4.96 5.07 5.07 5.08 5.08 5.11 5.11 5.13 5.13 5.18 5.21
5.21 5.25 5.25 5.27 5.35 5.35 5.41 5.41 5.44 5.49 5.51 5.51 5.52 5.53 5.53 5.53
5.58 5.58 5.63 5.63 5.64 5.69 5.69 5.70 5.75 5.75 5.75 5.81 5.86 5.86 6.08 6.12
6.12 6.19 6.23 6.23 6.26 6.34 6.44 6.44 6.44 6.44 6.46 6.68 6.68 6.70 6.75 6.75
6.77 6.91 6.91 6.94 7.00 7.08 7.08 7.33 7.46 7.46 7.46 7.61 7.61 7.79 7.79 7.80
7.80 7.86 7.92 8.07 8.09 8.24 8.24 8.28 8.28 8.31 8.40 8.40 8.40 8.46 8.46 8.60
8.60 8.69 8.73 8.73 8.73 8.73 8.78 8.84 8.84 9.10 9.10 9.10 9.11 9.19 9.21 9.21
9.22 9.32 9.32 9.35 9.35 9.36 9.37 9.39 9.41 9.41 9.41 9.41 9.42 9.73 9.74 9.94
9.94 9.99 10.01 10.01 10.01 10.03 10.10 10.12 10.12 10.13 10.13 10.16 10.16 10.17 10.17 10.19
10.22 10.22 10.23 10.23 10.32 10.34 10.34 10.34 10.34 10.36 10.41 10.61 10.63 10.63 10.68 10.68
10.72 10.75 10.75 10.75 10.77 10.77 10.78 10.85 10.89 10.89 10.91 10.91 10.92 10.94 10.95 11.00
11.00 11.01 11.03 11.03 11.04 11.11 11.11 11.12 11.12 11.13 11.17 11.20 11.20 11.24 11.24 11.82
11.89 11.98 11.98 11.98 11.98 12.89 12.90 13.68 13.68 13.75 13.75 14.75 14.76 14.99 14.99 15.08
15.08 15.29 15.29 15.45 15.45 15.53 15.53 15.65 15.65 15.72 15.74 15.81 15.98 17.20 17.29 17.35
17.35 17.41 17.41 17.45 17.53 17.53 17.59 17.59 17.64 20.33 20.37 20.37 20.37 20.40 20.40 20.57
20.57 20.57 20.57 20.64 20.86 21.05 21.05 21.08 21.08 21.10 21.12 21.12 21.13 21.15 21.15 21.19
21.33 21.35 21.45 21.67 21.67 21.67 22.09 22.09 22.18 22.18 22.19 22.22 22.22 22.47 22.47 22.48
22.48 22.50 22.51 22.65 22.80 22.86 22.86 22.93 22.93 22.98 23.02 23.19 23.19 23.19 23.23 23.23
23.26 23.30 23.30 23.32 23.36 23.38 23.38 23.40 23.73 23.73 23.77 23.77 23.84 23.84 24.14 24.14
24.18 24.18 24.18 24.30 24.32 24.45 24.45 24.45 24.45 24.81 24.81 24.91 25.23
```

A mode of angular frequency ω has the mean square amplitude σ² = (ħ/2ω) coth(ħω/2kT), in coordinates weighted by the square root of the mass. Summed over the modes, that gives each element's root mean square displacement along one axis, in pm:

| T (K) | F | V | Cr | Ge |
| --- | --- | --- | --- | --- |
| 0 | 6.8 | 4.2 | 4.5 | 3.7 |
| 75 | 8.1 | 5.1 | 6.0 | 4.5 |
| 150 | 10.1 | 6.5 | 8.0 | 5.7 |
| 300 | 13.7 | 8.9 | 11.0 | 7.8 |
| 600 | 19.1 | 12.5 | 15.4 | 10.9 |

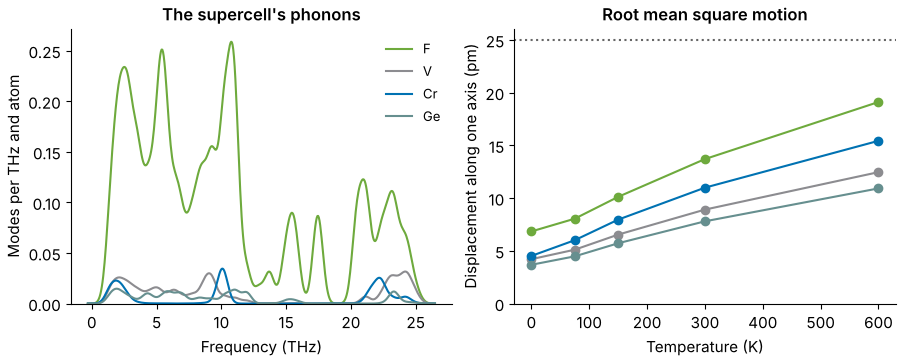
The phonons from which the supercell of 144 atoms is displaced, divided among the elements by their shares of each mode's kinetic energy (left), and each element's harmonic motion (right). Temperatures at which any element passes the dotted line aren't used.

Harmonic motion is taken as a guide only up to 25 pm, and the supercells are displaced as at 0, 300 and 600 K.

### The main supercell, of 144 atoms

At rest its 1164 electrons fill 582 bands. VASP's settings, its cycles and its levels round the gap were:

```
ENCUT = 500
EDIFF = 4.32e-05
NBANDS = 712
ISMEAR = 0
SIGMA = 0.02
METAGGA = R2SCAN
LUSE_VDW = True
BPARAM = 11.95
CPARAM = 0.0093
ISYM = -1
```

```
       N       E                     dE             d eps       ncg     rms          rms(c)
DAV:   1    -0.108949911695E+04   -0.10895E+04   -0.21671E+01  5040   0.234E+01    0.110E+01
DAV:   2    -0.109136443356E+04   -0.18653E+01   -0.73556E+00  5145   0.281E+01    0.184E+01
DAV:   3    -0.108788293357E+04    0.34815E+01   -0.26073E+00  5085   0.192E+01    0.466E+00
DAV:   4    -0.108767918043E+04    0.20375E+00   -0.44255E-01  5415   0.432E+00    0.189E+00
DAV:   5    -0.108767474096E+04    0.44395E-02   -0.90875E-02  5310   0.185E+00    0.803E-01
DAV:   6    -0.108767631515E+04   -0.15742E-02   -0.14016E-02  5430   0.957E-01    0.384E-01
DAV:   7    -0.108767642738E+04   -0.11223E-03   -0.62528E-03  5265   0.673E-01    0.371E-01
DAV:   8    -0.108767507972E+04    0.13477E-02   -0.14532E-03  4860   0.358E-01    0.105E-01
DAV:   9    -0.108767511785E+04   -0.38132E-04   -0.29693E-04  3435   0.115E-01    0.518E-02
DAV:  10    -0.108767513733E+04   -0.19478E-04   -0.16182E-04  2790   0.834E-02    0.303E-02
DAV:  11    -0.108767512116E+04    0.16173E-04   -0.48053E-05  1920   0.669E-02    0.248E-02
DAV:  12    -0.108767511838E+04    0.27738E-05   -0.34767E-05  1785   0.588E-02
   1 F= -.10876751E+04 E0= -.10876751E+04  d E =-.210440E-23
```

```
 k-point     2 :       0.0000    0.0000    0.0000
  band No.  band energies     occupation
    577      -2.0516      2.00000
    578      -2.0160      2.00000
    579      -2.0159      2.00000
    580      -2.0128      2.00000
    581      -2.0128      2.00000
    582      -1.9619      2.00000
    583      -0.7313      0.00000
    584      -0.6586      0.00000
    585      -0.6398      0.00000
    586      -0.6395      0.00000
    587      -0.6160      0.00000
    588      -0.6158      0.00000
```
The first 13 valence levels, from the gap outwards: −1.9619 −2.0128 −2.0128 −2.0159 −2.0160 −2.0516 −2.0727 −2.0794 −2.0796 −2.0798 −2.0798 −2.1094 −2.1117
The first 18 conduction levels, from the gap outwards: −0.7313 −0.6586 −0.6398 −0.6395 −0.6160 −0.6158 −0.6016 −0.5902 −0.5900 −0.5896 −0.5849 −0.5847 −0.5611 −0.5610 −0.5434 −0.5295 −0.5294 −0.4963

In the supercell's zone the valence edge lies at Γ, and the conduction edge at Γ. The gap at rest is −0.7313 − (−1.9619) = 1.2306 eV, the energy is −1087.6751 eV, and the root mean square force 0.018 eV/Å.

Vibrations mix levels that are closer than a phonon's energy, which here reaches 104 meV. So each edge is followed as the mean of a group of levels, cut off at the widest spacing that starts within 100 meV of the edge and ends beyond 35 meV. That is one level for the valence edge, at −1.9619 eV, and one level for the conduction edge, at −0.7313 eV. Their separation at rest is 1.2306 eV, and its change is taken as the gap's shift.

#### Main supercell at 0 K

Pattern 1, forward: 19 cycles, energy −1083.1627 eV, root mean square force 0.805 eV/Å.

```
 k-point     2 :       0.0000    0.0000    0.0000
  band No.  band energies     occupation
    577      -2.0004      2.00000
    578      -1.9843      2.00000
    579      -1.9453      2.00000
    580      -1.8791      2.00000
    581      -1.7794      2.00000
    582      -1.7105      2.00000
    583      -0.7729      0.00000
    584      -0.7510      0.00000
    585      -0.7261      0.00000
    586      -0.6598      0.00000
    587      -0.6481      0.00000
    588      -0.6172      0.00000
```
The first 13 valence levels, from the gap outwards: −1.7105 −1.7794 −1.8791 −1.9453 −1.9843 −2.0004 −2.0362 −2.0518 −2.0784 −2.0915 −2.1140 −2.1401 −2.1812
The first 18 conduction levels, from the gap outwards: −0.7729 −0.7510 −0.7261 −0.6598 −0.6481 −0.6172 −0.5854 −0.5512 −0.5198 −0.5166 −0.5067 −0.4681 −0.4400 −0.3645 −0.3555 −0.3134 −0.2421 −0.2126

Pattern 1, reversed: 24 cycles, energy −1082.8859 eV, root mean square force 0.885 eV/Å.

```
 k-point     2 :       0.0000    0.0000    0.0000
  band No.  band energies     occupation
    577      -1.8783      2.00000
    578      -1.8619      2.00000
    579      -1.7773      2.00000
    580      -1.7339      2.00000
    581      -1.6022      2.00000
    582      -1.5200      2.00000
    583      -0.8822      0.00000
    584      -0.8617      0.00000
    585      -0.8325      0.00000
    586      -0.7696      0.00000
    587      -0.7294      0.00000
    588      -0.6756      0.00000
```
The first 13 valence levels, from the gap outwards: −1.5200 −1.6022 −1.7339 −1.7773 −1.8619 −1.8783 −1.8896 −1.9562 −1.9801 −2.0173 −2.0407 −2.0512 −2.1338
The first 18 conduction levels, from the gap outwards: −0.8822 −0.8617 −0.8325 −0.7696 −0.7294 −0.6756 −0.6262 −0.6180 −0.6072 −0.5813 −0.5593 −0.5380 −0.5343 −0.4852 −0.4401 −0.3969 −0.3829 −0.3606

Pattern 2, forward: 22 cycles, energy −1083.0545 eV, root mean square force 0.819 eV/Å.

```
 k-point     2 :       0.0000    0.0000    0.0000
  band No.  band energies     occupation
    577      -1.8706      2.00000
    578      -1.7873      2.00000
    579      -1.7210      2.00000
    580      -1.7063      2.00000
    581      -1.6403      2.00000
    582      -1.6051      2.00000
    583      -0.7541      0.00000
    584      -0.7380      0.00000
    585      -0.7111      0.00000
    586      -0.6472      0.00000
    587      -0.6389      0.00000
    588      -0.6209      0.00000
```
The first 13 valence levels, from the gap outwards: −1.6051 −1.6403 −1.7063 −1.7210 −1.7873 −1.8706 −1.8850 −1.9015 −1.9365 −1.9464 −1.9593 −1.9870 −2.0544
The first 18 conduction levels, from the gap outwards: −0.7541 −0.7380 −0.7111 −0.6472 −0.6389 −0.6209 −0.5952 −0.5668 −0.5426 −0.5327 −0.5293 −0.5085 −0.4798 −0.4452 −0.4254 −0.3891 −0.3822 −0.3609

Pattern 2, reversed: 20 cycles, energy −1082.9724 eV, root mean square force 0.829 eV/Å.

```
 k-point     2 :       0.0000    0.0000    0.0000
  band No.  band energies     occupation
    577      -1.9966      2.00000
    578      -1.9690      2.00000
    579      -1.8415      2.00000
    580      -1.8044      2.00000
    581      -1.7741      2.00000
    582      -1.6899      2.00000
    583      -0.7990      0.00000
    584      -0.7262      0.00000
    585      -0.7131      0.00000
    586      -0.7005      0.00000
    587      -0.6735      0.00000
    588      -0.6549      0.00000
```
The first 13 valence levels, from the gap outwards: −1.6899 −1.7741 −1.8044 −1.8415 −1.9690 −1.9966 −2.0779 −2.0905 −2.1622 −2.2114 −2.2200 −2.2490 −2.2637
The first 18 conduction levels, from the gap outwards: −0.7990 −0.7262 −0.7131 −0.7005 −0.6735 −0.6549 −0.6237 −0.6127 −0.5895 −0.5846 −0.5567 −0.5323 −0.4965 −0.4758 −0.4715 −0.4644 −0.4344 −0.4200

Pattern 3, forward: 27 cycles, energy −1083.0133 eV, root mean square force 0.857 eV/Å.

```
 k-point     2 :       0.0000    0.0000    0.0000
  band No.  band energies     occupation
    577      -1.8899      2.00000
    578      -1.8819      2.00000
    579      -1.6294      2.00000
    580      -1.5903      2.00000
    581      -1.3601      2.00000
    582      -1.2744      2.00000
    583      -0.8275      0.00000
    584      -0.7733      0.00000
    585      -0.7567      0.00000
    586      -0.7324      0.00000
    587      -0.7238      0.00000
    588      -0.7007      0.00000
```
The first 13 valence levels, from the gap outwards: −1.2744 −1.3601 −1.5903 −1.6294 −1.8819 −1.8899 −1.9580 −1.9939 −2.0056 −2.0191 −2.0479 −2.0973 −2.1337
The first 18 conduction levels, from the gap outwards: −0.8275 −0.7733 −0.7567 −0.7324 −0.7238 −0.7007 −0.6928 −0.6849 −0.6643 −0.6560 −0.6281 −0.6106 −0.5822 −0.5542 −0.5313 −0.4686 −0.4350 −0.3857

Pattern 3, reversed: 20 cycles, energy −1083.0497 eV, root mean square force 0.835 eV/Å.

```
 k-point     2 :       0.0000    0.0000    0.0000
  band No.  band energies     occupation
    577      -1.9592      2.00000
    578      -1.9514      2.00000
    579      -1.9351      2.00000
    580      -1.8505      2.00000
    581      -1.3823      2.00000
    582      -1.3400      2.00000
    583      -0.7517      0.00000
    584      -0.7038      0.00000
    585      -0.6445      0.00000
    586      -0.6301      0.00000
    587      -0.5989      0.00000
    588      -0.5527      0.00000
```
The first 13 valence levels, from the gap outwards: −1.3400 −1.3823 −1.8505 −1.9351 −1.9514 −1.9592 −1.9789 −2.0161 −2.0572 −2.0731 −2.1122 −2.1386 −2.1449
The first 18 conduction levels, from the gap outwards: −0.7517 −0.7038 −0.6445 −0.6301 −0.5989 −0.5527 −0.5416 −0.4895 −0.4846 −0.4796 −0.4693 −0.4622 −0.4419 −0.4256 −0.4103 −0.3782 −0.3530 −0.3021

| Pattern | Separation, forward (eV) | Reversed (eV) | Their mean (eV) | Less that at rest (meV) | Valence edge's shift (meV) | Conduction edge's shift (meV) |
| --- | --- | --- | --- | --- | --- | --- |
| 1 | 0.9376 | 0.6378 | 0.7877 | −442.9 | +346.6 | −96.3 |
| 2 | 0.8510 | 0.8909 | 0.8709 | −359.7 | +314.4 | −45.3 |
| 3 | 0.4469 | 0.5883 | 0.5176 | −713.0 | +654.7 | −58.3 |

The mean shift of the gap is −505.2 meV, with a standard error of 106.7 meV over the 3 patterns.

#### Main supercell at 300 K

Pattern 1, forward: 18 cycles, energy −1080.1747 eV, root mean square force 0.843 eV/Å.

```
 k-point     2 :       0.0000    0.0000    0.0000
  band No.  band energies     occupation
    577      -1.9282      2.00000
    578      -1.9156      2.00000
    579      -1.8440      2.00000
    580      -1.8052      2.00000
    581      -1.7322      2.00000
    582      -1.7222      2.00000
    583      -0.8071      0.00000
    584      -0.7800      0.00000
    585      -0.7512      0.00000
    586      -0.6748      0.00000
    587      -0.6533      0.00000
    588      -0.6190      0.00000
```
The first 13 valence levels, from the gap outwards: −1.7222 −1.7322 −1.8052 −1.8440 −1.9156 −1.9282 −1.9581 −1.9738 −2.0035 −2.0172 −2.0514 −2.0838 −2.0958
The first 18 conduction levels, from the gap outwards: −0.8071 −0.7800 −0.7512 −0.6748 −0.6533 −0.6190 −0.5836 −0.5231 −0.5177 −0.5040 −0.4879 −0.4385 −0.4093 −0.3426 −0.3245 −0.3009 −0.2268 −0.1906

Pattern 1, reversed: 31 cycles, energy −1079.7366 eV, root mean square force 0.947 eV/Å.

```
 k-point     2 :       0.0000    0.0000    0.0000
  band No.  band energies     occupation
    577      -1.8221      2.00000
    578      -1.7949      2.00000
    579      -1.7067      2.00000
    580      -1.6535      2.00000
    581      -1.5128      2.00000
    582      -1.4196      2.00000
    583      -0.8538      0.00000
    584      -0.8349      0.00000
    585      -0.8060      0.00000
    586      -0.7763      0.00000
    587      -0.7149      0.00000
    588      -0.6621      0.00000
```
The first 13 valence levels, from the gap outwards: −1.4196 −1.5128 −1.6535 −1.7067 −1.7949 −1.8221 −1.8653 −1.8835 −1.9402 −1.9517 −2.0080 −2.0227 −2.0899
The first 18 conduction levels, from the gap outwards: −0.8538 −0.8349 −0.8060 −0.7763 −0.7149 −0.6621 −0.6183 −0.5955 −0.5729 −0.5578 −0.5369 −0.5002 −0.4876 −0.4455 −0.4172 −0.3782 −0.3554 −0.3369

Pattern 2, forward: 24 cycles, energy −1080.0172 eV, root mean square force 0.863 eV/Å.

```
 k-point     2 :       0.0000    0.0000    0.0000
  band No.  band energies     occupation
    577      -1.7563      2.00000
    578      -1.7360      2.00000
    579      -1.6885      2.00000
    580      -1.6367      2.00000
    581      -1.5574      2.00000
    582      -1.5144      2.00000
    583      -0.8487      0.00000
    584      -0.8467      0.00000
    585      -0.8118      0.00000
    586      -0.6465      0.00000
    587      -0.6175      0.00000
    588      -0.6011      0.00000
```
The first 13 valence levels, from the gap outwards: −1.5144 −1.5574 −1.6367 −1.6885 −1.7360 −1.7563 −1.7645 −1.7868 −1.8868 −1.9155 −1.9404 −1.9643 −1.9823
The first 18 conduction levels, from the gap outwards: −0.8487 −0.8467 −0.8118 −0.6465 −0.6175 −0.6011 −0.5892 −0.5792 −0.5567 −0.5196 −0.5160 −0.4924 −0.4730 −0.4575 −0.4101 −0.3712 −0.3482 −0.3250

Pattern 2, reversed: 20 cycles, energy −1079.5655 eV, root mean square force 0.904 eV/Å.

```
 k-point     2 :       0.0000    0.0000    0.0000
  band No.  band energies     occupation
    577      -1.8846      2.00000
    578      -1.8683      2.00000
    579      -1.8130      2.00000
    580      -1.7335      2.00000
    581      -1.7143      2.00000
    582      -1.5970      2.00000
    583      -0.8209      0.00000
    584      -0.7480      0.00000
    585      -0.7440      0.00000
    586      -0.6818      0.00000
    587      -0.6602      0.00000
    588      -0.6581      0.00000
```
The first 13 valence levels, from the gap outwards: −1.5970 −1.7143 −1.7335 −1.8130 −1.8683 −1.8846 −2.0153 −2.0226 −2.1129 −2.1328 −2.1887 −2.2081 −2.2247
The first 18 conduction levels, from the gap outwards: −0.8209 −0.7480 −0.7440 −0.6818 −0.6602 −0.6581 −0.6448 −0.6072 −0.5990 −0.5713 −0.5554 −0.5358 −0.5294 −0.5184 −0.4806 −0.4433 −0.4269 −0.4179

Pattern 3, forward: 23 cycles, energy −1079.9047 eV, root mean square force 0.914 eV/Å.

```
 k-point     2 :       0.0000    0.0000    0.0000
  band No.  band energies     occupation
    577      -1.8792      2.00000
    578      -1.8393      2.00000
    579      -1.5403      2.00000
    580      -1.4548      2.00000
    581      -1.2336      2.00000
    582      -1.1331      2.00000
    583      -0.7845      0.00000
    584      -0.7621      0.00000
    585      -0.7434      0.00000
    586      -0.7289      0.00000
    587      -0.7104      0.00000
    588      -0.7016      0.00000
```
The first 13 valence levels, from the gap outwards: −1.1331 −1.2336 −1.4548 −1.5403 −1.8393 −1.8792 −1.9793 −2.0057 −2.0132 −2.0433 −2.0710 −2.0958 −2.1387
The first 18 conduction levels, from the gap outwards: −0.7845 −0.7621 −0.7434 −0.7289 −0.7104 −0.7016 −0.6879 −0.6702 −0.6659 −0.6494 −0.6179 −0.6052 −0.5792 −0.5337 −0.5103 −0.4487 −0.4268 −0.3767

Pattern 3, reversed: 23 cycles, energy −1080.0676 eV, root mean square force 0.888 eV/Å.

```
 k-point     2 :       0.0000    0.0000    0.0000
  band No.  band energies     occupation
    577      -1.9131      2.00000
    578      -1.8887      2.00000
    579      -1.8806      2.00000
    580      -1.7723      2.00000
    581      -1.3533      2.00000
    582      -1.3064      2.00000
    583      -0.7767      0.00000
    584      -0.7264      0.00000
    585      -0.6811      0.00000
    586      -0.6567      0.00000
    587      -0.6495      0.00000
    588      -0.5936      0.00000
```
The first 13 valence levels, from the gap outwards: −1.3064 −1.3533 −1.7723 −1.8806 −1.8887 −1.9131 −1.9265 −1.9386 −1.9996 −2.0396 −2.0651 −2.0992 −2.1115
The first 18 conduction levels, from the gap outwards: −0.7767 −0.7264 −0.6811 −0.6567 −0.6495 −0.5936 −0.5472 −0.5221 −0.4911 −0.4837 −0.4570 −0.4494 −0.4242 −0.4119 −0.3964 −0.3933 −0.3505 −0.3035

| Pattern | Separation, forward (eV) | Reversed (eV) | Their mean (eV) | Less that at rest (meV) | Valence edge's shift (meV) | Conduction edge's shift (meV) |
| --- | --- | --- | --- | --- | --- | --- |
| 1 | 0.9151 | 0.5658 | 0.7404 | −490.1 | +391.0 | −99.2 |
| 2 | 0.6657 | 0.7761 | 0.7209 | −509.7 | +406.2 | −103.5 |
| 3 | 0.3486 | 0.5297 | 0.4392 | −791.4 | +742.2 | −49.3 |

The mean shift of the gap is −597.1 meV, with a standard error of 97.3 meV over the 3 patterns.

#### Main supercell at 600 K

Pattern 1, forward: 21 cycles, energy −1074.2658 eV, root mean square force 1.024 eV/Å.

```
 k-point     2 :       0.0000    0.0000    0.0000
  band No.  band energies     occupation
    577      -1.8199      2.00000
    578      -1.7977      2.00000
    579      -1.7440      2.00000
    580      -1.7270      2.00000
    581      -1.6634      2.00000
    582      -1.4846      2.00000
    583      -0.8782      0.00000
    584      -0.8434      0.00000
    585      -0.8123      0.00000
    586      -0.6825      0.00000
    587      -0.6458      0.00000
    588      -0.6144      0.00000
```
The first 13 valence levels, from the gap outwards: −1.4846 −1.6634 −1.7270 −1.7440 −1.7977 −1.8199 −1.8623 −1.8840 −1.8956 −1.9227 −1.9636 −1.9819 −2.0091
The first 18 conduction levels, from the gap outwards: −0.8782 −0.8434 −0.8123 −0.6825 −0.6458 −0.6144 −0.5624 −0.5010 −0.4672 −0.4614 −0.4290 −0.3654 −0.3327 −0.2935 −0.2755 −0.2091 −0.1769 −0.1154

Pattern 1, reversed: 23 cycles, energy −1073.4118 eV, root mean square force 1.174 eV/Å.

```
 k-point     2 :       0.0000    0.0000    0.0000
  band No.  band energies     occupation
    577      -1.6694      2.00000
    578      -1.6334      2.00000
    579      -1.5490      2.00000
    580      -1.5090      2.00000
    581      -1.3594      2.00000
    582      -1.2433      2.00000
    583      -0.8248      0.00000
    584      -0.8055      0.00000
    585      -0.8035      0.00000
    586      -0.7713      0.00000
    587      -0.7163      0.00000
    588      -0.6533      0.00000
```
The first 13 valence levels, from the gap outwards: −1.2433 −1.3594 −1.5090 −1.5490 −1.6334 −1.6694 −1.7706 −1.7950 −1.8319 −1.8470 −1.8917 −1.9358 −1.9698
The first 18 conduction levels, from the gap outwards: −0.8248 −0.8055 −0.8035 −0.7713 −0.7163 −0.6533 −0.6204 −0.5798 −0.5569 −0.5245 −0.4868 −0.4306 −0.4296 −0.3683 −0.3585 −0.3241 −0.2868 −0.2721

Pattern 2, forward: 23 cycles, energy −1073.7849 eV, root mean square force 1.068 eV/Å.

```
 k-point     2 :       0.0000    0.0000    0.0000
  band No.  band energies     occupation
    577      -1.6074      2.00000
    578      -1.5854      2.00000
    579      -1.5654      2.00000
    580      -1.5080      2.00000
    581      -1.3810      2.00000
    582      -1.3559      2.00000
    583      -0.9449      0.00000
    584      -0.9306      0.00000
    585      -0.8900      0.00000
    586      -0.6387      0.00000
    587      -0.6247      0.00000
    588      -0.5953      0.00000
```
The first 13 valence levels, from the gap outwards: −1.3559 −1.3810 −1.5080 −1.5654 −1.5854 −1.6074 −1.6427 −1.6874 −1.7657 −1.7964 −1.8092 −1.8634 −1.9383
The first 18 conduction levels, from the gap outwards: −0.9449 −0.9306 −0.8900 −0.6387 −0.6247 −0.5953 −0.5633 −0.5276 −0.5236 −0.5026 −0.4769 −0.4645 −0.4296 −0.4080 −0.3716 −0.3260 −0.2834 −0.2469

Pattern 2, reversed: 22 cycles, energy −1072.7226 eV, root mean square force 1.136 eV/Å.

```
 k-point     2 :       0.0000    0.0000    0.0000
  band No.  band energies     occupation
    577      -1.7485      2.00000
    578      -1.7002      2.00000
    579      -1.6607      2.00000
    580      -1.5853      2.00000
    581      -1.5436      2.00000
    582      -1.3916      2.00000
    583      -0.8702      0.00000
    584      -0.8036      0.00000
    585      -0.7921      0.00000
    586      -0.7078      0.00000
    587      -0.6922      0.00000
    588      -0.6681      0.00000
```
The first 13 valence levels, from the gap outwards: −1.3916 −1.5436 −1.5853 −1.6607 −1.7002 −1.7485 −1.9004 −1.9121 −1.9859 −2.0201 −2.0575 −2.0752 −2.1418
The first 18 conduction levels, from the gap outwards: −0.8702 −0.8036 −0.7921 −0.7078 −0.6922 −0.6681 −0.6449 −0.6229 −0.5928 −0.5866 −0.5742 −0.5622 −0.5131 −0.4902 −0.4196 −0.3712 −0.3611 −0.3390

Pattern 3, forward: 29 cycles, energy −1073.8062 eV, root mean square force 1.112 eV/Å.

```
 k-point     2 :       0.0000    0.0000    0.0000
  band No.  band energies     occupation
    577      -1.8283      2.00000
    578      -1.7346      2.00000
    579      -1.3911      2.00000
    580      -1.2619      2.00000
    581      -1.0339      2.00000
    582      -0.9193      1.99914
    583      -0.8247      0.00079
    584      -0.7781      0.00000
    585      -0.7691      0.00000
    586      -0.7352      0.00000
    587      -0.7043      0.00000
    588      -0.6932      0.00000
```
The first 13 valence levels, from the gap outwards: −0.9193 −1.0339 −1.2619 −1.3911 −1.7346 −1.8283 −1.8970 −1.9598 −1.9651 −1.9893 −1.9969 −2.0362 −2.0508
The first 18 conduction levels, from the gap outwards: −0.8247 −0.7781 −0.7691 −0.7352 −0.7043 −0.6932 −0.6858 −0.6766 −0.6559 −0.6279 −0.6021 −0.5825 −0.5445 −0.5049 −0.4830 −0.4000 −0.3848 −0.3282

Pattern 3, reversed: 23 cycles, energy −1074.0902 eV, root mean square force 1.085 eV/Å.

```
 k-point     2 :       0.0000    0.0000    0.0000
  band No.  band energies     occupation
    577      -1.8378      2.00000
    578      -1.8091      2.00000
    579      -1.7630      2.00000
    580      -1.6324      2.00000
    581      -1.2396      2.00000
    582      -1.1888      2.00000
    583      -0.7909      0.00000
    584      -0.7601      0.00000
    585      -0.6989      0.00000
    586      -0.6952      0.00000
    587      -0.6167      0.00000
    588      -0.5996      0.00000
```
The first 13 valence levels, from the gap outwards: −1.1888 −1.2396 −1.6324 −1.7630 −1.8091 −1.8378 −1.8411 −1.8570 −1.8761 −2.0126 −2.0177 −2.0404 −2.0723
The first 18 conduction levels, from the gap outwards: −0.7909 −0.7601 −0.6989 −0.6952 −0.6167 −0.5996 −0.5389 −0.5150 −0.5006 −0.4818 −0.4214 −0.4125 −0.3928 −0.3814 −0.3588 −0.3548 −0.2956 −0.2690

| Pattern | Separation, forward (eV) | Reversed (eV) | Their mean (eV) | Less that at rest (meV) | Valence edge's shift (meV) | Conduction edge's shift (meV) |
| --- | --- | --- | --- | --- | --- | --- |
| 1 | 0.6064 | 0.4185 | 0.5125 | −718.1 | +597.9 | −120.2 |
| 2 | 0.4110 | 0.5214 | 0.4662 | −764.4 | +588.1 | −176.3 |
| 3 | 0.0946 | 0.3979 | 0.2463 | −984.3 | +907.8 | −76.5 |

The mean shift of the gap is −822.3 meV, with a standard error of 82.1 meV over the 3 patterns.

### The small supercell, of 72 atoms

At rest its 582 electrons fill 291 bands. VASP's settings, its cycles and its levels round the gap were:

```
ENCUT = 500
EDIFF = 2.16e-05
NBANDS = 356
ISMEAR = 0
SIGMA = 0.02
METAGGA = R2SCAN
LUSE_VDW = True
BPARAM = 11.95
CPARAM = 0.0093
ISYM = -1
```

```
       N       E                     dE             d eps       ncg     rms          rms(c)
DAV:   1    -0.545695323323E+03   -0.54570E+03   -0.11352E+01  3690   0.273E+01    0.112E+01
DAV:   2    -0.548696139911E+03   -0.30008E+01   -0.15769E+01  3810   0.406E+01    0.236E+01
DAV:   3    -0.544089340332E+03    0.46068E+01   -0.40690E+00  3550   0.325E+01    0.507E+00
DAV:   4    -0.543845945300E+03    0.24340E+00   -0.55513E-01  4010   0.675E+00    0.195E+00
DAV:   5    -0.543823652351E+03    0.22293E-01   -0.89279E-02  4070   0.255E+00    0.996E-01
DAV:   6    -0.543831559250E+03   -0.79069E-02   -0.30211E-02  3940   0.224E+00    0.986E-01
DAV:   7    -0.543823419075E+03    0.81402E-02   -0.12349E-02  4040   0.140E+00    0.355E-01
DAV:   8    -0.543822976940E+03    0.44213E-03   -0.28056E-03  3940   0.425E-01    0.150E-01
DAV:   9    -0.543822707472E+03    0.26947E-03   -0.85905E-04  3040   0.251E-01    0.665E-02
DAV:  10    -0.543822665939E+03    0.41534E-04   -0.34642E-04  3410   0.137E-01    0.468E-02
DAV:  11    -0.543822657450E+03    0.84882E-05   -0.30587E-05  1730   0.930E-02    0.350E-02
DAV:  12    -0.543822633361E+03    0.24089E-04   -0.12198E-05  1480   0.639E-02    0.149E-02
DAV:  13    -0.543822614970E+03    0.18392E-04   -0.11512E-05  1290   0.458E-02
   1 F= -.54382261E+03 E0= -.54382261E+03  d E =-.651538E-83
```

```
 k-point     2 :      -0.5000   -0.5000   -0.5000
  band No.  band energies     occupation
    286      -2.1123      2.00000
    287      -2.0726      2.00000
    288      -2.0723      2.00000
    289      -2.0662      2.00000
    290      -2.0661      2.00000
    291      -1.9627      2.00000
    292      -0.6555      0.00000
    293      -0.6406      0.00000
    294      -0.6392      0.00000
    295      -0.5976      0.00000
    296      -0.5842      0.00000
    297      -0.5828      0.00000
 k-point     3 :       0.0000    0.0000    0.0000
  band No.  band energies     occupation
    286      -2.0998      2.00000
    287      -2.0995      2.00000
    288      -2.0734      2.00000
    289      -2.0543      2.00000
    290      -1.9686      2.00000
    291      -1.9681      2.00000
    292      -0.7281      0.00000
    293      -0.6100      0.00000
    294      -0.6086      0.00000
    295      -0.5879      0.00000
    296      -0.5872      0.00000
    297      -0.5850      0.00000
```
The first 9 conduction levels, from the gap outwards: −0.7281 −0.6100 −0.6086 −0.5879 −0.5872 −0.5850 −0.5403 −0.5285 −0.5272

In the supercell's zone the valence edge lies at (−0.5, −0.5, −0.5), and the conduction edge at Γ. The gap at rest is −0.7281 − (−1.9627) = 1.2346 eV, the energy is −543.8226 eV, and the root mean square force 0.020 eV/Å.

Vibrations mix levels that are closer than a phonon's energy, which here reaches 102 meV. So each edge is followed as the mean of a group of levels, cut off at the widest spacing that starts within 100 meV of the edge and ends beyond 35 meV. That is one level for the valence edge, at −1.9627 eV, and one level for the conduction edge, at −0.7281 eV. Their separation at rest is 1.2346 eV, and its change is taken as the gap's shift.

#### Small supercell at 300 K

Pattern 1, forward: 20 cycles, energy −539.9854 eV, root mean square force 0.848 eV/Å.

```
 k-point     2 :      -0.5000   -0.5000   -0.5000
  band No.  band energies     occupation
    286      -2.1617      2.00000
    287      -2.0907      2.00000
    288      -2.0199      2.00000
    289      -1.9922      2.00000
    290      -1.9592      2.00000
    291      -1.9434      2.00000
    292      -0.6973      0.00000
    293      -0.6812      0.00000
    294      -0.6510      0.00000
    295      -0.5846      0.00000
    296      -0.5763      0.00000
    297      -0.5334      0.00000
 k-point     3 :       0.0000    0.0000    0.0000
  band No.  band energies     occupation
    286      -2.1649      2.00000
    287      -2.0458      2.00000
    288      -1.9935      2.00000
    289      -1.9805      2.00000
    290      -1.9514      2.00000
    291      -1.8517      2.00000
    292      -0.7230      0.00000
    293      -0.6897      0.00000
    294      -0.6494      0.00000
    295      -0.5865      0.00000
    296      -0.5404      0.00000
    297      -0.5281      0.00000
```
The first 9 conduction levels, from the gap outwards: −0.7230 −0.6897 −0.6494 −0.5865 −0.5404 −0.5281 −0.4709 −0.4049 −0.3436

Pattern 1, reversed: 24 cycles, energy −540.0209 eV, root mean square force 0.927 eV/Å.

```
 k-point     2 :      -0.5000   -0.5000   -0.5000
  band No.  band energies     occupation
    286      -1.9726      2.00000
    287      -1.9015      2.00000
    288      -1.6770      2.00000
    289      -1.6238      2.00000
    290      -1.5722      2.00000
    291      -1.5165      2.00000
    292      -0.8291      0.00000
    293      -0.7081      0.00000
    294      -0.6387      0.00000
    295      -0.6275      0.00000
    296      -0.5858      0.00000
    297      -0.5652      0.00000
 k-point     3 :       0.0000    0.0000    0.0000
  band No.  band energies     occupation
    286      -1.9583      2.00000
    287      -1.8717      2.00000
    288      -1.6747      2.00000
    289      -1.6471      2.00000
    290      -1.4944      2.00000
    291      -1.4482      2.00000
    292      -0.8463      0.00000
    293      -0.6974      0.00000
    294      -0.6423      0.00000
    295      -0.6089      0.00000
    296      -0.5808      0.00000
    297      -0.5619      0.00000
```
The first 9 conduction levels, from the gap outwards: −0.8463 −0.6974 −0.6423 −0.6089 −0.5808 −0.5619 −0.5130 −0.4790 −0.3987

Pattern 2, forward: 33 cycles, energy −540.0089 eV, root mean square force 0.908 eV/Å.

```
 k-point     2 :      -0.5000   -0.5000   -0.5000
  band No.  band energies     occupation
    286      -2.0309      2.00000
    287      -1.9228      2.00000
    288      -1.6169      2.00000
    289      -1.5186      2.00000
    290      -1.4408      2.00000
    291      -1.2266      2.00000
    292      -0.7959      0.00000
    293      -0.7561      0.00000
    294      -0.7147      0.00000
    295      -0.7095      0.00000
    296      -0.6817      0.00000
    297      -0.6452      0.00000
 k-point     3 :       0.0000    0.0000    0.0000
  band No.  band energies     occupation
    286      -1.9794      2.00000
    287      -1.8638      2.00000
    288      -1.6207      2.00000
    289      -1.5024      2.00000
    290      -1.4397      2.00000
    291      -1.2091      2.00000
    292      -0.8515      0.00000
    293      -0.7409      0.00000
    294      -0.7130      0.00000
    295      -0.6880      0.00000
    296      -0.6732      0.00000
    297      -0.6219      0.00000
```
The first 9 conduction levels, from the gap outwards: −0.8515 −0.7409 −0.7130 −0.6880 −0.6732 −0.6219 −0.6143 −0.5802 −0.5427

Pattern 2, reversed: 15 cycles, energy −539.3259 eV, root mean square force 0.973 eV/Å.

```
 k-point     2 :      -0.5000   -0.5000   -0.5000
  band No.  band energies     occupation
    286      -2.2038      2.00000
    287      -2.1289      2.00000
    288      -2.1027      2.00000
    289      -1.9272      2.00000
    290      -1.8804      2.00000
    291      -1.4626      2.00000
    292      -0.6861      0.00000
    293      -0.6628      0.00000
    294      -0.6062      0.00000
    295      -0.4952      0.00000
    296      -0.4557      0.00000
    297      -0.4379      0.00000
 k-point     3 :       0.0000    0.0000    0.0000
  band No.  band energies     occupation
    286      -2.1641      2.00000
    287      -2.1447      2.00000
    288      -2.0321      2.00000
    289      -1.9250      2.00000
    290      -1.8493      2.00000
    291      -1.4741      2.00000
    292      -0.6889      0.00000
    293      -0.6660      0.00000
    294      -0.6071      0.00000
    295      -0.4930      0.00000
    296      -0.4507      0.00000
    297      -0.4432      0.00000
```
The first 9 conduction levels, from the gap outwards: −0.6889 −0.6660 −0.6071 −0.4930 −0.4507 −0.4432 −0.3804 −0.3160 −0.2883

| Pattern | Separation, forward (eV) | Reversed (eV) | Their mean (eV) | Less that at rest (meV) | Valence edge's shift (meV) | Conduction edge's shift (meV) |
| --- | --- | --- | --- | --- | --- | --- |
| 1 | 1.2204 | 0.6702 | 0.9453 | −289.3 | +232.7 | −56.6 |
| 2 | 0.3751 | 0.7737 | 0.5744 | −660.2 | +618.1 | −42.1 |

The mean shift of the gap is −474.7 meV, with a standard error of 185.5 meV over the 2 patterns.

### Wider groups of levels

Displacements also make the edge's levels repel those a little further out. That narrows the gap in the real crystal too, but a supercell holds only a few of those levels, and one that happens to lie close can push far too hard. In a flat band the outermost level is also just that of the site which the displacements favour most. The mean of a wider group, cut off at the widest spacing between 0.15 and 0.35 eV from the edge, has none of these effects among its own levels, real or not, though it keeps those with deeper ones, and may take in other bands that move differently. Its difference from the edge's own shift is counted as an error. In the main supercell the wide groups have 13 and 18 of the valence and conduction levels, whose means lie 1.4602 eV apart at rest. In the small supercell the wide groups have 6 and 9 of the valence and conduction levels, whose means lie 1.4695 eV apart at rest.

| Supercell | T (K) | Pattern | Separation, forward (eV) | Reversed (eV) | Their mean less that at rest (meV) |
| --- | --- | --- | --- | --- | --- |
| Main | 0 | 1 | 1.4855 | 1.2757 | −79.6 |
| Main | 0 | 2 | 1.2980 | 1.4420 | −90.2 |
| Main | 0 | 3 | 1.2033 | 1.4118 | −152.7 |
| Main | 300 | 1 | 1.4257 | 1.2403 | −127.2 |
| Main | 300 | 2 | 1.2231 | 1.3715 | −162.9 |
| Main | 300 | 3 | 1.1797 | 1.3513 | −194.7 |
| Main | 600 | 1 | 1.3459 | 1.1475 | −213.5 |
| Main | 600 | 2 | 1.1128 | 1.2353 | −286.2 |
| Main | 600 | 3 | 1.0872 | 1.2790 | −277.1 |
| Small | 300 | 1 | 1.4793 | 1.1186 | −170.5 |
| Small | 300 | 2 | 0.9566 | 1.4694 | −256.5 |

### The amplitudes against DFT's forces

The displaced supercells also test the amplitudes. DFT's forces F do the work W = −F·u against the displacements u, which for harmonic motion is twice the energy E above rest. So 2E − W/2 is the quadratic part of DFT's energy, which should equal the potential's harmonic energy, and W/2 − E is the quartic part.

| T (K) | Pattern | Potential's harmonic energy (eV) | E, mean of the pair (eV) | W, mean of the pair (eV) | Quadratic part (eV) | Quartic part (eV) |
| --- | --- | --- | --- | --- | --- | --- |
| 0 | 1 | 4.566 | 4.651 | 9.442 | 4.580 | 0.070 |
| 0 | 2 | 4.566 | 4.662 | 9.450 | 4.598 | 0.063 |
| 0 | 3 | 4.566 | 4.644 | 9.430 | 4.572 | 0.072 |
| 300 | 1 | 7.168 | 7.719 | 16.219 | 7.329 | 0.390 |
| 300 | 2 | 7.168 | 7.884 | 16.812 | 7.362 | 0.522 |
| 300 | 3 | 7.168 | 7.689 | 16.114 | 7.321 | 0.368 |
| 600 | 1 | 11.985 | 13.836 | 30.675 | 12.335 | 1.501 |
| 600 | 2 | 11.985 | 14.421 | 32.845 | 12.420 | 2.001 |
| 600 | 3 | 11.985 | 13.727 | 30.282 | 12.313 | 1.414 |

The mean work over twice the potential's mean harmonic energy is r = 1.034 at 0 K, r = 1.143 at 300 K and r = 1.304 at 600 K. A ratio above 1, from either part, means that DFT's own amplitudes would be smaller. Their squares, and with them the shift, go as 1/√r at 0 K and nearer to 1/r when warm.

### Along molecular dynamics at 300 K

Harmonic displacements can strain bonds that real motion would keep, both because they run in straight lines and because the potential's modes are laid on DFT's positions, which aren't quite its own. As a check, the main supercell was also run by classical Langevin dynamics in PET-MAD at the static lattice, in steps of 3 fs. Every atom was given a mass of 30 u, which leaves classical averages over positions unchanged. This has the potential's full anharmonicity, and no zero-point motion. The shifts are measured from the potential's own structure at rest, which cancels part of its error in the structure. In DFT that structure lies +0.045 eV from the one used above, with a root mean square force of 0.083 eV/Å, and its levels were:

```
 k-point     2 :       0.0000    0.0000    0.0000
  band No.  band energies     occupation
    577      -1.9907      2.00000
    578      -1.9632      2.00000
    579      -1.9630      2.00000
    580      -1.9627      2.00000
    581      -1.9626      2.00000
    582      -1.9095      2.00000
    583      -0.7761      0.00000
    584      -0.7057      0.00000
    585      -0.6900      0.00000
    586      -0.6878      0.00000
    587      -0.6645      0.00000
    588      -0.6624      0.00000
```
The first 13 valence levels, from the gap outwards: −1.9095 −1.9626 −1.9627 −1.9630 −1.9632 −1.9907 −2.0204 −2.0204 −2.0219 −2.0231 −2.0231 −2.0324 −2.0541
The first 18 conduction levels, from the gap outwards: −0.7761 −0.7057 −0.6900 −0.6878 −0.6645 −0.6624 −0.6477 −0.6400 −0.6382 −0.6363 −0.6324 −0.6306 −0.6064 −0.6044 −0.5885 −0.5775 −0.5754 −0.5442

Its gap is 1.1334 eV, −97.2 meV from that of DFT's structure. As above, the valence edge is the mean of 1 and the conduction edge of 1 of its levels, and their separation is −0.7761 − (−1.9095) = 1.1334 eV.

Snapshot 1, at 3 ps:

```
 k-point     2 :       0.0000    0.0000    0.0000
  band No.  band energies     occupation
    577      -1.8547      2.00000
    578      -1.8410      2.00000
    579      -1.7353      2.00000
    580      -1.6982      2.00000
    581      -1.5509      2.00000
    582      -1.4403      2.00000
    583      -0.8293      0.00000
    584      -0.7391      0.00000
    585      -0.7198      0.00000
    586      -0.7124      0.00000
    587      -0.6834      0.00000
    588      -0.6591      0.00000
```
The first 13 valence levels, from the gap outwards: −1.4403 −1.5509 −1.6982 −1.7353 −1.8410 −1.8547 −1.8660 −1.9613 −1.9845 −2.0105 −2.1049 −2.1256 −2.1717
The first 18 conduction levels, from the gap outwards: −0.8293 −0.7391 −0.7198 −0.7124 −0.6834 −0.6591 −0.6511 −0.6378 −0.6257 −0.6154 −0.5884 −0.5815 −0.5686 −0.5570 −0.5450 −0.5335 −0.5015 −0.4487

Snapshot 2, at 4.2 ps:

```
 k-point     2 :       0.0000    0.0000    0.0000
  band No.  band energies     occupation
    577      -1.7585      2.00000
    578      -1.7129      2.00000
    579      -1.6518      2.00000
    580      -1.6143      2.00000
    581      -1.5731      2.00000
    582      -1.5062      2.00000
    583      -0.7637      0.00000
    584      -0.7593      0.00000
    585      -0.6974      0.00000
    586      -0.6715      0.00000
    587      -0.6369      0.00000
    588      -0.6277      0.00000
```
The first 13 valence levels, from the gap outwards: −1.5062 −1.5731 −1.6143 −1.6518 −1.7129 −1.7585 −1.7990 −1.8524 −1.9691 −1.9865 −2.0241 −2.0574 −2.0833
The first 18 conduction levels, from the gap outwards: −0.7637 −0.7593 −0.6974 −0.6715 −0.6369 −0.6277 −0.6102 −0.5913 −0.5761 −0.5724 −0.5565 −0.5345 −0.5142 −0.5099 −0.4944 −0.3772 −0.3228 −0.3025

Snapshot 3, at 5.4 ps:

```
 k-point     2 :       0.0000    0.0000    0.0000
  band No.  band energies     occupation
    577      -1.9073      2.00000
    578      -1.8884      2.00000
    579      -1.8773      2.00000
    580      -1.7886      2.00000
    581      -1.7708      2.00000
    582      -1.7500      2.00000
    583      -0.6244      0.00000
    584      -0.5970      0.00000
    585      -0.5780      0.00000
    586      -0.5608      0.00000
    587      -0.5463      0.00000
    588      -0.5203      0.00000
```
The first 13 valence levels, from the gap outwards: −1.7500 −1.7708 −1.7886 −1.8773 −1.8884 −1.9073 −1.9600 −1.9777 −2.0230 −2.0862 −2.1022 −2.1235 −2.1430
The first 18 conduction levels, from the gap outwards: −0.6244 −0.5970 −0.5780 −0.5608 −0.5463 −0.5203 −0.5056 −0.4965 −0.4738 −0.4167 −0.4056 −0.4034 −0.3851 −0.3713 −0.3487 −0.3385 −0.3276 −0.2968

Snapshot 4, at 6.6 ps:

```
 k-point     2 :       0.0000    0.0000    0.0000
  band No.  band energies     occupation
    577      -1.7185      2.00000
    578      -1.6665      2.00000
    579      -1.6376      2.00000
    580      -1.5796      2.00000
    581      -1.4114      2.00000
    582      -1.2631      2.00000
    583      -0.8355      0.00000
    584      -0.8028      0.00000
    585      -0.7495      0.00000
    586      -0.7483      0.00000
    587      -0.7390      0.00000
    588      -0.7124      0.00000
```
The first 13 valence levels, from the gap outwards: −1.2631 −1.4114 −1.5796 −1.6376 −1.6665 −1.7185 −1.7376 −1.7616 −1.8236 −1.8741 −1.9032 −1.9507 −2.1087
The first 18 conduction levels, from the gap outwards: −0.8355 −0.8028 −0.7495 −0.7483 −0.7390 −0.7124 −0.6817 −0.6524 −0.6477 −0.6288 −0.6228 −0.6143 −0.5968 −0.5812 −0.5519 −0.5363 −0.5007 −0.4925

Snapshot 5, at 7.8 ps:

```
 k-point     2 :       0.0000    0.0000    0.0000
  band No.  band energies     occupation
    577      -1.9275      2.00000
    578      -1.8924      2.00000
    579      -1.8684      2.00000
    580      -1.7851      2.00000
    581      -1.4751      2.00000
    582      -1.4413      2.00000
    583      -0.7503      0.00000
    584      -0.7055      0.00000
    585      -0.6769      0.00000
    586      -0.6672      0.00000
    587      -0.6576      0.00000
    588      -0.6492      0.00000
```
The first 13 valence levels, from the gap outwards: −1.4413 −1.4751 −1.7851 −1.8684 −1.8924 −1.9275 −1.9437 −1.9594 −1.9715 −1.9898 −2.0279 −2.1208 −2.1697
The first 18 conduction levels, from the gap outwards: −0.7503 −0.7055 −0.6769 −0.6672 −0.6576 −0.6492 −0.6461 −0.6184 −0.6004 −0.5837 −0.5722 −0.5656 −0.5462 −0.5311 −0.5176 −0.4610 −0.4115 −0.3864

Snapshot 6, at 9 ps:

```
 k-point     2 :       0.0000    0.0000    0.0000
  band No.  band energies     occupation
    577      -1.9284      2.00000
    578      -1.9044      2.00000
    579      -1.8641      2.00000
    580      -1.8447      2.00000
    581      -1.8383      2.00000
    582      -1.6862      2.00000
    583      -0.8386      0.00000
    584      -0.7949      0.00000
    585      -0.7659      0.00000
    586      -0.7106      0.00000
    587      -0.6922      0.00000
    588      -0.6734      0.00000
```
The first 13 valence levels, from the gap outwards: −1.6862 −1.8383 −1.8447 −1.8641 −1.9044 −1.9284 −1.9429 −1.9517 −1.9619 −1.9949 −2.0073 −2.0789 −2.1478
The first 18 conduction levels, from the gap outwards: −0.8386 −0.7949 −0.7659 −0.7106 −0.6922 −0.6734 −0.6564 −0.6420 −0.6318 −0.5915 −0.5421 −0.4867 −0.4821 −0.4517 −0.4249 −0.4057 −0.3723 −0.3441

Snapshot 7, at 10.2 ps:

```
 k-point     2 :       0.0000    0.0000    0.0000
  band No.  band energies     occupation
    577      -2.0120      2.00000
    578      -1.9861      2.00000
    579      -1.9656      2.00000
    580      -1.8968      2.00000
    581      -1.8433      2.00000
    582      -1.7838      2.00000
    583      -0.8288      0.00000
    584      -0.7776      0.00000
    585      -0.7111      0.00000
    586      -0.6754      0.00000
    587      -0.6320      0.00000
    588      -0.6258      0.00000
```
The first 13 valence levels, from the gap outwards: −1.7838 −1.8433 −1.8968 −1.9656 −1.9861 −2.0120 −2.0446 −2.0686 −2.0929 −2.0975 −2.1548 −2.1895 −2.2184
The first 18 conduction levels, from the gap outwards: −0.8288 −0.7776 −0.7111 −0.6754 −0.6320 −0.6258 −0.6201 −0.5944 −0.5763 −0.5685 −0.5616 −0.5393 −0.4918 −0.4644 −0.4416 −0.3643 −0.3542 −0.2996

Snapshot 8, at 11.4 ps:

```
 k-point     2 :       0.0000    0.0000    0.0000
  band No.  band energies     occupation
    577      -1.8554      2.00000
    578      -1.8108      2.00000
    579      -1.6806      2.00000
    580      -1.5733      2.00000
    581      -1.5456      2.00000
    582      -1.4633      2.00000
    583      -0.8626      0.00000
    584      -0.7811      0.00000
    585      -0.7504      0.00000
    586      -0.6957      0.00000
    587      -0.6812      0.00000
    588      -0.6656      0.00000
```
The first 13 valence levels, from the gap outwards: −1.4633 −1.5456 −1.5733 −1.6806 −1.8108 −1.8554 −1.8834 −1.9047 −1.9499 −1.9760 −2.0048 −2.0256 −2.0380
The first 18 conduction levels, from the gap outwards: −0.8626 −0.7811 −0.7504 −0.6957 −0.6812 −0.6656 −0.6415 −0.6216 −0.6056 −0.5917 −0.5791 −0.5702 −0.5492 −0.5399 −0.5345 −0.4919 −0.4616 −0.4415

| Snapshot | Potential's energy above rest (eV) | DFT's (eV) | Valence edge (eV) | Conduction edge (eV) | Shift of their separation (meV) | The same by the wide groups (meV) |
| --- | --- | --- | --- | --- | --- | --- |
| 1 | 6.214 | 6.330 | −1.4403 | −0.8293 | −522.4 | −106.0 |
| 2 | 4.955 | 5.014 | −1.5062 | −0.7637 | −390.9 | −104.2 |
| 3 | 5.466 | 5.433 | −1.7500 | −0.6244 | −7.8 | +141.7 |
| 4 | 5.331 | 5.379 | −1.2631 | −0.8355 | −705.8 | −280.4 |
| 5 | 5.859 | 5.961 | −1.4413 | −0.7503 | −442.4 | −52.3 |
| 6 | 5.299 | 5.352 | −1.6862 | −0.8386 | −285.8 | −5.6 |
| 7 | 5.427 | 5.344 | −1.7838 | −0.8288 | −178.4 | +108.0 |
| 8 | 5.583 | 5.659 | −1.4633 | −0.8626 | −532.7 | −147.4 |

The mean shift is −383.3 meV, with a standard error of 78.1 meV over the 8 snapshots. The wide groups, of 13 and 18 levels, give −55.8 meV, and that difference, the standard error and the difference between the two gaps at rest make an error bar of 350.4 meV in quadrature. DFT's mean energy above rest is 1.01 times the potential's. In the snapshots the root mean square displacements along one axis are 13.1 pm for F, 9.0 pm for V, 11.5 pm for Cr and 7.9 pm for Ge, and the farthest that any atom lies from its site is 0.70 Å.

### Polar waves longer than the supercell

A periodic supercell holds no wave longer than itself, and so misses the long-range field of those longitudinal optical phonons, which binds a free electron and a free hole. That part is added by Fröhlich's model, to lowest order, over a sphere of wave vectors with the volume of the supercell's zone. Its radius is q = (6π²/1739)^(1/3) = 0.3241 Å⁻¹. A phonon of energy ħω and strength s moves an edge of mass m into the gap by s (e²k/π) [(n + 1) arctan(q/k) + (n/2) ln|(q − k)/(q + k)|], where k = √(2mω/ħ), n is its Bose occupation and e² = 14.400 eV Å. The second term, for absorption, works against the first, so this part need not grow on warming. Its singularity at q = k is rounded off over a tenth of k.

The phonons and strengths are the poles of the inverse of the direction-averaged permittivity, from this structure's Born charges, modes at Γ and electronic permittivity, ε∞ = 2.708. Those three are taken from the calculation of the permittivity and Born charges, by perturbation theory and finite displacements. The strengths add up to 0.2143, which is 1/ε∞ less the inverse of the static permittivity. The bands' curvatures are second differences of VASP's r²SCAN levels in the relaxed structure, at each edge and 0.05 Å⁻¹ to either side of it:

| Inverse mass (1/mₑ) | Along x | Along y | Along z |
| --- | --- | --- | --- |
| Holes | 0.063 | 0.042 | 0.010 |
| Electrons | 0.273 | 0.231 | 0.010 |

The masses are the inverses of these, and are capped at 50 electron masses. An inverse mass under 0.1 means that the level moves by under 1 meV over that step, or the wrong way, so it shows little more than that the band is flat there. The formula is averaged over 400 directions d, along each of which the inverse mass is the sum of d²/m over x, y and z.

| Phonon (meV) | Strength s | Hole at 0 K (meV) | Electron at 0 K (meV) | Hole at 300 K (meV) | Electron at 300 K (meV) | Hole at 600 K (meV) | Electron at 600 K (meV) |
| --- | --- | --- | --- | --- | --- | --- | --- |
| 5.84 | 0.0001 | 0.1 | 0.1 | 0.2 | 0.2 | 0.3 | 0.4 |
| 7.06 | 0.0010 | 1.0 | 0.6 | 1.4 | 2.0 | 1.9 | 3.4 |
| 8.88 | 0.0002 | 0.2 | 0.1 | 0.1 | 0.3 | 0.1 | 0.4 |
| 11.43 | 0.0008 | 0.9 | 0.6 | 0.3 | 1.1 | −0.4 | 1.7 |
| 13.56 | 0.0011 | 1.3 | 0.9 | 0.3 | 1.4 | −0.9 | 2.1 |
| 15.26 | 0.0052 | 6.0 | 4.2 | 1.4 | 6.2 | −4.8 | 8.7 |
| 18.84 | 0.0004 | 0.5 | 0.4 | 0.2 | 0.4 | −0.3 | 0.6 |
| 21.18 | 0.0031 | 3.8 | 2.8 | 1.8 | 3.3 | −1.2 | 4.0 |
| 21.81 | 0.0043 | 5.2 | 3.9 | 2.6 | 4.5 | −1.3 | 5.4 |
| 21.96 | 0.0049 | 6.0 | 4.5 | 3.1 | 5.2 | −1.5 | 6.3 |
| 22.49 | 0.0107 | 13.1 | 9.8 | 7.0 | 11.2 | −2.4 | 13.3 |
| 23.39 | 0.0055 | 6.9 | 5.1 | 3.9 | 5.7 | −0.6 | 6.7 |
| 26.70 | 0.0120 | 15.2 | 11.5 | 10.7 | 12.3 | 3.2 | 13.4 |
| 29.64 | 0.0058 | 7.4 | 5.7 | 5.8 | 5.9 | 3.0 | 6.1 |
| 34.21 | 0.0057 | 7.4 | 5.8 | 6.3 | 5.7 | 4.4 | 5.6 |
| 35.36 | 0.0042 | 5.5 | 4.3 | 4.8 | 4.2 | 3.4 | 4.1 |
| 36.16 | 0.0139 | 18.2 | 14.4 | 16.0 | 14.1 | 11.8 | 13.5 |
| 38.32 | 0.0016 | 2.1 | 1.7 | 1.9 | 1.6 | 1.5 | 1.5 |
| 39.64 | 0.0088 | 11.5 | 9.2 | 10.6 | 8.9 | 8.4 | 8.3 |
| 41.43 | 0.0029 | 3.8 | 3.0 | 3.5 | 2.9 | 2.9 | 2.7 |
| 42.17 | 0.0034 | 4.5 | 3.6 | 4.2 | 3.5 | 3.4 | 3.2 |
| 42.85 | 0.0067 | 8.9 | 7.2 | 8.3 | 6.9 | 7.0 | 6.3 |
| 43.40 | 0.0045 | 6.0 | 4.8 | 5.6 | 4.6 | 4.7 | 4.2 |
| 45.96 | 0.0032 | 4.3 | 3.5 | 4.0 | 3.3 | 3.5 | 3.0 |
| 50.15 | 0.0055 | 7.4 | 6.1 | 7.2 | 5.8 | 6.4 | 5.1 |
| 61.89 | 0.0040 | 5.5 | 4.6 | 5.4 | 4.4 | 5.1 | 3.8 |
| 67.81 | 0.0227 | 31.3 | 26.6 | 30.9 | 25.6 | 29.4 | 21.8 |
| 86.34 | 0.0008 | 1.1 | 1.0 | 1.1 | 1.0 | 1.1 | 0.9 |
| 89.85 | 0.0003 | 0.4 | 0.4 | 0.4 | 0.3 | 0.4 | 0.3 |
| 91.39 | 0.0039 | 5.5 | 4.8 | 5.5 | 4.7 | 5.4 | 4.2 |
| 94.60 | 0.0023 | 3.2 | 2.8 | 3.2 | 2.8 | 3.2 | 2.5 |
| 95.99 | 0.0010 | 1.4 | 1.2 | 1.4 | 1.2 | 1.4 | 1.1 |
| 96.55 | 0.0002 | 0.3 | 0.3 | 0.3 | 0.3 | 0.3 | 0.3 |
| 98.69 | 0.0057 | 8.0 | 7.1 | 8.0 | 7.0 | 7.9 | 6.3 |
| 103.41 | 0.0580 | 81.9 | 72.5 | 81.8 | 71.7 | 80.7 | 65.9 |
| Sum | 0.2143 | 285.7 | 235.2 | 249.3 | 240.3 | 187.1 | 237.1 |

Both edges move into the gap, so its shift is minus their sum. A band isn't parabolic over the whole sphere, so the sum is repeated with every mass halved and doubled, and the larger change is its error bar.

| T (K) | Shift of the gap (meV) | With the masses halved | Doubled | Error bar |
| --- | --- | --- | --- | --- |
| 0 | −520.9 | −465.6 | −563.5 | 55.3 |
| 300 | −489.6 | −459.2 | −522.4 | 32.8 |
| 600 | −424.3 | −433.2 | −444.9 | 20.6 |

Fröhlich's coupling constant, the sum of s e²k/2ħω averaged over directions, is 18.75 for holes and 9.92 for electrons with these masses. The carriers' calculation uses its own bands' thermally averaged masses and one effective phonon, so its constants differ.

### Thermal expansion

The expansion hasn't been calculated up to these temperatures, so the shifts are at a fixed lattice.

### Error bars and the sum

The sampling error is the standard error over the patterns. The error from the choice of levels is the difference from the wide groups' mean shifts, of −107.5 meV at 0 K, −161.6 meV at 300 K and −258.9 meV at 600 K. The error from the size is the difference between the two supercells' wide groups at 300 K, |−161.6 − (−213.5)| = 51.9 meV, or that difference's standard error of 47.2 meV if it is more. It includes the smaller supercell's sampling noise and its coarser sum over the electrons' wave vectors, and tests no direction in which the two are equally long. At another temperature it is multiplied by the ratio of the wide groups' shifts, capped at 2. The error from the amplitudes is the shift times |1/√r − 1| at 0 K, and times |1/r − 1| above.

| T (K) | Sampling (meV) | Choice of levels (meV) | Supercell's size, by the wider groups (meV) | Amplitudes (meV) | In quadrature (meV) | DFT's restoring work over the harmonic one |
| --- | --- | --- | --- | --- | --- | --- |
| 0 | 106.7 | 397.7 | 34.5 | 8.3 | 413.3 | 1.03 |
| 300 | 97.3 | 435.5 | 51.9 | 74.6 | 455.4 | 1.14 |
| 600 | 82.1 | 563.4 | 83.2 | 191.9 | 606.6 | 1.30 |

The parts add up as follows, and their bars in quadrature.

| T (K) | In the supercell (meV) | By longer polar waves (meV) | In all (meV) |
| --- | --- | --- | --- |
| 0 | −505 ± 413 | −521 ± 55 | −1026 ± 417 |
| 300 | −597 ± 455 | −490 ± 33 | −1087 ± 457 |
| 600 | −822 ± 607 | −424 ± 21 | −1246 ± 607 |
| 300, by classical dynamics | −383 ± 350 | −490 ± 33 | −873 ± 352 |

Between 300 and 600 K the slope is (−1246 − (−1087))/300 = −0.530 meV/K. The patterns' own slopes in the supercell are −0.760, −0.849 and −0.643 meV/K, with a standard error of 0.060. The errors from the levels, the size and the amplitudes change between those temperatures by 0.426, 0.104 and 0.391 meV/K, and all four in quadrature give ±0.591 meV/K.

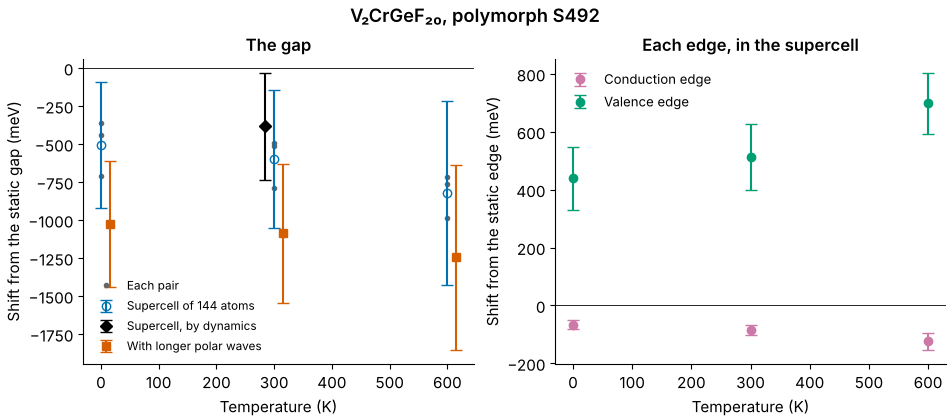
The gap's shift from its value with the atoms at rest, with its error bars (left), and each edge's shift in the main supercell, with its standard error (right). Points of one temperature are set a little apart. The diamond is measured from the potential's own structure at rest.

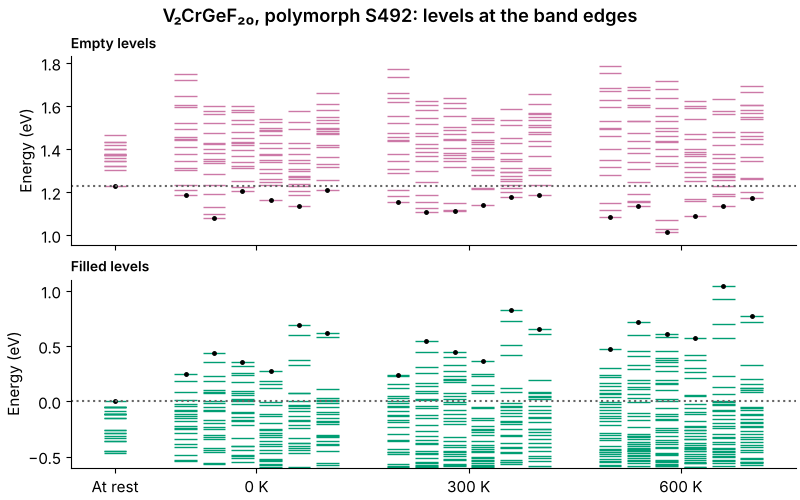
The levels at each band edge's wave vector in the main supercell, at rest and in each displaced arrangement that is used, measured from the highest filled level at rest. Black dots are the means that stand for the edges, and the dotted lines are those at rest.

### Limits

The whole shift at 0 K, at 300 K and at 600 K is over three quarters of the gap at rest, and at 600 K it is larger than that gap. The treatment assumes a shift that is small beside the gap, so such a value is only formal. It shows a strong coupling, and isn't a prediction that the gap closes.

No bar covers the functional's error in the coupling. Self-trapping and spin–orbit coupling are left out. Each edge is followed at one wave vector, and another may pass it.

The valence edge lies among many close levels, so its outermost ones pick out whichever sites the displacements favour. Reversal doesn't cancel that, and it grows with the supercell. Its wider group moves by +135, +191 and +306 meV, which that edge's standard errors don't cover, and the error from the choice of levels is one-sided, towards a smaller shift.

The conduction edge lies among many close levels, so its outermost ones pick out whichever sites the displacements favour. Reversal doesn't cancel that, and it grows with the supercell. Its wider group moves by +27, +30 and +47 meV, which that edge's standard errors don't cover, and the error from the choice of levels is one-sided, towards a smaller shift.

The highest filled and the lowest empty level come within 0.15 eV of each other in 1 of 6 arrangements at 600 K. The least gap among them is 0.09 eV. So that row is beyond what frozen displacements can describe well.

At 600 K DFT's restoring work is over 1.25 times the harmonic one. The amplitudes' error is then one-sided, towards a smaller shift.

The row by dynamics has 8 snapshots of the potential's anharmonic motion, in which DFT's energy above rest is 1.01 times the potential's and atoms lie up to 0.70 Å from their sites. It is measured from the potential's own structure, whose gap is 1.133 eV and on which DFT's root mean square force is 0.08 eV/Å. Its bar covers that gap's difference from DFT's structure's, sampling and the choice of levels. It lacks the supercell's zero-point motion, so it can't be set against the row at 0 K.

Fröhlich's coupling constant is 18.8 for holes and 9.9 for electrons, from the masses at the very edges and summed over all polar phonons (thermally averaged masses and one effective phonon, as used for mobility, give other values). The longer polar waves are taken only to lowest order, which no bar covers.

The longer polar waves' part is for a free electron and a free hole, and would be smaller for a bound pair. Its bar is from halving and doubling the masses.

Thermal expansion is left out.

Of the two rows at 300 K the harmonic one is the main result, as it has the zero-point motion, and the one by dynamics is a check on it.

### Wall time and hardware

Phonons by finite displacements in PET-MAD, supercells of 144 and 72 atoms: 92 s of wall time on 16 virtual x86-64 CPUs (AMD EPYC), loading included
Molecular dynamics in PET-MAD, 144 atoms, 3800 steps: 1485 s of wall time on 16 virtual x86-64 CPUs (AMD EPYC), loading included

## Absorption with the atoms in motion, of V2CrGeF20 in polymorph S492

Structure: S492 (P-1), 24 atoms

Displacing a supercell's atoms lets light drive transitions that the static crystal forbids, by momentum or by symmetry, and it shifts and smears the allowed ones. So the independent-particle spectrum of the main supercell of 144 atoms, from the calculation of the gap against temperature, is compared at rest and as displaced for 300 K. Each is VASP's, in r²SCAN+rVV10 at the held density, on a 3×3×2 mesh of 9 distinct wave vectors, with Gaussians of 0.1 eV. It is used up to 5.25 eV, within which the empty bands cover every transition. The density comes from one wave vector and the mesh need not have the crystal's symmetry, so directions that should be alike can differ a little.

### At rest

The least gap on the mesh is 1.2484 eV. VASP printed these diagonal components:

```
  frequency dependent IMAGINARY DIELECTRIC FUNCTION (independent particle, no local field effects) density-density
     E(ev)      X         Y         Z
    0.000000   -0.000000   -0.000000   -0.000000
    0.100000    0.000000    0.000000    0.000000
    0.200000    0.000000    0.000000    0.000000
    0.300000    0.000000    0.000000    0.000000
    0.400000    0.000000    0.000000    0.000000
    0.500000    0.000000    0.000000    0.000000
    0.600000    0.000000    0.000000    0.000000
    0.700000    0.000000    0.000000    0.000000
    0.800000    0.000000    0.000000    0.000000
    0.900000    0.000000    0.000000    0.000000
    1.000000    0.000000    0.000000    0.000001
    1.100000    0.000016    0.000022    0.000126
    1.200000    0.000821    0.001059    0.004774
    1.300000    0.009809    0.010862    0.044021
    1.400000    0.035763    0.034075    0.152553
    1.500000    0.053240    0.049231    0.201745
    1.600000    0.052788    0.049732    0.159333
    1.700000    0.065969    0.057935    0.201545
    1.800000    0.050004    0.037209    0.126913
    1.900000    0.019200    0.012431    0.041776
    2.000000    0.007723    0.005043    0.012276
    2.100000    0.032803    0.028708    0.050819
    2.200000    0.157684    0.131006    0.253204
    2.300000    0.485541    0.364267    0.610268
    2.400000    0.965854    0.829862    0.860951
    2.500000    1.218921    1.076172    0.954255
    2.600000    1.741276    1.443010    1.395414
    2.700000    2.693238    2.479052    2.096616
    2.800000    3.034042    3.248110    2.720240
    2.900000    3.716377    3.605122    3.761213
    3.000000    5.011200    4.101979    5.233549
    3.100000    5.017544    4.925529    6.415643
    3.200000    4.344025    5.147578    5.611304
    3.300000    3.170922    3.770107    3.605149
    3.400000    2.261584    2.431665    2.211451
    3.500000    1.770993    1.650558    1.359387
    3.600000    1.174850    1.253536    0.808430
    3.700000    0.788605    0.933054    0.730826
    3.800000    0.625293    0.562892    0.582455
    3.900000    0.530327    0.320770    0.510146
    4.000000    0.413940    0.355618    0.526094
    4.100000    0.415603    0.961822    0.679877
    4.200000    0.856283    2.002052    1.153193
    4.300000    1.841397    2.971328    1.914916
    4.400000    2.978601    4.082570    2.585013
    4.500000    4.101284    5.900127    3.540114
    4.600000    4.742552    7.074317    4.340280
    4.700000    4.554737    6.084321    4.154486
    4.800000    3.704720    4.627796    3.164911
    4.900000    2.933897    3.916246    2.376758
    5.000000    2.535580    3.223045    2.039876
    5.100000    2.038165    2.519033    1.369061
    5.200000    1.859980    2.006019    1.320375
```

### At 300 K, pattern 1, forward

The least gap on the mesh is 0.9038 eV. VASP printed these diagonal components:

```
  frequency dependent IMAGINARY DIELECTRIC FUNCTION (independent particle, no local field effects) density-density
     E(ev)      X         Y         Z
    0.000000   -0.000000    0.000000    0.000000
    0.100000    0.000000    0.000000    0.000000
    0.200000    0.000000    0.000000    0.000000
    0.300000    0.000000    0.000000    0.000000
    0.400000    0.000000    0.000000    0.000000
    0.500000    0.000000    0.000000    0.000000
    0.600000    0.000000    0.000000    0.000000
    0.700000    0.000019    0.000028    0.000061
    0.800000    0.000802    0.001076    0.002781
    0.900000    0.005807    0.007044    0.023744
    1.000000    0.009311    0.009787    0.048337
    1.100000    0.009461    0.007982    0.049895
    1.200000    0.014822    0.013851    0.063018
    1.300000    0.023880    0.020126    0.083523
    1.400000    0.037295    0.025932    0.113560
    1.500000    0.049290    0.031903    0.116258
    1.600000    0.126922    0.048485    0.128389
    1.700000    0.676011    0.097978    0.153885
    1.800000    1.084623    0.179161    0.194010
    1.900000    0.749268    0.291473    0.253207
    2.000000    0.833149    0.432878    0.391709
    2.100000    1.210725    0.606749    0.678024
    2.200000    1.500012    0.801504    1.007388
    2.300000    1.490578    1.127742    1.165148
    2.400000    1.428428    1.622487    1.461051
    2.500000    1.696003    1.913494    1.644659
    2.600000    2.032095    2.079487    1.862444
    2.700000    2.352661    2.419501    2.287492
    2.800000    3.010693    2.973147    2.709619
    2.900000    3.410435    3.708415    3.183975
    3.000000    3.132286    3.781269    3.321048
    3.100000    2.888619    3.313018    3.219784
    3.200000    2.779935    2.880051    3.005378
    3.300000    2.609085    2.588042    2.847363
    3.400000    2.481197    2.380342    2.834050
    3.500000    2.212031    2.177418    2.748894
    3.600000    1.801447    1.983132    2.362631
    3.700000    1.437538    1.723892    1.817758
    3.800000    1.419048    1.740805    1.477566
    3.900000    1.672702    2.047350    1.489172
    4.000000    1.948272    2.598585    1.795291
    4.100000    2.108974    2.770267    2.082952
    4.200000    2.229572    3.038703    2.355955
    4.300000    2.482433    3.518480    2.596346
    4.400000    2.821910    3.992647    2.791537
    4.500000    3.129812    4.168570    3.125626
    4.600000    3.269632    4.081864    3.167108
    4.700000    3.250962    3.923949    2.872106
    4.800000    2.983325    3.495748    2.598719
    4.900000    2.467340    2.914065    2.359260
    5.000000    2.049052    2.431282    2.131529
    5.100000    1.872255    1.975706    1.880496
    5.200000    1.807674    1.750526    1.762187
```

### At 300 K, pattern 1, reversed

The least gap on the mesh is 0.5561 eV. VASP printed these diagonal components:

```
  frequency dependent IMAGINARY DIELECTRIC FUNCTION (independent particle, no local field effects) density-density
     E(ev)      X         Y         Z
    0.000000    0.000000    0.000000    0.000000
    0.100000    0.000030    0.000016    0.000000
    0.200000    0.000037    0.000013    0.000000
    0.300000    0.000055    0.000021    0.000054
    0.400000    0.000330    0.000072    0.003687
    0.500000    0.003358    0.000694    0.038434
    0.600000    0.007589    0.001945    0.077286
    0.700000    0.009250    0.003196    0.063933
    0.800000    0.012896    0.008446    0.044779
    0.900000    0.018888    0.024477    0.069598
    1.000000    0.025620    0.039707    0.111673
    1.100000    0.029426    0.036911    0.114390
    1.200000    0.043184    0.040825    0.139587
    1.300000    0.054585    0.043556    0.182705
    1.400000    0.063589    0.046267    0.186083
    1.500000    0.081920    0.064413    0.203933
    1.600000    0.090505    0.071804    0.206496
    1.700000    0.175086    0.132778    0.303929
    1.800000    0.305345    0.250421    0.414591
    1.900000    0.610679    0.452471    0.634455
    2.000000    1.191332    0.839818    1.172642
    2.100000    1.618167    1.209740    1.754866
    2.200000    1.578530    1.194705    1.842489
    2.300000    1.313617    1.075376    1.672052
    2.400000    1.281927    1.124464    1.661055
    2.500000    1.393723    1.396419    1.911282
    2.600000    1.841882    1.980772    2.589970
    2.700000    2.485469    2.713258    3.453779
    2.800000    3.026865    3.516154    3.859431
    2.900000    3.304899    3.787768    3.763245
    3.000000    3.200808    3.414225    3.095405
    3.100000    3.093617    3.090110    2.642029
    3.200000    2.836430    3.118454    2.625215
    3.300000    2.553235    2.953594    2.620442
    3.400000    2.243282    2.457746    2.249461
    3.500000    1.762950    2.222148    1.621168
    3.600000    1.311371    2.010288    1.069289
    3.700000    1.147615    1.791277    0.891730
    3.800000    1.220418    2.007651    0.937939
    3.900000    1.289224    2.116351    0.978025
    4.000000    1.475358    2.388334    1.226936
    4.100000    1.815306    2.915846    1.545290
    4.200000    2.297112    3.465749    1.862276
    4.300000    2.731833    3.777375    2.299800
    4.400000    3.131750    4.042049    2.822637
    4.500000    3.528896    4.309527    3.135441
    4.600000    3.404205    4.166765    2.996897
    4.700000    2.950804    3.662219    2.694530
    4.800000    2.700679    3.258748    2.370945
    4.900000    2.503199    2.786246    2.044532
    5.000000    2.265855    2.486870    1.844990
    5.100000    1.964374    2.237303    1.697632
    5.200000    1.755534    1.958146    1.652170
```

### At 300 K, pattern 2, forward

The least gap on the mesh is 0.6469 eV. VASP printed these diagonal components:

```
  frequency dependent IMAGINARY DIELECTRIC FUNCTION (independent particle, no local field effects) density-density
     E(ev)      X         Y         Z
    0.000000   -0.000000    0.000000   -0.000000
    0.100000    0.000006    0.000014    0.000000
    0.200000    0.000010    0.000016    0.000000
    0.300000    0.000006    0.000010    0.000000
    0.400000    0.000004    0.000007    0.000013
    0.500000    0.000063    0.000113    0.000699
    0.600000    0.000627    0.001011    0.006212
    0.700000    0.002190    0.001953    0.010494
    0.800000    0.007261    0.004521    0.020732
    0.900000    0.012773    0.011962    0.047675
    1.000000    0.014583    0.016878    0.053526
    1.100000    0.027929    0.027836    0.092443
    1.200000    0.047041    0.040142    0.154709
    1.300000    0.061423    0.050080    0.189289
    1.400000    0.063259    0.063782    0.181466
    1.500000    0.064335    0.081335    0.149070
    1.600000    0.063073    0.118080    0.139321
    1.700000    0.100850    0.133043    0.142991
    1.800000    0.338884    0.214138    0.220464
    1.900000    0.623469    0.313660    0.369595
    2.000000    0.762732    0.483651    0.597688
    2.100000    1.042051    0.753340    0.919785
    2.200000    1.078486    1.057386    1.007935
    2.300000    1.141736    1.381925    1.079934
    2.400000    1.430969    1.859390    1.321019
    2.500000    1.677908    2.546162    1.706307
    2.600000    2.256115    3.091435    2.257946
    2.700000    2.797239    3.476732    2.726469
    2.800000    2.972062    3.377566    2.905015
    2.900000    3.368897    3.242761    3.016769
    3.000000    3.600899    3.143134    3.032931
    3.100000    3.319246    2.910833    3.094626
    3.200000    3.066277    2.546386    3.461159
    3.300000    2.779565    2.133869    3.236548
    3.400000    2.322232    1.688033    2.576657
    3.500000    1.725604    1.445712    2.065395
    3.600000    1.252384    1.494856    1.750743
    3.700000    1.110840    1.701528    1.520290
    3.800000    1.222853    1.958282    1.397760
    3.900000    1.314450    2.224477    1.412653
    4.000000    1.424055    2.761606    1.481147
    4.100000    1.845266    3.323477    1.745918
    4.200000    2.378924    3.531291    2.005773
    4.300000    2.761631    3.770942    2.337761
    4.400000    2.989124    3.809287    2.582584
    4.500000    3.108519    3.864368    2.582138
    4.600000    2.889879    3.736116    2.604826
    4.700000    2.667327    3.702022    2.598132
    4.800000    2.589401    3.641377    2.413604
    4.900000    2.505166    3.390029    2.213920
    5.000000    2.336634    2.842672    1.968433
    5.100000    2.124136    2.241923    1.781438
    5.200000    2.183077    1.973161    1.738089
```

### At 300 K, pattern 2, reversed

The least gap on the mesh is 0.7510 eV. VASP printed these diagonal components:

```
  frequency dependent IMAGINARY DIELECTRIC FUNCTION (independent particle, no local field effects) density-density
     E(ev)      X         Y         Z
    0.000000    0.000000    0.000000    0.000000
    0.100000    0.000001    0.000000    0.000000
    0.200000    0.000000    0.000000    0.000000
    0.300000    0.000000    0.000000    0.000000
    0.400000    0.000000    0.000000    0.000000
    0.500000    0.000000    0.000002    0.000005
    0.600000    0.000016    0.000105    0.000340
    0.700000    0.000247    0.001027    0.003240
    0.800000    0.001516    0.002613    0.007381
    0.900000    0.004987    0.007467    0.018306
    1.000000    0.012284    0.016850    0.055262
    1.100000    0.029516    0.024499    0.125457
    1.200000    0.041585    0.031497    0.157021
    1.300000    0.039278    0.047231    0.126479
    1.400000    0.045450    0.056432    0.120647
    1.500000    0.070048    0.069870    0.165550
    1.600000    0.115050    0.143534    0.247153
    1.700000    0.179348    0.297961    0.350542
    1.800000    0.311443    0.596164    0.477434
    1.900000    0.502015    1.007676    0.667035
    2.000000    0.887790    1.066946    0.970444
    2.100000    1.331069    0.920708    1.080274
    2.200000    1.716650    1.091813    1.250299
    2.300000    2.107158    1.299922    1.507466
    2.400000    2.539896    1.505783    1.793800
    2.500000    2.837597    1.818117    2.312225
    2.600000    2.965218    2.246801    3.068441
    2.700000    2.916918    2.371821    3.696566
    2.800000    2.960517    2.412925    3.798345
    2.900000    2.922572    2.717854    3.636805
    3.000000    2.831181    2.927785    3.470765
    3.100000    2.690797    2.828814    3.239786
    3.200000    2.328039    2.634201    2.878362
    3.300000    1.985987    2.412653    2.200780
    3.400000    1.808145    2.259794    1.730753
    3.500000    1.829227    2.346047    1.466654
    3.600000    1.749974    2.088968    1.292417
    3.700000    1.489474    1.623867    1.210465
    3.800000    1.595493    1.493636    1.183843
    3.900000    1.919897    1.508299    1.368471
    4.000000    2.013412    1.822534    1.698190
    4.100000    2.147936    2.567587    2.054206
    4.200000    2.334045    3.081721    2.278302
    4.300000    2.638646    3.320958    2.403544
    4.400000    2.705698    3.368175    2.415233
    4.500000    2.707347    3.554433    2.498346
    4.600000    2.771018    3.995818    2.678153
    4.700000    2.743851    4.065675    2.604811
    4.800000    2.627500    3.729790    2.375777
    4.900000    2.412342    3.258620    2.077238
    5.000000    2.232591    3.051973    1.959709
    5.100000    2.101981    2.734830    1.855236
    5.200000    2.103155    2.530446    1.855127
```

### The onset and the weight

VASP's data file has the same curves more finely. Averaged over the three directions, over steps of 0.02 eV, and over each pair of arrangements, they are:

```
E (eV), at rest, pattern 1, pattern 2
0.34 0.0000 0.0001 0.0000
0.36 0.0000 0.0002 0.0000
0.38 0.0000 0.0003 0.0000
0.40 0.0000 0.0007 0.0000
0.42 0.0000 0.0013 0.0000
0.44 0.0000 0.0022 0.0000
0.46 0.0000 0.0035 0.0000
0.48 0.0000 0.0051 0.0001
0.50 0.0000 0.0071 0.0001
0.52 0.0000 0.0092 0.0003
0.54 0.0000 0.0111 0.0004
0.56 0.0000 0.0127 0.0007
0.58 0.0000 0.0138 0.0010
0.60 0.0000 0.0144 0.0014
0.62 0.0000 0.0146 0.0018
0.64 0.0000 0.0144 0.0022
0.66 0.0000 0.0139 0.0025
0.68 0.0000 0.0133 0.0028
0.70 0.0000 0.0127 0.0032
0.72 0.0000 0.0121 0.0036
0.74 0.0000 0.0116 0.0042
0.76 0.0000 0.0112 0.0050
0.78 0.0000 0.0113 0.0060
0.80 0.0000 0.0118 0.0074
0.82 0.0000 0.0131 0.0090
0.84 0.0000 0.0150 0.0109
0.86 0.0000 0.0177 0.0130
0.88 0.0000 0.0211 0.0151
0.90 0.0000 0.0249 0.0172
0.92 0.0000 0.0290 0.0192
0.94 0.0000 0.0328 0.0211
0.96 0.0000 0.0362 0.0231
0.98 0.0000 0.0389 0.0254
1.00 0.0000 0.0407 0.0283
1.02 0.0000 0.0416 0.0319
1.04 0.0000 0.0418 0.0365
1.06 0.0000 0.0416 0.0420
1.08 0.0000 0.0414 0.0481
1.10 0.0000 0.0414 0.0546
1.12 0.0001 0.0420 0.0610
1.14 0.0003 0.0435 0.0669
1.16 0.0006 0.0458 0.0718
1.18 0.0012 0.0489 0.0757
1.20 0.0023 0.0526 0.0786
1.22 0.0039 0.0564 0.0807
1.24 0.0065 0.0601 0.0823
1.26 0.0102 0.0633 0.0836
1.28 0.0151 0.0659 0.0847
1.30 0.0217 0.0680 0.0856
1.32 0.0298 0.0698 0.0864
1.34 0.0394 0.0716 0.0869
1.36 0.0503 0.0736 0.0874
1.38 0.0621 0.0760 0.0879
1.40 0.0741 0.0788 0.0885
1.42 0.0852 0.0818 0.0894
1.44 0.0943 0.0848 0.0907
1.46 0.1003 0.0874 0.0928
1.48 0.1026 0.0896 0.0959
1.50 0.1012 0.0913 0.1001
1.52 0.0972 0.0928 0.1057
1.54 0.0921 0.0946 0.1124
1.56 0.0879 0.0977 0.1202
1.58 0.0861 0.1032 0.1287
1.60 0.0875 0.1124 0.1377
1.62 0.0917 0.1272 0.1473
1.64 0.0976 0.1490 0.1576
1.66 0.1034 0.1785 0.1694
1.68 0.1073 0.2152 0.1835
1.70 0.1082 0.2567 0.2011
1.72 0.1057 0.2991 0.2231
1.74 0.1000 0.3378 0.2502
1.76 0.0917 0.3689 0.2826
1.78 0.0819 0.3907 0.3195
1.80 0.0714 0.4044 0.3599
1.82 0.0607 0.4136 0.4026
1.84 0.0503 0.4234 0.4465
1.86 0.0407 0.4388 0.4909
1.88 0.0320 0.4635 0.5357
1.90 0.0246 0.4993 0.5806
1.92 0.0185 0.5459 0.6252
1.94 0.0138 0.6020 0.6692
1.96 0.0105 0.6659 0.7122
1.98 0.0087 0.7359 0.7539
2.00 0.0084 0.8104 0.7949
2.02 0.0098 0.8879 0.8358
2.04 0.0129 0.9663 0.8773
2.06 0.0182 1.0431 0.9201
2.08 0.0262 1.1151 0.9639
2.10 0.0377 1.1790 1.0078
2.12 0.0536 1.2320 1.0508
2.14 0.0751 1.2722 1.0918
2.16 0.1030 1.2995 1.1302
2.18 0.1384 1.3148 1.1660
2.20 0.1811 1.3203 1.2005
2.22 0.2308 1.3189 1.2355
2.24 0.2867 1.3138 1.2734
2.26 0.3482 1.3082 1.3162
2.28 0.4149 1.3053 1.3651
2.30 0.4870 1.3079 1.4200
2.32 0.5645 1.3177 1.4798
2.34 0.6464 1.3356 1.5429
2.36 0.7302 1.3613 1.6079
2.38 0.8114 1.3933 1.6741
2.40 0.8848 1.4301 1.7420
2.42 0.9459 1.4700 1.8127
2.44 0.9928 1.5123 1.8878
2.46 1.0272 1.5570 1.9688
2.48 1.0548 1.6055 2.0563
2.50 1.0838 1.6598 2.1500
2.52 1.1239 1.7218 2.2486
2.54 1.1837 1.7932 2.3500
2.56 1.2696 1.8747 2.4518
2.58 1.3847 1.9657 2.5516
2.60 1.5281 2.0648 2.6473
2.62 1.6952 2.1700 2.7368
2.64 1.8781 2.2793 2.8184
2.66 2.0669 2.3912 2.8901
2.68 2.2512 2.5045 2.9500
2.70 2.4217 2.6187 2.9968
2.72 2.5725 2.7335 3.0299
2.74 2.7015 2.8483 3.0506
2.76 2.8114 2.9625 3.0616
2.78 2.9084 3.0745 3.0670
2.80 3.0011 3.1822 3.0712
2.82 3.0995 3.2827 3.0781
2.84 3.2125 3.3718 3.0899
2.86 3.3475 3.4449 3.1072
2.88 3.5085 3.4972 3.1284
2.90 3.6956 3.5248 3.1508
2.92 3.9045 3.5256 3.1706
2.94 4.1274 3.5008 3.1843
2.96 4.3542 3.4544 3.1890
2.98 4.5748 3.3929 3.1832
3.00 4.7810 3.3242 3.1672
3.02 4.9670 3.2551 3.1427
3.04 5.1297 3.1908 3.1125
3.06 5.2670 3.1338 3.0796
3.08 5.3757 3.0844 3.0464
3.10 5.4502 3.0415 3.0140
3.12 5.4822 3.0034 2.9822
3.14 5.4620 2.9685 2.9490
3.16 5.3816 2.9359 2.9121
3.18 5.2371 2.9047 2.8692
3.20 5.0310 2.8742 2.8185
3.22 4.7720 2.8434 2.7596
3.24 4.4745 2.8110 2.6927
3.26 4.1553 2.7760 2.6191
3.28 3.8313 2.7374 2.5403
3.30 3.5166 2.6951 2.4581
3.32 3.2212 2.6492 2.3746
3.34 2.9509 2.6005 2.2916
3.36 2.7082 2.5494 2.2111
3.38 2.4928 2.4962 2.1349
3.40 2.3030 2.4409 2.0647
3.42 2.1353 2.3830 2.0015
3.44 1.9854 2.3224 1.9457
3.46 1.8481 2.2588 1.8967
3.48 1.7186 2.1925 1.8532
3.50 1.5939 2.1240 1.8132
3.52 1.4730 2.0535 1.7742
3.54 1.3579 1.9813 1.7345
3.56 1.2519 1.9075 1.6928
3.58 1.1586 1.8322 1.6492
3.60 1.0798 1.7564 1.6050
3.62 1.0149 1.6821 1.5620
3.64 0.9606 1.6126 1.5226
3.66 0.9122 1.5517 1.4887
3.68 0.8653 1.5032 1.4619
3.70 0.8174 1.4692 1.4433
3.72 0.7682 1.4500 1.4332
3.74 0.7190 1.4436 1.4319
3.76 0.6721 1.4465 1.4391
3.78 0.6291 1.4553 1.4541
3.80 0.5905 1.4674 1.4756
3.82 0.5561 1.4821 1.5020
3.84 0.5255 1.5004 1.5313
3.86 0.4982 1.5247 1.5619
3.88 0.4743 1.5572 1.5930
3.90 0.4540 1.5994 1.6249
3.92 0.4378 1.6512 1.6592
3.94 0.4263 1.7107 1.6983
3.96 0.4206 1.7750 1.7449
3.98 0.4221 1.8407 1.8009
4.00 0.4326 1.9053 1.8674
4.02 0.4544 1.9674 1.9436
4.04 0.4894 2.0271 2.0269
4.06 0.5393 2.0859 2.1136
4.08 0.6050 2.1452 2.1992
4.10 0.6868 2.2066 2.2803
4.12 0.7849 2.2705 2.3546
4.14 0.8993 2.3366 2.4221
4.16 1.0301 2.4042 2.4842
4.18 1.1768 2.4726 2.5433
4.20 1.3379 2.5416 2.6017
4.22 1.5107 2.6113 2.6605
4.24 1.6914 2.6822 2.7192
4.26 1.8757 2.7542 2.7757
4.28 2.0600 2.8274 2.8273
4.30 2.2424 2.9010 2.8717
4.32 2.4237 2.9746 2.9072
4.34 2.6068 3.0479 2.9339
4.36 2.7966 3.1209 2.9531
4.38 2.9984 3.1940 2.9670
4.40 3.2166 3.2670 2.9783
4.42 3.4533 3.3393 2.9894
4.44 3.7075 3.4086 3.0020
4.46 3.9744 3.4719 3.0170
4.48 4.2462 3.5253 3.0341
4.50 4.5128 3.5653 3.0525
4.52 4.7630 3.5888 3.0705
4.54 4.9851 3.5945 3.0866
4.56 5.1683 3.5825 3.0995
4.58 5.3030 3.5547 3.1082
4.60 5.3819 3.5138 3.1123
4.62 5.4008 3.4634 3.1118
4.64 5.3592 3.4069 3.1064
4.66 5.2610 3.3473 3.0965
4.68 5.1142 3.2865 3.0821
4.70 4.9296 3.2257 3.0634
4.72 4.7196 3.1650 3.0402
4.74 4.4960 3.1033 3.0123
4.76 4.2688 3.0395 2.9791
4.78 4.0458 2.9724 2.9403
4.80 3.8335 2.9011 2.8960
4.82 3.6371 2.8256 2.8472
4.84 3.4614 2.7469 2.7956
4.86 3.3095 2.6669 2.7434
4.88 3.1822 2.5881 2.6922
4.90 3.0766 2.5128 2.6430
4.92 2.9859 2.4422 2.5958
4.94 2.9010 2.3770 2.5492
4.96 2.8124 2.3161 2.5017
4.98 2.7127 2.2581 2.4517
5.00 2.5987 2.2016 2.3985
5.02 2.4720 2.1458 2.3427
5.04 2.3384 2.0905 2.2862
5.06 2.2060 2.0366 2.2317
5.08 2.0832 1.9855 2.1823
5.10 1.9767 1.9383 2.1405
5.12 1.8901 1.8961 2.1082
5.14 1.8242 1.8593 2.0857
5.16 1.7774 1.8281 2.0721
5.18 1.7468 1.8022 2.0657
5.20 1.7294 1.7814 2.0640
5.22 1.7218 1.7657 2.0641
```

Each is summed from zero, a row standing for 0.01 eV on either side, and the table gives the photon energy by which the area reaches each value. Areas are used since the mesh leaves spikes in the curve itself.

| Area under ε₂ from zero (eV) | Reached at rest by (eV) | At 300 K, pattern 1 (eV) | At 300 K, pattern 2 (eV) | Shift (meV) |
| --- | --- | --- | --- | --- |
| 0.01 | 1.451 | 1.021 | 1.130 | −376 ± 54 |
| 0.03 | 1.661 | 1.384 | 1.377 | −281 ± 3 |
| 0.1 | 2.313 | 1.797 | 1.809 | −510 ± 6 |
| 0.3 | 2.534 | 2.092 | 2.097 | −439 ± 2 |
| 1 | 2.845 | 2.579 | 2.547 | −282 ± 16 |
| 3 | 3.274 | 3.248 | 3.217 | −41 ± 16 |

The area in each window, in eV, shows how the motion changes the absorption there.

| Window (eV) | At rest | At 300 K |
| --- | --- | --- |
| 0.0 to 0.5 | 0.0000 | 0.0002 ± 0.0002 |
| 0.5 to 1.0 | 0.0000 | 0.0065 ± 0.0023 |
| 1.0 to 1.5 | 0.0150 | 0.0339 ± 0.0032 |
| 1.5 to 2.0 | 0.0345 | 0.1703 ± 0.0010 |
| 2.0 to 2.5 | 0.2126 | 0.6650 ± 0.0170 |
| 2.5 to 3.0 | 1.3511 | 1.4253 ± 0.0319 |
| 3.0 to 3.5 | 1.9617 | 1.3313 ± 0.0461 |
| 3.5 to 4.0 | 0.3900 | 0.8099 ± 0.0154 |
| 4.0 to 4.5 | 0.9856 | 1.3438 ± 0.0225 |
| 4.5 to 5.0 | 2.0933 | 1.4771 ± 0.0301 |

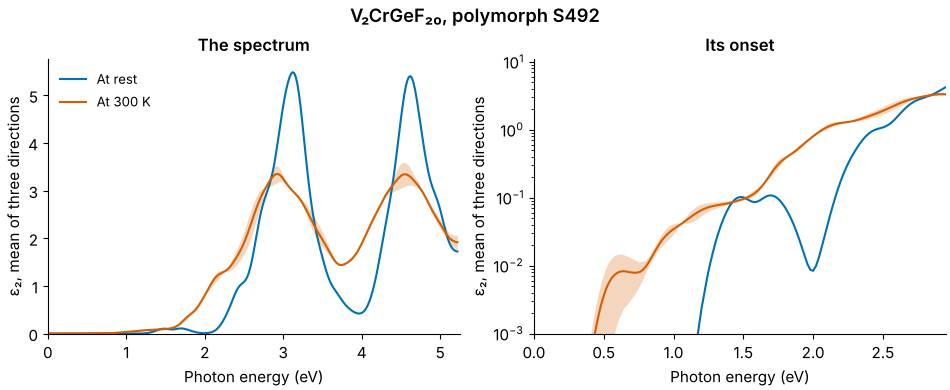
The imaginary part of the permittivity in a supercell of 144 atoms, at rest and displaced as at 300 K, on a linear and a logarithmic scale. The shading spans the two pairs of arrangements. Both curves have the same Gaussian smearing of 0.1 eV.

### Limits

The mesh's least gap at rest is 1.25 eV, against 1.23 eV at the wave vectors where the gap's shift is followed. A mesh this coarse can leave false peaks in either curve, and no finer one was tried.

The smallest areas can follow the smearing's tail and each arrangement's outermost levels, whose least gaps on the mesh are 0.90, 0.56, 0.65 and 0.75 eV. Those depend on the supercell's size, so these shifts aren't the gap's.

Electrons and holes don't interact, the gap is that of r²SCAN+rVV10, and spin–orbit coupling, thermal expansion and polar waves longer than the supercell are left out.

The bars are half the difference between two pairs of arrangements, and at least one in the last digit. They cover sampling alone, and two pairs can agree by chance.

The displacements are those of PET-MAD's harmonic phonons, and DFT's restoring work on them is 1.14 times the harmonic one.

### Wall time and hardware


## Molecular dynamics of V2CrGeF20, polymorph S492

Classical molecular dynamics in a learned interatomic potential, by velocity Verlet with stochastic rescaling of the velocities and of the cell, which sample the constant-temperature, constant-pressure ensemble. It asks whether the structure survives heat, where it melts, and how its atoms move. The nuclei are classical, which overstates the heat capacity and the expansion of light or stiffly bound atoms near room temperature, and understates their motion. The potential has no explicit electrons. The runs last tens of picoseconds in small boxes, so surviving them shows that nothing happens quickly, and says nothing of slow decomposition.

### The box

Relaxed again in the learned potential, the cell has 24 atoms, with a = 4.881, b = 5.287 and c = 11.730 Å, α = 99.1°, β = 91.1° and γ = 90.9°. Its volume is 12.449 Å³ per atom, 3.1% more than in r²SCAN+rVV10. This is the smallest cell with its shortest edges, and all directions below refer to it.

| Atom | Element | x | y | z |
| --- | --- | --- | --- | --- |
| 1 | F | 0.7050 | 0.1088 | 0.1335 |
| 2 | F | 0.2950 | 0.8912 | 0.8665 |
| 3 | F | 0.7918 | 0.8062 | 0.9393 |
| 4 | F | 0.2082 | 0.1938 | 0.0607 |
| 5 | F | 0.6188 | 0.2523 | 0.9405 |
| 6 | F | 0.3812 | 0.7477 | 0.0595 |
| 7 | F | 0.6544 | 0.7305 | 0.5359 |
| 8 | F | 0.3456 | 0.2695 | 0.4641 |
| 9 | F | 0.7959 | 0.1783 | 0.5409 |
| 10 | F | 0.2041 | 0.8217 | 0.4591 |
| 11 | F | 0.6192 | 0.9262 | 0.3614 |
| 12 | F | 0.3808 | 0.0738 | 0.6386 |
| 13 | F | 0.1088 | 0.4591 | 0.8713 |
| 14 | F | 0.8912 | 0.5409 | 0.1287 |
| 15 | F | 0.1631 | 0.5851 | 0.6738 |
| 16 | F | 0.8369 | 0.4149 | 0.3262 |
| 17 | F | 0.8835 | 0.9640 | 0.7554 |
| 18 | F | 0.1165 | 0.0360 | 0.2446 |
| 19 | F | 0.6856 | 0.5103 | 0.7463 |
| 20 | F | 0.3144 | 0.4897 | 0.2537 |
| 21 | V | 0.0242 | 0.3254 | 0.2067 |
| 22 | V | 0.9758 | 0.6746 | 0.7933 |
| 23 | Cr | 0.5000 | 0.0000 | 0.5000 |
| 24 | Ge | 0.5000 | 0.0000 | 0.0000 |

It was repeated 3×3×2 times, which gives 432 atoms and a box 14.6 Å wide at its narrowest. The time step was 2 fs, set by the lightest atom.

### Heating until it flows

Three independent runs began at 100 K and were heated at 20 K/ps at zero pressure, with the cell free to change size and shape. The first run's table has every element. Each row is a mean over 2 ps. An element's order is the projection of its 20 strongest Bragg amplitudes on those of the crystal at rest, Re Σ F(hkl) F₀(hkl)* / Σ |F₀(hkl)|². Vibration lowers it gently, and melting takes it to 0. Its move is the mean squared shift, in Å², of its atoms' mean positions since two rows before. The order counts as lost from where its mean over the atoms stays under 0.25, which sliding layers or turning groups can bring about too. The box flows from where every element's move stays over 1.5 Å².

| T (K) | Enthalpy (meV/atom) | V (Å³/atom) | F order | V order | Cr order | Ge order | Mean order | F move | V move | Cr move | Ge move |
| --- | --- | --- | --- | --- | --- | --- | --- | --- | --- | --- | --- |
| 120 | 0.0 | 12.695 | 0.91 | 0.99 | 0.99 | 1.00 | 0.93 | 0.00 | 0.00 | 0.00 | 0.00 |
| 160 | 9.0 | 12.742 | 0.89 | 0.99 | 0.99 | 1.00 | 0.90 | 0.00 | 0.00 | 0.00 | 0.00 |
| 200 | 18.9 | 13.010 | 0.83 | 0.98 | 0.99 | 0.99 | 0.86 | 0.00 | 0.00 | 0.00 | 0.00 |
| 240 | 30.4 | 13.098 | 0.78 | 0.97 | 0.98 | 0.99 | 0.82 | 0.01 | 0.00 | 0.00 | 0.00 |
| 280 | 42.0 | 13.251 | 0.75 | 0.97 | 0.97 | 0.99 | 0.79 | 0.00 | 0.00 | 0.00 | 0.00 |
| 320 | 54.7 | 13.339 | 0.71 | 0.96 | 0.97 | 0.99 | 0.75 | 0.01 | 0.00 | 0.01 | 0.00 |
| 360 | 62.4 | 13.521 | 0.68 | 0.96 | 0.97 | 0.99 | 0.73 | 0.01 | 0.00 | 0.01 | 0.00 |
| 400 | 75.7 | 13.667 | 0.57 | 0.95 | 0.95 | 0.98 | 0.63 | 0.02 | 0.01 | 0.01 | 0.00 |
| 440 | 91.1 | 14.341 | 0.40 | 0.92 | 0.92 | 0.97 | 0.49 | 0.12 | 0.02 | 0.02 | 0.01 |
| 480 | 100.6 | 14.876 | 0.14 | 0.86 | 0.88 | 0.96 | 0.27 | 0.63 | 0.05 | 0.12 | 0.03 |
| 520 | 111.4 | 15.078 | 0.13 | 0.82 | 0.86 | 0.93 | 0.25 | 1.26 | 0.10 | 0.06 | 0.08 |
| 560 | 127.5 | 15.474 | 0.13 | 0.80 | 0.84 | 0.93 | 0.25 | 1.07 | 0.10 | 0.11 | 0.06 |
| 600 | 136.2 | 15.819 | 0.06 | 0.75 | 0.77 | 0.91 | 0.19 | 1.61 | 0.26 | 0.25 | 0.24 |
| 640 | 144.7 | 15.971 | 0.06 | 0.76 | 0.66 | 0.92 | 0.18 | 2.19 | 0.18 | 2.06 | 0.21 |
| 680 | 161.9 | 16.737 | 0.06 | 0.59 | 0.64 | 0.82 | 0.16 | 4.72 | 0.87 | 8.60 | 0.47 |
| 720 | 174.5 | 18.045 | 0.01 | 0.28 | 0.40 | 0.58 | 0.07 | 5.52 | 2.81 | 3.77 | 1.20 |
| 760 | 185.9 | 19.575 | 0.00 | 0.10 | 0.12 | 0.21 | 0.02 | 11.92 | 8.17 | 7.92 | 8.00 |
| 800 | 201.1 | 20.495 | 0.00 | 0.04 | 0.11 | 0.01 | 0.01 | 17.02 | 12.43 | 14.10 | 16.48 |
| 840 | 212.8 | 21.813 | -0.01 | 0.02 | -0.02 | 0.02 | 0.00 | 19.75 | 14.21 | 15.22 | 21.47 |
| 880 | 225.4 | 23.313 | 0.00 | 0.01 | -0.01 | -0.01 | 0.00 | 26.31 | 21.93 | 21.86 | 28.15 |
| 920 | 235.7 | 23.972 | 0.00 | -0.02 | -0.03 | -0.02 | -0.01 | 29.93 | 27.94 | 23.82 | 28.33 |

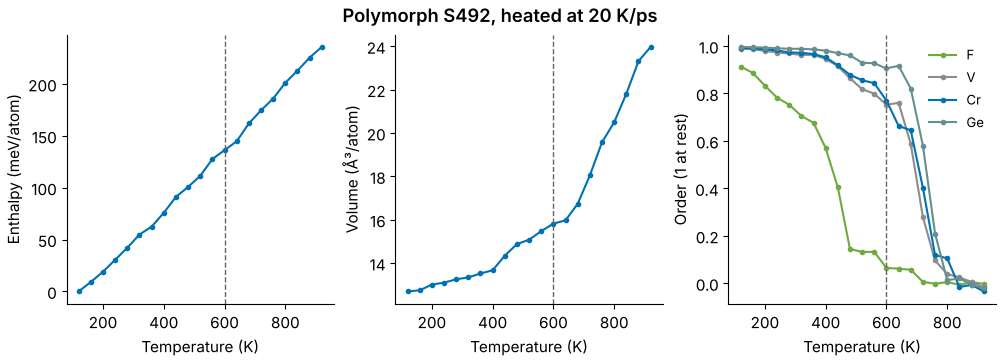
The enthalpy (from the first point), volume and each element's order as polymorph S492 is heated at 20 K/ps in the learned potential. The dashed line, at 600 K, is where the order's mean over the atoms falls under 0.25 for good.

Heated at 20 K/ps, the crystal lost its order at about 600 K, and all its atoms flowed from about 760 K.

Another run, with the order's mean over the atoms, and the least move among the elements:

| T (K) | Enthalpy (meV/atom) | V (Å³/atom) | Mean order | Move |
| --- | --- | --- | --- | --- |
| 120 | 0.0 | 12.699 | 0.93 | 0.00 |
| 160 | 11.7 | 12.765 | 0.90 | 0.00 |
| 200 | 21.4 | 12.891 | 0.87 | 0.00 |
| 240 | 32.6 | 12.974 | 0.84 | 0.00 |
| 280 | 43.2 | 13.200 | 0.78 | 0.00 |
| 320 | 53.0 | 13.214 | 0.79 | 0.00 |
| 360 | 62.5 | 13.411 | 0.73 | 0.00 |
| 400 | 76.5 | 13.674 | 0.68 | 0.01 |
| 440 | 87.8 | 14.187 | 0.60 | 0.01 |
| 480 | 102.5 | 14.294 | 0.54 | 0.02 |
| 520 | 109.3 | 14.842 | 0.34 | 0.05 |
| 560 | 122.8 | 15.307 | 0.25 | 0.03 |
| 600 | 139.8 | 15.951 | 0.19 | 0.31 |
| 640 | 151.9 | 16.826 | 0.09 | 0.64 |
| 680 | 166.9 | 17.641 | 0.04 | 1.75 |
| 720 | 177.4 | 18.706 | 0.03 | 3.18 |
| 760 | 191.4 | 20.021 | 0.01 | 7.94 |
| 800 | 203.4 | 21.202 | 0.01 | 7.98 |
| 840 | 211.6 | 22.062 | 0.00 | 14.12 |
| 880 | 220.7 | 22.449 | 0.00 | 15.76 |
| 920 | 224.3 | 23.026 | 0.00 | 21.22 |

Another run, with the order's mean over the atoms, and the least move among the elements:

| T (K) | Enthalpy (meV/atom) | V (Å³/atom) | Mean order | Move |
| --- | --- | --- | --- | --- |
| 120 | 0.0 | 12.799 | 0.92 | 0.00 |
| 160 | 10.0 | 12.853 | 0.89 | 0.00 |
| 200 | 20.8 | 13.168 | 0.83 | 0.00 |
| 240 | 31.2 | 13.221 | 0.80 | 0.00 |
| 280 | 41.7 | 13.136 | 0.80 | 0.00 |
| 320 | 53.4 | 13.441 | 0.73 | 0.00 |
| 360 | 62.6 | 13.490 | 0.71 | 0.00 |
| 400 | 74.8 | 13.591 | 0.68 | 0.00 |
| 440 | 82.2 | 13.706 | 0.62 | 0.00 |
| 480 | 100.3 | 14.310 | 0.44 | 0.01 |
| 520 | 109.7 | 14.870 | 0.30 | 0.02 |
| 560 | 121.8 | 15.220 | 0.26 | 0.06 |
| 600 | 133.0 | 15.583 | 0.22 | 0.13 |
| 640 | 143.2 | 16.283 | 0.17 | 0.15 |
| 680 | 160.8 | 16.788 | 0.17 | 0.31 |
| 720 | 174.2 | 17.591 | 0.08 | 1.79 |
| 760 | 192.7 | 18.899 | 0.03 | 3.66 |
| 800 | 196.9 | 20.286 | 0.02 | 9.45 |
| 840 | 212.2 | 21.458 | 0.01 | 11.91 |
| 880 | 219.0 | 22.599 | 0.00 | 11.52 |
| 920 | 232.1 | 23.571 | 0.01 | 16.69 |
| 960 | 245.2 | 24.375 | 0.00 | 23.02 |

Read in the same way, the runs give:

| Run | Order lost (K) | Flows (K) |
| --- | --- | --- |
| 1 | 600 | 760 |
| 2 | 560 | 680 |
| 3 | 600 | 720 |

Over 3 independent heating runs the order was lost at 587 ± 20 K. That error is the runs' scatter, and leaves out the potential's own. It is the standard error of the mean, or half the step between rows if that is larger.

The crystal was to be compared with its melt at 520 K, but by itself it had lost most of its order at 450 K, so those runs are set aside. So there is no melting point, and the heating gives only an upper bound on where this structure survives.

### Runs at fixed temperatures

Independent runs began from the crystal at rest. Each settled for 10 ps and was measured for 20 ps at zero pressure, and then ran for 20 ps in its mean cell with a weak thermostat, so that the vibrations are undisturbed. The temperatures were chosen from the runs above. The enthalpy is measured from the crystal at rest, and errors are from five blocks.

| T set (K) | T found (K) | Enthalpy (meV/atom) | V (Å³/atom) | a (Å) | b (Å) | c (Å) | α (°) | β (°) | γ (°) |
| --- | --- | --- | --- | --- | --- | --- | --- | --- | --- |
| 100 | 99 | 26.0 ± 0.2 | 12.762 ± 0.009 | 4.945 ± 0.004 | 5.331 ± 0.005 | 11.768 ± 0.006 | 98.93 ± 0.09 | 91.23 ± 0.05 | 90.98 ± 0.12 |
| 200 | 201 | 53.2 ± 0.5 | 13.112 ± 0.031 | 5.001 ± 0.008 | 5.368 ± 0.008 | 11.871 ± 0.016 | 98.83 ± 0.14 | 91.68 ± 0.14 | 90.90 ± 0.11 |
| 300 | 295 | 79.4 ± 0.6 | 13.557 ± 0.054 | 5.056 ± 0.006 | 5.416 ± 0.017 | 12.030 ± 0.009 | 98.81 ± 0.10 | 91.73 ± 0.24 | 90.19 ± 0.17 |
| 450 | 447 | 128.7 ± 1.1 | 15.719 ± 0.177 | 5.265 ± 0.015 | 5.870 ± 0.022 | 12.616 ± 0.118 | 102.90 ± 0.24 | 95.50 ± 0.70 | 92.42 ± 0.38 |

A run that is still changing shows a drift. These are successive tenths of each measured stretch, as the enthalpy in meV per atom and V in Å³ per atom.

| Tenth | 100 K | 200 K | 300 K | 450 K |
| --- | --- | --- | --- | --- |
| 1 | 26.3, 12.750 | 53.5, 13.089 | 79.3, 13.527 | 123.7, 15.088 |
| 2 | 25.8, 12.730 | 53.7, 13.025 | 78.3, 13.527 | 126.7, 15.384 |
| 3 | 25.8, 12.743 | 54.8, 13.180 | 76.1, 13.353 | 129.6, 15.519 |
| 4 | 26.0, 12.735 | 52.1, 13.116 | 80.0, 13.406 | 130.4, 15.603 |
| 5 | 26.6, 12.773 | 50.3, 13.048 | 78.7, 13.618 | 130.9, 15.475 |
| 6 | 26.9, 12.788 | 52.4, 13.058 | 79.2, 13.546 | 130.5, 15.745 |
| 7 | 25.9, 12.739 | 54.5, 13.254 | 79.1, 13.529 | 131.6, 15.769 |
| 8 | 25.1, 12.818 | 54.7, 13.180 | 79.9, 13.645 | 129.7, 16.038 |
| 9 | 26.2, 12.795 | 53.5, 13.139 | 81.7, 13.780 | 125.8, 16.234 |
| 10 | 25.9, 12.752 | 52.0, 13.030 | 81.7, 13.639 | 127.8, 16.336 |

Straight lines were put through the runs at 100, 200 and 300 K. They take the two coldest runs, and further ones for as long as the framework stands, no element diffuses and the relaxed frame stays within 3 meV per atom of the coldest's (below). A line's slope is Σ (T − T̄) y / Σ (T − T̄)², where T is the temperature found and Σ (T − T̄)² = 19219 K². With y = ln V, the volume's expansion is 5.911/19219 = 308 ± 26 × 10⁻⁶/K. The same for a, b and c gives 114 ± 8, 81 ± 17 and 112 ± 17 × 10⁻⁶/K. With y the enthalpy in meV, the heat capacity is 5230/19219 = 0.2721 meV/K per atom, or 3.16 ± 0.04 k. The errors are from the blocks' errors, or from the points' scatter about the line where that is larger. These are means over that range with classical nuclei, and a classical harmonic crystal has exactly 3 k.

### Whether it survives

The last frame of each run was relaxed at 0 K, cell and all. A crystal that only vibrated returns to its starting energy, one that gathered defects ends above it, and an end below it is a lower structure or distortion that this box can hold. The framework counts as standing if the order's mean over the atoms is over 0.2 and some element's is over 0.3.

| T (K) | F order | V order | Cr order | Ge order | Mean order | Relaxed energy (meV/atom) | Relaxed V (Å³/atom) | Atoms off their sites |
| --- | --- | --- | --- | --- | --- | --- | --- | --- |
| 100 | 0.89 | 0.99 | 0.99 | 1.00 | 0.91 | 0.0 | 12.455 | 0 |
| 200 | 0.80 | 0.98 | 0.98 | 0.99 | 0.83 | 0.0 | 12.451 | 0 |
| 300 | 0.66 | 0.95 | 0.97 | 0.98 | 0.71 | 0.0 | 12.448 | 0 |
| 450 | 0.03 | 0.41 | 0.63 | 0.57 | 0.11 | 6.9 | 13.139 | 243 F, 18 V, 9 Cr, 16 Ge |

The framework stood for 50 ps at 100, 200 and 300 K. It lost most or all of its order at 450 K, whether by melting, by groups that turn or slide, or by a change of structure. Relaxed at 0 K, the last frame from 100, 200 and 300 K returned to the starting structure. That from 450 K ended 6.9 meV per atom above the starting structure, with 286 atoms more than 0.7 Å from any starting site of their element. No element's own diffusion was resolved while the framework stood.

Lost order needn't be melting: an element whose atoms stay, or that keeps a reflection well above chance (2/√atoms), is still ordered, as when groups turn or layers or chains slide. Its size is the Bragg amplitude per atom, at most 1, over three frames from the last fifth of the run, and only reflections over chance or 0.5 at rest are searched.

| T (K) | element | atoms | beyond 2 Å | beyond 6 Å | its strongest reflection | at rest | at the end | chance can give |
| --- | --- | --- | --- | --- | --- | --- | --- | --- |
| 450 | F | 360 | 219 | 32 | 0 2 2 | 0.90 | 0.35 | 0.11 |
| 450 | V | 36 | 18 | 0 | 0 1 1 | 0.98 | 0.94 | 0.33 |
| 450 | Cr | 18 | 11 | 6 | 0 0 1 | 1.00 | 0.99 | 0.47 |
| 450 | Ge | 18 | 9 | 0 | 0 0 1 | 1.00 | 0.99 | 0.47 |

### Thermal motion

The atoms' paths were followed over the last 40 ps of each run.

The mean squared displacement of F, in Å²:

| Time (ps) | 100 K | 200 K | 300 K | 450 K |
| --- | --- | --- | --- | --- |
| 0.05 | 0.017 | 0.034 | 0.051 | 0.080 |
| 0.10 | 0.035 | 0.072 | 0.113 | 0.181 |
| 0.15 | 0.053 | 0.109 | 0.177 | 0.298 |
| 0.25 | 0.070 | 0.154 | 0.270 | 0.536 |
| 0.45 | 0.059 | 0.144 | 0.307 | 1.029 |
| 0.75 | 0.050 | 0.121 | 0.233 | 1.532 |
| 1.35 | 0.054 | 0.126 | 0.249 | 2.133 |
| 2.30 | 0.048 | 0.118 | 0.247 | 2.729 |
| 4.00 | 0.051 | 0.127 | 0.245 | 3.527 |
| 6.00 | 0.053 | 0.119 | 0.255 | 4.278 |
| 8.00 | 0.051 | 0.124 | 0.250 | 5.060 |
| 10.00 | 0.051 | 0.126 | 0.239 | 5.913 |
| 12.00 | 0.051 | 0.125 | 0.257 | 6.676 |
| 14.00 | 0.056 | 0.127 | 0.253 | 7.653 |
| 16.00 | 0.053 | 0.130 | 0.251 | 8.636 |

The mean squared displacement of V, in Å²:

| Time (ps) | 100 K | 200 K | 300 K | 450 K |
| --- | --- | --- | --- | --- |
| 0.05 | 0.006 | 0.012 | 0.018 | 0.030 |
| 0.10 | 0.013 | 0.027 | 0.041 | 0.068 |
| 0.15 | 0.020 | 0.043 | 0.067 | 0.113 |
| 0.25 | 0.031 | 0.068 | 0.107 | 0.198 |
| 0.45 | 0.032 | 0.076 | 0.138 | 0.350 |
| 0.75 | 0.022 | 0.061 | 0.118 | 0.513 |
| 1.35 | 0.026 | 0.065 | 0.123 | 0.709 |
| 2.30 | 0.023 | 0.055 | 0.107 | 0.837 |
| 4.00 | 0.023 | 0.062 | 0.116 | 1.122 |
| 6.00 | 0.025 | 0.055 | 0.120 | 1.519 |
| 8.00 | 0.025 | 0.060 | 0.118 | 2.070 |
| 10.00 | 0.024 | 0.062 | 0.104 | 2.552 |
| 12.00 | 0.023 | 0.062 | 0.115 | 3.034 |
| 14.00 | 0.026 | 0.064 | 0.120 | 3.759 |
| 16.00 | 0.024 | 0.069 | 0.126 | 4.548 |

The mean squared displacement of Cr, in Å²:

| Time (ps) | 100 K | 200 K | 300 K | 450 K |
| --- | --- | --- | --- | --- |
| 0.05 | 0.005 | 0.010 | 0.016 | 0.027 |
| 0.10 | 0.014 | 0.027 | 0.043 | 0.071 |
| 0.15 | 0.029 | 0.058 | 0.092 | 0.152 |
| 0.25 | 0.056 | 0.114 | 0.193 | 0.347 |
| 0.45 | 0.057 | 0.137 | 0.281 | 0.746 |
| 0.75 | 0.033 | 0.077 | 0.180 | 1.055 |
| 1.35 | 0.041 | 0.085 | 0.167 | 1.306 |
| 2.30 | 0.034 | 0.081 | 0.190 | 1.754 |
| 4.00 | 0.041 | 0.095 | 0.176 | 2.580 |
| 6.00 | 0.039 | 0.085 | 0.198 | 3.612 |
| 8.00 | 0.039 | 0.091 | 0.187 | 4.863 |
| 10.00 | 0.039 | 0.091 | 0.185 | 6.259 |
| 12.00 | 0.040 | 0.084 | 0.205 | 7.592 |
| 14.00 | 0.042 | 0.091 | 0.168 | 9.156 |
| 16.00 | 0.045 | 0.092 | 0.177 | 10.554 |

The mean squared displacement of Ge, in Å²:

| Time (ps) | 100 K | 200 K | 300 K | 450 K |
| --- | --- | --- | --- | --- |
| 0.05 | 0.005 | 0.010 | 0.015 | 0.025 |
| 0.10 | 0.009 | 0.019 | 0.030 | 0.050 |
| 0.15 | 0.014 | 0.029 | 0.046 | 0.077 |
| 0.25 | 0.023 | 0.051 | 0.083 | 0.149 |
| 0.45 | 0.023 | 0.060 | 0.111 | 0.282 |
| 0.75 | 0.017 | 0.048 | 0.093 | 0.425 |
| 1.35 | 0.018 | 0.050 | 0.105 | 0.593 |
| 2.30 | 0.017 | 0.045 | 0.087 | 0.716 |
| 4.00 | 0.018 | 0.048 | 0.092 | 1.010 |
| 6.00 | 0.018 | 0.046 | 0.096 | 1.401 |
| 8.00 | 0.018 | 0.046 | 0.094 | 1.930 |
| 10.00 | 0.016 | 0.048 | 0.082 | 2.444 |
| 12.00 | 0.018 | 0.052 | 0.090 | 2.922 |
| 14.00 | 0.019 | 0.051 | 0.094 | 3.714 |
| 16.00 | 0.019 | 0.052 | 0.100 | 4.476 |

U is the variance of an atom's position along one direction, for the atoms that kept to one site, with their mean position over each picosecond within 1 Å of it, and B = 8π²U is the thermal factor that diffraction would measure. Their errors are from the scatter among copies of one site, and from how far the run was off its temperature, and are doubled, since the copies don't move independently. The counts and the furthest move compare an atom's mean position in the last picosecond with that in the first, so they leave out vibration and fast turning. D is a sixth of the slope of the mean squared displacement, between a tenth and four tenths of the run. It is resolved if it's over three times its error, from resampling the atoms, and ten atoms went beyond 2 Å, or if it's over twice its error and five went beyond 6 Å. The element then diffuses if two went beyond 6 Å, and otherwise D is an upper limit. Short of that, it changes place if any atom went beyond 2 Å, and strays if over a quarter of its atoms didn't keep to one site. Otherwise it vibrates, off its site if half its atoms ended over 0.5 Å from any. The box counts as shifted if a fifth of every element went beyond 2 Å, or lay off its sites once relaxed (half, if that changed the energy by over 1.5 meV per atom). U and B are then upper limits, and only an element that went half as far again as any other gets a D. A run that lost its order gets no D, which would not be this crystal's.

| T (K) | Element | Atoms | Kept one site | Median from a site (Å) | U (Å²) | B (Å²) | Over 2 Å | Over 6 Å | Furthest (Å) | D (cm²/s) | Verdict |
| --- | --- | --- | --- | --- | --- | --- | --- | --- | --- | --- | --- |
| 100 | F | 360 | 360 | 0.05 | 0.0088 ± 0.0001 | 0.69 ± 0.01 | 0 | 0 | 0.1 | not resolved | vibrates |
| 100 | V | 36 | 36 | 0.03 | 0.0041 ± 0.0001 | 0.32 ± 0.01 | 0 | 0 | 0.0 | not resolved | vibrates |
| 100 | Cr | 18 | 18 | 0.03 | 0.0066 ± 0.0003 | 0.52 ± 0.02 | 0 | 0 | 0.1 | not resolved | vibrates |
| 100 | Ge | 18 | 18 | 0.02 | 0.0030 ± 0.0001 | 0.23 ± 0.01 | 0 | 0 | 0.0 | not resolved | vibrates |
| 200 | F | 360 | 360 | 0.09 | 0.0206 ± 0.0002 | 1.63 ± 0.02 | 0 | 0 | 0.2 | not resolved | vibrates |
| 200 | V | 36 | 36 | 0.06 | 0.0101 ± 0.0002 | 0.80 ± 0.02 | 0 | 0 | 0.1 | not resolved | vibrates |
| 200 | Cr | 18 | 18 | 0.04 | 0.0149 ± 0.0006 | 1.18 ± 0.05 | 0 | 0 | 0.1 | not resolved | vibrates |
| 200 | Ge | 18 | 18 | 0.02 | 0.0079 ± 0.0003 | 0.62 ± 0.02 | 0 | 0 | 0.1 | not resolved | vibrates |
| 300 | F | 360 | 360 | 0.16 | 0.0407 ± 0.0014 | 3.21 ± 0.11 | 0 | 0 | 0.3 | not resolved | vibrates |
| 300 | V | 36 | 36 | 0.13 | 0.0186 ± 0.0007 | 1.47 ± 0.06 | 0 | 0 | 0.2 | not resolved | vibrates |
| 300 | Cr | 18 | 18 | 0.09 | 0.0303 ± 0.0018 | 2.39 ± 0.14 | 0 | 0 | 0.2 | not resolved | vibrates |
| 300 | Ge | 18 | 18 | 0.09 | 0.0150 ± 0.0007 | 1.18 ± 0.05 | 0 | 0 | 0.1 | not resolved | vibrates |
| 450 | F | 360 | 0 | 1.07 | none | none | 219 | 32 | 8.8 | not given | order lost |
| 450 | V | 36 | 0 | 1.00 | none | none | 18 | 0 | 5.1 | not given | order lost |
| 450 | Cr | 18 | 0 | 1.18 | none | none | 11 | 6 | 7.1 | not given | order lost |
| 450 | Ge | 18 | 0 | 0.98 | none | none | 9 | 0 | 5.0 | not given | order lost |

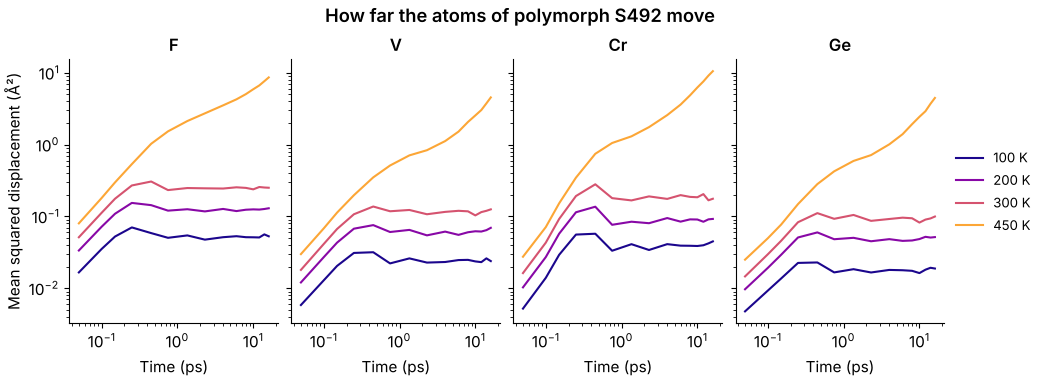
Each element's mean squared displacement against time in polymorph S492, with no defects put in. A level line is bounded motion, such as vibration or a group's turning, and one that keeps rising is hopping, diffusion or the sliding of layers or chains, or, in a run that lost its order, flow.

### Radial distributions

g(r) is the density of one element's atoms at a distance r from another's, over their mean density. It was gathered in the mean cell in steps of 0.05 Å, and is printed in steps of 0.1 Å from the first that isn't empty.

At 100 K:

| r (Å) | F–F | F–V | F–Cr | F–Ge | V–V | V–Cr | V–Ge | Cr–Cr | Cr–Ge | Ge–Ge |
| --- | --- | --- | --- | --- | --- | --- | --- | --- | --- | --- |
| 1.65 | 0 | 8.16 | 1.50 | 4.27 | 0 | 0 | 0 | 0 | 0 | 0 |
| 1.75 | 0 | 8.67 | 22.96 | 4.68 | 0 | 0 | 0 | 0 | 0 | 0 |
| 1.85 | 0 | 0.03 | 0 | 12.52 | 0 | 0 | 0 | 0 | 0 | 0 |
| 1.95 | 0 | 3.13 | 0 | 1.14 | 0 | 0 | 0 | 0 | 0 | 0 |
| 2.05 | 0 | 2.84 | 0 | 0 | 0 | 0 | 0 | 0 | 0 | 0 |
| 2.15 | 0 | 0.09 | 0 | 0 | 0 | 0 | 0 | 0 | 0 | 0 |
| 2.25 | 0.01 | 0 | 0 | 0 | 0 | 0 | 0 | 0 | 0 | 0 |
| 2.35 | 0.70 | 0 | 0 | 0 | 0 | 0 | 0 | 0 | 0 | 0 |
| 2.45 | 3.73 | 0 | 0 | 0 | 0 | 0 | 0 | 0 | 0 | 0 |
| 2.55 | 3.50 | 0 | 0 | 0 | 0 | 0 | 0 | 0 | 0 | 0 |
| 2.65 | 1.51 | 0 | 0 | 0 | 0 | 0 | 0 | 0 | 0 | 0 |
| 2.75 | 1.39 | 0 | 0 | 0 | 0 | 0 | 0 | 0 | 0 | 0 |
| 2.85 | 1.88 | 0 | 0 | 0 | 0 | 0 | 0 | 0 | 0 | 0 |
| 2.95 | 1.96 | 0 | 0 | 0 | 0 | 0 | 0 | 0 | 0 | 0 |
| 3.05 | 1.61 | 0 | 0 | 0 | 0 | 0 | 0 | 0 | 0 | 0 |
| 3.15 | 1.17 | 0 | 0 | 0 | 0 | 0 | 0 | 0 | 0 | 0 |
| 3.25 | 0.75 | 0.04 | 0 | 0.03 | 0 | 0 | 0 | 0 | 0 | 0 |
| 3.35 | 0.71 | 0.28 | 0.08 | 0.38 | 0 | 0 | 0 | 0 | 0 | 0 |
| 3.45 | 0.65 | 0.83 | 0.60 | 1.29 | 0 | 0 | 0 | 0 | 0 | 0 |
| 3.55 | 0.25 | 1.62 | 1.59 | 2.50 | 0 | 0 | 1.35 | 0 | 0 | 0 |
| 3.65 | 0.57 | 2.25 | 2.13 | 2.59 | 0 | 0 | 19.63 | 0 | 0 | 0 |
| 3.75 | 0.57 | 2.00 | 2.24 | 1.76 | 0 | 0 | 14.46 | 0 | 0 | 0 |
| 3.85 | 0.47 | 1.20 | 1.91 | 0.85 | 0 | 0 | 0.39 | 0 | 0 | 0 |
| 3.95 | 0.52 | 1.00 | 1.22 | 0.80 | 0 | 0 | 0 | 0 | 0 | 0 |
| 4.05 | 0.52 | 1.13 | 0.69 | 1.27 | 0 | 0 | 0 | 0 | 0 | 0 |
| 4.15 | 0.59 | 1.34 | 0.63 | 1.67 | 0 | 0 | 0 | 0 | 0 | 0 |
| 4.25 | 0.70 | 1.75 | 0.96 | 2.66 | 0 | 0 | 0 | 0 | 0 | 0 |
| 4.35 | 0.74 | 1.93 | 1.18 | 2.45 | 0 | 0 | 0 | 0 | 0 | 0 |
| 4.45 | 0.74 | 1.93 | 1.23 | 1.30 | 0 | 0.07 | 0 | 0 | 0 | 0 |
| 4.55 | 0.96 | 1.59 | 1.63 | 0.76 | 0 | 1.07 | 0 | 0.03 | 0 | 0 |
| 4.65 | 1.30 | 1.04 | 1.76 | 0.90 | 0.01 | 4.10 | 0 | 0.25 | 0 | 0 |
| 4.75 | 1.55 | 0.76 | 1.21 | 0.75 | 0.34 | 5.58 | 0 | 1.72 | 0 | 0.19 |
| 4.85 | 1.72 | 0.53 | 0.64 | 0.29 | 2.68 | 5.95 | 0.01 | 4.95 | 0 | 4.65 |
| 4.95 | 1.73 | 0.33 | 0.38 | 0.05 | 4.46 | 4.43 | 0.09 | 6.90 | 0 | 11.37 |
| 5.05 | 1.62 | 0.28 | 0.48 | 0.02 | 2.32 | 4.44 | 1.19 | 4.66 | 0 | 3.65 |
| 5.15 | 1.52 | 0.38 | 0.60 | 0.13 | 0.99 | 4.17 | 4.40 | 3.43 | 0 | 0.94 |
| 5.25 | 1.45 | 0.47 | 0.56 | 0.91 | 2.79 | 3.29 | 6.14 | 4.77 | 0 | 5.04 |
| 5.35 | 1.35 | 0.68 | 0.62 | 1.57 | 4.72 | 3.42 | 4.37 | 5.98 | 0 | 8.13 |
| 5.45 | 1.06 | 1.41 | 1.04 | 0.70 | 5.78 | 2.03 | 1.33 | 3.43 | 0 | 2.89 |
| 5.55 | 0.73 | 1.61 | 1.42 | 0.59 | 2.41 | 0.41 | 0.14 | 0.88 | 0.03 | 0.25 |
| 5.65 | 0.55 | 1.38 | 1.60 | 0.88 | 0.23 | 0.08 | 0 | 0.09 | 0.22 | 0 |
| 5.75 | 0.55 | 1.27 | 1.67 | 1.18 | 0.01 | 0 | 0 | 0.02 | 2.22 | 0 |
| 5.85 | 0.62 | 1.03 | 1.65 | 1.27 | 0 | 0 | 0 | 0 | 5.69 | 0 |
| 5.95 | 0.67 | 0.85 | 1.33 | 1.13 | 0 | 0 | 0 | 0 | 4.63 | 0 |

At 200 K:

| r (Å) | F–F | F–V | F–Cr | F–Ge | V–V | V–Cr | V–Ge | Cr–Cr | Cr–Ge | Ge–Ge |
| --- | --- | --- | --- | --- | --- | --- | --- | --- | --- | --- |
| 1.65 | 0 | 8.25 | 3.53 | 4.20 | 0 | 0 | 0 | 0 | 0 | 0 |
| 1.75 | 0 | 8.99 | 21.36 | 5.79 | 0 | 0 | 0 | 0 | 0 | 0 |
| 1.85 | 0 | 0.17 | 0.20 | 10.87 | 0 | 0 | 0 | 0 | 0 | 0 |
| 1.95 | 0 | 2.94 | 0 | 2.27 | 0 | 0 | 0 | 0 | 0 | 0 |
| 2.05 | 0 | 2.76 | 0 | 0.04 | 0 | 0 | 0 | 0 | 0 | 0 |
| 2.15 | 0 | 0.37 | 0 | 0 | 0 | 0 | 0 | 0 | 0 | 0 |
| 2.25 | 0.06 | 0.01 | 0 | 0 | 0 | 0 | 0 | 0 | 0 | 0 |
| 2.35 | 1.11 | 0 | 0 | 0 | 0 | 0 | 0 | 0 | 0 | 0 |
| 2.45 | 3.35 | 0 | 0 | 0 | 0 | 0 | 0 | 0 | 0 | 0 |
| 2.55 | 3.44 | 0 | 0 | 0 | 0 | 0 | 0 | 0 | 0 | 0 |
| 2.65 | 1.84 | 0 | 0 | 0 | 0 | 0 | 0 | 0 | 0 | 0 |
| 2.75 | 1.33 | 0 | 0 | 0 | 0 | 0 | 0 | 0 | 0 | 0 |
| 2.85 | 1.46 | 0 | 0 | 0 | 0 | 0 | 0 | 0 | 0 | 0 |
| 2.95 | 1.56 | 0 | 0 | 0 | 0 | 0 | 0 | 0 | 0 | 0 |
| 3.05 | 1.46 | 0 | 0 | 0 | 0 | 0 | 0 | 0 | 0 | 0 |
| 3.15 | 1.17 | 0.02 | 0 | 0.01 | 0 | 0 | 0 | 0 | 0 | 0 |
| 3.25 | 0.92 | 0.07 | 0.03 | 0.05 | 0 | 0 | 0 | 0 | 0 | 0 |
| 3.35 | 0.90 | 0.27 | 0.18 | 0.34 | 0 | 0 | 0 | 0 | 0 | 0 |
| 3.45 | 0.86 | 0.64 | 0.55 | 1.02 | 0 | 0 | 0 | 0 | 0 | 0 |
| 3.55 | 0.46 | 1.21 | 1.04 | 1.95 | 0 | 0 | 1.63 | 0 | 0 | 0 |
| 3.65 | 0.62 | 1.85 | 1.54 | 2.40 | 0 | 0 | 14.61 | 0 | 0 | 0 |
| 3.75 | 0.61 | 2.02 | 1.83 | 2.04 | 0 | 0 | 17.44 | 0 | 0 | 0 |
| 3.85 | 0.45 | 1.66 | 1.97 | 1.31 | 0 | 0 | 2.70 | 0 | 0 | 0 |
| 3.95 | 0.50 | 1.36 | 1.60 | 1.04 | 0 | 0 | 0.04 | 0 | 0 | 0 |
| 4.05 | 0.56 | 1.17 | 1.23 | 1.37 | 0 | 0 | 0 | 0 | 0 | 0 |
| 4.15 | 0.61 | 1.29 | 0.99 | 1.81 | 0 | 0 | 0 | 0 | 0 | 0 |
| 4.25 | 0.66 | 1.62 | 0.96 | 2.33 | 0 | 0 | 0 | 0 | 0 | 0 |
| 4.35 | 0.72 | 1.77 | 1.04 | 2.15 | 0 | 0.07 | 0 | 0 | 0 | 0 |
| 4.45 | 0.79 | 1.80 | 1.20 | 1.39 | 0 | 0.38 | 0 | 0 | 0 | 0 |
| 4.55 | 0.95 | 1.47 | 1.35 | 0.89 | 0 | 1.26 | 0 | 0.03 | 0 | 0 |
| 4.65 | 1.15 | 1.08 | 1.36 | 0.73 | 0.02 | 2.87 | 0 | 0.43 | 0 | 0 |
| 4.75 | 1.32 | 0.85 | 1.24 | 0.73 | 0.23 | 4.20 | 0 | 1.43 | 0 | 0.15 |
| 4.85 | 1.47 | 0.70 | 1.00 | 0.58 | 1.46 | 4.33 | 0.03 | 3.67 | 0 | 2.12 |
| 4.95 | 1.61 | 0.56 | 0.70 | 0.29 | 3.35 | 4.76 | 0.33 | 4.43 | 0 | 7.98 |
| 5.05 | 1.68 | 0.47 | 0.57 | 0.20 | 3.62 | 4.77 | 1.45 | 5.81 | 0 | 7.78 |
| 5.15 | 1.66 | 0.46 | 0.48 | 0.24 | 2.36 | 4.41 | 3.41 | 4.95 | 0 | 3.46 |
| 5.25 | 1.50 | 0.51 | 0.59 | 0.73 | 2.57 | 3.79 | 4.85 | 4.96 | 0 | 4.01 |
| 5.35 | 1.32 | 0.70 | 0.71 | 1.35 | 4.19 | 3.07 | 4.12 | 4.75 | 0 | 5.13 |
| 5.45 | 1.10 | 1.14 | 0.97 | 0.84 | 4.83 | 2.53 | 2.46 | 3.60 | 0 | 4.30 |
| 5.55 | 0.88 | 1.37 | 1.23 | 0.58 | 3.26 | 1.68 | 0.97 | 2.13 | 0.05 | 1.83 |
| 5.65 | 0.72 | 1.26 | 1.39 | 0.74 | 0.95 | 0.74 | 0.26 | 0.96 | 0.50 | 0.56 |
| 5.75 | 0.64 | 1.21 | 1.52 | 0.96 | 0.23 | 0.22 | 0.05 | 0.25 | 1.94 | 0.08 |
| 5.85 | 0.65 | 1.11 | 1.50 | 1.06 | 0.04 | 0.07 | 0 | 0.03 | 3.49 | 0.02 |
| 5.95 | 0.68 | 0.96 | 1.33 | 1.12 | 0.01 | 0 | 0 | 0 | 3.85 | 0 |

At 300 K:

| r (Å) | F–F | F–V | F–Cr | F–Ge | V–V | V–Cr | V–Ge | Cr–Cr | Cr–Ge | Ge–Ge |
| --- | --- | --- | --- | --- | --- | --- | --- | --- | --- | --- |
| 1.65 | 0 | 8.47 | 4.78 | 4.19 | 0 | 0 | 0 | 0 | 0 | 0 |
| 1.75 | 0 | 9.27 | 20.31 | 6.98 | 0 | 0 | 0 | 0 | 0 | 0 |
| 1.85 | 0 | 0.55 | 0.81 | 9.33 | 0 | 0 | 0 | 0 | 0 | 0 |
| 1.95 | 0 | 2.77 | 0 | 3.13 | 0 | 0 | 0 | 0 | 0 | 0 |
| 2.05 | 0 | 2.49 | 0 | 0.24 | 0 | 0 | 0 | 0 | 0 | 0 |
| 2.15 | 0.01 | 0.62 | 0 | 0.02 | 0 | 0 | 0 | 0 | 0 | 0 |
| 2.25 | 0.21 | 0.09 | 0 | 0 | 0 | 0 | 0 | 0 | 0 | 0 |
| 2.35 | 1.38 | 0.01 | 0 | 0 | 0 | 0 | 0 | 0 | 0 | 0 |
| 2.45 | 3.21 | 0 | 0 | 0 | 0 | 0 | 0 | 0 | 0 | 0 |
| 2.55 | 3.33 | 0 | 0 | 0 | 0 | 0 | 0 | 0 | 0 | 0 |
| 2.65 | 2.05 | 0 | 0 | 0 | 0 | 0 | 0 | 0 | 0 | 0 |
| 2.75 | 1.33 | 0 | 0 | 0 | 0 | 0 | 0 | 0 | 0 | 0 |
| 2.85 | 1.20 | 0 | 0 | 0 | 0 | 0 | 0 | 0 | 0 | 0 |
| 2.95 | 1.20 | 0 | 0 | 0 | 0 | 0 | 0 | 0 | 0 | 0 |
| 3.05 | 1.16 | 0.01 | 0 | 0 | 0 | 0 | 0 | 0 | 0 | 0 |
| 3.15 | 1.03 | 0.03 | 0.01 | 0.02 | 0 | 0 | 0 | 0 | 0 | 0 |
| 3.25 | 0.95 | 0.08 | 0.07 | 0.07 | 0 | 0 | 0 | 0 | 0 | 0 |
| 3.35 | 1.03 | 0.19 | 0.20 | 0.38 | 0 | 0 | 0 | 0 | 0 | 0 |
| 3.45 | 1.00 | 0.50 | 0.41 | 0.89 | 0 | 0 | 0.05 | 0 | 0 | 0 |
| 3.55 | 0.70 | 0.97 | 0.79 | 1.56 | 0 | 0 | 1.99 | 0 | 0 | 0 |
| 3.65 | 0.77 | 1.47 | 1.12 | 2.00 | 0 | 0 | 11.53 | 0 | 0 | 0 |
| 3.75 | 0.71 | 1.77 | 1.45 | 2.00 | 0 | 0 | 16.17 | 0 | 0 | 0 |
| 3.85 | 0.54 | 1.80 | 1.69 | 1.69 | 0 | 0 | 6.70 | 0 | 0 | 0 |
| 3.95 | 0.55 | 1.61 | 1.68 | 1.50 | 0 | 0 | 0.73 | 0 | 0 | 0 |
| 4.05 | 0.59 | 1.50 | 1.46 | 1.56 | 0 | 0 | 0.03 | 0 | 0 | 0 |
| 4.15 | 0.63 | 1.49 | 1.37 | 1.84 | 0 | 0 | 0 | 0 | 0 | 0 |
| 4.25 | 0.68 | 1.57 | 1.22 | 2.13 | 0 | 0.01 | 0 | 0 | 0 | 0 |
| 4.35 | 0.73 | 1.72 | 1.15 | 1.89 | 0 | 0.12 | 0 | 0 | 0 | 0 |
| 4.45 | 0.80 | 1.66 | 1.13 | 1.33 | 0 | 0.33 | 0 | 0.06 | 0 | 0 |
| 4.55 | 0.88 | 1.37 | 1.07 | 0.97 | 0.01 | 1.12 | 0 | 0.11 | 0 | 0 |
| 4.65 | 1.04 | 1.03 | 1.11 | 0.75 | 0.05 | 1.95 | 0 | 0.74 | 0 | 0 |
| 4.75 | 1.19 | 0.84 | 1.07 | 0.65 | 0.29 | 2.92 | 0.03 | 1.71 | 0 | 0.25 |
| 4.85 | 1.32 | 0.75 | 1.06 | 0.65 | 0.99 | 3.67 | 0.14 | 2.81 | 0 | 1.61 |
| 4.95 | 1.48 | 0.68 | 0.90 | 0.56 | 2.38 | 3.96 | 0.60 | 3.45 | 0 | 4.69 |
| 5.05 | 1.57 | 0.63 | 0.76 | 0.49 | 3.29 | 4.27 | 1.57 | 4.71 | 0 | 7.63 |
| 5.15 | 1.59 | 0.63 | 0.73 | 0.45 | 3.50 | 4.29 | 2.72 | 5.10 | 0 | 6.56 |
| 5.25 | 1.48 | 0.64 | 0.76 | 0.69 | 3.12 | 4.43 | 3.67 | 4.57 | 0 | 4.21 |
| 5.35 | 1.34 | 0.74 | 0.77 | 1.09 | 3.78 | 3.73 | 3.63 | 4.48 | 0.01 | 3.74 |
| 5.45 | 1.15 | 0.99 | 0.89 | 0.94 | 4.16 | 3.08 | 2.90 | 3.84 | 0.06 | 3.83 |
| 5.55 | 1.01 | 1.16 | 1.08 | 0.65 | 3.29 | 2.26 | 1.72 | 3.10 | 0.24 | 2.78 |
| 5.65 | 0.87 | 1.15 | 1.20 | 0.66 | 1.70 | 1.60 | 0.85 | 1.68 | 0.73 | 1.59 |
| 5.75 | 0.80 | 1.07 | 1.29 | 0.82 | 0.70 | 0.80 | 0.33 | 0.94 | 1.37 | 0.73 |
| 5.85 | 0.76 | 1.05 | 1.34 | 0.83 | 0.31 | 0.43 | 0.12 | 0.35 | 1.91 | 0.24 |
| 5.95 | 0.77 | 1.05 | 1.30 | 0.92 | 0.07 | 0.11 | 0.02 | 0.23 | 2.70 | 0.05 |

At 450 K:

| r (Å) | F–F | F–V | F–Cr | F–Ge | V–V | V–Cr | V–Ge | Cr–Cr | Cr–Ge | Ge–Ge |
| --- | --- | --- | --- | --- | --- | --- | --- | --- | --- | --- |
| 1.55 | 0 | 0.05 | 0.01 | 0.02 | 0 | 0 | 0 | 0 | 0 | 0 |
| 1.65 | 0 | 9.71 | 6.64 | 4.72 | 0 | 0 | 0 | 0 | 0 | 0 |
| 1.75 | 0 | 10.70 | 21.27 | 9.25 | 0 | 0 | 0 | 0 | 0 | 0 |
| 1.85 | 0 | 0.89 | 2.04 | 9.04 | 0 | 0 | 0 | 0 | 0 | 0 |
| 1.95 | 0 | 2.82 | 0 | 3.87 | 0 | 0 | 0 | 0 | 0 | 0 |
| 2.05 | 0 | 2.53 | 0 | 0.61 | 0 | 0 | 0 | 0 | 0 | 0 |
| 2.15 | 0.05 | 0.99 | 0 | 0.09 | 0 | 0 | 0 | 0 | 0 | 0 |
| 2.25 | 0.51 | 0.25 | 0 | 0.03 | 0 | 0 | 0 | 0 | 0 | 0 |
| 2.35 | 1.85 | 0.06 | 0 | 0.01 | 0 | 0 | 0 | 0 | 0 | 0 |
| 2.45 | 3.33 | 0.01 | 0 | 0 | 0 | 0 | 0 | 0 | 0 | 0 |
| 2.55 | 3.40 | 0 | 0 | 0 | 0 | 0 | 0 | 0 | 0 | 0 |
| 2.65 | 2.27 | 0 | 0 | 0 | 0 | 0 | 0 | 0 | 0 | 0 |
| 2.75 | 1.29 | 0 | 0 | 0 | 0 | 0 | 0 | 0 | 0 | 0 |
| 2.85 | 0.89 | 0 | 0 | 0 | 0 | 0 | 0 | 0 | 0 | 0 |
| 2.95 | 0.78 | 0.01 | 0 | 0.01 | 0 | 0 | 0 | 0 | 0 | 0 |
| 3.05 | 0.70 | 0.02 | 0.01 | 0.03 | 0 | 0 | 0 | 0 | 0 | 0 |
| 3.15 | 0.72 | 0.05 | 0.02 | 0.11 | 0 | 0 | 0 | 0 | 0 | 0 |
| 3.25 | 0.74 | 0.13 | 0.07 | 0.30 | 0 | 0 | 0 | 0 | 0 | 0 |
| 3.35 | 0.93 | 0.23 | 0.15 | 0.54 | 0 | 0 | 0.01 | 0 | 0 | 0 |
| 3.45 | 1.00 | 0.40 | 0.25 | 0.84 | 0 | 0 | 0.54 | 0 | 0 | 0 |
| 3.55 | 0.82 | 0.63 | 0.35 | 1.05 | 0 | 0 | 3.45 | 0 | 0 | 0 |
| 3.65 | 0.88 | 0.92 | 0.53 | 1.30 | 0 | 0 | 10.26 | 0 | 0 | 0 |
| 3.75 | 0.88 | 1.14 | 0.73 | 1.48 | 0 | 0 | 14.50 | 0 | 0 | 0 |
| 3.85 | 0.75 | 1.34 | 0.89 | 1.65 | 0 | 0 | 9.83 | 0 | 0 | 0 |
| 3.95 | 0.71 | 1.47 | 1.02 | 1.82 | 0 | 0 | 3.33 | 0 | 0 | 0 |
| 4.05 | 0.73 | 1.60 | 1.14 | 2.06 | 0 | 0 | 0.48 | 0 | 0 | 0 |
| 4.15 | 0.75 | 1.68 | 1.17 | 2.12 | 0 | 0.02 | 0.15 | 0 | 0 | 0 |
| 4.25 | 0.81 | 1.73 | 1.26 | 2.15 | 0 | 0.06 | 0.02 | 0.04 | 0 | 0 |
| 4.35 | 0.88 | 1.78 | 1.23 | 1.65 | 0 | 0.11 | 0.03 | 0.11 | 0 | 0 |
| 4.45 | 0.94 | 1.61 | 1.26 | 1.27 | 0.01 | 0.37 | 0.01 | 0.13 | 0 | 0 |
| 4.55 | 0.97 | 1.36 | 1.23 | 0.93 | 0.01 | 0.67 | 0.07 | 0.55 | 0 | 0 |
| 4.65 | 1.03 | 1.11 | 1.13 | 0.70 | 0.08 | 1.24 | 0.13 | 0.70 | 0 | 0.12 |
| 4.75 | 1.11 | 0.90 | 1.10 | 0.65 | 0.13 | 1.59 | 0.30 | 1.21 | 0.03 | 0.12 |
| 4.85 | 1.15 | 0.82 | 1.04 | 0.57 | 0.61 | 2.00 | 0.43 | 1.64 | 0.01 | 0.23 |
| 4.95 | 1.19 | 0.76 | 1.02 | 0.62 | 1.36 | 2.29 | 0.80 | 2.12 | 0.06 | 0.57 |
| 5.05 | 1.18 | 0.77 | 0.93 | 0.61 | 2.38 | 2.52 | 1.02 | 2.43 | 0.04 | 2.32 |
| 5.15 | 1.16 | 0.73 | 0.96 | 0.70 | 3.00 | 2.90 | 1.21 | 2.49 | 0.18 | 4.85 |
| 5.25 | 1.17 | 0.81 | 0.92 | 0.96 | 3.90 | 3.12 | 1.55 | 2.93 | 0.12 | 6.47 |
| 5.35 | 1.13 | 0.89 | 0.93 | 1.31 | 3.88 | 2.68 | 1.42 | 2.80 | 0.29 | 6.76 |
| 5.45 | 1.12 | 1.04 | 0.96 | 1.36 | 3.27 | 2.49 | 1.56 | 2.74 | 0.33 | 4.57 |
| 5.55 | 1.07 | 1.11 | 0.92 | 1.08 | 2.71 | 2.64 | 1.63 | 2.73 | 0.39 | 2.02 |
| 5.65 | 1.03 | 1.10 | 0.95 | 0.88 | 1.80 | 2.24 | 1.37 | 2.47 | 0.52 | 1.42 |
| 5.75 | 1.02 | 1.01 | 1.01 | 0.76 | 1.38 | 1.98 | 1.19 | 2.44 | 0.73 | 1.41 |
| 5.85 | 1.02 | 0.97 | 1.07 | 0.72 | 1.08 | 1.67 | 1.08 | 1.95 | 0.86 | 1.07 |
| 5.95 | 1.02 | 0.99 | 1.09 | 0.71 | 0.80 | 1.37 | 0.92 | 1.75 | 0.86 | 1.38 |

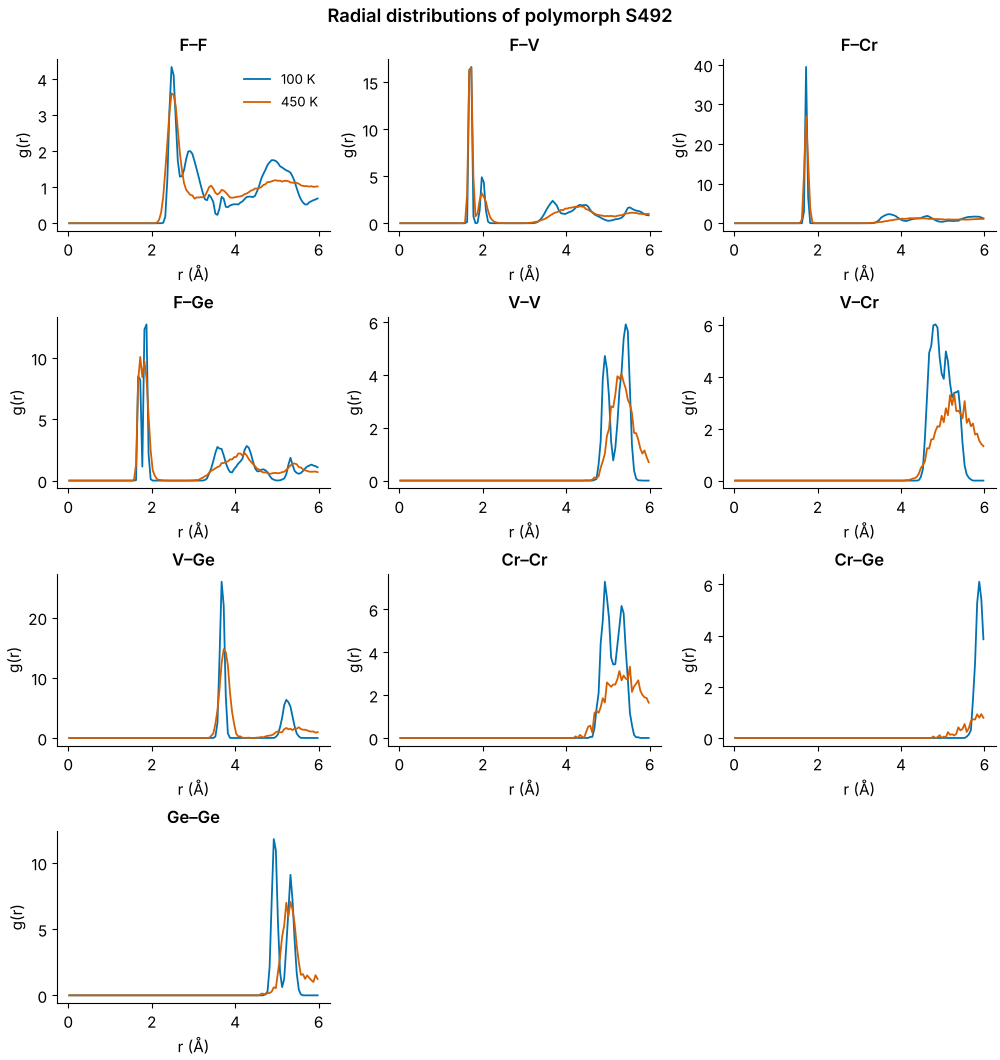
The radial distribution of each pair of elements in polymorph S492, at 100 and 450 K.

The number of neighbours is the integral of 4πr²ρ g(r) out to the minimum after the first peak, on the finer steps. A peak under 0.8 doesn't count, and a pair is left out unless g(r), smoothed, then falls to under 1 and under 0.6 of the peak within the range gathered.

| T (K) | Pair | Peak (Å) | Height | Minimum (Å) | Of the second round the first | Of the first round the second |
| --- | --- | --- | --- | --- | --- | --- |
| 200 | F–F | 2.53 | 3.8 | 3.90 | 14.53 | 14.53 |
| 300 | F–F | 2.53 | 3.6 | 3.95 | 14.69 | 14.69 |
| 450 | F–F | 2.48 | 3.6 | 3.15 | 6.99 | 6.99 |
| 100 | F–V | 1.73 | 16.6 | 1.90 | 0.40 | 4.01 |
| 450 | F–V | 1.73 | 16.6 | 2.80 | 0.60 | 6.00 |
| 100 | F–Cr | 1.73 | 39.4 | 2.00 | 0.30 | 6.00 |
| 200 | F–Cr | 1.73 | 31.5 | 2.05 | 0.30 | 6.00 |
| 300 | F–Cr | 1.73 | 27.3 | 2.05 | 0.30 | 6.00 |
| 450 | F–Cr | 1.73 | 27.0 | 2.05 | 0.30 | 6.00 |
| 100 | F–Ge | 1.88 | 12.7 | 2.15 | 0.30 | 6.00 |
| 200 | F–Ge | 1.88 | 10.9 | 2.25 | 0.30 | 6.00 |
| 300 | F–Ge | 1.83 | 9.7 | 2.35 | 0.30 | 6.00 |
| 450 | F–Ge | 1.73 | 10.1 | 2.55 | 0.30 | 6.00 |
| 100 | V–Cr | 4.83 | 6.0 | 5.85 | 4.00 | 8.00 |
| 100 | V–Ge | 3.68 | 25.9 | 4.05 | 2.00 | 4.00 |
| 200 | V–Ge | 3.73 | 21.6 | 4.10 | 2.00 | 4.00 |
| 300 | V–Ge | 3.73 | 17.3 | 4.25 | 2.00 | 4.00 |
| 450 | V–Ge | 3.73 | 14.8 | 4.40 | 2.00 | 3.99 |

### Vibrational spectra

Each element's spectrum is the power of the Fourier transform of its velocities, in overlapping windows of 4 ps, with the frequencies corrected for the time step. For comparison the 1296 harmonic modes of the same box were found at 0 K by finite displacements, up to 26.0 THz, and none is imaginary beyond 0.3i THz. The difference between the two is from expansion and anharmonic motion.

The spectrum of F in 1/THz, smoothed by a Gaussian of σ = 0.30 THz, up to 29.8 THz and without the empty rows:

| THz | Harmonic | 100 K | 200 K | 300 K | 450 K |
| --- | --- | --- | --- | --- | --- |
| 0.25 | 0.003 | 0.002 | 0.004 | 0.008 | 0.059 |
| 0.75 | 0.015 | 0.021 | 0.027 | 0.042 | 0.094 |
| 1.25 | 0.053 | 0.068 | 0.077 | 0.101 | 0.084 |
| 1.75 | 0.093 | 0.104 | 0.105 | 0.106 | 0.061 |
| 2.25 | 0.097 | 0.095 | 0.082 | 0.069 | 0.050 |
| 2.75 | 0.078 | 0.067 | 0.054 | 0.052 | 0.046 |
| 3.25 | 0.057 | 0.055 | 0.049 | 0.053 | 0.055 |
| 3.75 | 0.058 | 0.060 | 0.062 | 0.068 | 0.071 |
| 4.25 | 0.086 | 0.084 | 0.088 | 0.083 | 0.072 |
| 4.75 | 0.096 | 0.086 | 0.080 | 0.068 | 0.062 |
| 5.25 | 0.063 | 0.059 | 0.055 | 0.048 | 0.051 |
| 5.75 | 0.048 | 0.045 | 0.047 | 0.047 | 0.045 |
| 6.25 | 0.051 | 0.047 | 0.049 | 0.050 | 0.047 |
| 6.75 | 0.042 | 0.045 | 0.044 | 0.044 | 0.043 |
| 7.25 | 0.031 | 0.035 | 0.035 | 0.036 | 0.038 |
| 7.75 | 0.035 | 0.041 | 0.043 | 0.044 | 0.047 |
| 8.25 | 0.055 | 0.052 | 0.057 | 0.052 | 0.049 |
| 8.75 | 0.051 | 0.050 | 0.052 | 0.047 | 0.047 |
| 9.25 | 0.064 | 0.068 | 0.068 | 0.070 | 0.070 |
| 9.75 | 0.091 | 0.087 | 0.087 | 0.090 | 0.084 |
| 10.25 | 0.064 | 0.062 | 0.066 | 0.066 | 0.070 |
| 10.75 | 0.090 | 0.077 | 0.083 | 0.084 | 0.075 |
| 11.25 | 0.080 | 0.075 | 0.078 | 0.073 | 0.061 |
| 11.75 | 0.032 | 0.032 | 0.030 | 0.029 | 0.030 |
| 12.25 | 0.016 | 0.016 | 0.013 | 0.013 | 0.017 |
| 12.75 | 0.005 | 0.007 | 0.008 | 0.010 | 0.013 |
| 13.25 | 0.007 | 0.007 | 0.010 | 0.010 | 0.013 |
| 13.75 | 0.009 | 0.012 | 0.013 | 0.011 | 0.013 |
| 14.25 | 0.014 | 0.013 | 0.011 | 0.011 | 0.013 |
| 14.75 | 0.003 | 0.009 | 0.012 | 0.015 | 0.014 |
| 15.25 | 0.018 | 0.024 | 0.022 | 0.021 | 0.017 |
| 15.75 | 0.036 | 0.032 | 0.026 | 0.022 | 0.019 |
| 16.25 | 0.032 | 0.023 | 0.019 | 0.019 | 0.023 |
| 16.75 | 0.009 | 0.016 | 0.021 | 0.026 | 0.029 |
| 17.25 | 0.030 | 0.035 | 0.032 | 0.032 | 0.023 |
| 17.75 | 0.033 | 0.025 | 0.017 | 0.015 | 0.012 |
| 18.25 | 0.003 | 0.005 | 0.005 | 0.006 | 0.007 |
| 18.75 | 0.000 | 0.001 | 0.002 | 0.004 | 0.006 |
| 19.25 | 0.000 | 0.001 | 0.003 | 0.005 | 0.009 |
| 19.75 | 0.006 | 0.010 | 0.016 | 0.018 | 0.020 |
| 20.25 | 0.027 | 0.029 | 0.035 | 0.033 | 0.030 |
| 20.75 | 0.040 | 0.043 | 0.041 | 0.041 | 0.034 |
| 21.25 | 0.050 | 0.045 | 0.042 | 0.043 | 0.036 |
| 21.75 | 0.023 | 0.026 | 0.025 | 0.027 | 0.029 |
| 22.25 | 0.028 | 0.025 | 0.023 | 0.024 | 0.026 |
| 22.75 | 0.021 | 0.024 | 0.020 | 0.022 | 0.028 |
| 23.25 | 0.032 | 0.034 | 0.035 | 0.037 | 0.041 |
| 23.75 | 0.042 | 0.042 | 0.046 | 0.038 | 0.039 |
| 24.25 | 0.032 | 0.032 | 0.033 | 0.026 | 0.025 |
| 24.75 | 0.022 | 0.022 | 0.022 | 0.018 | 0.016 |
| 25.25 | 0.018 | 0.017 | 0.014 | 0.010 | 0.010 |
| 25.75 | 0.006 | 0.006 | 0.007 | 0.005 | 0.005 |
| 26.25 | 0.002 | 0.001 | 0.002 | 0.001 | 0.002 |
| 26.75 | 0.000 | 0.000 | 0.000 | 0.001 | 0.001 |

The spectrum of V in 1/THz, smoothed by a Gaussian of σ = 0.30 THz, up to 29.8 THz and without the empty rows:

| THz | Harmonic | 100 K | 200 K | 300 K | 450 K |
| --- | --- | --- | --- | --- | --- |
| 0.25 | 0.008 | 0.004 | 0.008 | 0.014 | 0.048 |
| 0.75 | 0.029 | 0.037 | 0.042 | 0.057 | 0.081 |
| 1.25 | 0.082 | 0.094 | 0.096 | 0.104 | 0.084 |
| 1.75 | 0.110 | 0.105 | 0.100 | 0.096 | 0.073 |
| 2.25 | 0.088 | 0.080 | 0.074 | 0.072 | 0.062 |
| 2.75 | 0.076 | 0.062 | 0.054 | 0.055 | 0.051 |
| 3.25 | 0.049 | 0.044 | 0.045 | 0.054 | 0.055 |
| 3.75 | 0.048 | 0.045 | 0.051 | 0.063 | 0.060 |
| 4.25 | 0.048 | 0.050 | 0.059 | 0.065 | 0.056 |
| 4.75 | 0.061 | 0.065 | 0.065 | 0.058 | 0.050 |
| 5.25 | 0.059 | 0.051 | 0.044 | 0.037 | 0.039 |
| 5.75 | 0.034 | 0.034 | 0.037 | 0.038 | 0.036 |
| 6.25 | 0.055 | 0.047 | 0.052 | 0.048 | 0.043 |
| 6.75 | 0.046 | 0.043 | 0.044 | 0.041 | 0.041 |
| 7.25 | 0.034 | 0.035 | 0.038 | 0.037 | 0.032 |
| 7.75 | 0.035 | 0.037 | 0.037 | 0.038 | 0.033 |
| 8.25 | 0.044 | 0.046 | 0.048 | 0.047 | 0.047 |
| 8.75 | 0.075 | 0.073 | 0.074 | 0.068 | 0.069 |
| 9.25 | 0.111 | 0.112 | 0.104 | 0.104 | 0.096 |
| 9.75 | 0.089 | 0.087 | 0.083 | 0.089 | 0.082 |
| 10.25 | 0.035 | 0.035 | 0.039 | 0.042 | 0.045 |
| 10.75 | 0.022 | 0.023 | 0.028 | 0.031 | 0.028 |
| 11.25 | 0.026 | 0.024 | 0.025 | 0.025 | 0.019 |
| 11.75 | 0.016 | 0.017 | 0.017 | 0.017 | 0.013 |
| 12.25 | 0.014 | 0.013 | 0.011 | 0.010 | 0.008 |
| 12.75 | 0.004 | 0.004 | 0.004 | 0.005 | 0.005 |
| 13.25 | 0.001 | 0.001 | 0.002 | 0.003 | 0.003 |
| 13.75 | 0.000 | 0.001 | 0.001 | 0.002 | 0.002 |
| 14.25 | 0.001 | 0.001 | 0.001 | 0.001 | 0.002 |
| 14.75 | 0.000 | 0.000 | 0.001 | 0.001 | 0.001 |
| 15.25 | 0.000 | 0.001 | 0.001 | 0.001 | 0.001 |
| 15.75 | 0.001 | 0.001 | 0.001 | 0.001 | 0.001 |
| 16.25 | 0.002 | 0.001 | 0.001 | 0.001 | 0.001 |
| 16.75 | 0.000 | 0.001 | 0.001 | 0.001 | 0.001 |
| 17.25 | 0.000 | 0.000 | 0.001 | 0.001 | 0.001 |
| 17.75 | 0.000 | 0.000 | 0.000 | 0.001 | 0.001 |
| 18.25 | 0.000 | 0.000 | 0.000 | 0.001 | 0.001 |
| 18.75 | 0.000 | 0.000 | 0.000 | 0.001 | 0.001 |
| 19.25 | 0.000 | 0.000 | 0.001 | 0.001 | 0.001 |
| 19.75 | 0.000 | 0.000 | 0.001 | 0.001 | 0.002 |
| 20.25 | 0.001 | 0.002 | 0.003 | 0.004 | 0.004 |
| 20.75 | 0.012 | 0.012 | 0.014 | 0.014 | 0.009 |
| 21.25 | 0.023 | 0.018 | 0.018 | 0.017 | 0.013 |
| 21.75 | 0.007 | 0.008 | 0.008 | 0.010 | 0.012 |
| 22.25 | 0.012 | 0.013 | 0.012 | 0.015 | 0.022 |
| 22.75 | 0.026 | 0.040 | 0.036 | 0.048 | 0.060 |
| 23.25 | 0.097 | 0.100 | 0.091 | 0.106 | 0.115 |
| 23.75 | 0.114 | 0.122 | 0.126 | 0.119 | 0.141 |
| 24.25 | 0.113 | 0.123 | 0.129 | 0.114 | 0.126 |
| 24.75 | 0.118 | 0.123 | 0.125 | 0.110 | 0.098 |
| 25.25 | 0.113 | 0.110 | 0.091 | 0.065 | 0.061 |
| 25.75 | 0.039 | 0.039 | 0.040 | 0.027 | 0.029 |
| 26.25 | 0.010 | 0.008 | 0.009 | 0.007 | 0.008 |
| 26.75 | 0.000 | 0.001 | 0.001 | 0.002 | 0.003 |
| 27.25 | 0.000 | 0.000 | 0.001 | 0.001 | 0.002 |
| 27.75 | 0.000 | 0.000 | 0.000 | 0.001 | 0.001 |
| 28.25 | 0.000 | 0.000 | 0.000 | 0.001 | 0.001 |
| 28.75 | 0.000 | 0.000 | 0.000 | 0.000 | 0.001 |
| 29.25 | 0.000 | 0.000 | 0.000 | 0.000 | 0.001 |

The spectrum of Cr in 1/THz, smoothed by a Gaussian of σ = 0.30 THz, up to 29.8 THz and without the empty rows:

| THz | Harmonic | 100 K | 200 K | 300 K | 450 K |
| --- | --- | --- | --- | --- | --- |
| 0.25 | 0.007 | 0.007 | 0.012 | 0.019 | 0.115 |
| 0.75 | 0.053 | 0.072 | 0.100 | 0.122 | 0.212 |
| 1.25 | 0.186 | 0.219 | 0.235 | 0.231 | 0.162 |
| 1.75 | 0.250 | 0.235 | 0.198 | 0.151 | 0.064 |
| 2.25 | 0.117 | 0.092 | 0.062 | 0.043 | 0.024 |
| 2.75 | 0.019 | 0.016 | 0.013 | 0.016 | 0.012 |
| 3.25 | 0.004 | 0.006 | 0.007 | 0.008 | 0.007 |
| 3.75 | 0.002 | 0.003 | 0.004 | 0.005 | 0.004 |
| 4.25 | 0.002 | 0.003 | 0.003 | 0.003 | 0.003 |
| 4.75 | 0.002 | 0.002 | 0.002 | 0.002 | 0.002 |
| 5.25 | 0.001 | 0.001 | 0.001 | 0.002 | 0.002 |
| 5.75 | 0.001 | 0.001 | 0.001 | 0.002 | 0.002 |
| 6.25 | 0.001 | 0.002 | 0.002 | 0.003 | 0.003 |
| 6.75 | 0.001 | 0.002 | 0.003 | 0.004 | 0.005 |
| 7.25 | 0.001 | 0.002 | 0.003 | 0.005 | 0.007 |
| 7.75 | 0.001 | 0.003 | 0.004 | 0.006 | 0.007 |
| 8.25 | 0.004 | 0.005 | 0.006 | 0.008 | 0.012 |
| 8.75 | 0.011 | 0.014 | 0.018 | 0.021 | 0.033 |
| 9.25 | 0.097 | 0.096 | 0.111 | 0.120 | 0.123 |
| 9.75 | 0.303 | 0.270 | 0.283 | 0.273 | 0.234 |
| 10.25 | 0.148 | 0.151 | 0.143 | 0.133 | 0.133 |
| 10.75 | 0.008 | 0.014 | 0.015 | 0.019 | 0.033 |
| 11.25 | 0.000 | 0.001 | 0.003 | 0.006 | 0.010 |
| 11.75 | 0.000 | 0.001 | 0.002 | 0.004 | 0.005 |
| 12.25 | 0.000 | 0.001 | 0.001 | 0.002 | 0.003 |
| 12.75 | 0.000 | 0.001 | 0.001 | 0.002 | 0.002 |
| 13.25 | 0.000 | 0.000 | 0.001 | 0.001 | 0.001 |
| 13.75 | 0.000 | 0.000 | 0.000 | 0.001 | 0.001 |
| 14.25 | 0.000 | 0.000 | 0.000 | 0.000 | 0.001 |
| 14.75 | 0.000 | 0.000 | 0.000 | 0.000 | 0.001 |
| 15.25 | 0.000 | 0.000 | 0.000 | 0.000 | 0.001 |
| 15.75 | 0.000 | 0.000 | 0.000 | 0.000 | 0.001 |
| 17.25 | 0.000 | 0.000 | 0.000 | 0.000 | 0.001 |
| 17.75 | 0.000 | 0.000 | 0.000 | 0.000 | 0.001 |
| 18.25 | 0.000 | 0.000 | 0.000 | 0.001 | 0.001 |
| 18.75 | 0.000 | 0.000 | 0.000 | 0.001 | 0.001 |
| 19.25 | 0.000 | 0.000 | 0.001 | 0.001 | 0.003 |
| 19.75 | 0.000 | 0.000 | 0.001 | 0.003 | 0.008 |
| 20.25 | 0.000 | 0.002 | 0.004 | 0.013 | 0.023 |
| 20.75 | 0.008 | 0.018 | 0.031 | 0.052 | 0.048 |
| 21.25 | 0.066 | 0.083 | 0.097 | 0.106 | 0.088 |
| 21.75 | 0.140 | 0.153 | 0.160 | 0.175 | 0.174 |
| 22.25 | 0.279 | 0.246 | 0.231 | 0.225 | 0.209 |
| 22.75 | 0.162 | 0.151 | 0.113 | 0.101 | 0.100 |
| 23.25 | 0.038 | 0.043 | 0.036 | 0.033 | 0.034 |
| 23.75 | 0.031 | 0.030 | 0.030 | 0.025 | 0.021 |
| 24.25 | 0.027 | 0.025 | 0.028 | 0.020 | 0.013 |
| 24.75 | 0.016 | 0.014 | 0.013 | 0.011 | 0.006 |
| 25.25 | 0.008 | 0.007 | 0.006 | 0.004 | 0.003 |
| 25.75 | 0.002 | 0.002 | 0.002 | 0.002 | 0.002 |
| 26.25 | 0.001 | 0.001 | 0.001 | 0.001 | 0.002 |
| 26.75 | 0.000 | 0.000 | 0.001 | 0.002 | 0.001 |
| 27.25 | 0.000 | 0.000 | 0.001 | 0.001 | 0.001 |

The spectrum of Ge in 1/THz, smoothed by a Gaussian of σ = 0.30 THz, up to 29.8 THz and without the empty rows:

| THz | Harmonic | 100 K | 200 K | 300 K | 450 K |
| --- | --- | --- | --- | --- | --- |
| 0.25 | 0.012 | 0.005 | 0.010 | 0.018 | 0.057 |
| 0.75 | 0.034 | 0.038 | 0.046 | 0.071 | 0.091 |
| 1.25 | 0.096 | 0.098 | 0.108 | 0.128 | 0.081 |
| 1.75 | 0.122 | 0.107 | 0.103 | 0.099 | 0.060 |
| 2.25 | 0.078 | 0.068 | 0.061 | 0.057 | 0.044 |
| 2.75 | 0.052 | 0.039 | 0.031 | 0.033 | 0.029 |
| 3.25 | 0.022 | 0.022 | 0.019 | 0.024 | 0.027 |
| 3.75 | 0.025 | 0.031 | 0.029 | 0.036 | 0.042 |
| 4.25 | 0.076 | 0.069 | 0.061 | 0.061 | 0.063 |
| 4.75 | 0.066 | 0.069 | 0.061 | 0.059 | 0.064 |
| 5.25 | 0.050 | 0.057 | 0.054 | 0.059 | 0.068 |
| 5.75 | 0.078 | 0.077 | 0.072 | 0.087 | 0.090 |
| 6.25 | 0.114 | 0.097 | 0.096 | 0.104 | 0.108 |
| 6.75 | 0.081 | 0.093 | 0.092 | 0.094 | 0.084 |
| 7.25 | 0.075 | 0.078 | 0.066 | 0.061 | 0.053 |
| 7.75 | 0.032 | 0.040 | 0.039 | 0.043 | 0.054 |
| 8.25 | 0.046 | 0.049 | 0.051 | 0.048 | 0.060 |
| 8.75 | 0.044 | 0.048 | 0.052 | 0.043 | 0.043 |
| 9.25 | 0.040 | 0.052 | 0.047 | 0.043 | 0.038 |
| 9.75 | 0.043 | 0.054 | 0.048 | 0.051 | 0.057 |
| 10.25 | 0.051 | 0.054 | 0.062 | 0.069 | 0.091 |
| 10.75 | 0.090 | 0.090 | 0.104 | 0.112 | 0.106 |
| 11.25 | 0.121 | 0.119 | 0.120 | 0.115 | 0.092 |
| 11.75 | 0.091 | 0.114 | 0.102 | 0.093 | 0.069 |
| 12.25 | 0.114 | 0.098 | 0.072 | 0.057 | 0.043 |
| 12.75 | 0.034 | 0.025 | 0.022 | 0.023 | 0.024 |
| 13.25 | 0.001 | 0.004 | 0.006 | 0.010 | 0.014 |
| 13.75 | 0.001 | 0.003 | 0.004 | 0.006 | 0.010 |
| 14.25 | 0.001 | 0.003 | 0.004 | 0.006 | 0.008 |
| 14.75 | 0.001 | 0.006 | 0.007 | 0.009 | 0.009 |
| 15.25 | 0.017 | 0.018 | 0.014 | 0.013 | 0.011 |
| 15.75 | 0.028 | 0.024 | 0.017 | 0.015 | 0.013 |
| 16.25 | 0.022 | 0.016 | 0.012 | 0.011 | 0.011 |
| 16.75 | 0.007 | 0.007 | 0.007 | 0.007 | 0.008 |
| 17.25 | 0.003 | 0.004 | 0.004 | 0.004 | 0.006 |
| 17.75 | 0.001 | 0.001 | 0.002 | 0.003 | 0.005 |
| 18.25 | 0.000 | 0.001 | 0.001 | 0.002 | 0.004 |
| 18.75 | 0.000 | 0.001 | 0.001 | 0.002 | 0.003 |
| 19.25 | 0.000 | 0.001 | 0.001 | 0.002 | 0.003 |
| 19.75 | 0.000 | 0.001 | 0.001 | 0.001 | 0.002 |
| 20.25 | 0.000 | 0.001 | 0.001 | 0.001 | 0.002 |
| 20.75 | 0.000 | 0.001 | 0.001 | 0.002 | 0.002 |
| 21.25 | 0.001 | 0.001 | 0.001 | 0.002 | 0.003 |
| 21.75 | 0.000 | 0.001 | 0.001 | 0.002 | 0.003 |
| 22.25 | 0.001 | 0.002 | 0.002 | 0.003 | 0.006 |
| 22.75 | 0.003 | 0.005 | 0.008 | 0.011 | 0.029 |
| 23.25 | 0.023 | 0.037 | 0.066 | 0.060 | 0.083 |
| 23.75 | 0.105 | 0.089 | 0.125 | 0.082 | 0.063 |
| 24.25 | 0.058 | 0.044 | 0.046 | 0.029 | 0.019 |
| 24.75 | 0.013 | 0.013 | 0.011 | 0.008 | 0.008 |
| 25.25 | 0.009 | 0.012 | 0.010 | 0.007 | 0.007 |
| 25.75 | 0.008 | 0.008 | 0.010 | 0.007 | 0.005 |
| 26.25 | 0.004 | 0.003 | 0.003 | 0.002 | 0.001 |
| 26.75 | 0.000 | 0.000 | 0.000 | 0.000 | 0.001 |

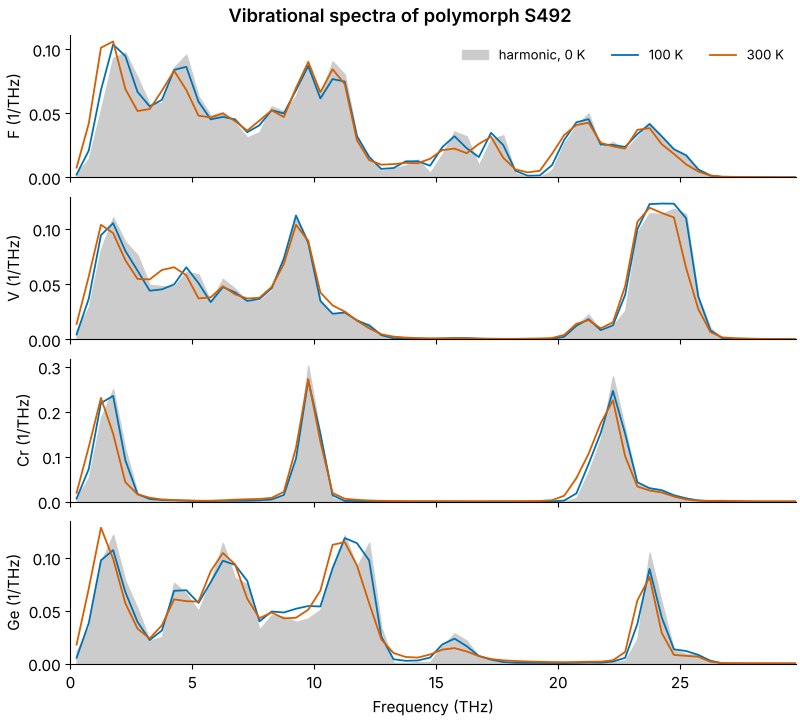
Each element's vibrational spectrum in polymorph S492, from its velocities at 100 and 300 K, over the harmonic spectrum of the same box at 0 K (grey). Each curve has an area of 1.

Each element's mean frequency is the first moment of its spectrum before smoothing, from 0.2 THz to a quarter above the highest harmonic mode. Broad tails count in it, so it can rise while the peaks fall. The table has it in THz, with the error from the scatter between parts of the run, and its change from the harmonic one.

| Element | Harmonic | 100 K | 200 K | 300 K | 450 K |
| --- | --- | --- | --- | --- | --- |
| F | 10.08 | 10.10 ± 0.06 (+0.3%) | 10.12 ± 0.05 (+0.5%) | 9.91 ± 0.07 (−1.6%) | 9.81 ± 0.06 (−2.6%) |
| V | 12.07 | 12.41 ± 0.13 (+2.8%) | 12.30 ± 0.18 (+1.9%) | 11.81 ± 0.16 (−2.2%) | 12.16 ± 0.08 (+0.8%) |
| Cr | 12.06 | 11.99 ± 0.25 (−0.6%) | 11.88 ± 0.30 (−1.6%) | 12.08 ± 0.13 (+0.1%) | 11.74 ± 0.11 (−2.7%) |
| Ge | 9.13 | 9.22 ± 0.12 (+1.0%) | 9.70 ± 0.24 (+6.3%) | 8.90 ± 0.08 (−2.5%) | 9.06 ± 0.12 (−0.8%) |

## Ion migration in V2CrGeF20, polymorph S492

Barriers to a vacancy's hops by the climbing-image nudged elastic band, and its diffusion by molecular dynamics, in a learned interatomic potential that is given the cell's charge. It asks whether any ion moves easily enough to conduct. Only single vacancies are followed. Interstitials, the cost of making a vacancy, its trapping by dopants, grain boundaries and electronic conduction are left out, and the nuclei are classical. Runs with vacancies were made only for F, which needn't be the most mobile ion. One hop of F was checked in DFT.

### The cell

The hops below are between the numbered atoms of the cell as the potential relaxed it.

Relaxed again in the learned potential, the cell has 24 atoms, with a = 4.881, b = 5.287 and c = 11.730 Å, α = 99.1°, β = 91.1° and γ = 90.9°. Its volume is 12.449 Å³ per atom, 3.1% more than in r²SCAN+rVV10. This is the smallest cell with its shortest edges, and all directions below refer to it.

(This table is printed above, under “Molecular dynamics of V2CrGeF20, polymorph S492”.)

### Hops of an F vacancy

Taking out one F ion leaves a cell of charge +1, by the nominal charges, and that was given to the potential. The box was 3×3×1 cells, with 216 sites and a width of 11.6 Å. All energies are differences at one charge. In P-1 the cell's 20 F sites are of 10 kinds, with 377 distinct hops of up to 6.5 Å. The shortest, and any others needed to join the sites, were calculated, 48 in all. A longer hop, or a way through another element's sites, can be easier, so the barriers below are upper bounds in that respect.

For each hop both ends were relaxed, and a band of seven images between them was relaxed with its highest image climbing to the saddle, until no nudged force was over 0.03 eV/Å. Each band follows, with the moving ion's fractional coordinates. Energies are measured from the lowest point of all the bands, which is the vacancy's lowest form and can lie between two sites. A band can settle on a ridge or fail to converge, so those that failed, and those within 0.25 eV of the highest crossing, were tried twice more from other starts. The lowest is kept.

In hops 13, 15 and 19 the ends merged: once they were relaxed, no atom differed by 0.5 Å between them. There is then no real hop, since the two sites share one split vacancy, and such a pair counts as joined.

Hop 1 takes the ion from the site of atom 11 in cell [0 0 0] to that of atom 7. At the highest image its neighbours are Cr at 1.67, F at 2.28, F at 2.29, F at 2.61, F at 2.82, F at 2.82 Å. The tries that converged had saddles at 0.950, 0.948 and 0.949 eV.

| Path (Å) | x | y | z | Energy (eV) |
| --- | --- | --- | --- | --- |
| 0.00 | 0.631 | 0.897 | 0.385 | 0.905 |
| 0.41 | 0.634 | 0.873 | 0.405 | 0.909 |
| 0.82 | 0.635 | 0.846 | 0.426 | 0.916 |
| 1.23 | 0.639 | 0.815 | 0.451 | 0.917 |
| 1.64 | 0.643 | 0.789 | 0.474 | 0.905 |
| 2.06 | 0.643 | 0.767 | 0.502 | 0.910 |
| 2.48 | 0.638 | 0.761 | 0.523 | 0.948 |
| 2.84 | 0.628 | 0.759 | 0.539 | 0.920 |
| 3.20 | 0.617 | 0.747 | 0.557 | 0.896 |

Hop 2 takes the ion from the site of atom 11 in cell [0 −1 0] to that of atom 9. At the highest image its neighbours are Cr at 1.67, F at 2.29, F at 2.29, F at 2.66, F at 2.69, F at 2.86 Å. The tries that converged had saddles at 0.942 and 0.918 eV.

| Path (Å) | x | y | z | Energy (eV) |
| --- | --- | --- | --- | --- |
| 0.00 | 0.657 | -0.034 | 0.389 | 0.918 |
| 0.19 | 0.667 | -0.025 | 0.399 | 0.915 |
| 0.39 | 0.679 | -0.013 | 0.410 | 0.915 |
| 0.59 | 0.692 | 0.003 | 0.421 | 0.916 |
| 0.79 | 0.705 | 0.020 | 0.432 | 0.917 |
| 0.99 | 0.717 | 0.037 | 0.444 | 0.918 |
| 1.37 | 0.740 | 0.074 | 0.468 | 0.909 |
| 1.75 | 0.759 | 0.107 | 0.491 | 0.899 |
| 2.12 | 0.777 | 0.138 | 0.510 | 0.898 |

Hop 3 takes the ion from the site of atom 17 in cell [−1 0 0] to that of atom 2. At the highest image its neighbours are V at 1.72, F at 2.41, F at 2.43, F at 2.58, Ge at 2.66, F at 2.66 Å. The tries that converged had saddles at 0.237, 0.237 and 0.228 eV.

| Path (Å) | x | y | z | Energy (eV) |
| --- | --- | --- | --- | --- |
| 0.00 | 0.127 | 0.927 | 0.820 | 0.224 |
| 0.34 | 0.160 | 0.925 | 0.830 | 0.228 |
| 0.59 | 0.187 | 0.920 | 0.840 | 0.222 |
| 0.82 | 0.206 | 0.910 | 0.846 | 0.186 |
| 1.04 | 0.218 | 0.902 | 0.848 | 0.172 |
| 1.28 | 0.233 | 0.894 | 0.852 | 0.162 |
| 1.55 | 0.250 | 0.886 | 0.856 | 0.151 |
| 1.82 | 0.265 | 0.877 | 0.859 | 0.138 |
| 2.09 | 0.277 | 0.872 | 0.862 | 0.129 |

Hop 4 takes the ion from the site of atom 12 in cell [0 1 0] to that of atom 7. At the highest image its neighbours are Cr at 1.67, F at 2.29, F at 2.29, F at 2.58, F at 2.69, F at 2.84 Å. The tries that converged had saddles at 0.909, 0.950 and 0.945 eV.

| Path (Å) | x | y | z | Energy (eV) |
| --- | --- | --- | --- | --- |
| 0.00 | 0.434 | 1.018 | 0.628 | 0.905 |
| 0.26 | 0.455 | 0.994 | 0.619 | 0.903 |
| 0.51 | 0.475 | 0.967 | 0.611 | 0.905 |
| 0.77 | 0.495 | 0.939 | 0.602 | 0.907 |
| 1.02 | 0.515 | 0.910 | 0.593 | 0.909 |
| 1.31 | 0.542 | 0.872 | 0.581 | 0.902 |
| 1.61 | 0.566 | 0.838 | 0.569 | 0.894 |
| 1.90 | 0.588 | 0.807 | 0.558 | 0.889 |
| 2.21 | 0.610 | 0.776 | 0.548 | 0.889 |

Hop 5 takes the ion from the site of atom 12 in cell [0 0 0] to that of atom 9. At the highest image its neighbours are Cr at 1.67, F at 2.28, F at 2.29, F at 2.62, F at 2.76, F at 2.81 Å. The tries that converged had saddles at 0.958, 0.955 and 0.955 eV.

| Path (Å) | x | y | z | Energy (eV) |
| --- | --- | --- | --- | --- |
| 0.00 | 0.349 | 0.037 | 0.628 | 0.893 |
| 0.36 | 0.384 | 0.050 | 0.627 | 0.928 |
| 0.72 | 0.413 | 0.063 | 0.629 | 0.955 |
| 1.35 | 0.499 | 0.094 | 0.617 | 0.928 |
| 1.97 | 0.582 | 0.117 | 0.597 | 0.940 |
| 2.58 | 0.672 | 0.136 | 0.575 | 0.918 |
| 3.19 | 0.748 | 0.154 | 0.551 | 0.900 |
| 3.78 | 0.778 | 0.157 | 0.530 | 0.943 |
| 4.37 | 0.805 | 0.155 | 0.505 | 0.888 |

Hop 6 takes the ion from the site of atom 10 in cell [0 0 0] to that of atom 7. At the highest image its neighbours are Cr at 1.67, F at 2.28, F at 2.28, F at 2.59, F at 2.73, F at 2.87 Å. The tries that converged had saddles at 0.905, 0.951 and 0.956 eV.

| Path (Å) | x | y | z | Energy (eV) |
| --- | --- | --- | --- | --- |
| 0.00 | 0.273 | 0.793 | 0.474 | 0.893 |
| 0.24 | 0.304 | 0.786 | 0.478 | 0.894 |
| 0.47 | 0.336 | 0.778 | 0.482 | 0.897 |
| 0.70 | 0.369 | 0.770 | 0.486 | 0.901 |
| 0.93 | 0.403 | 0.763 | 0.491 | 0.905 |
| 1.20 | 0.449 | 0.754 | 0.498 | 0.901 |
| 1.47 | 0.487 | 0.748 | 0.505 | 0.896 |
| 1.75 | 0.525 | 0.743 | 0.513 | 0.892 |
| 2.04 | 0.564 | 0.740 | 0.521 | 0.893 |

Hop 7 takes the ion from the site of atom 9 in cell [0 1 0] to that of atom 7. At the highest image its neighbours are Cr at 1.66, F at 2.30, F at 2.30, F at 2.58, F at 2.58, F at 2.86 Å. The tries that converged had saddles at 0.957 and 0.910 eV.

| Path (Å) | x | y | z | Energy (eV) |
| --- | --- | --- | --- | --- |
| 0.00 | 0.783 | 1.116 | 0.542 | 0.893 |
| 0.29 | 0.771 | 1.079 | 0.544 | 0.893 |
| 0.58 | 0.759 | 1.040 | 0.545 | 0.898 |
| 0.87 | 0.747 | 0.998 | 0.544 | 0.904 |
| 1.16 | 0.733 | 0.952 | 0.543 | 0.910 |
| 1.46 | 0.719 | 0.905 | 0.542 | 0.906 |
| 1.75 | 0.707 | 0.861 | 0.539 | 0.900 |
| 2.05 | 0.695 | 0.821 | 0.537 | 0.894 |
| 2.36 | 0.686 | 0.782 | 0.533 | 0.892 |

Hop 8 takes the ion from the site of atom 14 in cell [0 0 0] to that of atom 1. At the highest image its neighbours are V at 1.67, F at 2.46, F at 2.47, F at 2.52, F at 2.81, F at 2.84 Å. The tries that converged had saddles at 0.388, 0.388 and 0.388 eV.

| Path (Å) | x | y | z | Energy (eV) |
| --- | --- | --- | --- | --- |
| 0.00 | 0.910 | 0.605 | 0.130 | 0.224 |
| 0.74 | 0.890 | 0.580 | 0.132 | 0.320 |
| 1.47 | 0.868 | 0.540 | 0.132 | 0.388 |
| 2.39 | 0.841 | 0.491 | 0.131 | 0.292 |
| 3.31 | 0.790 | 0.398 | 0.128 | 0.318 |
| 4.25 | 0.750 | 0.287 | 0.126 | 0.339 |
| 5.20 | 0.729 | 0.187 | 0.132 | 0.320 |
| 6.18 | 0.725 | 0.136 | 0.132 | 0.207 |
| 7.17 | 0.724 | 0.122 | 0.131 | 0.150 |

Hop 9 takes the ion from the site of atom 14 in cell [−1 0 0] to that of atom 4. At the highest image its neighbours are V at 1.66, F at 2.41, F at 2.47, F at 2.50, F at 2.54, F at 2.61 Å. The tries that converged had saddles at 0.519, 0.524 and 0.518 eV.

| Path (Å) | x | y | z | Energy (eV) |
| --- | --- | --- | --- | --- |
| 0.00 | -0.080 | 0.534 | 0.109 | 0.006 |
| 0.60 | -0.061 | 0.525 | 0.092 | 0.069 |
| 1.21 | -0.040 | 0.501 | 0.080 | 0.293 |
| 1.81 | -0.018 | 0.474 | 0.077 | 0.461 |
| 2.41 | 0.016 | 0.429 | 0.071 | 0.518 |
| 3.09 | 0.059 | 0.369 | 0.064 | 0.428 |
| 3.76 | 0.097 | 0.316 | 0.057 | 0.271 |
| 4.42 | 0.154 | 0.258 | 0.054 | 0.188 |
| 5.09 | 0.170 | 0.235 | 0.053 | 0.149 |

Hop 10 takes the ion from the site of atom 17 in cell [0 0 0] to that of atom 3. At the highest image its neighbours are V at 1.73, F at 2.39, Ge at 2.42, F at 2.42, F at 2.45, F at 2.47 Å. The tries that converged had saddles at 0.366, 0.364 and 0.366 eV.

| Path (Å) | x | y | z | Energy (eV) |
| --- | --- | --- | --- | --- |
| 0.00 | 0.860 | 0.944 | 0.764 | 0.006 |
| 0.53 | 0.846 | 0.941 | 0.780 | 0.065 |
| 1.05 | 0.833 | 0.937 | 0.805 | 0.253 |
| 1.57 | 0.819 | 0.928 | 0.832 | 0.364 |
| 2.10 | 0.823 | 0.909 | 0.854 | 0.331 |
| 2.62 | 0.827 | 0.887 | 0.877 | 0.271 |
| 3.12 | 0.830 | 0.860 | 0.899 | 0.200 |
| 3.60 | 0.830 | 0.828 | 0.918 | 0.146 |
| 4.07 | 0.829 | 0.801 | 0.932 | 0.129 |

Hop 11 takes the ion from the site of atom 5 in cell [0 1 0] to that of atom 2. At the highest image its neighbours are Ge at 1.68, F at 2.42, F at 2.43, F at 2.61, F at 2.66, F at 2.72 Å. The tries that converged had saddles at 0.393, 0.395 and 0.396 eV.

| Path (Å) | x | y | z | Energy (eV) |
| --- | --- | --- | --- | --- |
| 0.00 | 0.570 | 1.231 | 0.912 | 0.224 |
| 0.49 | 0.543 | 1.194 | 0.902 | 0.279 |
| 0.97 | 0.514 | 1.157 | 0.895 | 0.361 |
| 1.46 | 0.482 | 1.114 | 0.888 | 0.393 |
| 1.88 | 0.452 | 1.071 | 0.883 | 0.368 |
| 2.31 | 0.419 | 1.024 | 0.879 | 0.304 |
| 2.75 | 0.375 | 0.967 | 0.875 | 0.190 |
| 3.20 | 0.342 | 0.922 | 0.875 | 0.036 |
| 3.65 | 0.321 | 0.897 | 0.875 | 0.008 |

Hop 12 takes the ion from the site of atom 18 in cell [1 0 0] to that of atom 16. At the highest image its neighbours are V at 1.68, F at 2.39, F at 2.44, F at 2.64, F at 2.66, F at 2.86 Å. The tries that converged had saddles at 0.147, 0.147 and 0.147 eV.

| Path (Å) | x | y | z | Energy (eV) |
| --- | --- | --- | --- | --- |
| 0.00 | 1.035 | 0.153 | 0.292 | 0.147 |
| 0.17 | 1.021 | 0.170 | 0.296 | 0.144 |
| 0.34 | 1.007 | 0.188 | 0.299 | 0.142 |
| 0.51 | 0.991 | 0.208 | 0.304 | 0.140 |
| 0.70 | 0.974 | 0.231 | 0.308 | 0.136 |
| 0.91 | 0.955 | 0.256 | 0.312 | 0.132 |
| 1.13 | 0.936 | 0.282 | 0.315 | 0.129 |
| 1.36 | 0.916 | 0.310 | 0.318 | 0.127 |
| 1.59 | 0.896 | 0.337 | 0.319 | 0.129 |

Hop 14 takes the ion from the site of atom 5 in cell [0 1 0] to that of atom 3. At the highest image its neighbours are Ge at 1.68, F at 2.47, F at 2.49, F at 2.53, F at 2.70, F at 2.74 Å. The tries that converged had saddles at 0.517, 0.518 and 0.518 eV.

| Path (Å) | x | y | z | Energy (eV) |
| --- | --- | --- | --- | --- |
| 0.00 | 0.635 | 1.312 | 0.927 | 0.006 |
| 0.64 | 0.640 | 1.304 | 0.930 | 0.092 |
| 1.28 | 0.643 | 1.291 | 0.932 | 0.327 |
| 1.91 | 0.659 | 1.260 | 0.934 | 0.464 |
| 2.54 | 0.677 | 1.223 | 0.936 | 0.517 |
| 3.49 | 0.708 | 1.152 | 0.934 | 0.367 |
| 4.45 | 0.746 | 1.029 | 0.926 | 0.135 |
| 5.41 | 0.771 | 0.938 | 0.936 | 0.039 |
| 6.35 | 0.785 | 0.850 | 0.947 | 0.009 |

Hop 16 takes the ion from the site of atom 6 in cell [0 0 1] to that of atom 2. At the highest image its neighbours are Ge at 1.69, F at 2.45, F at 2.47, F at 2.52, F at 2.63, F at 2.77 Å. The tries that converged had saddles at 0.224, 0.224 and 0.224 eV.

| Path (Å) | x | y | z | Energy (eV) |
| --- | --- | --- | --- | --- |
| 0.00 | 0.333 | 0.755 | 1.002 | 0.224 |
| 0.40 | 0.327 | 0.760 | 0.979 | 0.182 |
| 0.79 | 0.326 | 0.768 | 0.957 | 0.139 |
| 1.18 | 0.327 | 0.782 | 0.937 | 0.101 |
| 1.55 | 0.327 | 0.800 | 0.919 | 0.074 |
| 1.91 | 0.327 | 0.821 | 0.904 | 0.051 |
| 2.24 | 0.327 | 0.844 | 0.890 | 0.028 |
| 2.57 | 0.325 | 0.868 | 0.879 | 0.010 |
| 2.90 | 0.320 | 0.887 | 0.872 | 0.010 |

Hop 17 takes the ion from the site of atom 20 in cell [1 0 0] to that of atom 16. At the highest image its neighbours are V at 1.69, F at 2.40, F at 2.41, F at 2.51, F at 2.81, F at 3.00 Å. The tries that converged had saddles at 0.666, 0.665 and 0.666 eV.

| Path (Å) | x | y | z | Energy (eV) |
| --- | --- | --- | --- | --- |
| 0.00 | 1.322 | 0.493 | 0.237 | 0.148 |
| 0.81 | 1.249 | 0.526 | 0.263 | 0.295 |
| 1.60 | 1.159 | 0.525 | 0.290 | 0.570 |
| 2.40 | 1.054 | 0.510 | 0.310 | 0.665 |
| 3.12 | 0.964 | 0.488 | 0.318 | 0.611 |
| 3.85 | 0.888 | 0.456 | 0.320 | 0.416 |
| 4.59 | 0.839 | 0.424 | 0.316 | 0.235 |
| 5.34 | 0.845 | 0.404 | 0.317 | 0.168 |
| 6.08 | 0.882 | 0.352 | 0.319 | 0.135 |

Hop 18 takes the ion from the site of atom 20 in cell [1 0 0] to that of atom 14. At the highest image its neighbours are V at 1.66, F at 2.43, F at 2.45, F at 2.49, F at 2.49, F at 2.85 Å. The tries that converged had saddles at 0.362, 0.364 and 0.364 eV.

| Path (Å) | x | y | z | Energy (eV) |
| --- | --- | --- | --- | --- |
| 0.00 | 1.325 | 0.488 | 0.239 | 0.149 |
| 0.91 | 1.326 | 0.476 | 0.243 | 0.199 |
| 1.82 | 1.290 | 0.504 | 0.238 | 0.302 |
| 2.74 | 1.205 | 0.551 | 0.224 | 0.336 |
| 3.66 | 1.084 | 0.588 | 0.197 | 0.362 |
| 4.43 | 0.997 | 0.600 | 0.172 | 0.305 |
| 5.18 | 0.936 | 0.607 | 0.151 | 0.219 |
| 5.91 | 0.891 | 0.617 | 0.141 | 0.167 |
| 6.64 | 0.852 | 0.623 | 0.145 | 0.134 |

Hop 21 takes the ion from the site of atom 3 in cell [0 −1 −1] to that of atom 1. At the highest image its neighbours are Ge at 1.71, F at 2.49, F at 2.52, F at 2.63, F at 2.69, F at 2.72 Å.

| Path (Å) | x | y | z | Energy (eV) |
| --- | --- | --- | --- | --- |
| 0.00 | 0.777 | -0.211 | -0.060 | 0.224 |
| 1.25 | 0.779 | -0.181 | -0.055 | 0.461 |
| 2.51 | 0.782 | -0.124 | -0.023 | 0.878 |
| 3.76 | 0.743 | -0.027 | 0.046 | 1.054 |
| 4.86 | 0.734 | 0.067 | 0.090 | 0.780 |
| 5.97 | 0.715 | 0.111 | 0.109 | 0.322 |
| 7.10 | 0.685 | 0.153 | 0.121 | 0.307 |
| 8.24 | 0.675 | 0.146 | 0.124 | 0.300 |
| 9.37 | 0.677 | 0.120 | 0.124 | 0.005 |

Hop 22 takes the ion from the site of atom 3 in cell [0 0 0] to that of atom 2. At the highest image its neighbours are Ge at 1.81, V at 2.27, F at 2.36, F at 2.43, F at 2.47, F at 2.49 Å.

| Path (Å) | x | y | z | Energy (eV) |
| --- | --- | --- | --- | --- |
| 0.00 | 0.805 | 0.841 | 0.948 | 0.224 |
| 1.16 | 0.724 | 0.809 | 0.927 | 0.436 |
| 2.32 | 0.618 | 0.807 | 0.899 | 0.810 |
| 3.47 | 0.524 | 0.833 | 0.878 | 0.913 |
| 4.86 | 0.352 | 0.857 | 0.879 | 0.409 |
| 6.25 | 0.278 | 0.900 | 0.874 | 0.215 |
| 7.64 | 0.292 | 0.923 | 0.872 | 0.472 |
| 9.01 | 0.282 | 0.945 | 0.867 | 0.381 |
| 10.38 | 0.311 | 0.911 | 0.867 | 0.006 |

Hop 23 takes the ion from the site of atom 16 in cell [0 0 0] to that of atom 1. At the highest image its neighbours are V at 1.75, F at 2.37, F at 2.40, Ge at 2.55, F at 2.61, F at 2.66 Å. The tries that converged had saddles at 0.776, 0.779 and 0.782 eV.

| Path (Å) | x | y | z | Energy (eV) |
| --- | --- | --- | --- | --- |
| 0.00 | 0.859 | 0.460 | 0.320 | 0.223 |
| 0.87 | 0.823 | 0.447 | 0.307 | 0.127 |
| 1.74 | 0.781 | 0.403 | 0.292 | 0.134 |
| 2.61 | 0.736 | 0.328 | 0.261 | 0.441 |
| 3.47 | 0.725 | 0.259 | 0.230 | 0.696 |
| 4.33 | 0.707 | 0.182 | 0.186 | 0.776 |
| 4.99 | 0.708 | 0.142 | 0.156 | 0.540 |
| 5.65 | 0.718 | 0.120 | 0.138 | 0.255 |
| 6.30 | 0.724 | 0.122 | 0.131 | 0.147 |

Hop 24 takes the ion from the site of atom 4 in cell [1 0 0] to that of atom 1. At the highest image its neighbours are V at 1.72, F at 2.33, F at 2.38, F at 2.56, F at 2.70, F at 2.70 Å.

| Path (Å) | x | y | z | Energy (eV) |
| --- | --- | --- | --- | --- |
| 0.00 | 1.215 | 0.225 | 0.059 | 0.223 |
| 1.64 | 1.210 | 0.215 | 0.065 | 0.383 |
| 3.30 | 1.196 | 0.188 | 0.062 | 0.013 |
| 4.95 | 1.070 | 0.205 | 0.086 | 0.617 |
| 6.59 | 0.951 | 0.136 | 0.115 | 0.781 |
| 7.31 | 0.891 | 0.119 | 0.129 | 0.712 |
| 8.03 | 0.825 | 0.114 | 0.128 | 0.440 |
| 8.76 | 0.761 | 0.114 | 0.126 | 0.090 |
| 9.48 | 0.725 | 0.118 | 0.129 | 0.005 |

Hop 25 takes the ion from the site of atom 19 in cell [0 0 0] to that of atom 15. At the highest image its neighbours are F at 2.05, F at 2.47, F at 2.50, F at 2.66, F at 2.66, F at 2.74 Å.

| Path (Å) | x | y | z | Energy (eV) |
| --- | --- | --- | --- | --- |
| 0.00 | 0.686 | 0.515 | 0.743 | 0.147 |
| 1.14 | 0.650 | 0.521 | 0.732 | 0.340 |
| 2.28 | 0.580 | 0.506 | 0.708 | 1.525 |
| 3.40 | 0.421 | 0.472 | 0.671 | 2.327 |
| 4.31 | 0.307 | 0.517 | 0.697 | 1.214 |
| 5.23 | 0.244 | 0.526 | 0.694 | 0.605 |
| 6.14 | 0.194 | 0.552 | 0.685 | 0.270 |
| 7.06 | 0.168 | 0.574 | 0.678 | 0.177 |
| 7.98 | 0.162 | 0.583 | 0.675 | 0.135 |

Hop 26 takes the ion from the site of atom 13 in cell [0 0 −1] to that of atom 6. At the highest image its neighbours are V at 1.92, Ge at 2.03, F at 2.26, F at 2.37, F at 2.48, F at 2.53 Å. The tries that converged had saddles at 0.650, 1.922 and 1.924 eV.

| Path (Å) | x | y | z | Energy (eV) |
| --- | --- | --- | --- | --- |
| 0.00 | 0.112 | 0.465 | -0.120 | 0.007 |
| 0.61 | 0.131 | 0.497 | -0.101 | 0.020 |
| 1.22 | 0.156 | 0.541 | -0.081 | 0.113 |
| 1.84 | 0.181 | 0.588 | -0.061 | 0.272 |
| 2.45 | 0.212 | 0.646 | -0.044 | 0.497 |
| 3.07 | 0.257 | 0.710 | -0.030 | 0.650 |
| 3.91 | 0.312 | 0.732 | 0.003 | 0.557 |
| 4.76 | 0.346 | 0.738 | 0.034 | 0.237 |
| 5.62 | 0.370 | 0.741 | 0.058 | 0.149 |

Hop 27 takes the ion from the site of atom 17 in cell [0 −1 0] to that of atom 5. At the highest image its neighbours are F at 2.41, F at 2.51, F at 2.52, F at 2.53, F at 2.57, F at 2.79 Å.

| Path (Å) | x | y | z | Energy (eV) |
| --- | --- | --- | --- | --- |
| 0.00 | 0.883 | -0.027 | 0.758 | 0.008 |
| 0.90 | 0.840 | -0.030 | 0.762 | 0.090 |
| 1.80 | 0.786 | -0.046 | 0.751 | 0.352 |
| 2.71 | 0.733 | 0.039 | 0.754 | 1.738 |
| 3.61 | 0.690 | 0.141 | 0.797 | 1.849 |
| 4.68 | 0.639 | 0.222 | 0.871 | 1.726 |
| 5.75 | 0.634 | 0.209 | 0.922 | 0.275 |
| 6.82 | 0.644 | 0.221 | 0.930 | 0.179 |
| 7.88 | 0.639 | 0.235 | 0.932 | 0.129 |

Hop 28 takes the ion from the site of atom 13 in cell [1 0 0] to that of atom 5. At the highest image its neighbours are F at 2.25, F at 2.38, F at 2.67, V at 2.69, F at 2.75, F at 2.77 Å.

| Path (Å) | x | y | z | Energy (eV) |
| --- | --- | --- | --- | --- |
| 0.00 | 1.101 | 0.458 | 0.870 | 0.009 |
| 0.64 | 1.049 | 0.442 | 0.880 | 0.047 |
| 1.29 | 0.968 | 0.418 | 0.881 | 0.265 |
| 1.93 | 0.897 | 0.378 | 0.879 | 1.299 |
| 2.58 | 0.866 | 0.316 | 0.896 | 1.818 |
| 3.34 | 0.745 | 0.280 | 0.913 | 1.717 |
| 4.10 | 0.674 | 0.233 | 0.937 | 0.476 |
| 4.87 | 0.636 | 0.251 | 0.942 | 0.182 |
| 5.63 | 0.633 | 0.255 | 0.944 | 0.149 |

Hop 29 takes the ion from the site of atom 19 in cell [0 0 0] to that of atom 9. At the highest image its neighbours are F at 2.43, F at 2.49, F at 2.59, F at 2.61, V at 2.63, F at 2.63 Å. The tries that converged had saddles at 1.512 and 1.470 eV.

| Path (Å) | x | y | z | Energy (eV) |
| --- | --- | --- | --- | --- |
| 0.00 | 0.694 | 0.503 | 0.741 | 0.893 |
| 0.87 | 0.719 | 0.452 | 0.736 | 1.048 |
| 1.73 | 0.690 | 0.404 | 0.726 | 1.373 |
| 2.60 | 0.746 | 0.328 | 0.671 | 1.470 |
| 3.32 | 0.804 | 0.279 | 0.625 | 1.399 |
| 4.03 | 0.827 | 0.232 | 0.583 | 1.299 |
| 4.75 | 0.771 | 0.188 | 0.558 | 0.218 |
| 5.47 | 0.789 | 0.185 | 0.547 | 0.166 |
| 6.18 | 0.796 | 0.181 | 0.543 | 0.134 |

Hop 30 takes the ion from the site of atom 20 in cell [0 0 0] to that of atom 11. At the highest image its neighbours are F at 2.54, F at 2.59, F at 2.59, F at 2.61, F at 2.71, V at 2.86 Å.

| Path (Å) | x | y | z | Energy (eV) |
| --- | --- | --- | --- | --- |
| 0.00 | 0.308 | 0.497 | 0.257 | 0.890 |
| 0.77 | 0.316 | 0.518 | 0.242 | 1.074 |
| 1.55 | 0.363 | 0.549 | 0.235 | 1.283 |
| 2.31 | 0.373 | 0.599 | 0.243 | 1.290 |
| 3.05 | 0.431 | 0.672 | 0.266 | 1.406 |
| 3.90 | 0.516 | 0.771 | 0.288 | 1.352 |
| 4.73 | 0.585 | 0.853 | 0.320 | 1.269 |
| 5.56 | 0.598 | 0.907 | 0.358 | 0.177 |
| 6.39 | 0.619 | 0.922 | 0.360 | 0.134 |

Hop 31 takes the ion from the site of atom 10 in cell [1 −1 0] to that of atom 9. At the highest image its neighbours are F at 2.32, F at 2.33, F at 2.61, F at 2.62, Cr at 2.76, Cr at 2.79 Å.

| Path (Å) | x | y | z | Energy (eV) |
| --- | --- | --- | --- | --- |
| 0.00 | 1.185 | -0.163 | 0.467 | 0.918 |
| 0.54 | 1.159 | -0.119 | 0.477 | 0.937 |
| 1.09 | 1.142 | -0.074 | 0.486 | 1.046 |
| 1.64 | 1.081 | -0.057 | 0.485 | 1.692 |
| 2.19 | 1.000 | -0.009 | 0.503 | 1.797 |
| 2.86 | 0.906 | 0.056 | 0.522 | 1.676 |
| 3.53 | 0.843 | 0.093 | 0.524 | 0.944 |
| 4.21 | 0.812 | 0.159 | 0.537 | 0.892 |
| 4.89 | 0.809 | 0.165 | 0.536 | 0.957 |

Hop 32 takes the ion from the site of atom 8 in cell [0 0 0] to that of atom 7. At the highest image its neighbours are F at 2.63, F at 2.65, F at 2.71, F at 2.72, F at 2.76, F at 2.80 Å.

| Path (Å) | x | y | z | Energy (eV) |
| --- | --- | --- | --- | --- |
| 0.00 | 0.355 | 0.276 | 0.466 | 0.893 |
| 1.17 | 0.345 | 0.272 | 0.460 | 0.924 |
| 2.32 | 0.366 | 0.349 | 0.471 | 1.547 |
| 3.45 | 0.486 | 0.490 | 0.497 | 1.649 |
| 3.97 | 0.555 | 0.543 | 0.513 | 1.642 |
| 4.49 | 0.598 | 0.614 | 0.521 | 1.586 |
| 5.01 | 0.654 | 0.666 | 0.533 | 1.542 |
| 5.53 | 0.629 | 0.717 | 0.528 | 0.970 |
| 6.05 | 0.639 | 0.720 | 0.534 | 0.904 |

Hop 33 takes the ion from the site of atom 13 in cell [0 0 −1] to that of atom 4. At the highest image its neighbours are F at 2.16, F at 2.37, F at 2.67, F at 2.73, F at 2.75, F at 2.82 Å.

| Path (Å) | x | y | z | Energy (eV) |
| --- | --- | --- | --- | --- |
| 0.00 | 0.119 | 0.465 | -0.137 | 0.006 |
| 1.04 | 0.095 | 0.455 | -0.123 | 0.228 |
| 2.08 | 0.078 | 0.448 | -0.118 | 0.493 |
| 3.12 | 0.039 | 0.379 | -0.098 | 1.917 |
| 4.15 | 0.069 | 0.316 | -0.057 | 2.047 |
| 5.05 | 0.097 | 0.282 | -0.003 | 1.991 |
| 5.95 | 0.136 | 0.251 | 0.046 | 0.955 |
| 6.82 | 0.197 | 0.208 | 0.057 | 0.230 |
| 7.70 | 0.204 | 0.199 | 0.062 | 0.149 |

Hop 34 takes the ion from the site of atom 19 in cell [0 0 0] to that of atom 5. At the highest image its neighbours are F at 2.43, F at 2.47, V at 2.52, F at 2.58, F at 2.60, F at 2.67 Å.

| Path (Å) | x | y | z | Energy (eV) |
| --- | --- | --- | --- | --- |
| 0.00 | 0.687 | 0.516 | 0.744 | 0.008 |
| 0.60 | 0.683 | 0.482 | 0.758 | 0.040 |
| 1.22 | 0.680 | 0.448 | 0.775 | 0.226 |
| 1.83 | 0.675 | 0.427 | 0.787 | 0.562 |
| 2.45 | 0.662 | 0.400 | 0.800 | 1.069 |
| 3.07 | 0.608 | 0.343 | 0.808 | 1.898 |
| 4.34 | 0.583 | 0.303 | 0.887 | 1.695 |
| 5.59 | 0.609 | 0.250 | 0.936 | 0.209 |
| 6.84 | 0.632 | 0.253 | 0.942 | 0.134 |

Hop 35 takes the ion from the site of atom 16 in cell [0 1 0] to that of atom 11. At the highest image its neighbours are F at 2.26, F at 2.35, F at 2.55, F at 2.57, V at 2.65, F at 2.73 Å. The tries that converged had saddles at 1.476, 1.483 and 1.478 eV.

| Path (Å) | x | y | z | Energy (eV) |
| --- | --- | --- | --- | --- |
| 0.00 | 0.831 | 1.402 | 0.326 | 0.888 |
| 0.61 | 0.826 | 1.345 | 0.332 | 0.958 |
| 1.22 | 0.811 | 1.307 | 0.330 | 1.322 |
| 1.83 | 0.784 | 1.271 | 0.340 | 1.354 |
| 2.43 | 0.708 | 1.204 | 0.342 | 1.476 |
| 3.06 | 0.636 | 1.115 | 0.342 | 1.378 |
| 3.70 | 0.620 | 1.072 | 0.370 | 0.583 |
| 4.34 | 0.607 | 0.981 | 0.367 | 0.188 |
| 4.99 | 0.600 | 0.916 | 0.363 | 0.147 |

Hop 36 takes the ion from the site of atom 17 in cell [0 0 0] to that of atom 7. At the highest image its neighbours are F at 2.21, F at 2.41, F at 2.60, F at 2.63, Cr at 2.73, V at 2.85 Å. The tries that converged had saddles at 1.350, 1.392 and 1.388 eV.

| Path (Å) | x | y | z | Energy (eV) |
| --- | --- | --- | --- | --- |
| 0.00 | 0.879 | 0.949 | 0.749 | 0.904 |
| 0.67 | 0.867 | 0.919 | 0.739 | 1.001 |
| 1.34 | 0.857 | 0.937 | 0.724 | 1.038 |
| 2.00 | 0.819 | 0.866 | 0.682 | 1.204 |
| 2.66 | 0.754 | 0.824 | 0.636 | 1.350 |
| 3.17 | 0.699 | 0.794 | 0.603 | 1.289 |
| 3.69 | 0.682 | 0.811 | 0.580 | 0.364 |
| 4.20 | 0.667 | 0.771 | 0.558 | 0.152 |
| 4.71 | 0.651 | 0.735 | 0.539 | 0.129 |

Hop 37 takes the ion from the site of atom 13 in cell [0 0 0] to that of atom 5. At the highest image its neighbours are F at 2.25, F at 2.60, F at 2.65, F at 2.65, F at 2.68, V at 2.71 Å.

| Path (Å) | x | y | z | Energy (eV) |
| --- | --- | --- | --- | --- |
| 0.00 | 0.116 | 0.459 | 0.868 | 0.010 |
| 0.73 | 0.167 | 0.459 | 0.866 | 0.143 |
| 1.45 | 0.239 | 0.452 | 0.867 | 1.203 |
| 2.17 | 0.315 | 0.412 | 0.887 | 1.724 |
| 2.97 | 0.432 | 0.387 | 0.906 | 1.642 |
| 3.78 | 0.553 | 0.332 | 0.924 | 1.555 |
| 4.59 | 0.577 | 0.264 | 0.938 | 0.323 |
| 5.40 | 0.596 | 0.262 | 0.938 | 0.190 |
| 6.21 | 0.607 | 0.260 | 0.939 | 0.149 |

Hop 38 takes the ion from the site of atom 15 in cell [0 0 0] to that of atom 12. At the highest image its neighbours are F at 2.28, F at 2.42, F at 2.61, F at 2.63, V at 2.67, F at 2.76 Å. The tries that converged had saddles at 1.353, 1.353 and 1.395 eV.

| Path (Å) | x | y | z | Energy (eV) |
| --- | --- | --- | --- | --- |
| 0.00 | 0.161 | 0.578 | 0.674 | 0.897 |
| 0.55 | 0.160 | 0.553 | 0.675 | 0.948 |
| 1.10 | 0.162 | 0.542 | 0.672 | 1.280 |
| 1.66 | 0.190 | 0.516 | 0.659 | 1.280 |
| 2.21 | 0.199 | 0.441 | 0.659 | 1.325 |
| 2.75 | 0.222 | 0.360 | 0.647 | 1.353 |
| 3.65 | 0.281 | 0.229 | 0.639 | 1.284 |
| 4.56 | 0.353 | 0.121 | 0.628 | 0.166 |
| 5.46 | 0.387 | 0.065 | 0.637 | 0.148 |

Hop 39 takes the ion from the site of atom 19 in cell [0 0 0] to that of atom 7. At the highest image its neighbours are F at 2.22, F at 2.36, F at 2.58, F at 2.66, V at 2.67, F at 2.73 Å.

| Path (Å) | x | y | z | Energy (eV) |
| --- | --- | --- | --- | --- |
| 0.00 | 0.692 | 0.501 | 0.747 | 0.906 |
| 0.92 | 0.700 | 0.526 | 0.721 | 1.055 |
| 1.84 | 0.666 | 0.531 | 0.695 | 1.520 |
| 2.74 | 0.661 | 0.519 | 0.628 | 1.644 |
| 3.61 | 0.651 | 0.596 | 0.576 | 1.555 |
| 4.46 | 0.653 | 0.657 | 0.546 | 1.458 |
| 5.31 | 0.686 | 0.677 | 0.535 | 1.321 |
| 6.14 | 0.660 | 0.731 | 0.530 | 0.178 |
| 6.97 | 0.659 | 0.738 | 0.538 | 0.138 |

Hop 40 takes the ion from the site of atom 18 in cell [0 1 0] to that of atom 11. At the highest image its neighbours are F at 2.42, F at 2.45, F at 2.66, F at 2.70, F at 2.76, Cr at 2.83 Å. The tries that converged had saddles at 1.203 and 1.200 eV.

| Path (Å) | x | y | z | Energy (eV) |
| --- | --- | --- | --- | --- |
| 0.00 | 0.130 | 1.052 | 0.250 | 0.896 |
| 0.74 | 0.159 | 1.050 | 0.247 | 0.938 |
| 1.47 | 0.181 | 1.006 | 0.240 | 0.903 |
| 2.20 | 0.245 | 1.014 | 0.249 | 0.921 |
| 2.91 | 0.367 | 0.998 | 0.273 | 1.154 |
| 3.63 | 0.487 | 0.950 | 0.291 | 1.200 |
| 4.21 | 0.565 | 0.913 | 0.315 | 1.164 |
| 4.77 | 0.559 | 0.932 | 0.348 | 0.376 |
| 5.33 | 0.618 | 0.920 | 0.362 | 0.129 |

Hop 41 takes the ion from the site of atom 9 in cell [−1 0 0] to that of atom 8. At the highest image its neighbours are F at 2.59, F at 2.61, F at 2.62, F at 2.77, F at 2.77, Cr at 2.94 Å.

| Path (Å) | x | y | z | Energy (eV) |
| --- | --- | --- | --- | --- |
| 0.00 | -0.186 | 0.166 | 0.535 | 0.905 |
| 0.63 | -0.165 | 0.173 | 0.515 | 0.970 |
| 1.26 | -0.092 | 0.216 | 0.512 | 1.568 |
| 1.89 | -0.005 | 0.254 | 0.493 | 1.645 |
| 2.52 | 0.091 | 0.273 | 0.482 | 1.675 |
| 3.19 | 0.201 | 0.263 | 0.470 | 1.601 |
| 3.85 | 0.256 | 0.217 | 0.470 | 1.385 |
| 4.52 | 0.301 | 0.240 | 0.471 | 0.923 |
| 5.18 | 0.346 | 0.277 | 0.468 | 0.893 |

Hop 42 takes the ion from the site of atom 18 in cell [1 1 0] to that of atom 11. At the highest image its neighbours are F at 2.57, F at 2.58, F at 2.65, F at 2.67, F at 2.80, F at 2.81 Å. The tries that converged had saddles at 1.224 and 1.223 eV.

| Path (Å) | x | y | z | Energy (eV) |
| --- | --- | --- | --- | --- |
| 0.00 | 1.113 | 1.037 | 0.245 | 0.897 |
| 0.74 | 1.092 | 1.042 | 0.249 | 1.000 |
| 1.49 | 1.104 | 1.001 | 0.257 | 0.968 |
| 2.22 | 0.993 | 0.964 | 0.282 | 1.142 |
| 2.93 | 0.892 | 0.911 | 0.308 | 1.223 |
| 3.47 | 0.797 | 0.897 | 0.320 | 1.199 |
| 3.99 | 0.709 | 0.891 | 0.329 | 1.157 |
| 4.52 | 0.673 | 0.909 | 0.357 | 0.786 |
| 5.05 | 0.618 | 0.912 | 0.365 | 0.129 |

Hop 43 takes the ion from the site of atom 15 in cell [0 0 0] to that of atom 8. At the highest image its neighbours are F at 2.44, F at 2.59, F at 2.62, F at 2.63, F at 2.70, F at 2.79 Å. The tries that converged had saddles at 1.381 and 1.291 eV.

| Path (Å) | x | y | z | Energy (eV) |
| --- | --- | --- | --- | --- |
| 0.00 | 0.160 | 0.584 | 0.674 | 0.905 |
| 0.71 | 0.153 | 0.587 | 0.673 | 1.051 |
| 1.42 | 0.164 | 0.602 | 0.659 | 1.274 |
| 2.11 | 0.177 | 0.560 | 0.640 | 1.256 |
| 2.78 | 0.204 | 0.506 | 0.598 | 1.291 |
| 3.43 | 0.239 | 0.450 | 0.556 | 1.273 |
| 4.08 | 0.279 | 0.372 | 0.514 | 1.275 |
| 4.73 | 0.324 | 0.302 | 0.501 | 0.423 |
| 5.38 | 0.346 | 0.269 | 0.466 | 0.147 |

Hop 44 takes the ion from the site of atom 17 in cell [−1 −1 0] to that of atom 13. At the highest image its neighbours are F at 2.40, F at 2.54, F at 2.64, V at 2.65, F at 2.71, F at 2.71 Å.

| Path (Å) | x | y | z | Energy (eV) |
| --- | --- | --- | --- | --- |
| 0.00 | -0.124 | -0.040 | 0.755 | 0.150 |
| 1.22 | -0.116 | -0.033 | 0.756 | 0.218 |
| 2.43 | -0.127 | -0.043 | 0.755 | 0.128 |
| 3.63 | -0.103 | -0.013 | 0.765 | 0.206 |
| 4.81 | -0.096 | 0.085 | 0.775 | 1.720 |
| 5.98 | 0.021 | 0.243 | 0.807 | 1.881 |
| 6.81 | 0.032 | 0.346 | 0.810 | 0.925 |
| 7.65 | 0.071 | 0.411 | 0.840 | 0.255 |
| 8.49 | 0.109 | 0.458 | 0.864 | 0.129 |

Hop 45 takes the ion from the site of atom 18 in cell [0 1 0] to that of atom 10. At the highest image its neighbours are F at 2.50, F at 2.51, F at 2.56, F at 2.72, F at 2.78, F at 2.84 Å. The tries that converged had saddles at 1.321, 1.272 and 1.271 eV.

| Path (Å) | x | y | z | Energy (eV) |
| --- | --- | --- | --- | --- |
| 0.00 | 0.127 | 1.046 | 0.249 | 0.894 |
| 0.80 | 0.146 | 1.045 | 0.239 | 0.971 |
| 1.60 | 0.178 | 1.003 | 0.234 | 0.925 |
| 2.41 | 0.130 | 0.994 | 0.261 | 0.977 |
| 3.22 | 0.096 | 0.924 | 0.309 | 1.215 |
| 4.03 | 0.100 | 0.866 | 0.363 | 1.271 |
| 4.70 | 0.139 | 0.835 | 0.409 | 1.229 |
| 5.37 | 0.203 | 0.857 | 0.433 | 0.164 |
| 6.04 | 0.204 | 0.820 | 0.460 | 0.129 |

Hop 46 takes the ion from the site of atom 15 in cell [0 0 0] to that of atom 10. At the highest image its neighbours are F at 2.37, F at 2.49, F at 2.67, F at 2.71, F at 2.81, F at 2.81 Å. The tries that converged had saddles at 1.320 and 1.501 eV.

| Path (Å) | x | y | z | Energy (eV) |
| --- | --- | --- | --- | --- |
| 0.00 | 0.167 | 0.587 | 0.675 | 0.918 |
| 0.69 | 0.157 | 0.594 | 0.669 | 1.087 |
| 1.39 | 0.179 | 0.589 | 0.649 | 1.248 |
| 2.07 | 0.144 | 0.595 | 0.615 | 1.295 |
| 2.75 | 0.142 | 0.601 | 0.567 | 1.320 |
| 3.43 | 0.130 | 0.649 | 0.522 | 1.306 |
| 4.11 | 0.155 | 0.727 | 0.486 | 1.257 |
| 4.80 | 0.224 | 0.791 | 0.485 | 0.230 |
| 5.49 | 0.209 | 0.825 | 0.462 | 0.147 |

Hop 47 takes the ion from the site of atom 15 in cell [1 0 0] to that of atom 9. At the highest image its neighbours are F at 2.53, F at 2.54, V at 2.60, F at 2.62, F at 2.65, F at 2.69 Å.

| Path (Å) | x | y | z | Energy (eV) |
| --- | --- | --- | --- | --- |
| 0.00 | 1.169 | 0.590 | 0.675 | 0.918 |
| 0.70 | 1.167 | 0.595 | 0.672 | 1.095 |
| 1.41 | 1.183 | 0.609 | 0.657 | 1.315 |
| 2.09 | 1.140 | 0.542 | 0.640 | 1.310 |
| 2.76 | 1.061 | 0.471 | 0.611 | 1.325 |
| 3.48 | 0.970 | 0.385 | 0.585 | 1.274 |
| 4.19 | 0.905 | 0.292 | 0.577 | 1.221 |
| 4.90 | 0.838 | 0.219 | 0.564 | 1.261 |
| 5.61 | 0.792 | 0.181 | 0.543 | 0.147 |

Hop 48 takes the ion from the site of atom 20 in cell [0 0 0] to that of atom 1. At the highest image its neighbours are V at 1.80, F at 2.39, F at 2.43, F at 2.45, F at 2.54, F at 2.68 Å. The tries that converged had saddles at 1.022 and 1.343 eV.

| Path (Å) | x | y | z | Energy (eV) |
| --- | --- | --- | --- | --- |
| 0.00 | 0.322 | 0.466 | 0.242 | 0.224 |
| 1.03 | 0.359 | 0.401 | 0.240 | 0.356 |
| 2.07 | 0.409 | 0.354 | 0.233 | 1.010 |
| 3.12 | 0.469 | 0.348 | 0.237 | 0.864 |
| 4.19 | 0.558 | 0.349 | 0.237 | 1.022 |
| 5.73 | 0.645 | 0.215 | 0.187 | 0.805 |
| 7.28 | 0.681 | 0.121 | 0.136 | 0.379 |
| 8.84 | 0.696 | 0.113 | 0.132 | 0.230 |
| 10.39 | 0.699 | 0.104 | 0.134 | 0.132 |

A hop's forward barrier is its saddle less its start, and its backward one the saddle less its end. The last column is the furthest that any other atom ends from where it began, which is large when the hop rearranges its surroundings.

| Hop | Length (Å) | Start (eV) | Saddle (eV) | End (eV) | Forward (eV) | Back (eV) | Steps | Others move (Å) |
| --- | --- | --- | --- | --- | --- | --- | --- | --- |
| 1 | 2.44 | 0.905 | 0.948 | 0.896 | 0.043 | 0.052 | 125 | 0.68 |
| 2 | 2.44 | 0.918 | 0.918 | 0.898 | 0.001 | 0.020 | 72 | 0.60 |
| 3 | 2.44 | 0.224 | 0.228 | 0.129 | 0.005 | 0.099 | 84 | 0.67 |
| 4 | 2.44 | 0.905 | 0.909 | 0.889 | 0.003 | 0.020 | 61 | 0.67 |
| 5 | 2.44 | 0.893 | 0.955 | 0.888 | 0.061 | 0.067 | 143 | 0.60 |
| 6 | 2.44 | 0.893 | 0.905 | 0.893 | 0.011 | 0.011 | 70 | 0.63 |
| 7 | 2.45 | 0.893 | 0.910 | 0.892 | 0.016 | 0.018 | 63 | 0.72 |
| 8 | 2.45 | 0.224 | 0.388 | 0.150 | 0.163 | 0.238 | 254 | 1.54 |
| 9 | 2.46 | 0.006 | 0.518 | 0.149 | 0.511 | 0.368 | 77 | 2.21 |
| 10 | 2.48 | 0.006 | 0.364 | 0.129 | 0.358 | 0.235 | 125 | 2.10 |
| 11 | 2.49 | 0.224 | 0.393 | 0.008 | 0.169 | 0.385 | 81 | 1.34 |
| 12 | 2.51 | 0.147 | 0.147 | 0.129 | 0.000 | 0.018 | 55 | 0.68 |
| 13 | 2.51 | 0.006 | ends merged | 0.008 |  |  |  | 0.15 |
| 14 | 2.52 | 0.006 | 0.517 | 0.009 | 0.512 | 0.508 | 151 | 2.47 |
| 15 | 2.53 | 0.149 | ends merged | 0.148 |  |  |  | 0.07 |
| 16 | 2.53 | 0.224 | 0.224 | 0.010 | 0.000 | 0.214 | 58 | 1.34 |
| 17 | 2.54 | 0.148 | 0.665 | 0.135 | 0.517 | 0.530 | 88 | 2.32 |
| 18 | 2.55 | 0.149 | 0.362 | 0.134 | 0.213 | 0.228 | 121 | 2.36 |
| 19 | 2.56 | 0.128 | ends merged | 0.132 |  |  |  | 0.07 |
| 20 | 2.58 | did not converge |  |  |  |  |  |  |
| 21 | 2.61 | 0.224 | 1.054 | 0.005 | 0.831 | 1.049 | 305 | 2.28 |
| 22 | 2.63 | 0.224 | 0.913 | 0.006 | 0.689 | 0.907 | 274 | 2.13 |
| 23 | 2.63 | 0.223 | 0.776 | 0.147 | 0.553 | 0.629 | 131 | 1.53 |
| 24 | 2.67 | 0.223 | 0.781 | 0.005 | 0.559 | 0.777 | 248 | 2.29 |
| 25 | 2.73 | 0.147 | 2.327 | 0.135 | 2.180 | 2.192 | 195 | 2.54 |
| 26 | 2.78 | 0.007 | 0.650 | 0.149 | 0.643 | 0.501 | 103 | 1.65 |
| 27 | 2.80 | 0.008 | 1.849 | 0.129 | 1.842 | 1.720 | 248 | 0.68 |
| 28 | 2.80 | 0.009 | 1.818 | 0.149 | 1.809 | 1.669 | 118 | 1.77 |
| 29 | 2.81 | 0.893 | 1.470 | 0.134 | 0.577 | 1.336 | 156 | 2.52 |
| 30 | 2.83 | 0.890 | 1.406 | 0.134 | 0.515 | 1.272 | 127 | 2.51 |
| 31 | 2.84 | 0.918 | 1.797 | 0.957 | 0.879 | 0.840 | 207 | 0.43 |
| 32 | 2.85 | 0.893 | 1.649 | 0.904 | 0.755 | 0.745 | 324 | 0.46 |
| 33 | 2.85 | 0.006 | 2.047 | 0.149 | 2.041 | 1.898 | 117 | 2.22 |
| 34 | 2.86 | 0.008 | 1.898 | 0.134 | 1.890 | 1.764 | 183 | 2.56 |
| 35 | 2.87 | 0.888 | 1.476 | 0.147 | 0.588 | 1.329 | 80 | 0.87 |
| 36 | 2.87 | 0.904 | 1.350 | 0.129 | 0.446 | 1.221 | 98 | 0.57 |
| 37 | 2.89 | 0.010 | 1.724 | 0.149 | 1.714 | 1.575 | 124 | 1.79 |
| 38 | 2.89 | 0.897 | 1.353 | 0.148 | 0.456 | 1.206 | 161 | 0.90 |
| 39 | 2.89 | 0.906 | 1.644 | 0.138 | 0.738 | 1.506 | 161 | 2.43 |
| 40 | 2.90 | 0.896 | 1.200 | 0.129 | 0.304 | 1.071 | 155 | 0.54 |
| 41 | 2.90 | 0.905 | 1.675 | 0.893 | 0.771 | 0.782 | 386 | 0.44 |
| 42 | 2.90 | 0.897 | 1.223 | 0.129 | 0.325 | 1.094 | 198 | 0.50 |
| 43 | 2.91 | 0.905 | 1.291 | 0.147 | 0.386 | 1.144 | 124 | 0.88 |
| 44 | 2.94 | 0.150 | 1.881 | 0.129 | 1.731 | 1.752 | 327 | 1.81 |
| 45 | 2.95 | 0.894 | 1.271 | 0.129 | 0.378 | 1.142 | 223 | 0.52 |
| 46 | 2.99 | 0.918 | 1.320 | 0.147 | 0.402 | 1.173 | 176 | 0.89 |
| 47 | 3.00 | 0.918 | 1.325 | 0.147 | 0.407 | 1.178 | 148 | 0.89 |
| 48 | 3.00 | 0.224 | 1.022 | 0.132 | 0.797 | 0.890 | 304 | 2.59 |

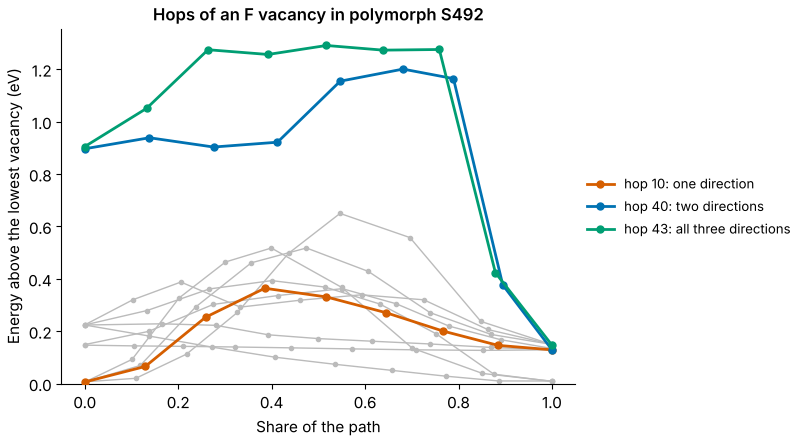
The energy along the ten lowest hops of an F vacancy in polymorph S492, and 2 more that open a way across, with a point for each image of the band. Those whose ends merged are left out. The coloured ones are those that first open a way across the crystal.

The ends also give a vacancy's energy on each kind of site. Where the lowest and highest differ, the vacancy can relax in more than one way.

| Atoms | Lowest end (eV) | Highest end (eV) |
| --- | --- | --- |
| 3 and 4 | 0.005 | 0.006 |
| 5 and 6 | 0.007 | 0.010 |
| 17 and 18 | 0.128 | 0.129 |
| 19 and 20 | 0.132 | 0.138 |
| 15 and 16 | 0.147 | 0.148 |
| 13 and 14 | 0.149 | 0.150 |
| 1 and 2 | 0.223 | 0.224 |
| 11 and 12 | 0.888 | 0.898 |
| 9 and 10 | 0.892 | 0.957 |
| 7 and 8 | 0.893 | 0.906 |

An easy hop may only rattle a vacancy between two sites. So the hops and their copies under the symmetry were added in order of their saddles, until they joined a site to its own image in another cell. That saddle, measured from the lowest vacancy, is the barrier to crossing the crystal.

| Crosses | Barrier (eV) | Set by hop |
| --- | --- | --- |
| along [1 0 0] | 0.364 | 10 |
| within the (0 1 0) planes | 1.200 | 40 |
| in all three directions | 1.291 | 43 |

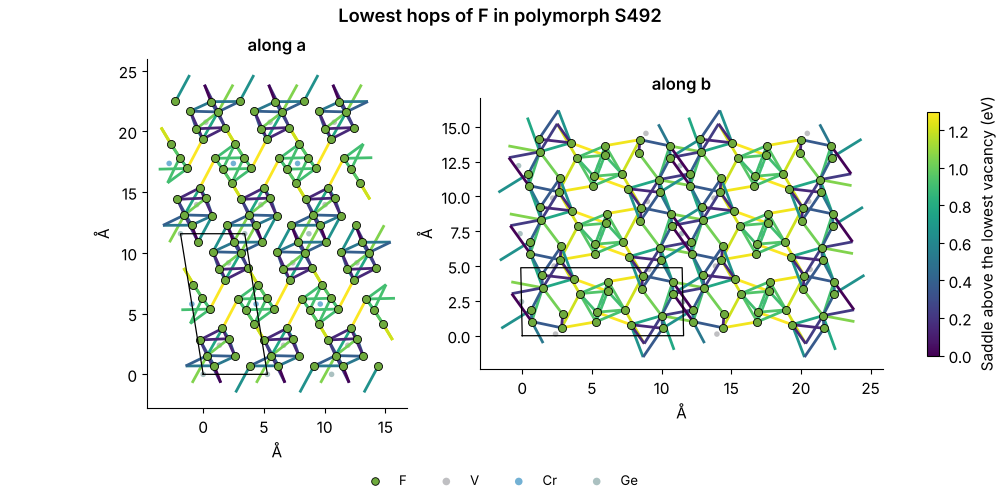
The F sites of polymorph S492 (outlined) and the hops between them whose saddles lie at most 1.29 eV above the lowest vacancy, drawn as straight lines and coloured by that height. They cross the crystal in all three directions. The black outline is the smallest cell (a, b, c = 4.88, 5.29, 11.73 Å; α, β, γ = 99°, 91°, 91°), whose axes needn't be the conventional cell's. Hops that overlap in projection may lie at different depths. Some lines join two sites that share one split vacancy.

A vacancy's strain and charge reach its images, so the limiting hops were found again in 4×4×2 cells (768 sites, 19.5 Å wide). The largest of the changes in a hop's forward barrier, its backward barrier and its saddle's height above the band's lowest point is taken as the error, or 0.01 eV if it's less.

| Hop | The band's energies in the larger box (eV) | Forward and back there (eV) | In the first box (eV) |
| --- | --- | --- | --- |
| 10 | 0.000, -0.002, -0.003, -0.003, -0.003, -0.003, -0.003, -0.003, -0.002 | 0.000, 0.002 | 0.358, 0.235 |
| 40 | 0.000, -0.099, -0.154, 0.082, 0.178, 0.152, 0.120, -0.323, -0.813 | 0.178, 0.991 | 0.304, 1.071 |
| 43 | 0.000, 0.136, 0.191, 0.303, 0.275, 0.254, 0.247, -0.727, -0.822 | 0.303, 1.125 | 0.386, 1.144 |

In hop 10 the difference between the ends, or the band's dip below its start, changes by over 0.1 eV, so the vacancy relaxed differently in the larger box.

An F vacancy crosses the crystal along [1 0 0] over 0.36 ± 0.36 eV, within the (0 1 0) planes over 1.20 ± 0.13 eV and in all three directions over 1.29 ± 0.08 eV. The error is the change in the limiting hop's own barrier in a larger box,
  though a way in more directions may need an earlier row's hop too, and share its error. It leaves out any change in that hop's height above the lowest vacancy, and the potential's own error. Of the 48 bands, 1 did not converge and is left out, so an easier way may exist.

With no vacancies put in, no diffusion of F through the framework was resolved in 40 ps at up to 300 K.

### A check in DFT

Hop 10, which sets a crossing, was found again in 2×2×1 cells (95 atoms, 9.8 Å wide). VASP then gave the energies of its lower end and its saddle in r²SCAN+rVV10, at 600 eV on a 2×2×2 mesh, with the same charge and without relaxing again. The forces that DFT finds there show how far the geometries are from its own.

| Point | Energy (eV) | Gap (eV) | Largest force (eV/Å) | Root mean square (eV/Å) | On the ion (eV/Å) |
| --- | --- | --- | --- | --- | --- |
| Lower end | -719.4991 | 1.30 | 0.748 | 0.287 | 0.196 |
| Saddle | -719.3378 | 1.26 | 0.753 | 0.289 | 0.204 |

In the potential, that box's band has energies of 0.000, 0.035, 0.116, 0.157, 0.067, 0.090, 0.145, 0.125, 0.117 eV, so its barrier is 0.157 − (0.000) = 0.157 eV. DFT's is -719.3378 − (-719.4991) = 0.161 eV.

For one limiting hop in a box of 95 atoms, r²SCAN+rVV10 gives 0.16 eV at the potential's geometries, where the potential gives 0.16. This is the hop's own barrier, from its lower end, which in the first box was 0.36 eV. The small box changes it so much that this tests only the potential, and not the barrier to crossing.

### Diffusion of F with vacancies

A perfect crystal this small has no vacancies, so 7 of its 360 F ions were taken out, the first at random and the rest far from it, and the cell was given a charge of +7. That stands for a doped sample whose dopants don't trap the vacancies. Each run had the lattice of the perfect crystal at its temperature, settled for 10 ps and was followed for 120 ps. D is a sixth of the slope of the mean squared displacement, between a tenth and four tenths of the run, with an error from resampling the ions. A hop is a move of over 1.8 Å in 2 ps. A run counts if under a tenth of the other atoms ended over 2 Å from where they began, and either D is over three times its error with ten ions beyond 2 Å, or over twice its error with five beyond 6 Å.

| Time (ps) | 320 K (Å²) | 360 K (Å²) | 390 K (Å²) | 420 K (Å²) | 450 K (Å²) |
| --- | --- | --- | --- | --- | --- |
| 0.1 | 0.128 | 0.144 | 0.164 | 0.183 | 0.211 |
| 0.2 | 0.274 | 0.317 | 0.369 | 0.429 | 0.516 |
| 0.3 | 0.403 | 0.492 | 0.569 | 0.677 | 0.827 |
| 0.6 | 0.506 | 0.788 | 0.987 | 1.233 | 1.567 |
| 1.1 | 0.511 | 0.976 | 1.405 | 1.825 | 2.447 |
| 2.0 | 0.541 | 1.162 | 1.913 | 2.576 | 3.595 |
| 3.6 | 0.604 | 1.440 | 2.497 | 3.452 | 5.051 |
| 6.6 | 0.698 | 1.819 | 3.130 | 4.534 | 6.824 |
| 12.0 | 0.806 | 2.251 | 3.855 | 5.897 | 9.182 |
| 18.0 | 0.922 | 2.462 | 4.394 | 7.224 | 11.262 |
| 24.0 | 0.977 | 2.638 | 4.805 | 8.247 | 13.411 |
| 30.0 | 1.018 | 2.690 | 5.158 | 9.039 | 15.298 |
| 36.0 | 1.149 | 2.805 | 5.550 | 9.908 | 17.681 |
| 42.0 | 1.140 | 2.850 | 6.034 | 10.624 | 19.421 |
| 48.0 | 1.184 | 2.883 | 6.354 | 11.317 | 21.022 |

The Nernst–Einstein conductivity is σ = n q² D / kT, which takes the ions to move independently. The second conductivity uses the displacement of all the ions together over 5 ps, which includes their correlations but is noisier, and counts hops that are later undone. Where under two ions went beyond 6 Å, the motion may be only local, and both are upper limits.

| T (K) | Hops | Ions beyond 2 Å | Beyond 6 Å | Other atoms moved (%) | D (cm²/s) | Principal values of D (cm²/s) | σ, independent (S/cm) | σ, together (S/cm) |
| --- | --- | --- | --- | --- | --- | --- | --- | --- |
| 320 | 190 | 88 | 0 | 0 | at most 1.73e-7 ± 2.27e-8 | 2.10e-7, 1.75e-7, 1.33e-7 | 5.91e-2 | 5.13e-1 ± 8.40e-2 |
| 360 | 1138 | 96 | 0 | 0 | at most 2.82e-7 ± 3.16e-8 | 4.05e-7, 3.05e-7, 1.34e-7 | 8.28e-2 | 1.83e0 ± 3.66e-1 |
| 390 | 2425 | 246 | 6 | 51 | not given |  |  |  |
| 420 | 3867 | 247 | 36 | 65 | not given |  |  |  |
| 450 | 5984 | 339 | 140 | 96 | not given |  |  |  |

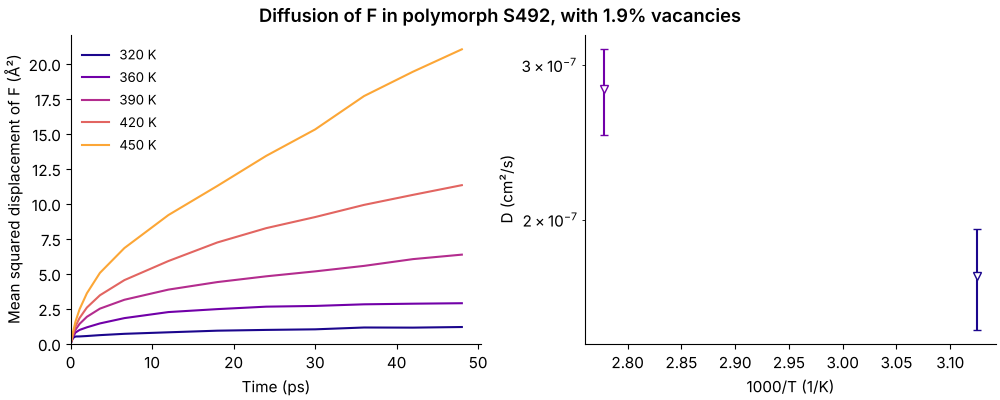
The mean squared displacement of F in polymorph S492 with 1.9% of its sites empty, and its diffusion coefficient against inverse temperature in the runs with a resolved D and an intact framework. Open triangles are upper limits, from runs in which under two ions went 6 Å, and no line is fitted to them.

At 360 K the slope is 0.0169 Å²/ps, so D = 0.0169/6 Å²/ps = 2.82 × 10⁻⁷ cm²/s. There n = 353/6200 Å³ = 5.69 × 10²² cm⁻³, q = e and kT = 0.0310 eV. So σ = 5.69 × 10²² × 1.602 × 10⁻¹⁹ × 2.82 × 10⁻⁷ / 0.0310 = 8.28 × 10⁻² S/cm.

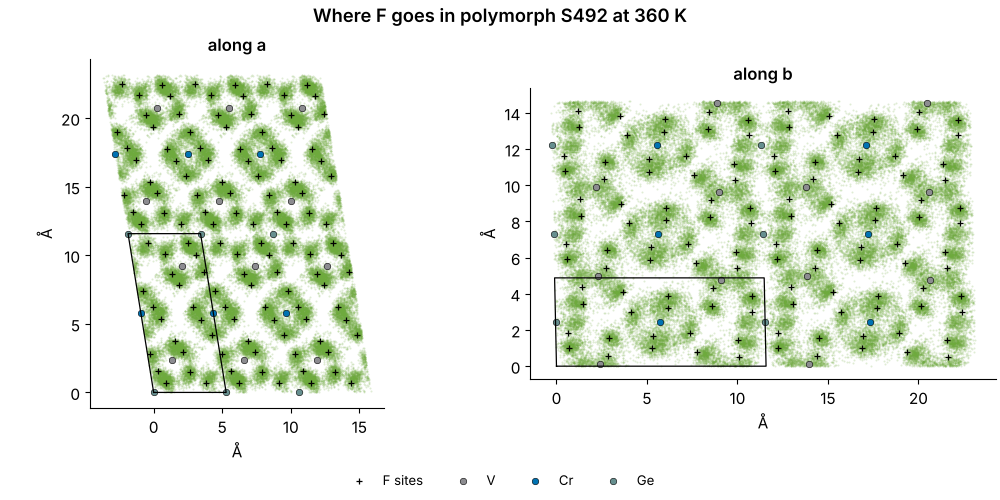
The positions that F took in polymorph S492 at 360 K (small dots), from 40 frames folded into one cell and repeated. Crosses are its sites at rest, and circles the other atoms.

With 7 vacancies on 360 F sites (1.9%), F has a D of at most 2.8 × 10⁻⁷ cm²/s at 360 K, which by Nernst and Einstein is a conductivity of at most 8.3 × 10⁻² S/cm. Under three of the runs that count showed ions travelling beyond 6 Å, which is too few for an activation energy. In no run that counts did two ions go beyond 6 Å, so transport over long distances wasn't shown, and the conductivity may be only an upper limit. The number of vacancies was chosen and not calculated, and an undoped crystal would usually have far fewer and conduct less.

In the bands of F the potential warned, for 2% of the configurations, that its answers are less reliable.

In the runs with vacancies the potential warned, for 100% of the configurations, that its answers are less reliable.

## NMR shieldings of V2CrGeF20, polymorph S492

A magnetic field drives currents in the electrons, whose own field at a nucleus is −σB. The shielding tensor σ has principal values σ₁₁ ≤ σ₂₂ ≤ σ₃₃. Their mean is the isotropic shielding, which places a line under fast spinning. The span σ₃₃ − σ₁₁ and the skew, 3(mean − σ₂₂)/span, give the shape of a powder's line at rest. A spectrum shows shifts and not shieldings, δ = σ(reference) − σ, so each reference here is calculated too.

VASP finds the currents by linear response with gauge-including projectors (GIPAW), at a cutoff of 600 eV and with scalar relativity. It has that response neither for hybrids nor with the kinetic-energy density, so the functional is r²SCAN-L, the form of r²SCAN that takes the density's Laplacian in its place, on the structures as r²SCAN+rVV10 relaxed them. Its gaps are too narrow, which tends to stretch the differences between sites. The k-meshes are moved off Γ, which makes them converge faster, and each crystal is run on two. Their difference is the error bar, which leaves out the functional's error, vibrations and spin–orbit coupling.

VASP lists each atom's tensor without and with the field of the sample's own magnetisation. The first is used here, and that field is added for a sphere from the valence electrons' susceptibility, since spherical cores add nothing to another nucleus's isotropic shielding. VASP has two approximations to that susceptibility, and this is the one called vGv, whereas its own second column takes pGv. The tensors are then averaged over the crystal's symmetry, of which VASP may use only a part.

Polymorph S492 has the space group P-1 and 24 atoms in its cell.

For reference, VF5, CrF5, GeF4 and F2 are relaxed in the same way and put through the same calculation. They made up the lowest mixture of competing phases at 0 K in the learned potential of the structure search. DFT may favour another mixture, so a sample that split could hold other phases, with other spectra.

### V2CrGeF20, polymorph S492

Within 0.02 Å its space group is P-1, and its cell of 24 atoms has these vectors in Å, which fix x, y and z: a₁ = (4.8057, 0.0000, 0.0000); a₂ = (-0.0738, 5.2182, 0.0000); a₃ = (-0.1789, -1.8668, 11.5567). Each atom's number in VASP's tables for this cell (a supercell has its own), its site and its fractional coordinates are:

```
  1 F1    0.70254 0.09920 0.13830
  2 F1    0.29746 0.90080 0.86170
  3 F2    0.79970 0.80029 0.93938
  4 F2    0.20030 0.19971 0.06062
  5 F3    0.63182 0.26086 0.94484
  6 F3    0.36818 0.73914 0.05516
  7 F4    0.65426 0.72798 0.53803
  8 F4    0.34574 0.27202 0.46197
  9 F5    0.79823 0.18079 0.54292
 10 F5    0.20177 0.81921 0.45708
 11 F6    0.62860 0.92329 0.36233
 12 F6    0.37140 0.07671 0.63767
 13 F7    0.12695 0.45391 0.86488
 14 F7    0.87305 0.54609 0.13512
 15 F8    0.16034 0.58835 0.66683
 16 F8    0.83966 0.41165 0.33317
 17 F9    0.87040 0.96683 0.75361
 18 F9    0.12960 0.03317 0.24639
 19 F10   0.68187 0.50281 0.74776
 20 F10   0.31813 0.49719 0.25224
 21 V1    0.02220 0.32576 0.20991
 22 V1    0.97780 0.67424 0.79009
 23 Cr1   0.50000 0.00000 0.50000
 24 Ge1   0.50000 0.00000 0.00000
```

| Site | Atoms in the cell | Neighbours (within 1.2 times either atom's nearest, as they are or scaled by covalent radii, with no atom but hydrogen between; a cation among anions lists only those) |
| --- | --- | --- |
| F1 | 2 | 1 Ge at 1.87 Å; 1 V at 2.01 Å |
| F2 | 2 | 1 Ge at 1.87 Å; 1 V at 1.98 Å |
| F3 | 2 | 1 Ge at 1.71 Å |
| F4 | 2 | 1 Cr at 1.73 Å |
| F5 | 2 | 1 Cr at 1.73 Å |
| F6 | 2 | 1 Cr at 1.72 Å |
| F7 | 2 | 1 V at 1.71 Å |
| F8 | 2 | 1 V at 1.70 Å |
| F9 | 2 | 1 V at 1.73 Å |
| F10 | 2 | 1 V at 1.69 Å |
| V1 | 2 | 6 F at 1.69–2.01 Å |
| Cr1 | 1 | 6 F at 1.72 Å |
| Ge1 | 1 | 6 F at 1.71–1.87 Å |

The main mesh makes the crystal repeat after at least 20.9 Å, with 40 k-points. On it r²SCAN-L's least direct gap is 1.13 eV. VASP's susceptibility, in 10⁻⁶ cm³ per mole of cells, and its tensors, in ppm, are:

```
Approximate magnetic susceptibility, vGv (10^-6 cm^3/mole)
     1        -94.175077         -0.836608         -1.362822
     2         -0.957114        -90.658259         -2.329807
     3         -1.250168         -2.345778        -92.483961

CSA tensor (J. Mason, Solid State Nucl. Magn. Reson. 2, 285 (1993))
  for chemical shielding  (including the isotropic core contribution)
  BDIR labels direction of applied magnetic field (i.e. B0)
  For BDIR==1, B0 along x-axis, etc.
  Induced field listed along cartesian directions for each BDIR
 ------------------------------------------------------------------------------------------
                 EXCLUDING G=0 CONTRIBUTION              INCLUDING G=0 CONTRIBUTION
 ------------------------------------------------------------------------------------------
  ion  BDIR            X           Y           Z                X           Y           Z
          (   iso_shield        span        skew ) (   iso_shield        span        skew )
 ------------------------------------------------------------------------------------------
    1     1     185.0122     58.1119     -3.4997         189.2838     58.1377     -3.4665
          2      76.6671    106.0095     44.1515          76.6802    110.1945     44.1915
          3       6.2141     31.8470    186.1695           6.2447     31.8929    190.4339
          (     159.0638    174.4157     -0.4411 ) (     163.3040    174.5358     -0.4408 )
    2     1     185.0122     58.1119     -3.4997         189.2838     58.1377     -3.4665
          2      76.6671    106.0095     44.1515          76.6802    110.1945     44.1915
          3       6.2141     31.8470    186.1695           6.2447     31.8929    190.4339
          (     159.0638    174.4157     -0.4411 ) (     163.3040    174.5358     -0.4408 )
    3     1     171.5415     15.0300    -47.9129         175.8130     15.0559    -47.8796
          2      22.7617    101.3886     30.4740          22.7747    105.5736     30.5139
          3     -70.3980     42.5580    165.0645         -70.3675     42.6039    169.3289
          (     145.9982    163.5906      0.0326 ) (     150.2385    163.6390      0.0316 )
    4     1     171.5415     15.0300    -47.9129         175.8130     15.0559    -47.8796
          2      22.7617    101.3886     30.4740          22.7747    105.5736     30.5139
          3     -70.3980     42.5580    165.0645         -70.3675     42.6039    169.3289
          (     145.9982    163.5906      0.0326 ) (     150.2385    163.6390      0.0316 )
    5     1     214.4621     52.9886    -19.8997         218.7336     53.0145    -19.8665
          2      48.9120    307.2947    -53.5625          48.9251    311.4796    -53.5225
          3     -23.5678    -44.9871    188.9675         -23.5372    -44.9412    193.2319
          (     236.9081    177.3011      0.7606 ) (     241.1484    177.1974      0.7610 )
    6     1     214.4621     52.9886    -19.8997         218.7336     53.0145    -19.8665
          2      48.9120    307.2947    -53.5625          48.9251    311.4796    -53.5225
          3     -23.5678    -44.9871    188.9675         -23.5372    -44.9412    193.2319
          (     236.9081    177.3011      0.7606 ) (     241.1484    177.1974      0.7610 )
    7     1    -529.0952    -95.4581     32.3233        -524.8237    -95.4322     32.3565
          2     -97.1622   -375.9745    -54.8474         -97.1491   -371.7895    -54.8074
          3      29.0480    -56.2630   -563.6040          29.0785    -56.2170   -559.3397
          (    -489.5579    268.1229      0.9410 ) (    -485.3176    268.0658      0.9405 )
    8     1    -529.0952    -95.4581     32.3233        -524.8237    -95.4322     32.3565
          2     -97.1622   -375.9745    -54.8474         -97.1491   -371.7895    -54.8074
          3      29.0480    -56.2630   -563.6040          29.0785    -56.2170   -559.3397
          (    -489.5579    268.1229      0.9410 ) (    -485.3176    268.0658      0.9405 )
    9     1    -406.6138    102.8188     67.0186        -402.3423    102.8446     67.0518
          2     103.0143   -513.3694     32.9940         103.0273   -509.1844     33.0339
          3      69.6015     36.3430   -563.6525          69.6320     36.3889   -559.3882
          (    -494.5452    269.7599      0.8802 ) (    -490.3050    269.8044      0.8808 )
   10     1    -406.6138    102.8188     67.0186        -402.3423    102.8446     67.0518
          2     103.0143   -513.3694     32.9940         103.0273   -509.1844     33.0339
          3      69.6015     36.3430   -563.6525          69.6320     36.3889   -559.3882
          (    -494.5452    269.7599      0.8802 ) (    -490.3050    269.8044      0.8808 )
   11     1    -564.4519     -8.1765    -95.2017        -560.1803     -8.1507    -95.1685
          2      -5.7338   -602.5261     23.6071          -5.7208   -598.3412     23.6471
          3     -99.6447     23.5518   -352.8629         -99.6142     23.5978   -348.5986
          (    -506.6136    293.1087      0.9681 ) (    -502.3734    293.1756      0.9673 )
   12     1    -564.4519     -8.1765    -95.2017        -560.1803     -8.1507    -95.1685
          2      -5.7338   -602.5261     23.6071          -5.7208   -598.3412     23.6471
          3     -99.6447     23.5518   -352.8629         -99.6142     23.5978   -348.5986
          (    -506.6136    293.1087      0.9681 ) (    -502.3734    293.1756      0.9673 )
   13     1    -557.1818   -194.0838    142.8012        -552.9103   -194.0579    142.8345
          2    -347.9779   -201.0977   -448.7123        -347.9649   -196.9128   -448.6723
          3      93.1362   -170.1759   -507.4756          93.1667   -170.1299   -503.2112
          (    -421.9183    850.0321      0.8118 ) (    -417.6781    849.9170      0.8119 )
   14     1    -557.1818   -194.0838    142.8012        -552.9103   -194.0579    142.8345
          2    -347.9779   -201.0977   -448.7123        -347.9649   -196.9128   -448.6723
          3      93.1362   -170.1759   -507.4756          93.1667   -170.1299   -503.2112
          (    -421.9183    850.0321      0.8118 ) (    -417.6781    849.9170      0.8119 )
   15     1    -400.4745     41.7082   -305.8685        -396.2030     41.7340   -305.8352
          2      42.3399   -708.9930    166.0143          42.3530   -704.8081    166.0542
          3    -317.7161    156.5964   -133.0288        -317.6856    156.6424   -128.7645
          (    -414.1654    890.2025      0.3883 ) (    -409.9252    890.2680      0.3881 )
   16     1    -400.4745     41.7082   -305.8685        -396.2030     41.7340   -305.8352
          2      42.3399   -708.9930    166.0143          42.3530   -704.8081    166.0542
          3    -317.7161    156.5964   -133.0288        -317.6856    156.6424   -128.7645
          (    -414.1654    890.2025      0.3883 ) (    -409.9252    890.2680      0.3881 )
   17     1    -499.9093   -281.5937     19.9851        -495.6378   -281.5679     20.0184
          2    -140.2148    -28.3134    -63.8153        -140.2017    -24.1285    -63.7754
          3      61.3256   -322.8091   -526.0609          61.3562   -322.7632   -521.7965
          (    -351.4279    724.9308      0.8358 ) (    -347.1876    724.7915      0.8360 )
   18     1    -499.9093   -281.5937     19.9851        -495.6378   -281.5679     20.0184
          2    -140.2148    -28.3134    -63.8153        -140.2017    -24.1285    -63.7754
          3      61.3256   -322.8091   -526.0609          61.3562   -322.7632   -521.7965
          (    -351.4279    724.9308      0.8358 ) (    -347.1876    724.7915      0.8360 )
   19     1    -172.2856    320.0216    149.5965        -168.0141    320.0474    149.6297
          2     343.7163   -569.6061    171.7013         343.7293   -565.4212    171.7413
          3     153.9699    175.8565   -550.7749         154.0005    175.9024   -546.5106
          (    -430.8889    880.5880      0.5530 ) (    -426.6486    880.7068      0.5529 )
   20     1    -172.2856    320.0216    149.5965        -168.0141    320.0474    149.6297
          2     343.7163   -569.6061    171.7013         343.7293   -565.4212    171.7413
          3     153.9699    175.8565   -550.7749         154.0005    175.9024   -546.5106
          (    -430.8889    880.5880      0.5530 ) (    -426.6486    880.7068      0.5529 )
   21     1   -1198.9451    -47.6566      7.6665       -1194.6736    -47.6308      7.6997
          2     -65.1316  -1087.4670    -96.6837         -65.1186  -1083.2821    -96.6437
          3      33.9423   -102.0005  -1230.4225          33.9728   -101.9546  -1226.1581
          (   -1172.2782    265.1155      0.5149 ) (   -1168.0379    265.0006      0.5149 )
   22     1   -1198.9451    -47.6566      7.6665       -1194.6736    -47.6308      7.6997
          2     -65.1316  -1087.4670    -96.6837         -65.1186  -1083.2821    -96.6437
          3      33.9423   -102.0005  -1230.4225          33.9728   -101.9546  -1226.1581
          (   -1172.2782    265.1155      0.5149 ) (   -1168.0379    265.0006      0.5149 )
   23     1   -2766.4345      2.5413     -2.4753       -2762.1630      2.5671     -2.4420
          2      -0.1242  -2772.9059      8.8610          -0.1112  -2768.7210      8.9010
          3      -0.6416     12.6751  -2739.9860          -0.6111     12.7211  -2735.7216
          (   -2759.7755     39.6427      0.4877 ) (   -2755.5352     39.7537      0.4837 )
   24     1    1550.7442     95.9527    -39.4373        1555.0157     95.9786    -39.4040
          2     104.7466   1757.1539   -107.1529         104.7597   1761.3389   -107.1129
          3     -46.3285   -108.8653   1555.5350         -46.2980   -108.8194   1559.7993
          (    1621.1444    336.2247      0.9878 ) (    1625.3846    336.1484      0.9877 )
```

The susceptibility's mean is -92.4. For a cell of 289.8 Å³ that is -0.530×10⁻⁶ by volume, so the sample's own field adds −(8π/3) × (-0.530) = 4.44 ppm. Atom 1's tensor without that term has the diagonal 185.01, 106.01, 186.17, whose mean is 159.06. With the term, and averaged over like atoms, F1 has 163.50 ppm. Like atoms differ by at most 0.00 ppm before they are averaged.

| Site | σ₁₁ | σ₂₂ | σ₃₃ | Isotropic |
| --- | --- | --- | --- | --- |
| F1 | 63.4 | 189.1 | 238.0 | 163.5 |
| F2 | 69.4 | 148.8 | 233.1 | 150.4 |
| F3 | 175.2 | 196.4 | 352.4 | 241.3 |
| F4 | -577.2 | -569.1 | -309.1 | -485.1 |
| F5 | -585.4 | -569.4 | -315.5 | -490.1 |
| F6 | -601.6 | -596.6 | -308.3 | -502.2 |
| F7 | -727.3 | -647.5 | 122.4 | -417.5 |
| F8 | -797.3 | -524.8 | 93.0 | -409.7 |
| F9 | -608.3 | -549.0 | 116.3 | -347.0 |
| F10 | -785.7 | -588.8 | 95.1 | -426.5 |
| V1 | -1277.6 | -1213.3 | -1012.7 | -1167.8 |
| Cr1 | -2772.1 | -2761.7 | -2732.2 | -2755.3 |
| Ge1 | 1512.9 | 1515.0 | 1848.9 | 1625.6 |

The coarser mesh makes the crystal repeat after at least 15.7 Å, with 24 k-points. On it r²SCAN-L's least direct gap is 1.10 eV. VASP's susceptibility, in 10⁻⁶ cm³ per mole of cells, and its tensors, in ppm, are:

```
Approximate magnetic susceptibility, vGv (10^-6 cm^3/mole)
     1        -90.368355          5.584909         -6.645349
     2          5.519497        -88.915713         -0.243517
     3         -6.873790         -0.387418        -87.384372

CSA tensor (J. Mason, Solid State Nucl. Magn. Reson. 2, 285 (1993))
  for chemical shielding  (including the isotropic core contribution)
  BDIR labels direction of applied magnetic field (i.e. B0)
  For BDIR==1, B0 along x-axis, etc.
  Induced field listed along cartesian directions for each BDIR
 ------------------------------------------------------------------------------------------
                 EXCLUDING G=0 CONTRIBUTION              INCLUDING G=0 CONTRIBUTION
 ------------------------------------------------------------------------------------------
  ion  BDIR            X           Y           Z                X           Y           Z
          (   iso_shield        span        skew ) (   iso_shield        span        skew )
 ------------------------------------------------------------------------------------------
    1     1     184.7500     58.2933     -3.6264         189.0194     58.0716     -3.4538
          2      76.9389    105.6074     44.2709          76.7204    109.7814     44.3415
          3       6.0722     32.0089    185.6382           6.2610     32.0613    189.8252
          (     158.6652    174.8634     -0.4409 ) (     162.8753    174.6871     -0.4385 )
    2     1     184.7500     58.2933     -3.6264         189.0194     58.0716     -3.4538
          2      76.9389    105.6074     44.2709          76.7204    109.7814     44.3415
          3       6.0722     32.0089    185.6382           6.2610     32.0613    189.8252
          (     158.6652    174.8634     -0.4409 ) (     162.8753    174.6871     -0.4385 )
    3     1     170.5746     15.4185    -48.0003         174.8440     15.1968    -47.8278
          2      23.1867    100.4469     30.5764          22.9682    104.6209     30.6470
          3     -70.6446     42.7568    164.8166         -70.4558     42.8092    169.0036
          (     145.2793    164.3189      0.0280 ) (     149.4895    164.0419      0.0286 )
    4     1     170.5746     15.4185    -48.0003         174.8440     15.1968    -47.8278
          2      23.1867    100.4469     30.5764          22.9682    104.6209     30.6470
          3     -70.6446     42.7568    164.8166         -70.4558     42.8092    169.0036
          (     145.2793    164.3189      0.0280 ) (     149.4895    164.0419      0.0286 )
    5     1     214.3215     52.9150    -19.7224         218.5910     52.6934    -19.5498
          2      48.7347    306.7961    -53.5329          48.5162    310.9700    -53.4623
          3     -23.5207    -44.9187    188.6432         -23.3319    -44.8663    192.8302
          (     236.5869    177.0265      0.7581 ) (     240.7971    176.7440      0.7558 )
    6     1     214.3215     52.9150    -19.7224         218.5910     52.6934    -19.5498
          2      48.7347    306.7961    -53.5329          48.5162    310.9700    -53.4623
          3     -23.5207    -44.9187    188.6432         -23.3319    -44.8663    192.8302
          (     236.5869    177.0265      0.7581 ) (     240.7971    176.7440      0.7558 )
    7     1    -529.6147    -94.7553     32.7662        -525.3452    -94.9770     32.9388
          2     -96.3442   -377.2946    -54.4159         -96.5627   -373.1206    -54.3454
          3      29.1046    -55.6389   -564.9488          29.2935    -55.5865   -560.7618
          (    -490.6194    267.5513      0.9303 ) (    -486.4092    267.8735      0.9291 )
    8     1    -529.6147    -94.7553     32.7662        -525.3452    -94.9770     32.9388
          2     -96.3442   -377.2946    -54.4159         -96.5627   -373.1206    -54.3454
          3      29.1046    -55.6389   -564.9488          29.2935    -55.5865   -560.7618
          (    -490.6194    267.5513      0.9303 ) (    -486.4092    267.8735      0.9291 )
    9     1    -408.5583    101.9941     67.4244        -404.2889    101.7725     67.5970
          2     102.3313   -514.0114     32.8221         102.1128   -509.8374     32.8927
          3      70.6769     36.2620   -566.6218          70.8657     36.3144   -562.4348
          (    -496.3972    270.9758      0.8595 ) (    -492.1870    271.0372      0.8577 )
   10     1    -408.5583    101.9941     67.4244        -404.2889    101.7725     67.5970
          2     102.3313   -514.0114     32.8221         102.1128   -509.8374     32.8927
          3      70.6769     36.2620   -566.6218          70.8657     36.3144   -562.4348
          (    -496.3972    270.9758      0.8595 ) (    -492.1870    271.0372      0.8577 )
   11     1    -566.5395     -8.2928    -94.8734        -562.2701     -8.5144    -94.7008
          2      -5.8069   -604.0609     23.7672          -6.0254   -599.8869     23.8378
          3     -99.5912     23.4147   -354.8271         -99.4024     23.4672   -350.6401
          (    -508.4759    292.5812      0.9704 ) (    -504.2657    292.2941      0.9720 )
   12     1    -566.5395     -8.2928    -94.8734        -562.2701     -8.5144    -94.7008
          2      -5.8069   -604.0609     23.7672          -6.0254   -599.8869     23.8378
          3     -99.5912     23.4147   -354.8271         -99.4024     23.4672   -350.6401
          (    -508.4759    292.5812      0.9704 ) (    -504.2657    292.2941      0.9720 )
   13     1    -558.2282   -194.4364    142.8942        -553.9587   -194.6581    143.0668
          2    -348.4236   -201.8130   -449.3154        -348.6421   -197.6390   -449.2449
          3      93.2748   -170.5106   -508.4923          93.4636   -170.4581   -504.3053
          (    -422.8445    851.2712      0.8114 ) (    -418.6343    851.4178      0.8117 )
   14     1    -558.2282   -194.4364    142.8942        -553.9587   -194.6581    143.0668
          2    -348.4236   -201.8130   -449.3154        -348.6421   -197.6390   -449.2449
          3      93.2748   -170.5106   -508.4923          93.4636   -170.4581   -504.3053
          (    -422.8445    851.2712      0.8114 ) (    -418.6343    851.4178      0.8117 )
   15     1    -398.9748     41.7579   -304.9844        -394.7053     41.5362   -304.8118
          2      42.2971   -706.9464    165.7325          42.0787   -702.7724    165.8031
          3    -316.7946    156.3436   -132.3185        -316.6058    156.3960   -128.1315
          (    -412.7466    888.0924      0.3874 ) (    -408.5364    887.8445      0.3876 )
   16     1    -398.9748     41.7579   -304.9844        -394.7053     41.5362   -304.8118
          2      42.2971   -706.9464    165.7325          42.0787   -702.7724    165.8031
          3    -316.7946    156.3436   -132.3185        -316.6058    156.3960   -128.1315
          (    -412.7466    888.0924      0.3874 ) (    -408.5364    887.8445      0.3876 )
   17     1    -499.6403   -281.3581     19.9443        -495.3708   -281.5797     20.1168
          2    -140.0523    -28.4464    -63.7558        -140.2708    -24.2725    -63.6852
          3      61.1342   -322.5327   -525.5804          61.3231   -322.4803   -521.3934
          (    -351.2224    724.2588      0.8355 ) (    -347.0122    724.2931      0.8362 )
   18     1    -499.6403   -281.3581     19.9443        -495.3708   -281.5797     20.1168
          2    -140.0523    -28.4464    -63.7558        -140.2708    -24.2725    -63.6852
          3      61.1342   -322.5327   -525.5804          61.3231   -322.4803   -521.3934
          (    -351.2224    724.2588      0.8355 ) (    -347.0122    724.2931      0.8362 )
   19     1    -171.9703    319.6297    149.4800        -167.7009    319.4081    149.6526
          2     343.3989   -568.9150    171.5651         343.1804   -564.7411    171.6357
          3     153.8217    175.7835   -550.0999         154.0106    175.8359   -545.9129
          (    -430.3284    879.7589      0.5529 ) (    -426.1183    879.6034      0.5533 )
   20     1    -171.9703    319.6297    149.4800        -167.7009    319.4081    149.6526
          2     343.3989   -568.9150    171.5651         343.1804   -564.7411    171.6357
          3     153.8217    175.7835   -550.0999         154.0106    175.8359   -545.9129
          (    -430.3284    879.7589      0.5529 ) (    -426.1183    879.6034      0.5533 )
   21     1   -1199.4436    -47.8093      7.9056       -1195.1741    -48.0309      8.0782
          2     -65.2410  -1087.5927    -96.8146         -65.4595  -1083.4188    -96.7441
          3      34.3815   -102.2178  -1230.6416          34.5703   -102.1654  -1226.4546
          (   -1172.5593    265.5197      0.5183 ) (   -1168.3492    265.5792      0.5197 )
   22     1   -1199.4436    -47.8093      7.9056       -1195.1741    -48.0309      8.0782
          2     -65.2410  -1087.5927    -96.8146         -65.4595  -1083.4188    -96.7441
          3      34.3815   -102.2178  -1230.6416          34.5703   -102.1654  -1226.4546
          (   -1172.5593    265.5197      0.5183 ) (   -1168.3492    265.5792      0.5197 )
   23     1   -2772.4568      2.1948     -2.4546       -2768.1873      1.9732     -2.2820
          2      -0.2123  -2779.0465      9.3474          -0.4308  -2774.8726      9.4180
          3      -0.5271     13.0550  -2744.7409          -0.3383     13.1074  -2740.5539
          (   -2765.4147     41.2025      0.5022 ) (   -2761.2046     41.2076      0.5020 )
   24     1    1550.7012     96.2594    -39.6349        1554.9707     96.0378    -39.4623
          2     105.0991   1757.6412   -107.4919         104.8806   1761.8151   -107.4213
          3     -46.5111   -109.2041   1555.4917         -46.3223   -109.1516   1559.6787
          (    1621.2780    337.2282      0.9881 ) (    1625.4882    336.9838      0.9867 )
```

The susceptibility's mean is -88.9. For a cell of 289.8 Å³ that is -0.509×10⁻⁶ by volume, so the sample's own field adds −(8π/3) × (-0.509) = 4.27 ppm. Atom 1's tensor without that term has the diagonal 184.75, 105.61, 185.64, whose mean is 158.67. With the term, and averaged over like atoms, F1 has 162.93 ppm. Like atoms differ by at most 0.00 ppm before they are averaged.

| Site | σ₁₁ | σ₂₂ | σ₃₃ | Isotropic |
| --- | --- | --- | --- | --- |
| F1 | 62.9 | 188.3 | 237.6 | 162.9 |
| F2 | 68.4 | 148.0 | 232.2 | 149.5 |
| F3 | 174.7 | 196.4 | 351.5 | 240.9 |
| F4 | -579.0 | -569.3 | -310.8 | -486.4 |
| F5 | -589.1 | -569.5 | -317.8 | -492.1 |
| F6 | -602.9 | -598.9 | -310.9 | -504.2 |
| F7 | -729.1 | -649.1 | 122.5 | -418.6 |
| F8 | -794.9 | -523.2 | 92.6 | -408.5 |
| F9 | -608.1 | -549.0 | 116.2 | -347.0 |
| F10 | -784.6 | -588.5 | 94.9 | -426.1 |
| V1 | -1278.1 | -1214.4 | -1012.4 | -1168.3 |
| Cr1 | -2778.2 | -2768.0 | -2737.2 | -2761.1 |
| Ge1 | 1512.4 | 1514.8 | 1849.4 | 1625.5 |

| Site | Atoms | Isotropic shielding (ppm) | Span (ppm) | Skew |
| --- | --- | --- | --- | --- |
| F1 | 2 | 163.5 ± 0.6 | 174.7 ± 0.1 | -0.44 |
| F2 | 2 | 150.4 ± 0.9 | 163.7 ± <0.1 | +0.03 |
| F3 | 2 | 241.3 ± 0.5 | 177.1 ± 0.4 | +0.76 |
| F4 | 2 | -485.1 ± 1.2 | 268.0 ± 0.1 | +0.94 |
| F5 | 2 | -490.1 ± 2.0 | 269.9 ± 1.3 | +0.88 |
| F6 | 2 | -502.2 ± 2.0 | 293.2 ± 1.2 | +0.97 |
| F7 | 2 | -417.5 ± 1.1 | 849.8 ± 1.8 | +0.81 |
| F8 | 2 | -409.7 ± 1.2 | 890.3 ± 2.8 | +0.39 |
| F9 | 2 | -347.0 ± <0.1 | 724.6 ± 0.3 | +0.84 |
| F10 | 2 | -426.5 ± 0.4 | 880.9 ± 1.3 | +0.55 |
| V1 | 2 | -1167.8 ± 0.5 | 264.9 ± 0.9 | +0.51 |
| Cr1 | 1 | -2755.3 ± 5.8 | 39.8 ± 1.2 | +0.48 |
| Ge1 | 1 | 1625.6 ± <0.1 | 336.1 ± 1.0 | +0.99 |

### VF5, a competing phase

Within 0.02 Å its space group is Pnma, and its cell of 48 atoms has these vectors in Å, which fix x, y and z: a₁ = (0.0000, -5.3641, 0.0000); a₂ = (-7.3285, 0.0000, 0.0000); a₃ = (0.0000, 0.0000, -15.7662). Each atom's number in VASP's tables for this cell (a supercell has its own), its site and its fractional coordinates are:

```
  1 F1    0.48664 0.60859 0.37774
  2 F1    0.98664 0.39141 0.62226
  3 F1    0.01336 0.10859 0.12226
  4 F1    0.51336 0.89141 0.87774
  5 F1    0.51336 0.39141 0.62226
  6 F1    0.01336 0.60859 0.37774
  7 F1    0.98664 0.89141 0.87774
  8 F1    0.48664 0.10859 0.12226
  9 F2    0.75000 0.75850 0.03672
 10 F2    0.25000 0.24150 0.96328
 11 F2    0.75000 0.25850 0.46328
 12 F2    0.25000 0.74150 0.53672
 13 F3    0.75000 0.52116 0.22283
 14 F3    0.25000 0.47884 0.77717
 15 F3    0.75000 0.02116 0.27717
 16 F3    0.25000 0.97884 0.72283
 17 F4    0.51300 0.47212 0.08419
 18 F4    0.01300 0.52788 0.91581
 19 F4    0.98700 0.97212 0.41581
 20 F4    0.48700 0.02788 0.58419
 21 F4    0.48700 0.52788 0.91581
 22 F4    0.98700 0.47212 0.08419
 23 F4    0.01300 0.02788 0.58419
 24 F4    0.51300 0.97212 0.41581
 25 F5    0.50107 0.77194 0.16802
 26 F5    0.00107 0.22806 0.83198
 27 F5    0.99893 0.27194 0.33198
 28 F5    0.49893 0.72806 0.66802
 29 F5    0.49893 0.22806 0.83198
 30 F5    0.99893 0.77194 0.16802
 31 F5    0.00107 0.72806 0.66802
 32 F5    0.50107 0.27194 0.33198
 33 F6    0.25000 0.85526 0.04332
 34 F6    0.75000 0.14474 0.95668
 35 F6    0.25000 0.35526 0.45668
 36 F6    0.75000 0.64474 0.54332
 37 F7    0.25000 0.98055 0.25082
 38 F7    0.75000 0.01945 0.74918
 39 F7    0.25000 0.48055 0.24918
 40 F7    0.75000 0.51945 0.75082
 41 V1    0.75000 0.53971 0.64168
 42 V1    0.25000 0.46029 0.35833
 43 V1    0.75000 0.03971 0.85833
 44 V1    0.25000 0.96029 0.14168
 45 V2    0.25000 0.89482 0.62056
 46 V2    0.75000 0.10518 0.37944
 47 V2    0.25000 0.39482 0.87944
 48 V2    0.75000 0.60518 0.12056
```

| Site | Atoms in the cell | Neighbours (within 1.2 times either atom's nearest, as they are or scaled by covalent radii, with no atom but hydrogen between; a cation among anions lists only those) |
| --- | --- | --- |
| F1 | 8 | 1 V at 1.70 Å |
| F2 | 4 | 1 V at 1.73 Å |
| F3 | 4 | 1 V at 1.73 Å |
| F4 | 8 | 1 V at 1.70 Å |
| F5 | 8 | 2 V at 1.96–1.97 Å |
| F6 | 4 | 1 V at 1.73 Å |
| F7 | 4 | 1 V at 1.73 Å |
| V1 | 4 | 6 F at 1.70–1.97 Å |
| V2 | 4 | 6 F at 1.70–1.96 Å |

The main mesh makes the crystal repeat after at least 29.3 Å, with 48 k-points. On it r²SCAN-L's least direct gap is 3.00 eV. VASP's susceptibility, in 10⁻⁶ cm³ per mole of cells, and its tensors, in ppm, are:

```
Approximate magnetic susceptibility, vGv (10^-6 cm^3/mole)
     1       -163.712684         -0.000000          0.000000
     2          0.000000       -162.504554          0.000000
     3          0.000000          0.000000       -141.861487

CSA tensor (J. Mason, Solid State Nucl. Magn. Reson. 2, 285 (1993))
  for chemical shielding  (including the isotropic core contribution)
  BDIR labels direction of applied magnetic field (i.e. B0)
  For BDIR==1, B0 along x-axis, etc.
  Induced field listed along cartesian directions for each BDIR
 ------------------------------------------------------------------------------------------
                 EXCLUDING G=0 CONTRIBUTION              INCLUDING G=0 CONTRIBUTION
 ------------------------------------------------------------------------------------------
  ion  BDIR            X           Y           Z                X           Y           Z
          (   iso_shield        span        skew ) (   iso_shield        span        skew )
 ------------------------------------------------------------------------------------------
    1     1    -314.9317    345.1058    121.9761        -311.7031    345.1058    121.9761
          2     330.7075   -223.5679     88.5480         330.7075   -220.2999     88.5480
          3     125.2625     91.4607   -720.9086         125.2625     91.4607   -717.9623
          (    -419.8027    854.5732      0.6419 ) (    -416.6551    854.8452      0.6414 )
    2     1    -314.9317   -345.1058    121.9761        -311.7031   -345.1058    121.9761
          2    -330.7075   -223.5679    -88.5480        -330.7075   -220.2999    -88.5480
          3     125.2625    -91.4607   -720.9086         125.2625    -91.4607   -717.9623
          (    -419.8027    854.5732      0.6419 ) (    -416.6551    854.8452      0.6414 )
    3     1    -314.9317   -345.1058   -121.9761        -311.7031   -345.1058   -121.9761
          2    -330.7075   -223.5679     88.5480        -330.7075   -220.2999     88.5480
          3    -125.2625     91.4607   -720.9086        -125.2625     91.4607   -717.9623
          (    -419.8027    854.5732      0.6419 ) (    -416.6551    854.8452      0.6414 )
    4     1    -314.9317    345.1058   -121.9761        -311.7031    345.1058   -121.9761
          2     330.7075   -223.5679    -88.5480         330.7075   -220.2999    -88.5480
          3    -125.2625    -91.4607   -720.9086        -125.2625    -91.4607   -717.9623
          (    -419.8027    854.5732      0.6419 ) (    -416.6551    854.8452      0.6414 )
    5     1    -314.9317    345.1058    121.9761        -311.7031    345.1058    121.9761
          2     330.7075   -223.5679     88.5480         330.7075   -220.2999     88.5480
          3     125.2625     91.4607   -720.9086         125.2625     91.4607   -717.9623
          (    -419.8027    854.5732      0.6419 ) (    -416.6551    854.8452      0.6414 )
    6     1    -314.9317   -345.1058    121.9761        -311.7031   -345.1058    121.9761
          2    -330.7075   -223.5679    -88.5480        -330.7075   -220.2999    -88.5480
          3     125.2625    -91.4607   -720.9086         125.2625    -91.4607   -717.9623
          (    -419.8027    854.5732      0.6419 ) (    -416.6551    854.8452      0.6414 )
    7     1    -314.9317   -345.1058   -121.9761        -311.7031   -345.1058   -121.9761
          2    -330.7075   -223.5679     88.5480        -330.7075   -220.2999     88.5480
          3    -125.2625     91.4607   -720.9086        -125.2625     91.4607   -717.9623
          (    -419.8027    854.5732      0.6419 ) (    -416.6551    854.8452      0.6414 )
    8     1    -314.9317    345.1058   -121.9761        -311.7031    345.1058   -121.9761
          2     330.7075   -223.5679    -88.5480         330.7075   -220.2999    -88.5480
          3    -125.2625    -91.4607   -720.9086        -125.2625    -91.4607   -717.9623
          (    -419.8027    854.5732      0.6419 ) (    -416.6551    854.8452      0.6414 )
    9     1    -333.3772      0.0000   -187.2706        -330.1487      0.0000   -187.2706
          2       0.0000   -538.5604      0.0000           0.0000   -535.2924      0.0000
          3    -491.0696      0.0000   -137.9499        -491.0696      0.0000   -135.0035
          (    -336.6292    705.9301      0.8581 ) (    -333.4815    705.8520      0.8577 )
   10     1    -333.3772      0.0000   -187.2706        -330.1487      0.0000   -187.2706
          2       0.0000   -538.5604      0.0000           0.0000   -535.2924      0.0000
          3    -491.0696      0.0000   -137.9499        -491.0696      0.0000   -135.0035
          (    -336.6292    705.9301      0.8581 ) (    -333.4815    705.8520      0.8577 )
   11     1    -333.3772      0.0000    187.2706        -330.1487      0.0000    187.2706
          2       0.0000   -538.5604      0.0000           0.0000   -535.2924      0.0000
          3     491.0696     -0.0000   -137.9499         491.0696     -0.0000   -135.0035
          (    -336.6292    705.9301      0.8581 ) (    -333.4815    705.8520      0.8577 )
   12     1    -333.3772      0.0000    187.2706        -330.1487      0.0000    187.2706
          2      -0.0000   -538.5604      0.0000          -0.0000   -535.2924      0.0000
          3     491.0696      0.0000   -137.9499         491.0696      0.0000   -135.0035
          (    -336.6292    705.9301      0.8581 ) (    -333.4815    705.8520      0.8577 )
   13     1    -507.5135     -0.0000   -433.8963        -504.2849     -0.0000   -433.8963
          2       0.0000   -586.8470      0.0000           0.0000   -583.5790      0.0000
          3    -140.8108      0.0000     -6.3169        -140.8108      0.0000     -3.3706
          (    -366.8925    762.5525      0.8653 ) (    -363.7448    762.3670      0.8651 )
   14     1    -507.5135     -0.0000   -433.8963        -504.2849     -0.0000   -433.8963
          2       0.0000   -586.8470      0.0000           0.0000   -583.5790      0.0000
          3    -140.8108      0.0000     -6.3169        -140.8108      0.0000     -3.3706
          (    -366.8925    762.5525      0.8653 ) (    -363.7448    762.3670      0.8651 )
   15     1    -507.5135      0.0000    433.8963        -504.2849      0.0000    433.8963
          2       0.0000   -586.8470      0.0000           0.0000   -583.5790      0.0000
          3     140.8108      0.0000     -6.3169         140.8108      0.0000     -3.3706
          (    -366.8925    762.5525      0.8653 ) (    -363.7448    762.3670      0.8651 )
   16     1    -507.5135      0.0000    433.8963        -504.2849      0.0000    433.8963
          2       0.0000   -586.8470      0.0000           0.0000   -583.5790      0.0000
          3     140.8108      0.0000     -6.3169         140.8108      0.0000     -3.3706
          (    -366.8925    762.5525      0.8653 ) (    -363.7448    762.3670      0.8651 )
   17     1    -384.9340    303.8024    199.6343        -381.7054    303.8024    199.6343
          2     288.4343   -213.4661    167.1179         288.4343   -210.1981    167.1179
          3     199.9747    170.6292   -618.5164         199.9747    170.6292   -615.5701
          (    -405.6388    833.3535      0.6419 ) (    -402.4912    833.5547      0.6415 )
   18     1    -384.9340   -303.8024    199.6343        -381.7054   -303.8024    199.6343
          2    -288.4343   -213.4661   -167.1179        -288.4343   -210.1981   -167.1179
          3     199.9747   -170.6292   -618.5164         199.9747   -170.6292   -615.5701
          (    -405.6388    833.3535      0.6419 ) (    -402.4912    833.5547      0.6415 )
   19     1    -384.9340   -303.8024   -199.6343        -381.7054   -303.8024   -199.6343
          2    -288.4343   -213.4661    167.1179        -288.4343   -210.1981    167.1179
          3    -199.9747    170.6292   -618.5164        -199.9747    170.6292   -615.5701
          (    -405.6388    833.3535      0.6419 ) (    -402.4912    833.5547      0.6415 )
   20     1    -384.9340    303.8024   -199.6343        -381.7054    303.8024   -199.6343
          2     288.4343   -213.4661   -167.1179         288.4343   -210.1981   -167.1179
          3    -199.9747   -170.6292   -618.5164        -199.9747   -170.6292   -615.5701
          (    -405.6388    833.3535      0.6419 ) (    -402.4912    833.5547      0.6415 )
   21     1    -384.9340    303.8024    199.6343        -381.7054    303.8024    199.6343
          2     288.4343   -213.4661    167.1179         288.4343   -210.1981    167.1179
          3     199.9747    170.6292   -618.5164         199.9747    170.6292   -615.5701
          (    -405.6388    833.3535      0.6419 ) (    -402.4912    833.5547      0.6415 )
   22     1    -384.9340   -303.8024    199.6343        -381.7054   -303.8024    199.6343
          2    -288.4343   -213.4661   -167.1179        -288.4343   -210.1981   -167.1179
          3     199.9747   -170.6292   -618.5164         199.9747   -170.6292   -615.5701
          (    -405.6388    833.3535      0.6419 ) (    -402.4912    833.5547      0.6415 )
   23     1    -384.9340   -303.8024   -199.6343        -381.7054   -303.8024   -199.6343
          2    -288.4343   -213.4661    167.1179        -288.4343   -210.1981    167.1179
          3    -199.9747    170.6292   -618.5164        -199.9747    170.6292   -615.5701
          (    -405.6388    833.3535      0.6419 ) (    -402.4912    833.5547      0.6415 )
   24     1    -384.9340    303.8024   -199.6343        -381.7054    303.8024   -199.6343
          2     288.4343   -213.4661   -167.1179         288.4343   -210.1981   -167.1179
          3    -199.9747   -170.6292   -618.5164        -199.9747   -170.6292   -615.5701
          (    -405.6388    833.3535      0.6419 ) (    -402.4912    833.5547      0.6415 )
   25     1      23.1202     -3.7380     25.9568          26.3487     -3.7380     25.9568
          2      20.7948     92.7994      0.4723          20.7948     96.0674      0.4723
          3      27.6476     -3.0586   -147.5757          27.6476     -3.0586   -144.6293
          (     -10.5520    245.5563     -0.4492 ) (      -7.4044    245.8708     -0.4495 )
   26     1      23.1202      3.7380     25.9568          26.3487      3.7380     25.9568
          2     -20.7948     92.7994     -0.4723         -20.7948     96.0674     -0.4723
          3      27.6476      3.0586   -147.5757          27.6476      3.0586   -144.6293
          (     -10.5520    245.5563     -0.4492 ) (      -7.4044    245.8708     -0.4495 )
   27     1      23.1202      3.7380    -25.9568          26.3487      3.7380    -25.9568
          2     -20.7948     92.7994      0.4723         -20.7948     96.0674      0.4723
          3     -27.6476     -3.0586   -147.5757         -27.6476     -3.0586   -144.6293
          (     -10.5520    245.5563     -0.4492 ) (      -7.4044    245.8708     -0.4495 )
   28     1      23.1202     -3.7380    -25.9568          26.3487     -3.7380    -25.9568
          2      20.7948     92.7994     -0.4723          20.7948     96.0674     -0.4723
          3     -27.6476      3.0586   -147.5757         -27.6476      3.0586   -144.6293
          (     -10.5520    245.5563     -0.4492 ) (      -7.4044    245.8708     -0.4495 )
   29     1      23.1202     -3.7380     25.9568          26.3487     -3.7380     25.9568
          2      20.7948     92.7994      0.4723          20.7948     96.0674      0.4723
          3      27.6476     -3.0586   -147.5757          27.6476     -3.0586   -144.6293
          (     -10.5520    245.5563     -0.4492 ) (      -7.4044    245.8708     -0.4495 )
   30     1      23.1202      3.7380     25.9568          26.3487      3.7380     25.9568
          2     -20.7948     92.7994     -0.4723         -20.7948     96.0674     -0.4723
          3      27.6476      3.0586   -147.5757          27.6476      3.0586   -144.6293
          (     -10.5520    245.5563     -0.4492 ) (      -7.4044    245.8708     -0.4495 )
   31     1      23.1202      3.7380    -25.9568          26.3487      3.7380    -25.9568
          2     -20.7948     92.7994      0.4723         -20.7948     96.0674      0.4723
          3     -27.6476     -3.0586   -147.5757         -27.6476     -3.0586   -144.6293
          (     -10.5520    245.5563     -0.4492 ) (      -7.4044    245.8708     -0.4495 )
   32     1      23.1202     -3.7380    -25.9568          26.3487     -3.7380    -25.9568
          2      20.7948     92.7994     -0.4723          20.7948     96.0674     -0.4723
          3     -27.6476      3.0586   -147.5757         -27.6476      3.0586   -144.6293
          (     -10.5520    245.5563     -0.4492 ) (      -7.4044    245.8708     -0.4495 )
   33     1    -515.9144      0.0000     93.5846        -512.6859      0.0000     93.5846
          2       0.0000   -550.9736      0.0000           0.0000   -547.7056      0.0000
          3     423.1304      0.0000      1.7486         423.1304      0.0000      4.6949
          (    -355.0465    731.4160      0.8036 ) (    -351.8988    731.2163      0.8033 )
   34     1    -515.9144      0.0000     93.5846        -512.6859      0.0000     93.5846
          2      -0.0000   -550.9736      0.0000          -0.0000   -547.7056      0.0000
          3     423.1304      0.0000      1.7486         423.1304      0.0000      4.6949
          (    -355.0465    731.4160      0.8036 ) (    -351.8988    731.2163      0.8033 )
   35     1    -515.9144     -0.0000    -93.5846        -512.6859     -0.0000    -93.5846
          2       0.0000   -550.9736     -0.0000           0.0000   -547.7056     -0.0000
          3    -423.1304     -0.0000      1.7486        -423.1304     -0.0000      4.6949
          (    -355.0465    731.4160      0.8036 ) (    -351.8988    731.2163      0.8033 )
   36     1    -515.9144      0.0000    -93.5846        -512.6859      0.0000    -93.5846
          2       0.0000   -550.9736      0.0000           0.0000   -547.7056      0.0000
          3    -423.1304      0.0000      1.7486        -423.1304      0.0000      4.6949
          (    -355.0465    731.4160      0.8036 ) (    -351.8988    731.2163      0.8033 )
   37     1    -634.8498      0.0000    275.0869        -631.6213      0.0000    275.0869
          2       0.0000   -582.1411     -0.0000           0.0000   -578.8731     -0.0000
          3     -41.8242     -0.0000    100.4966         -41.8242     -0.0000    103.4429
          (    -372.1648    771.4569      0.8165 ) (    -369.0172    771.1879      0.8164 )
   38     1    -634.8498      0.0000    275.0869        -631.6213      0.0000    275.0869
          2       0.0000   -582.1411      0.0000           0.0000   -578.8731      0.0000
          3     -41.8242      0.0000    100.4966         -41.8242      0.0000    103.4429
          (    -372.1648    771.4569      0.8165 ) (    -369.0172    771.1879      0.8164 )
   39     1    -634.8498      0.0000   -275.0869        -631.6213      0.0000   -275.0869
          2       0.0000   -582.1411     -0.0000           0.0000   -578.8731     -0.0000
          3      41.8242      0.0000    100.4966          41.8242      0.0000    103.4429
          (    -372.1648    771.4569      0.8165 ) (    -369.0172    771.1879      0.8164 )
   40     1    -634.8498      0.0000   -275.0869        -631.6213      0.0000   -275.0869
          2       0.0000   -582.1411      0.0000           0.0000   -578.8731      0.0000
          3      41.8242      0.0000    100.4966          41.8242      0.0000    103.4429
          (    -372.1648    771.4569      0.8165 ) (    -369.0172    771.1879      0.8164 )
   41     1   -1256.4811      0.0000    -28.1116       -1253.2526      0.0000    -28.1116
          2       0.0000  -1209.0622     -0.0000           0.0000  -1205.7942     -0.0000
          3     -49.7252      0.0000  -1061.1976         -49.7252      0.0000  -1058.2513
          (   -1175.5803    210.2242      0.4778 ) (   -1172.4327    209.9621      0.4767 )
   42     1   -1256.4811      0.0000    -28.1116       -1253.2526      0.0000    -28.1116
          2       0.0000  -1209.0622     -0.0000           0.0000  -1205.7942     -0.0000
          3     -49.7252      0.0000  -1061.1976         -49.7252      0.0000  -1058.2513
          (   -1175.5803    210.2242      0.4778 ) (   -1172.4327    209.9621      0.4767 )
   43     1   -1256.4811      0.0000     28.1116       -1253.2526      0.0000     28.1116
          2       0.0000  -1209.0622      0.0000           0.0000  -1205.7942      0.0000
          3      49.7252     -0.0000  -1061.1976          49.7252     -0.0000  -1058.2513
          (   -1175.5803    210.2242      0.4778 ) (   -1172.4327    209.9621      0.4767 )
   44     1   -1256.4811      0.0000     28.1116       -1253.2526      0.0000     28.1116
          2      -0.0000  -1209.0622      0.0000          -0.0000  -1205.7942      0.0000
          3      49.7252     -0.0000  -1061.1976          49.7252     -0.0000  -1058.2513
          (   -1175.5803    210.2242      0.4778 ) (   -1172.4327    209.9621      0.4767 )
   45     1   -1217.4482     -0.0000     71.8528       -1214.2196     -0.0000     71.8528
          2       0.0000  -1202.1808      0.0000           0.0000  -1198.9128      0.0000
          3      92.3895     -0.0000  -1088.5682          92.3895     -0.0000  -1085.6219
          (   -1169.3991    208.7716      0.4711 ) (   -1166.2514    208.5975      0.4697 )
   46     1   -1217.4482     -0.0000     71.8528       -1214.2196     -0.0000     71.8528
          2       0.0000  -1202.1808     -0.0000           0.0000  -1198.9128     -0.0000
          3      92.3895     -0.0000  -1088.5682          92.3895     -0.0000  -1085.6219
          (   -1169.3991    208.7716      0.4711 ) (   -1166.2514    208.5975      0.4697 )
   47     1   -1217.4482     -0.0000    -71.8528       -1214.2196     -0.0000    -71.8528
          2       0.0000  -1202.1808      0.0000           0.0000  -1198.9128      0.0000
          3     -92.3895      0.0000  -1088.5682         -92.3895      0.0000  -1085.6219
          (   -1169.3991    208.7716      0.4711 ) (   -1166.2514    208.5975      0.4697 )
   48     1   -1217.4482     -0.0000    -71.8528       -1214.2196     -0.0000    -71.8528
          2       0.0000  -1202.1808      0.0000           0.0000  -1198.9128      0.0000
          3     -92.3895      0.0000  -1088.5682         -92.3895      0.0000  -1085.6219
          (   -1169.3991    208.7716      0.4711 ) (   -1166.2514    208.5975      0.4697 )
```

The susceptibility's mean is -156.0. For a cell of 619.8 Å³ that is -0.418×10⁻⁶ by volume, so the sample's own field adds −(8π/3) × (-0.418) = 3.50 ppm. Atom 1's tensor without that term has the diagonal -314.93, -223.57, -720.91, whose mean is -419.80. With the term, and averaged over like atoms, F1 has -416.30 ppm. Like atoms differ by at most 0.00 ppm before they are averaged.

| Site | σ₁₁ | σ₂₂ | σ₃₃ | Isotropic |
| --- | --- | --- | --- | --- |
| F1 | -752.4 | -599.0 | 102.6 | -416.3 |
| F2 | -585.1 | -534.9 | 120.7 | -333.1 |
| F3 | -634.6 | -583.2 | 127.6 | -363.4 |
| F4 | -729.9 | -580.3 | 103.8 | -402.1 |
| F5 | -148.5 | 29.9 | 97.5 | -7.0 |
| F6 | -619.2 | -547.3 | 111.9 | -351.5 |
| F7 | -649.2 | -578.5 | 121.7 | -368.7 |
| V1 | -1260.3 | -1205.4 | -1050.5 | -1172.1 |
| V2 | -1253.8 | -1198.5 | -1045.3 | -1165.9 |

The coarser mesh makes the crystal repeat after at least 21.5 Å, with 24 k-points. On it r²SCAN-L's least direct gap is 3.02 eV. VASP's susceptibility, in 10⁻⁶ cm³ per mole of cells, and its tensors, in ppm, are:

```
Approximate magnetic susceptibility, vGv (10^-6 cm^3/mole)
     1       -170.988971          0.000000          0.000000
     2          0.000000       -172.203801          0.000000
     3          0.000000          0.000000       -161.137320

CSA tensor (J. Mason, Solid State Nucl. Magn. Reson. 2, 285 (1993))
  for chemical shielding  (including the isotropic core contribution)
  BDIR labels direction of applied magnetic field (i.e. B0)
  For BDIR==1, B0 along x-axis, etc.
  Induced field listed along cartesian directions for each BDIR
 ------------------------------------------------------------------------------------------
                 EXCLUDING G=0 CONTRIBUTION              INCLUDING G=0 CONTRIBUTION
 ------------------------------------------------------------------------------------------
  ion  BDIR            X           Y           Z                X           Y           Z
          (   iso_shield        span        skew ) (   iso_shield        span        skew )
 ------------------------------------------------------------------------------------------
    1     1    -315.1580    345.2221    122.0217        -311.8511    345.2221    122.0217
          2     330.8477   -223.6822     88.6348         330.8477   -220.3005     88.6348
          3     125.4739     91.5126   -721.6619         125.4739     91.5126   -718.4167
          (    -420.1674    855.3419      0.6411 ) (    -416.8561    855.4371      0.6409 )
    2     1    -315.1580   -345.2221    122.0217        -311.8511   -345.2221    122.0217
          2    -330.8477   -223.6822    -88.6348        -330.8477   -220.3005    -88.6348
          3     125.4739    -91.5126   -721.6619         125.4739    -91.5126   -718.4167
          (    -420.1674    855.3419      0.6411 ) (    -416.8561    855.4371      0.6409 )
    3     1    -315.1580   -345.2221   -122.0217        -311.8511   -345.2221   -122.0217
          2    -330.8477   -223.6822     88.6348        -330.8477   -220.3005     88.6348
          3    -125.4739     91.5126   -721.6619        -125.4739     91.5126   -718.4167
          (    -420.1674    855.3419      0.6411 ) (    -416.8561    855.4371      0.6409 )
    4     1    -315.1580    345.2221   -122.0217        -311.8511    345.2221   -122.0217
          2     330.8477   -223.6822    -88.6348         330.8477   -220.3005    -88.6348
          3    -125.4739    -91.5126   -721.6619        -125.4739    -91.5126   -718.4167
          (    -420.1674    855.3419      0.6411 ) (    -416.8561    855.4371      0.6409 )
    5     1    -315.1580    345.2221    122.0217        -311.8511    345.2221    122.0217
          2     330.8477   -223.6822     88.6348         330.8477   -220.3005     88.6348
          3     125.4739     91.5126   -721.6619         125.4739     91.5126   -718.4167
          (    -420.1674    855.3419      0.6411 ) (    -416.8561    855.4371      0.6409 )
    6     1    -315.1580   -345.2221    122.0217        -311.8511   -345.2221    122.0217
          2    -330.8477   -223.6822    -88.6348        -330.8477   -220.3005    -88.6348
          3     125.4739    -91.5126   -721.6619         125.4739    -91.5126   -718.4167
          (    -420.1674    855.3419      0.6411 ) (    -416.8561    855.4371      0.6409 )
    7     1    -315.1580   -345.2221   -122.0217        -311.8511   -345.2221   -122.0217
          2    -330.8477   -223.6822     88.6348        -330.8477   -220.3005     88.6348
          3    -125.4739     91.5126   -721.6619        -125.4739     91.5126   -718.4167
          (    -420.1674    855.3419      0.6411 ) (    -416.8561    855.4371      0.6409 )
    8     1    -315.1580    345.2221   -122.0217        -311.8511    345.2221   -122.0217
          2     330.8477   -223.6822    -88.6348         330.8477   -220.3005    -88.6348
          3    -125.4739    -91.5126   -721.6619        -125.4739    -91.5126   -718.4167
          (    -420.1674    855.3419      0.6411 ) (    -416.8561    855.4371      0.6409 )
    9     1    -333.3507      0.0000   -187.2002        -330.0438     -0.0000   -187.2002
          2      -0.0000   -538.7121      0.0000          -0.0000   -535.3304      0.0000
          3    -491.0446     -0.0000   -137.9713        -491.0446     -0.0000   -134.7261
          (    -336.6780    705.8251      0.8587 ) (    -333.3668    705.8081      0.8584 )
   10     1    -333.3507      0.0000   -187.2002        -330.0438     -0.0000   -187.2002
          2       0.0000   -538.7121      0.0000           0.0000   -535.3304      0.0000
          3    -491.0446     -0.0000   -137.9713        -491.0446     -0.0000   -134.7261
          (    -336.6780    705.8251      0.8587 ) (    -333.3668    705.8081      0.8584 )
   11     1    -333.3507      0.0000    187.2002        -330.0438     -0.0000    187.2002
          2       0.0000   -538.7121     -0.0000           0.0000   -535.3304     -0.0000
          3     491.0446     -0.0000   -137.9713         491.0446     -0.0000   -134.7261
          (    -336.6780    705.8251      0.8587 ) (    -333.3668    705.8081      0.8584 )
   12     1    -333.3507      0.0000    187.2002        -330.0438     -0.0000    187.2002
          2      -0.0000   -538.7121     -0.0000          -0.0000   -535.3304     -0.0000
          3     491.0446     -0.0000   -137.9713         491.0446     -0.0000   -134.7261
          (    -336.6780    705.8251      0.8587 ) (    -333.3668    705.8081      0.8584 )
   13     1    -507.5939     -0.0000   -434.0292        -504.2870     -0.0000   -434.0292
          2      -0.0000   -587.0114      0.0000          -0.0000   -583.6297      0.0000
          3    -140.8490      0.0000     -6.5309        -140.8490      0.0000     -3.2857
          (    -367.0454    762.5937      0.8653 ) (    -363.7342    762.5532      0.8651 )
   14     1    -507.5939     -0.0000   -434.0292        -504.2870     -0.0000   -434.0292
          2      -0.0000   -587.0114     -0.0000          -0.0000   -583.6297     -0.0000
          3    -140.8490     -0.0000     -6.5309        -140.8490     -0.0000     -3.2857
          (    -367.0454    762.5937      0.8653 ) (    -363.7342    762.5532      0.8651 )
   15     1    -507.5939     -0.0000    434.0292        -504.2870     -0.0000    434.0292
          2       0.0000   -587.0114      0.0000           0.0000   -583.6297      0.0000
          3     140.8490      0.0000     -6.5309         140.8490      0.0000     -3.2857
          (    -367.0454    762.5937      0.8653 ) (    -363.7342    762.5532      0.8651 )
   16     1    -507.5939     -0.0000    434.0292        -504.2870     -0.0000    434.0292
          2      -0.0000   -587.0114      0.0000          -0.0000   -583.6297      0.0000
          3     140.8490      0.0000     -6.5309         140.8490      0.0000     -3.2857
          (    -367.0454    762.5937      0.8653 ) (    -363.7342    762.5532      0.8651 )
   17     1    -385.1560    303.8797    199.7609        -381.8491    303.8797    199.7609
          2     288.4811   -213.5349    167.2389         288.4811   -210.1532    167.2389
          3     200.2737    170.6782   -619.1306         200.2737    170.6782   -615.8854
          (    -405.9405    834.0502      0.6410 ) (    -402.6292    834.1300      0.6408 )
   18     1    -385.1560   -303.8797    199.7609        -381.8491   -303.8797    199.7609
          2    -288.4811   -213.5349   -167.2389        -288.4811   -210.1532   -167.2389
          3     200.2737   -170.6782   -619.1306         200.2737   -170.6782   -615.8854
          (    -405.9405    834.0502      0.6410 ) (    -402.6292    834.1300      0.6408 )
   19     1    -385.1560   -303.8797   -199.7609        -381.8491   -303.8797   -199.7609
          2    -288.4811   -213.5349    167.2389        -288.4811   -210.1532    167.2389
          3    -200.2737    170.6782   -619.1306        -200.2737    170.6782   -615.8854
          (    -405.9405    834.0502      0.6410 ) (    -402.6292    834.1300      0.6408 )
   20     1    -385.1560    303.8797   -199.7609        -381.8491    303.8797   -199.7609
          2     288.4811   -213.5349   -167.2389         288.4811   -210.1532   -167.2389
          3    -200.2737   -170.6782   -619.1306        -200.2737   -170.6782   -615.8854
          (    -405.9405    834.0502      0.6410 ) (    -402.6292    834.1300      0.6408 )
   21     1    -385.1560    303.8797    199.7609        -381.8491    303.8797    199.7609
          2     288.4811   -213.5349    167.2389         288.4811   -210.1532    167.2389
          3     200.2737    170.6782   -619.1306         200.2737    170.6782   -615.8854
          (    -405.9405    834.0502      0.6410 ) (    -402.6292    834.1300      0.6408 )
   22     1    -385.1560   -303.8797    199.7609        -381.8491   -303.8797    199.7609
          2    -288.4811   -213.5349   -167.2389        -288.4811   -210.1532   -167.2389
          3     200.2737   -170.6782   -619.1306         200.2737   -170.6782   -615.8854
          (    -405.9405    834.0502      0.6410 ) (    -402.6292    834.1300      0.6408 )
   23     1    -385.1560   -303.8797   -199.7609        -381.8491   -303.8797   -199.7609
          2    -288.4811   -213.5349    167.2389        -288.4811   -210.1532    167.2389
          3    -200.2737    170.6782   -619.1306        -200.2737    170.6782   -615.8854
          (    -405.9405    834.0502      0.6410 ) (    -402.6292    834.1300      0.6408 )
   24     1    -385.1560    303.8797   -199.7609        -381.8491    303.8797   -199.7609
          2     288.4811   -213.5349   -167.2389         288.4811   -210.1532   -167.2389
          3    -200.2737   -170.6782   -619.1306        -200.2737   -170.6782   -615.8854
          (    -405.9405    834.0502      0.6410 ) (    -402.6292    834.1300      0.6408 )
   25     1      23.5296     -2.8685     26.0782          26.8365     -2.8685     26.0782
          2      21.4423     93.5029      0.5295          21.4423     96.8846      0.5295
          3      27.8263     -2.9489   -148.2313          27.8263     -2.9489   -144.9860
          (     -10.3996    247.1258     -0.4474 ) (      -7.0883    247.2595     -0.4471 )
   26     1      23.5296      2.8685     26.0782          26.8365      2.8685     26.0782
          2     -21.4423     93.5029     -0.5295         -21.4423     96.8846     -0.5295
          3      27.8263      2.9489   -148.2313          27.8263      2.9489   -144.9860
          (     -10.3996    247.1258     -0.4474 ) (      -7.0883    247.2595     -0.4471 )
   27     1      23.5296      2.8685    -26.0782          26.8365      2.8685    -26.0782
          2     -21.4423     93.5029      0.5295         -21.4423     96.8846      0.5295
          3     -27.8263     -2.9489   -148.2313         -27.8263     -2.9489   -144.9860
          (     -10.3996    247.1258     -0.4474 ) (      -7.0883    247.2595     -0.4471 )
   28     1      23.5296     -2.8685    -26.0782          26.8365     -2.8685    -26.0782
          2      21.4423     93.5029     -0.5295          21.4423     96.8846     -0.5295
          3     -27.8263      2.9489   -148.2313         -27.8263      2.9489   -144.9860
          (     -10.3996    247.1258     -0.4474 ) (      -7.0883    247.2595     -0.4471 )
   29     1      23.5296     -2.8685     26.0782          26.8365     -2.8685     26.0782
          2      21.4423     93.5029      0.5295          21.4423     96.8846      0.5295
          3      27.8263     -2.9489   -148.2313          27.8263     -2.9489   -144.9860
          (     -10.3996    247.1258     -0.4474 ) (      -7.0883    247.2595     -0.4471 )
   30     1      23.5296      2.8685     26.0782          26.8365      2.8685     26.0782
          2     -21.4423     93.5029     -0.5295         -21.4423     96.8846     -0.5295
          3      27.8263      2.9489   -148.2313          27.8263      2.9489   -144.9860
          (     -10.3996    247.1258     -0.4474 ) (      -7.0883    247.2595     -0.4471 )
   31     1      23.5296      2.8685    -26.0782          26.8365      2.8685    -26.0782
          2     -21.4423     93.5029      0.5295         -21.4423     96.8846      0.5295
          3     -27.8263     -2.9489   -148.2313         -27.8263     -2.9489   -144.9860
          (     -10.3996    247.1258     -0.4474 ) (      -7.0883    247.2595     -0.4471 )
   32     1      23.5296     -2.8685    -26.0782          26.8365     -2.8685    -26.0782
          2      21.4423     93.5029     -0.5295          21.4423     96.8846     -0.5295
          3     -27.8263      2.9489   -148.2313         -27.8263      2.9489   -144.9860
          (     -10.3996    247.1258     -0.4474 ) (      -7.0883    247.2595     -0.4471 )
   33     1    -515.8542     -0.0000     93.4837        -512.5473     -0.0000     93.4837
          2       0.0000   -551.1023     -0.0000           0.0000   -547.7206     -0.0000
          3     423.0942     -0.0000      1.7146         423.0942     -0.0000      4.9599
          (    -355.0806    731.2525      0.8042 ) (    -351.7693    731.2089      0.8039 )
   34     1    -515.8542     -0.0000     93.4837        -512.5473     -0.0000     93.4837
          2       0.0000   -551.1023     -0.0000           0.0000   -547.7206     -0.0000
          3     423.0942     -0.0000      1.7146         423.0942     -0.0000      4.9599
          (    -355.0806    731.2525      0.8042 ) (    -351.7693    731.2089      0.8039 )
   35     1    -515.8542      0.0000    -93.4837        -512.5473      0.0000    -93.4837
          2      -0.0000   -551.1023      0.0000          -0.0000   -547.7206      0.0000
          3    -423.0942     -0.0000      1.7146        -423.0942     -0.0000      4.9599
          (    -355.0806    731.2525      0.8042 ) (    -351.7693    731.2089      0.8039 )
   36     1    -515.8542      0.0000    -93.4837        -512.5473      0.0000    -93.4837
          2      -0.0000   -551.1023      0.0000          -0.0000   -547.7206      0.0000
          3    -423.0942      0.0000      1.7146        -423.0942      0.0000      4.9599
          (    -355.0806    731.2525      0.8042 ) (    -351.7693    731.2089      0.8039 )
   37     1    -634.9849      0.0000    275.3126        -631.6780      0.0000    275.3126
          2      -0.0000   -582.2287      0.0000          -0.0000   -578.8470      0.0000
          3     -41.7424      0.0000    100.2911         -41.7424      0.0000    103.5363
          (    -372.3075    771.4829      0.8163 ) (    -368.9962    771.4241      0.8161 )
   38     1    -634.9849     -0.0000    275.3126        -631.6780     -0.0000    275.3126
          2       0.0000   -582.2287      0.0000           0.0000   -578.8470      0.0000
          3     -41.7424      0.0000    100.2911         -41.7424      0.0000    103.5363
          (    -372.3075    771.4829      0.8163 ) (    -368.9962    771.4241      0.8161 )
   39     1    -634.9849      0.0000   -275.3126        -631.6780      0.0000   -275.3126
          2       0.0000   -582.2287      0.0000           0.0000   -578.8470      0.0000
          3      41.7424     -0.0000    100.2911          41.7424     -0.0000    103.5363
          (    -372.3075    771.4829      0.8163 ) (    -368.9962    771.4241      0.8161 )
   40     1    -634.9849      0.0000   -275.3126        -631.6780      0.0000   -275.3126
          2      -0.0000   -582.2287      0.0000          -0.0000   -578.8470      0.0000
          3      41.7424      0.0000    100.2911          41.7424      0.0000    103.5363
          (    -372.3075    771.4829      0.8163 ) (    -368.9962    771.4241      0.8161 )
   41     1   -1256.6127     -0.0000    -27.4224       -1253.3058     -0.0000    -27.4224
          2       0.0000  -1209.2463     -0.0000           0.0000  -1205.8646     -0.0000
          3     -49.2912      0.0000  -1063.5980         -49.2912      0.0000  -1060.3527
          (   -1176.4857    207.7009      0.4732 ) (   -1173.1744    207.6436      0.4723 )
   42     1   -1256.6127      0.0000    -27.4224       -1253.3058      0.0000    -27.4224
          2      -0.0000  -1209.2463     -0.0000          -0.0000  -1205.8646     -0.0000
          3     -49.2912      0.0000  -1063.5980         -49.2912      0.0000  -1060.3527
          (   -1176.4857    207.7009      0.4732 ) (   -1173.1744    207.6436      0.4723 )
   43     1   -1256.6127     -0.0000     27.4224       -1253.3058     -0.0000     27.4224
          2      -0.0000  -1209.2463      0.0000          -0.0000  -1205.8646      0.0000
          3      49.2912     -0.0000  -1063.5980          49.2912     -0.0000  -1060.3527
          (   -1176.4857    207.7009      0.4732 ) (   -1173.1744    207.6436      0.4723 )
   44     1   -1256.6127     -0.0000     27.4224       -1253.3058     -0.0000     27.4224
          2       0.0000  -1209.2463     -0.0000           0.0000  -1205.8646     -0.0000
          3      49.2912     -0.0000  -1063.5980          49.2912     -0.0000  -1060.3527
          (   -1176.4857    207.7009      0.4732 ) (   -1173.1744    207.6436      0.4723 )
   45     1   -1217.9613      0.0000     70.7563       -1214.6544      0.0000     70.7563
          2      -0.0000  -1202.2950      0.0000          -0.0000  -1198.9133      0.0000
          3      91.4916     -0.0000  -1090.2861          91.4916     -0.0000  -1087.0409
          (   -1170.1808    206.4591      0.4666 ) (   -1166.8695    206.4210      0.4657 )
   46     1   -1217.9613      0.0000     70.7563       -1214.6544     -0.0000     70.7563
          2      -0.0000  -1202.2950      0.0000          -0.0000  -1198.9133      0.0000
          3      91.4916     -0.0000  -1090.2861          91.4916     -0.0000  -1087.0409
          (   -1170.1808    206.4591      0.4666 ) (   -1166.8695    206.4210      0.4657 )
   47     1   -1217.9613      0.0000    -70.7563       -1214.6544      0.0000    -70.7563
          2       0.0000  -1202.2950      0.0000           0.0000  -1198.9133      0.0000
          3     -91.4916      0.0000  -1090.2861         -91.4916      0.0000  -1087.0409
          (   -1170.1808    206.4591      0.4666 ) (   -1166.8695    206.4210      0.4657 )
   48     1   -1217.9613      0.0000    -70.7563       -1214.6544      0.0000    -70.7563
          2       0.0000  -1202.2950      0.0000           0.0000  -1198.9133      0.0000
          3     -91.4916      0.0000  -1090.2861         -91.4916      0.0000  -1087.0409
          (   -1170.1808    206.4591      0.4666 ) (   -1166.8695    206.4210      0.4657 )
```

The susceptibility's mean is -168.1. For a cell of 619.8 Å³ that is -0.450×10⁻⁶ by volume, so the sample's own field adds −(8π/3) × (-0.450) = 3.77 ppm. Atom 1's tensor without that term has the diagonal -315.16, -223.68, -721.66, whose mean is -420.17. With the term, and averaged over like atoms, F1 has -416.39 ppm. Like atoms differ by at most 0.00 ppm before they are averaged.

| Site | σ₁₁ | σ₂₂ | σ₃₃ | Isotropic |
| --- | --- | --- | --- | --- |
| F1 | -752.8 | -599.1 | 102.7 | -416.4 |
| F2 | -584.8 | -534.8 | 120.9 | -332.9 |
| F3 | -634.6 | -583.1 | 127.9 | -363.3 |
| F4 | -730.2 | -580.3 | 104.0 | -402.2 |
| F5 | -148.8 | 30.3 | 98.6 | -6.6 |
| F6 | -618.9 | -547.2 | 112.2 | -351.3 |
| F7 | -649.3 | -578.4 | 122.0 | -368.5 |
| V1 | -1260.1 | -1205.4 | -1052.6 | -1172.7 |
| V2 | -1253.6 | -1198.4 | -1047.2 | -1166.4 |

| Site | Atoms | Isotropic shielding (ppm) | Span (ppm) | Skew |
| --- | --- | --- | --- | --- |
| F1 | 8 | -416.3 ± 0.1 | 855.0 ± 0.6 | +0.64 |
| F2 | 4 | -333.1 ± 0.2 | 705.8 ± <0.1 | +0.86 |
| F3 | 4 | -363.4 ± 0.1 | 762.2 ± 0.2 | +0.87 |
| F4 | 8 | -402.1 ± <0.1 | 833.7 ± 0.6 | +0.64 |
| F5 | 8 | -7.0 ± 0.4 | 246.0 ± 1.4 | -0.45 |
| F6 | 4 | -351.5 ± 0.2 | 731.1 ± <0.1 | +0.80 |
| F7 | 4 | -368.7 ± 0.1 | 771.0 ± 0.3 | +0.82 |
| V1 | 4 | -1172.1 ± 0.6 | 209.8 ± 2.3 | +0.48 |
| V2 | 4 | -1165.9 ± 0.5 | 208.5 ± 2.1 | +0.47 |

### CrF5, a competing phase

It has no shieldings, since it has unpaired electrons, whose field at a nucleus outweighs the orbital shielding.

### GeF4, a competing phase

Within 0.02 Å its space group is I-43m, and its cell of 5 atoms has these vectors in Å, which fix x, y and z: a₁ = (-2.6280, 2.6280, 2.6280); a₂ = (2.6280, -2.6280, 2.6280); a₃ = (2.6280, 2.6280, -2.6280). Each atom's number in VASP's tables for this cell (a supercell has its own), its site and its fractional coordinates are:

```
  1 F1    0.62711 0.62712 0.62712
  2 F1    0.00000 0.37288 0.00000
  3 F1    0.00000 0.00000 0.37289
  4 F1    0.37288 0.00000 0.00000
  5 Ge1   0.00000 0.00000 0.00000
```

| Site | Atoms in the cell | Neighbours (within 1.2 times either atom's nearest, as they are or scaled by covalent radii, with no atom but hydrogen between; a cation among anions lists only those) |
| --- | --- | --- |
| F1 | 4 | 1 Ge at 1.70 Å |
| Ge1 | 1 | 4 F at 1.70 Å |

The main mesh makes the crystal repeat after at least 26.3 Å, with 250 k-points. On it r²SCAN-L's least direct gap is 6.17 eV. VASP's susceptibility, in 10⁻⁶ cm³ per mole of cells, and its tensors, in ppm, are:

```
Approximate magnetic susceptibility, vGv (10^-6 cm^3/mole)
     1        -35.581594          0.000000          0.000000
     2          0.000000        -35.581594          0.000000
     3         -0.000000          0.000000        -35.581594

CSA tensor (J. Mason, Solid State Nucl. Magn. Reson. 2, 285 (1993))
  for chemical shielding  (including the isotropic core contribution)
  BDIR labels direction of applied magnetic field (i.e. B0)
  For BDIR==1, B0 along x-axis, etc.
  Induced field listed along cartesian directions for each BDIR
 ------------------------------------------------------------------------------------------
                 EXCLUDING G=0 CONTRIBUTION              INCLUDING G=0 CONTRIBUTION
 ------------------------------------------------------------------------------------------
  ion  BDIR            X           Y           Z                X           Y           Z
          (   iso_shield        span        skew ) (   iso_shield        span        skew )
 ------------------------------------------------------------------------------------------
    1     1     297.0583     47.2269     47.2269         303.8623     47.2269     47.2269
          2      47.2269    297.0583     47.2269          47.2269    303.8623     47.2269
          3      47.2269     47.2269    297.0583          47.2269     47.2269    303.8623
          (     297.0583    141.6806      1.0000 ) (     303.8623    141.6806      1.0000 )
    2     1     297.0583    -47.2269     47.2269         303.8623    -47.2269     47.2269
          2     -47.2269    297.0583    -47.2269         -47.2269    303.8623    -47.2269
          3      47.2269    -47.2269    297.0583          47.2269    -47.2269    303.8623
          (     297.0583    141.6806      1.0000 ) (     303.8623    141.6806      1.0000 )
    3     1     297.0583     47.2269    -47.2269         303.8623     47.2269    -47.2269
          2      47.2269    297.0583    -47.2269          47.2269    303.8623    -47.2269
          3     -47.2269    -47.2269    297.0583         -47.2269    -47.2269    303.8623
          (     297.0583    141.6806      1.0000 ) (     303.8623    141.6806      1.0000 )
    4     1     297.0583    -47.2269    -47.2269         303.8623    -47.2269    -47.2269
          2     -47.2269    297.0583     47.2269         -47.2269    303.8623     47.2269
          3     -47.2269     47.2269    297.0583         -47.2269     47.2269    303.8623
          (     297.0583    141.6806      1.0000 ) (     303.8623    141.6806      1.0000 )
    5     1    1463.7516     -0.0000      0.0000        1470.5556     -0.0000      0.0000
          2       0.0000   1463.7516      0.0000           0.0000   1470.5556      0.0000
          3       0.0000      0.0000   1463.7516           0.0000      0.0000   1470.5556
          (    1463.7516      0.0000      0.0000 ) (    1470.5556      0.0000      0.0000 )
```

The susceptibility's mean is -35.6. For a cell of 72.6 Å³ that is -0.814×10⁻⁶ by volume, so the sample's own field adds −(8π/3) × (-0.814) = 6.82 ppm. Atom 1's tensor without that term has the diagonal 297.06, 297.06, 297.06, whose mean is 297.06. With the term, and averaged over like atoms, F1 has 303.88 ppm. Like atoms differ by at most 0.00 ppm before they are averaged.

| Site | σ₁₁ | σ₂₂ | σ₃₃ | Isotropic |
| --- | --- | --- | --- | --- |
| F1 | 256.6 | 256.6 | 398.3 | 303.9 |
| Ge1 | 1470.6 | 1470.6 | 1470.6 | 1470.6 |

The coarser mesh makes the crystal repeat after at least 21 Å, with 128 k-points. On it r²SCAN-L's least direct gap is 6.27 eV. VASP's susceptibility, in 10⁻⁶ cm³ per mole of cells, and its tensors, in ppm, are:

```
Approximate magnetic susceptibility, vGv (10^-6 cm^3/mole)
     1        -35.507071          0.000000         -0.000000
     2          0.000000        -35.507071          0.000000
     3          0.000000         -0.000000        -35.507071

CSA tensor (J. Mason, Solid State Nucl. Magn. Reson. 2, 285 (1993))
  for chemical shielding  (including the isotropic core contribution)
  BDIR labels direction of applied magnetic field (i.e. B0)
  For BDIR==1, B0 along x-axis, etc.
  Induced field listed along cartesian directions for each BDIR
 ------------------------------------------------------------------------------------------
                 EXCLUDING G=0 CONTRIBUTION              INCLUDING G=0 CONTRIBUTION
 ------------------------------------------------------------------------------------------
  ion  BDIR            X           Y           Z                X           Y           Z
          (   iso_shield        span        skew ) (   iso_shield        span        skew )
 ------------------------------------------------------------------------------------------
    1     1     297.0732     47.2282     47.2282         303.8524     47.2282     47.2282
          2      47.2282    297.0732     47.2282          47.2282    303.8524     47.2282
          3      47.2282     47.2282    297.0732          47.2282     47.2282    303.8524
          (     297.0732    141.6845      1.0000 ) (     303.8524    141.6845      1.0000 )
    2     1     297.0732    -47.2282     47.2282         303.8524    -47.2282     47.2282
          2     -47.2282    297.0732    -47.2282         -47.2282    303.8524    -47.2282
          3      47.2282    -47.2282    297.0732          47.2282    -47.2282    303.8524
          (     297.0732    141.6845      1.0000 ) (     303.8524    141.6845      1.0000 )
    3     1     297.0732     47.2282    -47.2282         303.8524     47.2282    -47.2282
          2      47.2282    297.0732    -47.2282          47.2282    303.8524    -47.2282
          3     -47.2282    -47.2282    297.0732         -47.2282    -47.2282    303.8524
          (     297.0732    141.6845      1.0000 ) (     303.8524    141.6845      1.0000 )
    4     1     297.0732    -47.2282    -47.2282         303.8524    -47.2282    -47.2282
          2     -47.2282    297.0732     47.2282         -47.2282    303.8524     47.2282
          3     -47.2282     47.2282    297.0732         -47.2282     47.2282    303.8524
          (     297.0732    141.6845      1.0000 ) (     303.8524    141.6845      1.0000 )
    5     1    1463.7840      0.0000     -0.0000        1470.5632      0.0000     -0.0000
          2      -0.0000   1463.7840      0.0000          -0.0000   1470.5632      0.0000
          3      -0.0000     -0.0000   1463.7840          -0.0000     -0.0000   1470.5632
          (    1463.7840      0.0000      0.0000 ) (    1470.5632      0.0000      0.0000 )
```

The susceptibility's mean is -35.5. For a cell of 72.6 Å³ that is -0.812×10⁻⁶ by volume, so the sample's own field adds −(8π/3) × (-0.812) = 6.80 ppm. Atom 1's tensor without that term has the diagonal 297.07, 297.07, 297.07, whose mean is 297.07. With the term, and averaged over like atoms, F1 has 303.88 ppm. Like atoms differ by at most 0.00 ppm before they are averaged.

| Site | σ₁₁ | σ₂₂ | σ₃₃ | Isotropic |
| --- | --- | --- | --- | --- |
| F1 | 256.6 | 256.6 | 398.3 | 303.9 |
| Ge1 | 1470.6 | 1470.6 | 1470.6 | 1470.6 |

| Site | Atoms | Isotropic shielding (ppm) | Span (ppm) | Skew |
| --- | --- | --- | --- | --- |
| F1 | 4 | 303.9 ± <0.1 | 141.7 ± <0.1 | +1.00 |
| Ge1 | 1 | 1470.6 ± <0.1 | 0.0 ± <0.1 | none |

### F2, a competing phase

Within 0.02 Å its space group is Cmce, and its cell of 4 atoms has these vectors in Å, which fix x, y and z: a₁ = (2.4402, -1.6627, 0.0000); a₂ = (2.4402, 1.6627, 0.0000); a₃ = (0.0000, 0.0000, 6.4004). Each atom's number in VASP's tables for this cell (a supercell has its own), its site and its fractional coordinates are:

```
  1 F1    0.39913 0.60087 0.59661
  2 F1    0.10087 0.89913 0.09661
  3 F1    0.89913 0.10087 0.90339
  4 F1    0.60087 0.39913 0.40339
```

| Site | Atoms in the cell | Neighbours (within 1.2 times either atom's nearest, as they are or scaled by covalent radii, with no atom but hydrogen between; a cation among anions lists only those) |
| --- | --- | --- |
| F1 | 4 | 1 F at 1.41 Å |

The main mesh makes the crystal repeat after at least 32 Å, with 700 k-points. On it r²SCAN-L's least direct gap is 3.34 eV. VASP's susceptibility, in 10⁻⁶ cm³ per mole of cells, and its tensors, in ppm, are:

```
Approximate magnetic susceptibility, vGv (10^-6 cm^3/mole)
     1        -17.248384         -0.000000          0.000000
     2         -0.000000        -20.120283          0.000000
     3          0.000000          0.000000        -24.921914

CSA tensor (J. Mason, Solid State Nucl. Magn. Reson. 2, 285 (1993))
  for chemical shielding  (including the isotropic core contribution)
  BDIR labels direction of applied magnetic field (i.e. B0)
  For BDIR==1, B0 along x-axis, etc.
  Induced field listed along cartesian directions for each BDIR
 ------------------------------------------------------------------------------------------
                 EXCLUDING G=0 CONTRIBUTION              INCLUDING G=0 CONTRIBUTION
 ------------------------------------------------------------------------------------------
  ion  BDIR            X           Y           Z                X           Y           Z
          (   iso_shield        span        skew ) (   iso_shield        span        skew )
 ------------------------------------------------------------------------------------------
    1     1    -625.2091     -0.0000      0.0000        -622.2669     -0.0000      0.0000
          2       0.0000   -389.5080    449.0029           0.0000   -385.6132    449.0029
          3       0.0000    447.7203    194.1984           0.0000    447.7203    199.9207
          (    -273.5062   1069.9652      0.9861 ) (    -269.3198   1070.9633      0.9887 )
    2     1    -625.2091     -0.0000     -0.0000        -622.2669     -0.0000     -0.0000
          2       0.0000   -389.5080   -449.0029           0.0000   -385.6132   -449.0029
          3      -0.0000   -447.7203    194.1984          -0.0000   -447.7203    199.9207
          (    -273.5062   1069.9652      0.9861 ) (    -269.3198   1070.9633      0.9887 )
    3     1    -625.2091     -0.0000     -0.0000        -622.2669     -0.0000     -0.0000
          2       0.0000   -389.5080   -449.0029           0.0000   -385.6132   -449.0029
          3      -0.0000   -447.7203    194.1984          -0.0000   -447.7203    199.9207
          (    -273.5062   1069.9652      0.9861 ) (    -269.3198   1070.9633      0.9887 )
    4     1    -625.2091     -0.0000      0.0000        -622.2669     -0.0000      0.0000
          2       0.0000   -389.5080    449.0029           0.0000   -385.6132    449.0029
          3       0.0000    447.7203    194.1984           0.0000    447.7203    199.9207
          (    -273.5062   1069.9652      0.9861 ) (    -269.3198   1070.9633      0.9887 )
```

The susceptibility's mean is -20.8. For a cell of 51.9 Å³ that is -0.664×10⁻⁶ by volume, so the sample's own field adds −(8π/3) × (-0.664) = 5.56 ppm. Atom 1's tensor without that term has the diagonal -625.21, -389.51, 194.20, whose mean is -273.51. With the term, and averaged over like atoms, F1 has -267.94 ppm. Like atoms differ by at most 0.00 ppm before they are averaged.

| Site | σ₁₁ | σ₂₂ | σ₃₃ | Isotropic |
| --- | --- | --- | --- | --- |
| F1 | -627.0 | -620.6 | 443.7 | -267.9 |

The coarser mesh makes the crystal repeat after at least 23.3 Å, with 280 k-points. On it r²SCAN-L's least direct gap is 3.37 eV. VASP's susceptibility, in 10⁻⁶ cm³ per mole of cells, and its tensors, in ppm, are:

```
Approximate magnetic susceptibility, vGv (10^-6 cm^3/mole)
     1        -17.232404         -0.000000          0.000000
     2         -0.000000        -20.043941          0.000000
     3          0.000000          0.000000        -24.945143

CSA tensor (J. Mason, Solid State Nucl. Magn. Reson. 2, 285 (1993))
  for chemical shielding  (including the isotropic core contribution)
  BDIR labels direction of applied magnetic field (i.e. B0)
  For BDIR==1, B0 along x-axis, etc.
  Induced field listed along cartesian directions for each BDIR
 ------------------------------------------------------------------------------------------
                 EXCLUDING G=0 CONTRIBUTION              INCLUDING G=0 CONTRIBUTION
 ------------------------------------------------------------------------------------------
  ion  BDIR            X           Y           Z                X           Y           Z
          (   iso_shield        span        skew ) (   iso_shield        span        skew )
 ------------------------------------------------------------------------------------------
    1     1    -625.2153     -0.0000      0.0000        -622.2673     -0.0000      0.0000
          2       0.0000   -389.5031    448.9963           0.0000   -385.6317    448.9963
          3       0.0000    447.7236    194.1999           0.0000    447.7236    199.9484
          (    -273.5062   1069.9606      0.9861 ) (    -269.3168   1070.9858      0.9887 )
    2     1    -625.2153     -0.0000     -0.0000        -622.2673     -0.0000     -0.0000
          2       0.0000   -389.5031   -448.9963           0.0000   -385.6317   -448.9963
          3      -0.0000   -447.7236    194.1999          -0.0000   -447.7236    199.9484
          (    -273.5062   1069.9606      0.9861 ) (    -269.3168   1070.9858      0.9887 )
    3     1    -625.2153     -0.0000     -0.0000        -622.2673     -0.0000     -0.0000
          2       0.0000   -389.5031   -448.9963           0.0000   -385.6317   -448.9963
          3      -0.0000   -447.7236    194.1999          -0.0000   -447.7236    199.9484
          (    -273.5062   1069.9606      0.9861 ) (    -269.3168   1070.9858      0.9887 )
    4     1    -625.2153     -0.0000      0.0000        -622.2673     -0.0000      0.0000
          2       0.0000   -389.5031    448.9963           0.0000   -385.6317    448.9963
          3       0.0000    447.7236    194.1999           0.0000    447.7236    199.9484
          (    -273.5062   1069.9606      0.9861 ) (    -269.3168   1070.9858      0.9887 )
```

The susceptibility's mean is -20.7. For a cell of 51.9 Å³ that is -0.663×10⁻⁶ by volume, so the sample's own field adds −(8π/3) × (-0.663) = 5.56 ppm. Atom 1's tensor without that term has the diagonal -625.22, -389.50, 194.20, whose mean is -273.51. With the term, and averaged over like atoms, F1 has -267.95 ppm. Like atoms differ by at most 0.00 ppm before they are averaged.

| Site | σ₁₁ | σ₂₂ | σ₃₃ | Isotropic |
| --- | --- | --- | --- | --- |
| F1 | -627.0 | -620.6 | 443.7 | -268.0 |

| Site | Atoms | Isotropic shielding (ppm) | Span (ppm) | Skew |
| --- | --- | --- | --- | --- |
| F1 | 4 | -267.9 ± <0.1 | 1070.7 ± <0.1 | +0.99 |

### Shifts

F's mean shielding in VF5 is -306.8 ppm, so F1 has a shift of -306.8 − (163.5) = -470.3 ppm. The others follow in the same way.

| Element | Reference | Its mean shielding (ppm) |
| --- | --- | --- |
| F | VF5 | -306.8 |
| V | VF5 | -1169.0 |
| Ge | GeF4 | 1470.6 |

| Phase | Site | Reference | Shift (ppm) |
| --- | --- | --- | --- |
| S492 | F1 | VF5 | -470.3 ± 0.7 |
| S492 | F2 | VF5 | -457.2 ± 1.0 |
| S492 | F3 | VF5 | -548.1 ± 0.6 |
| S492 | F4 | VF5 | +178.4 ± 1.4 |
| S492 | F5 | VF5 | +183.3 ± 2.2 |
| S492 | F6 | VF5 | +195.4 ± 2.2 |
| S492 | F7 | VF5 | +110.7 ± 1.2 |
| S492 | F8 | VF5 | +103.0 ± 1.1 |
| S492 | F9 | VF5 | +40.2 ± 0.1 |
| S492 | F10 | VF5 | +119.7 ± 0.3 |
| VF5 | F1 | VF5 | +109.5 ± 0.2 |
| VF5 | F2 | VF5 | +26.4 ± 0.1 |
| VF5 | F3 | VF5 | +56.6 ± <0.1 |
| VF5 | F4 | VF5 | +95.4 ± 0.2 |
| VF5 | F5 | VF5 | -299.7 ± 0.3 |
| VF5 | F6 | VF5 | +44.8 ± 0.1 |
| VF5 | F7 | VF5 | +61.9 ± <0.1 |
| GeF4 | F1 | VF5 | -610.6 ± 0.1 |
| F2 | F1 | VF5 | -38.8 ± 0.1 |
| S492 | V1 | VF5 | -1.1 ± 0.1 |
| VF5 | V1 | VF5 | +3.1 ± 0.1 |
| VF5 | V2 | VF5 | -3.1 ± 0.1 |
| S492 | Ge1 | GeF4 | -155.0 ± 0.1 |

### Pictures

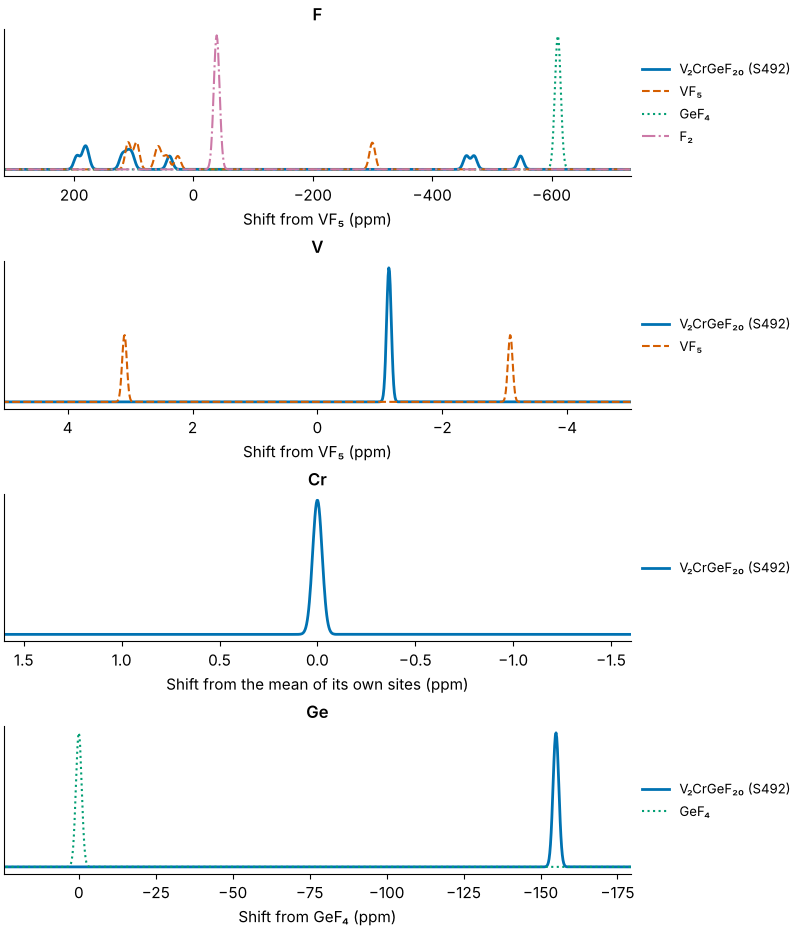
The isotropic NMR lines of V2CrGeF20 (S492) and of its competing phases, as fast spinning would leave them, in r²SCAN-L. Areas follow the numbers of atoms. The widths are only for drawing, and quadrupolar shifts and broadening are left out.

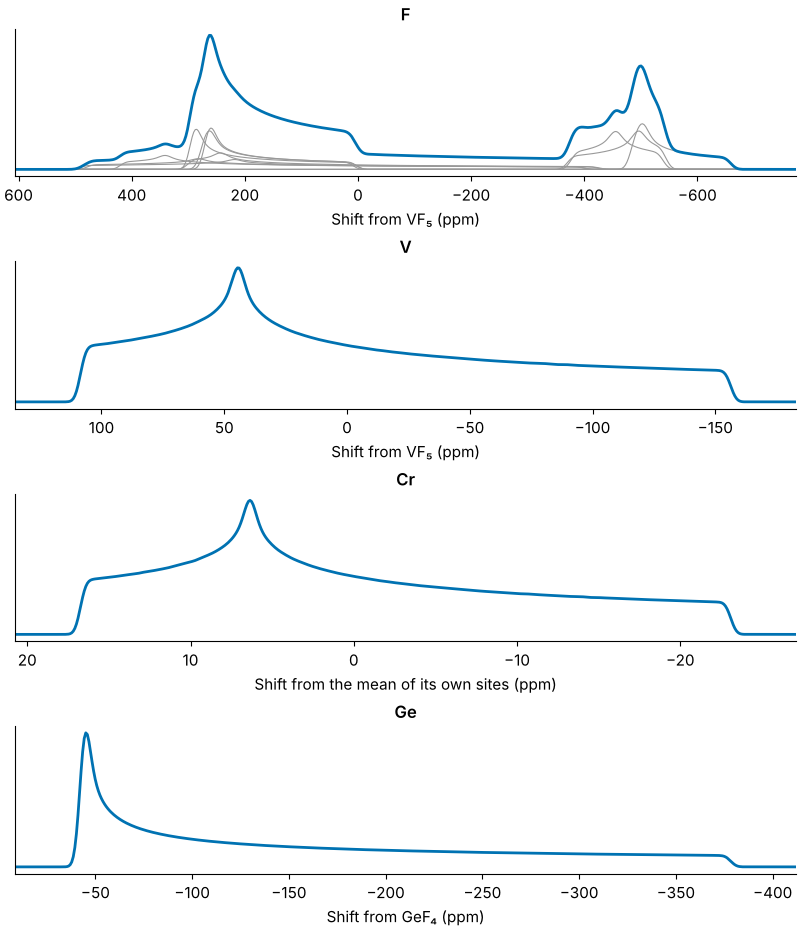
The lines of a powder of V2CrGeF20 (S492) at rest, from the shieldings' anisotropy alone. Thick lines are the sums, and thin ones single sites. Quadrupolar and dipolar broadening are left out.


Each is the whole time from the start to the converged result. Like runs can differ several times over from one machine to another.

```
```

## Field gradients at the nuclei of V2CrGeF20, polymorph S492

A nucleus with a spin above 1/2 isn't spherical, so its energy depends on its direction in the gradient of the electric field at its site. That gradient is a traceless tensor, zero at a cubic site, and comes mostly from the atom's own p and d electrons close to the nucleus. It is therefore a sensitive mark of how a site is bonded. Its principal values are ordered so that |Vxx| ≤ |Vyy| ≤ |Vzz|, and it is described by Vzz and the asymmetry η = |Vxx − Vyy|/|Vzz|. The sign of Vzz means little where η is near 1.

VASP finds the tensor from the all-electron density that the PAW method rebuilds inside each atom. The structures are held as they were relaxed in r²SCAN+rVV10, and the dispersion term, which hardly touches the density, is left out here. Each run is made in r²SCAN and again in LAK, a meta-GGA of another design, and the difference is the error bar. Each functional has its own zero of total energy, so the two energies can't be compared. The bar shows how far a value hangs on the functional, and leaves out the error of the structure, vibrations and spin–orbit coupling. Like atoms' values are averaged. A gradient under 0.005×10²¹ V/m² is within the numerical noise, and gets no η or coupling.

The coupling C_Q = eQVzz/h sets the levels of H = h C_Q [3Iz² − I(I + 1) + η(Ix² − Iy²)]/(4I(2I − 1)), whose transitions in no magnetic field are the lines of quadrupole resonance. Nuclear constants, which are inputs: ⁵¹V, spin 7/2, Q = -52 mb; ⁵³Cr, spin 3/2, Q = -150 mb; ⁷³Ge, spin 9/2, Q = -196 mb. The usual NMR nuclei of F have no quadrupole moment, so their gradients split no NMR line.

In a magnet, the spin density at and around a nucleus gives it a field. The contact part has a share from the valence electrons and one from the core, which their exchange polarises. VASP estimates the core's share afterwards, and in PBE whatever the valence's functional. The field at an ion with a large moment also hangs strongly on how exchange is treated, so it is far less sure than the change between two meta-GGAs says. The core here is only what the PAW file freezes, so a semicore s shell that the file treats as valence counts in the valence share. The two shares have opposite signs at an ion with a large moment. The dipolar part, from the spin density round the nucleus, is a traceless tensor, of which the principal value of largest size is given. The orbital part is left out.

Polymorph S492 has the space group P-1 and 24 atoms in its cell.

Spins in CrF5 are parallel (ferromagnetic), as relaxed, which need not be the lowest order. No phase here has a Hubbard U.

For reference, VF5, CrF5, GeF4 and F2 are relaxed in the same way and put through the same calculation. They made up the lowest mixture of competing phases at 0 K in the learned potential of the structure search. DFT may favour another mixture, so a sample that split could hold other phases, with other spectra.

### V2CrGeF20, polymorph S492

Within 0.02 Å its space group is P-1, and its cell of 24 atoms has these vectors in Å, which fix x, y and z: a₁ = (4.8057, 0.0061, 0.0060); a₂ = (-0.0805, 5.2181, -0.0055); a₃ = (-0.1909, -1.8551, 11.5584). Each atom's number in VASP's tables for this cell (a supercell has its own), its site and its fractional coordinates are:

```
  1 F1    0.70254 0.09920 0.13830
  2 F1    0.29746 0.90080 0.86170
  3 F2    0.79970 0.80028 0.93938
  4 F2    0.20030 0.19971 0.06062
  5 F3    0.63182 0.26086 0.94484
  6 F3    0.36818 0.73914 0.05516
  7 F4    0.65426 0.72798 0.53803
  8 F4    0.34574 0.27202 0.46197
  9 F5    0.79823 0.18079 0.54292
 10 F5    0.20177 0.81921 0.45708
 11 F6    0.62860 0.92329 0.36233
 12 F6    0.37140 0.07671 0.63767
 13 F7    0.12695 0.45391 0.86488
 14 F7    0.87305 0.54609 0.13512
 15 F8    0.16034 0.58835 0.66683
 16 F8    0.83966 0.41165 0.33317
 17 F9    0.87040 0.96683 0.75361
 18 F9    0.12960 0.03317 0.24639
 19 F10   0.68187 0.50281 0.74776
 20 F10   0.31813 0.49719 0.25224
 21 V1    0.02220 0.32576 0.20991
 22 V1    0.97780 0.67424 0.79009
 23 Cr1   0.50000 0.00000 0.50000
 24 Ge1   0.50000 0.00000 0.00000
```

(This table is printed above, under “NMR shieldings of V2CrGeF20, polymorph S492”.)

The main run is in r²SCAN, on a 5×5×2 mesh of k-points. Its settings, its last cycles and its gradients are:

```
ENCUT = 600
LASPH = True
EDIFF = 4.8e-06
ISMEAR = 0
SIGMA = 0.03
METAGGA = R2SCAN
LEFG = True

       N       E                     dE             d eps       ncg     rms          rms(c)
DAV:  28    -0.187801943964E+03   -0.15348E-04   -0.21231E-04 11040   0.878E-02    0.346E-01
DAV:  29    -0.187801938377E+03    0.55871E-05   -0.27201E-06  3640   0.274E-02    0.338E-01
DAV:  30    -0.187801937844E+03    0.53264E-06   -0.14530E-06  3640   0.196E-02
   1 F= -.18780194E+03 E0= -.18780194E+03  d E =-.441639E-13

Electric field gradients (V/A^2)
---------------------------------------------------------------------
 ion       V_xx      V_yy      V_zz      V_xy      V_xz      V_yz
---------------------------------------------------------------------
   1      20.340   -74.871    54.531    56.592    92.015    47.164
   2      20.340   -74.871    54.531    56.592    92.015    47.164
   3      42.105   -60.001    17.896   -69.103   -86.960    53.398
   4      42.105   -60.001    17.896   -69.103   -86.960    53.398
   5     -55.000   108.868   -53.868    88.282   -38.342   -90.273
   6     -55.000   108.868   -53.868    88.282   -38.342   -90.273
   7     -17.691    52.152   -34.461   -46.450    15.782   -27.723
   8     -17.691    52.152   -34.461   -46.450    15.782   -27.723
   9      42.758    -9.820   -32.938    50.267    29.998    18.324
  10      42.758    -9.820   -32.938    50.267    29.998    18.324
  11     -22.744   -39.094    61.838    -3.876   -42.635     8.964
  12     -22.744   -39.094    61.838    -3.876   -42.635     8.964
  13     -20.391    53.033   -32.642   -32.541    -1.096   -29.325
  14     -20.391    53.033   -32.642   -32.541    -1.096   -29.325
  15      -1.784   -39.925    41.709     6.035   -42.368    24.707
  16      -1.784   -39.925    41.709     6.035   -42.368    24.707
  17     -12.528    28.288   -15.761   -33.682    15.615   -48.440
  18     -12.528    28.288   -15.761   -33.682    15.615   -48.440
  19      33.787   -16.944   -16.843    45.686    24.796    28.972
  20      33.787   -16.944   -16.843    45.686    24.796    28.972
  21      23.792   -49.204    25.412    43.404   -15.146    48.749
  22      23.792   -49.204    25.412    43.404   -15.146    48.749
  23       0.990     2.147    -3.136     0.103     1.837    -0.423
  24      49.766   -95.470    45.704   -77.697    34.963    74.860
```

For an error bar it is repeated in LAK, on a 5×5×2 mesh of k-points. Its settings, its last cycles and its gradients are:

```
ENCUT = 600
LASPH = True
EDIFF = 4.8e-06
ISMEAR = 0
SIGMA = 0.03
METAGGA = LAK
LEFG = True

       N       E                     dE             d eps       ncg     rms          rms(c)
DAV:  34    -0.874750218577E+02    0.23691E-04   -0.42653E-05  8864   0.473E-02    0.784E-02
DAV:  35    -0.874750138444E+02    0.80133E-05   -0.60792E-06  4632   0.505E-02    0.658E-02
DAV:  36    -0.874750124103E+02    0.14341E-05   -0.17330E-05  5616   0.595E-02
   1 F= -.87475012E+02 E0= -.87475012E+02  d E =-.323473E-12

Electric field gradients (V/A^2)
---------------------------------------------------------------------
 ion       V_xx      V_yy      V_zz      V_xy      V_xz      V_yz
---------------------------------------------------------------------
   1      19.425   -71.730    52.305    53.691    87.443    45.512
   2      19.425   -71.730    52.305    53.691    87.443    45.512
   3      40.506   -57.871    17.365   -65.675   -82.745    51.375
   4      40.506   -57.871    17.365   -65.675   -82.745    51.375
   5     -52.053   103.182   -51.130    83.938   -36.353   -86.009
   6     -52.053   103.182   -51.130    83.938   -36.353   -86.009
   7     -17.496    51.874   -34.378   -46.101    15.936   -27.546
   8     -17.496    51.874   -34.378   -46.101    15.936   -27.546
   9      42.419    -9.628   -32.791    49.847    29.883    18.286
  10      42.419    -9.628   -32.791    49.847    29.883    18.286
  11     -22.381   -39.111    61.492    -3.933   -42.522     9.022
  12     -22.381   -39.111    61.492    -3.933   -42.522     9.022
  13     -20.352    52.356   -32.004   -32.461    -0.494   -29.258
  14     -20.352    52.356   -32.004   -32.461    -0.494   -29.258
  15      -1.775   -39.831    41.606     6.054   -42.410    24.475
  16      -1.775   -39.831    41.606     6.054   -42.410    24.475
  17     -12.614    28.398   -15.784   -32.942    15.551   -47.397
  18     -12.614    28.398   -15.784   -32.942    15.551   -47.397
  19      34.310   -16.921   -17.388    45.569    24.683    28.837
  20      34.310   -16.921   -17.388    45.569    24.683    28.837
  21      23.769   -48.937    25.167    42.792   -15.048    48.045
  22      23.769   -48.937    25.167    42.792   -15.048    48.045
  23       0.746     2.230    -2.976     0.130     1.856    -0.416
  24      48.412   -93.366    44.954   -75.993    34.207    73.179
```

At Ge1, atom 24 of the table, the tensor's principal values are 77.77, 84.27 and -162.04 V/Å². As 1 V/Å² is 10²⁰ V/m², Vzz = -16.204×10²¹ V/m², and η = |7.777 − (8.427)|/16.204 = 0.04. Its coupling is C_Q = eQVzz/h = 0.02418 × (-196) × (-16.204) = 76.795 MHz.

| Site | Atoms | Vzz (10²¹ V/m²) | η |
| --- | --- | --- | --- |
| F1 | 2 | +15.404 ± 0.715 | 0.32 ± <0.01 |
| F2 | 2 | +15.343 ± 0.699 | 0.25 ± 0.01 |
| F3 | 2 | +18.727 ± 0.932 | 0.01 ± <0.01 |
| F4 | 2 | +8.392 ± 0.047 | 0.05 ± 0.01 |
| F5 | 2 | +8.378 ± 0.057 | 0.04 ± <0.01 |
| F6 | 2 | +8.040 ± 0.031 | 0.01 ± <0.01 |
| F7 | 2 | +7.242 ± 0.050 | 0.32 ± 0.01 |
| F8 | 2 | +7.059 ± 0.010 | 0.55 ± <0.01 |
| F9 | 2 | +7.497 ± 0.122 | 0.28 ± 0.01 |
| F10 | 2 | +7.504 ± 0.004 | 0.35 ± <0.01 |
| V1 | 2 | -9.139 ± 0.102 | 0.14 ± 0.01 |
| Cr1 | 1 | -0.387 ± 0.009 | 0.13 ± 0.07 |
| Ge1 | 1 | -16.204 ± 0.358 | 0.04 ± <0.01 |

| Site | Nucleus | C_Q (MHz) | Lines with no applied or hyperfine field (MHz) |
| --- | --- | --- | --- |
| V1 | ⁵¹V | +11.49 ± 0.13 | 0.88, 1.62, 2.46 |
| Cr1 | ⁵³Cr | +1.40 ± 0.03 | 0.70 |
| Ge1 | ⁷³Ge | +76.8 ± 1.7 | 3.2, 6.4, 9.6, 12.8 |

### VF5, a competing phase

Within 0.02 Å its space group is Pnma, and its cell of 48 atoms has these vectors in Å, which fix x, y and z: a₁ = (0.0000, -5.3641, 0.0000); a₂ = (-7.3285, 0.0000, 0.0000); a₃ = (0.0000, 0.0000, -15.7662). Each atom's number in VASP's tables for this cell (a supercell has its own), its site and its fractional coordinates are:

(This output is printed above, under “NMR shieldings of V2CrGeF20, polymorph S492”.)

(This table is printed above, under “NMR shieldings of V2CrGeF20, polymorph S492”.)

The main run is in r²SCAN, on a 5×3×2 mesh of k-points. Its settings, its last cycles and its gradients are:

```
ENCUT = 600
LASPH = True
EDIFF = 9.6e-06
ISMEAR = 0
SIGMA = 0.03
METAGGA = R2SCAN
LEFG = True

       N       E                     dE             d eps       ncg     rms          rms(c)
DAV:   7    -0.393590096163E+03    0.10840E-03   -0.31681E-04  9976   0.338E-01    0.663E-02
DAV:   8    -0.393590065171E+03    0.30993E-04   -0.20186E-04  9528   0.154E-01    0.188E-02
DAV:   9    -0.393590069285E+03   -0.41146E-05   -0.34080E-05  4216   0.566E-02
   1 F= -.39359007E+03 E0= -.39359007E+03  d E =-.257937E-36

Electric field gradients (V/A^2)
---------------------------------------------------------------------
 ion       V_xx      V_yy      V_zz      V_xy      V_xz      V_yz
---------------------------------------------------------------------
   1      16.740    20.896   -37.636    45.285    14.524    13.211
   2      16.740    20.896   -37.636   -45.285    14.524   -13.211
   3      16.740    20.896   -37.636   -45.285   -14.524    13.211
   4      16.740    20.896   -37.636    45.285   -14.524   -13.211
   5      16.740    20.896   -37.636    45.285    14.524    13.211
   6      16.740    20.896   -37.636   -45.285    14.524   -13.211
   7      16.740    20.896   -37.636   -45.285   -14.524    13.211
   8      16.740    20.896   -37.636    45.285   -14.524   -13.211
   9     -22.646   -31.760    54.406    -0.000   -48.227    -0.000
  10     -22.646   -31.760    54.406     0.000   -48.227     0.000
  11     -22.646   -31.760    54.406    -0.000    48.227    -0.000
  12     -22.646   -31.760    54.406     0.000    48.227     0.000
  13      -3.476   -32.200    35.675     0.000   -57.140     0.000
  14      -3.476   -32.200    35.675    -0.000   -57.140     0.000
  15      -3.476   -32.200    35.675     0.000    57.140    -0.000
  16      -3.476   -32.200    35.675    -0.000    57.140    -0.000
  17       5.439    21.524   -26.963    39.966    27.645    23.810
  18       5.439    21.524   -26.963   -39.966    27.645   -23.810
  19       5.439    21.524   -26.963   -39.966   -27.645    23.810
  20       5.439    21.524   -26.963    39.966   -27.645   -23.810
  21       5.439    21.524   -26.963    39.966    27.645    23.810
  22       5.439    21.524   -26.963   -39.966    27.645   -23.810
  23       5.439    21.524   -26.963   -39.966   -27.645    23.810
  24       5.439    21.524   -26.963    39.966   -27.645   -23.810
  25      21.970    49.788   -71.759   -86.805    12.121   -11.525
  26      21.970    49.788   -71.759    86.805    12.121    11.525
  27      21.970    49.788   -71.759    86.805   -12.121   -11.525
  28      21.970    49.788   -71.759   -86.805   -12.121    11.525
  29      21.970    49.788   -71.759   -86.805    12.121   -11.525
  30      21.970    49.788   -71.759    86.805    12.121    11.525
  31      21.970    49.788   -71.759    86.805   -12.121   -11.525
  32      21.970    49.788   -71.759   -86.805   -12.121    11.525
  33     -42.916   -32.010    74.926     0.000    25.882     0.000
  34     -42.916   -32.010    74.926    -0.000    25.882    -0.000
  35     -42.916   -32.010    74.926     0.000   -25.882    -0.000
  36     -42.916   -32.010    74.926    -0.000   -25.882     0.000
  37     -33.369   -33.675    67.044    -0.000    39.222     0.000
  38     -33.369   -33.675    67.044     0.000    39.222     0.000
  39     -33.369   -33.675    67.044    -0.000   -39.222     0.000
  40     -33.369   -33.675    67.044     0.000   -39.222    -0.000
  41      34.389    28.388   -62.778     0.000    29.410     0.000
  42      34.389    28.388   -62.778    -0.000    29.410    -0.000
  43      34.389    28.388   -62.778     0.000   -29.410    -0.000
  44      34.389    28.388   -62.778    -0.000   -29.410     0.000
  45      12.964    27.551   -40.515    -0.000   -49.976     0.000
  46      12.964    27.551   -40.515     0.000   -49.976    -0.000
  47      12.964    27.551   -40.515     0.000    49.976    -0.000
  48      12.964    27.551   -40.515    -0.000    49.976     0.000
```

For an error bar it is repeated in LAK, on a 5×3×2 mesh of k-points. Its settings, its last cycles and its gradients are:

```
ENCUT = 600
LASPH = True
EDIFF = 9.6e-06
ISMEAR = 0
SIGMA = 0.03
METAGGA = LAK
LEFG = True

       N       E                     dE             d eps       ncg     rms          rms(c)
DAV:   9    -0.222221828541E+03   -0.18688E-04   -0.36136E-05  4888   0.803E-02    0.191E-02
DAV:  10    -0.222221850297E+03   -0.21757E-04   -0.15860E-05  3752   0.567E-02    0.519E-03
DAV:  11    -0.222221851628E+03   -0.13301E-05   -0.11345E-05  3552   0.337E-02
   1 F= -.22222185E+03 E0= -.22222185E+03  d E =-.105991E-54

Electric field gradients (V/A^2)
---------------------------------------------------------------------
 ion       V_xx      V_yy      V_zz      V_xy      V_xz      V_yz
---------------------------------------------------------------------
   1      16.495    20.995   -37.490    45.445    14.393    13.387
   2      16.495    20.995   -37.490   -45.445    14.393   -13.387
   3      16.495    20.995   -37.490   -45.445   -14.393    13.387
   4      16.495    20.995   -37.490    45.445   -14.393   -13.387
   5      16.495    20.995   -37.490    45.445    14.393    13.387
   6      16.495    20.995   -37.490   -45.445    14.393   -13.387
   7      16.495    20.995   -37.490   -45.445   -14.393    13.387
   8      16.495    20.995   -37.490    45.445   -14.393   -13.387
   9     -21.175   -32.114    53.289    -0.000   -47.493    -0.000
  10     -21.175   -32.114    53.289     0.000   -47.493     0.000
  11     -21.175   -32.114    53.289    -0.000    47.493    -0.000
  12     -21.175   -32.114    53.289     0.000    47.493     0.000
  13      -3.397   -32.821    36.218     0.000   -55.800     0.000
  14      -3.397   -32.821    36.218    -0.000   -55.800     0.000
  15      -3.397   -32.821    36.218     0.000    55.800    -0.000
  16      -3.397   -32.821    36.218    -0.000    55.800    -0.000
  17       5.214    21.645   -26.859    40.035    27.341    23.966
  18       5.214    21.645   -26.859   -40.035    27.341   -23.966
  19       5.214    21.645   -26.859   -40.035   -27.341    23.966
  20       5.214    21.645   -26.859    40.035   -27.341   -23.966
  21       5.214    21.645   -26.859    40.035    27.341    23.966
  22       5.214    21.645   -26.859   -40.035    27.341   -23.966
  23       5.214    21.645   -26.859   -40.035   -27.341    23.966
  24       5.214    21.645   -26.859    40.035   -27.341   -23.966
  25      21.071    47.781   -68.852   -82.269    11.598   -10.974
  26      21.071    47.781   -68.852    82.269    11.598    10.974
  27      21.071    47.781   -68.852    82.269   -11.598   -10.974
  28      21.071    47.781   -68.852   -82.269   -11.598    10.974
  29      21.071    47.781   -68.852   -82.269    11.598   -10.974
  30      21.071    47.781   -68.852    82.269    11.598    10.974
  31      21.071    47.781   -68.852    82.269   -11.598   -10.974
  32      21.071    47.781   -68.852   -82.269   -11.598    10.974
  33     -41.143   -32.448    73.591     0.000    25.764    -0.000
  34     -41.143   -32.448    73.591    -0.000    25.764    -0.000
  35     -41.143   -32.448    73.591     0.000   -25.764    -0.000
  36     -41.143   -32.448    73.591    -0.000   -25.764     0.000
  37     -32.357   -34.324    66.681    -0.000    37.822    -0.000
  38     -32.357   -34.324    66.681     0.000    37.822    -0.000
  39     -32.357   -34.324    66.681    -0.000   -37.822     0.000
  40     -32.357   -34.324    66.681     0.000   -37.822    -0.000
  41      34.103    28.230   -62.334     0.000    29.091     0.000
  42      34.103    28.230   -62.334    -0.000    29.091    -0.000
  43      34.103    28.230   -62.334     0.000   -29.091    -0.000
  44      34.103    28.230   -62.334    -0.000   -29.091     0.000
  45      12.821    27.428   -40.249     0.000   -49.530    -0.000
  46      12.821    27.428   -40.249    -0.000   -49.530    -0.000
  47      12.821    27.428   -40.249     0.000    49.530    -0.000
  48      12.821    27.428   -40.249    -0.000    49.530     0.000
```

At V1, atom 41 of the table, the tensor's principal values are 28.39, 42.60 and -70.99 V/Å². As 1 V/Å² is 10²⁰ V/m², Vzz = -7.099×10²¹ V/m², and η = |2.839 − (4.260)|/7.099 = 0.20. Its coupling is C_Q = eQVzz/h = 0.02418 × (-52) × (-7.099) = 8.925 MHz.

| Site | Atoms | Vzz (10²¹ V/m²) | η |
| --- | --- | --- | --- |
| F1 | 8 | +6.779 ± 0.011 | 0.22 ± 0.01 |
| F2 | 4 | +7.761 ± 0.120 | 0.18 ± 0.02 |
| F3 | 4 | +7.650 ± 0.088 | 0.16 ± 0.03 |
| F4 | 8 | +6.792 ± <0.001 | 0.26 ± 0.01 |
| F5 | 8 | +12.520 ± 0.608 | 0.17 ± 0.01 |
| F6 | 4 | +8.036 ± 0.125 | 0.20 ± 0.02 |
| F7 | 4 | +8.055 ± 0.108 | 0.16 ± 0.03 |
| V1 | 4 | -7.099 ± 0.056 | 0.20 ± <0.01 |
| V2 | 4 | -7.046 ± 0.055 | 0.22 ± <0.01 |

| Site | Nucleus | C_Q (MHz) | Lines with no applied or hyperfine field (MHz) |
| --- | --- | --- | --- |
| V1 | ⁵¹V | +8.93 ± 0.07 | 0.72, 1.25, 1.90 |
| V2 | ⁵¹V | +8.86 ± 0.07 | 0.73, 1.24, 1.89 |

### CrF5, a competing phase

Within 0.02 Å its space group is Pbcm, and its cell of 24 atoms has these vectors in Å, which fix x, y and z: a₁ = (0.0000, 0.0000, 5.4927); a₂ = (7.4727, 0.0000, 0.0000); a₃ = (0.0000, 7.4925, 0.0000). Each atom's number in VASP's tables for this cell (a supercell has its own), its site and its fractional coordinates are:

```
  1 F1    0.25000 0.97558 0.97918
  2 F2    0.75000 0.58024 0.72725
  3 F2    0.75000 0.41976 0.22725
  4 F1    0.75000 0.97558 0.52082
  5 F3    0.50000 0.84896 0.75000
  6 F1    0.75000 0.02442 0.02081
  7 F1    0.25000 0.02442 0.47918
  8 F4    0.52498 0.31396 0.94870
  9 F4    0.02498 0.68604 0.05130
 10 F4    0.47502 0.68604 0.05130
 11 F4    0.97502 0.31396 0.94870
 12 F2    0.25000 0.58024 0.77275
 13 F3    0.00000 0.84896 0.75000
 14 F4    0.97502 0.68604 0.44870
 15 F2    0.25000 0.41976 0.27275
 16 F4    0.02498 0.31396 0.55130
 17 F4    0.47502 0.31396 0.55130
 18 F3    0.50000 0.15105 0.25000
 19 F3    0.00000 0.15105 0.25000
 20 F4    0.52498 0.68604 0.44870
 21 Cr1   0.75000 0.24095 0.08802
 22 Cr1   0.75000 0.75905 0.58802
 23 Cr1   0.25000 0.24095 0.41198
 24 Cr1   0.25000 0.75905 0.91198
```

| Site | Atoms in the cell | Neighbours (within 1.2 times either atom's nearest, as they are or scaled by covalent radii, with no atom but hydrogen between; a cation among anions lists only those) |
| --- | --- | --- |
| F1 | 4 | 1 Cr at 1.69 Å |
| F2 | 4 | 1 Cr at 1.70 Å |
| F3 | 4 | 2 Cr at 1.95 Å |
| F4 | 8 | 1 Cr at 1.71 Å |
| Cr1 | 4 | 6 F at 1.69–1.95 Å |

The main run is in r²SCAN, on a 4×3×3 mesh of k-points. Its settings, its last cycles and its gradients are:

```
ENCUT = 600
LASPH = True
EDIFF = 4.8e-06
ISMEAR = 0
SIGMA = 0.03
ISPIN = 2
METAGGA = R2SCAN
LEFG = True
LHYPERFINE = True
NGYROMAG = 1 1

       N       E                     dE             d eps       ncg     rms          rms(c)
DAV:  22    -0.187320719823E+03    0.32923E-04   -0.36378E-04 11168   0.256E-01    0.378E-02
DAV:  23    -0.187320721741E+03   -0.19186E-05   -0.81529E-05  8640   0.170E-01    0.382E-02
DAV:  24    -0.187320718314E+03    0.34270E-05   -0.16815E-05  5632   0.153E-01
   1 F= -.18732072E+03 E0= -.18732072E+03  d E =-.135728E-19  mag=     4.0000

Electric field gradients (V/A^2)
---------------------------------------------------------------------
 ion       V_xx      V_yy      V_zz      V_xy      V_xz      V_yz
---------------------------------------------------------------------
   1      54.623   -20.605   -34.019    68.281    -0.000    -0.000
   2      68.806   -36.752   -32.054   -59.575    -0.000    -0.000
   3      68.806   -36.752   -32.054    59.575     0.000    -0.000
   4      54.623   -20.605   -34.019   -68.281    -0.000     0.000
   5     -55.081    10.444    44.637    -0.000     0.000  -117.575
   6      54.623   -20.605   -34.019    68.281    -0.000    -0.000
   7      54.623   -20.605   -34.019   -68.281    -0.000     0.000
   8       0.750    -5.994     5.244     7.327   -54.877   102.703
   9       0.750    -5.994     5.244     7.327    54.877  -102.703
  10       0.750    -5.994     5.244     7.327   -54.877   102.703
  11       0.750    -5.994     5.244     7.327    54.877  -102.703
  12      68.806   -36.752   -32.054    59.575    -0.000    -0.000
  13     -55.081    10.444    44.637    -0.000     0.000   117.575
  14       0.750    -5.994     5.244    -7.327   -54.877  -102.703
  15      68.806   -36.752   -32.054   -59.575    -0.000     0.000
  16       0.750    -5.994     5.244    -7.327   -54.877  -102.703
  17       0.750    -5.994     5.244    -7.327    54.877   102.703
  18     -55.081    10.444    44.637     0.000     0.000  -117.575
  19     -55.081    10.444    44.637    -0.000    -0.000   117.575
  20       0.750    -5.994     5.244    -7.327    54.877   102.703
  21      21.331   -11.038   -10.293    26.703    -0.000    -0.000
  22      21.331   -11.038   -10.293   -26.703    -0.000     0.000
  23      21.331   -11.038   -10.293   -26.703     0.000     0.000
  24      21.331   -11.038   -10.293    26.703    -0.000     0.000
```

For an error bar it is repeated in LAK, on a 4×3×3 mesh of k-points. Its settings, its last cycles and its gradients are:

```
ENCUT = 600
LASPH = True
EDIFF = 4.8e-06
ISMEAR = 0
SIGMA = 0.03
ISPIN = 2
METAGGA = LAK
LEFG = True
LHYPERFINE = True
NGYROMAG = 1 1

       N       E                     dE             d eps       ncg     rms          rms(c)
DAV:  34    -0.959251329386E+02    0.30853E-04   -0.22754E-05  5736   0.619E-02    0.564E-02
DAV:  35    -0.959250839754E+02    0.48963E-04   -0.47966E-05  7384   0.120E-01    0.190E-02
DAV:  36    -0.959250848530E+02   -0.87761E-06   -0.20564E-05  4808   0.517E-02
   1 F= -.95925085E+02 E0= -.95925085E+02  d E =-.175755E-16  mag=     4.0000

Electric field gradients (V/A^2)
---------------------------------------------------------------------
 ion       V_xx      V_yy      V_zz      V_xy      V_xz      V_yz
---------------------------------------------------------------------
   1      55.175   -20.798   -34.377    67.023    -0.000    -0.000
   2      67.779   -35.259   -32.520   -59.505    -0.000    -0.000
   3      67.779   -35.259   -32.520    59.505     0.000    -0.000
   4      55.175   -20.798   -34.377   -67.023    -0.000     0.000
   5     -52.829     9.705    43.124    -0.000     0.000  -111.310
   6      55.175   -20.798   -34.377    67.023    -0.000    -0.000
   7      55.175   -20.798   -34.377   -67.023     0.000     0.000
   8       1.154    -5.940     4.786     6.977   -53.275    99.685
   9       1.154    -5.940     4.786     6.977    53.275   -99.685
  10       1.154    -5.940     4.786     6.977   -53.275    99.685
  11       1.154    -5.940     4.786     6.977    53.275   -99.685
  12      67.779   -35.259   -32.520    59.505    -0.000    -0.000
  13     -52.829     9.705    43.124    -0.000     0.000   111.310
  14       1.154    -5.940     4.786    -6.977   -53.275   -99.685
  15      67.779   -35.259   -32.520   -59.505    -0.000    -0.000
  16       1.154    -5.940     4.786    -6.977   -53.275   -99.685
  17       1.154    -5.940     4.786    -6.977    53.275    99.685
  18     -52.829     9.705    43.124     0.000     0.000  -111.310
  19     -52.829     9.705    43.124    -0.000    -0.000   111.310
  20       1.154    -5.940     4.786    -6.977    53.275    99.685
  21      22.318   -11.146   -11.172    27.053    -0.000     0.000
  22      22.318   -11.146   -11.172   -27.053    -0.000    -0.000
  23      22.318   -11.146   -11.172   -27.053     0.000     0.000
  24      22.318   -11.146   -11.172    27.053    -0.000     0.000
```

In r²SCAN, every nucleus was given a gyromagnetic ratio of 1 MHz/T, so a coupling in MHz, times half of the cell's moment of 4.000 μB, is a field in tesla.

```
Fermi contact (isotropic) hyperfine coupling parameter (MHz)
 -------------------------------------------------------------
  ion      A_pw      A_1PS     A_1AE     A_1c      A_tot
 -------------------------------------------------------------
   1      -0.543    -0.543    -0.574     0.497    -0.574
   2      -0.539    -0.539    -0.533     0.495    -0.533
   3      -0.539    -0.539    -0.533     0.495    -0.533
   4      -0.543    -0.543    -0.574     0.497    -0.574
   5       0.253     0.253     0.569    -0.213     0.570
   6      -0.543    -0.543    -0.574     0.497    -0.574
   7      -0.543    -0.543    -0.574     0.497    -0.574
   8       0.422     0.421     0.720    -0.366     0.721
   9       0.422     0.421     0.720    -0.366     0.721
  10       0.422     0.421     0.720    -0.366     0.721
  11       0.422     0.421     0.720    -0.366     0.721
  12      -0.539    -0.539    -0.533     0.495    -0.533
  13       0.253     0.253     0.569    -0.213     0.570
  14       0.422     0.421     0.720    -0.366     0.721
  15      -0.539    -0.539    -0.533     0.495    -0.533
  16       0.422     0.421     0.720    -0.366     0.721
  17       0.422     0.421     0.720    -0.366     0.721
  18       0.253     0.253     0.569    -0.213     0.570
  19       0.253     0.253     0.569    -0.213     0.570
  20       0.422     0.421     0.720    -0.366     0.721
  21       6.855     6.850     7.471   -10.891     7.476
  22       6.855     6.850     7.471   -10.891     7.476
  23       6.855     6.850     7.471   -10.891     7.476
  24       6.855     6.850     7.471   -10.891     7.476

Dipolar hyperfine coupling parameters (MHz)
 ---------------------------------------------------------------------
  ion      A_xx      A_yy      A_zz      A_xy      A_xz      A_yz
 ---------------------------------------------------------------------
   1       0.132     0.007    -0.140    -0.297    -0.000     0.000
   2      -0.273     0.406    -0.133     0.068    -0.000     0.000
   3      -0.273     0.406    -0.133    -0.068     0.000     0.000
   4       0.132     0.007    -0.140     0.297     0.000     0.000
   5      -0.376     0.049     0.328     0.000     0.000     0.579
   6       0.132     0.007    -0.140    -0.297    -0.000     0.000
   7       0.132     0.007    -0.140     0.297     0.000     0.000
   8      -0.807     0.365     0.442    -0.873     0.610    -1.141
   9      -0.807     0.365     0.442    -0.873    -0.610     1.141
  10      -0.807     0.365     0.442    -0.873     0.610    -1.141
  11      -0.807     0.365     0.442    -0.873    -0.610     1.141
  12      -0.273     0.406    -0.133    -0.068     0.000     0.000
  13      -0.376     0.049     0.328     0.000     0.000    -0.579
  14      -0.807     0.365     0.442     0.873     0.610     1.141
  15      -0.273     0.406    -0.133     0.068    -0.000     0.000
  16      -0.807     0.365     0.442     0.873     0.610     1.141
  17      -0.807     0.365     0.442     0.873    -0.610    -1.141
  18      -0.376     0.049     0.328     0.000     0.000     0.579
  19      -0.376     0.049     0.328     0.000     0.000    -0.579
  20      -0.807     0.365     0.442     0.873    -0.610    -1.141
  21      -3.810     1.281     2.528    -3.872    -0.000     0.000
  22      -3.810     1.281     2.528     3.872    -0.000     0.000
  23      -3.810     1.281     2.528     3.872    -0.000     0.000
  24      -3.810     1.281     2.528    -3.872    -0.000     0.000
```

In LAK, every nucleus was given a gyromagnetic ratio of 1 MHz/T, so a coupling in MHz, times half of the cell's moment of 4.000 μB, is a field in tesla.

```
Fermi contact (isotropic) hyperfine coupling parameter (MHz)
 -------------------------------------------------------------
  ion      A_pw      A_1PS     A_1AE     A_1c      A_tot
 -------------------------------------------------------------
   1      -0.646    -0.645    -0.811     0.583    -0.812
   2      -0.638    -0.638    -0.761     0.578    -0.762
   3      -0.638    -0.638    -0.761     0.578    -0.762
   4      -0.646    -0.645    -0.811     0.583    -0.812
   5       0.261     0.261     0.765    -0.209     0.765
   6      -0.646    -0.645    -0.811     0.583    -0.812
   7      -0.646    -0.645    -0.811     0.583    -0.812
   8       0.399     0.397     0.851    -0.336     0.853
   9       0.399     0.397     0.851    -0.336     0.853
  10       0.399     0.397     0.851    -0.336     0.853
  11       0.399     0.397     0.851    -0.336     0.853
  12      -0.638    -0.638    -0.761     0.578    -0.762
  13       0.261     0.261     0.765    -0.209     0.765
  14       0.399     0.397     0.851    -0.336     0.853
  15      -0.638    -0.638    -0.761     0.578    -0.762
  16       0.399     0.397     0.851    -0.336     0.853
  17       0.399     0.397     0.851    -0.336     0.853
  18       0.261     0.261     0.765    -0.209     0.765
  19       0.261     0.261     0.765    -0.209     0.765
  20       0.399     0.397     0.851    -0.336     0.853
  21       7.126     7.116     9.337   -11.255     9.347
  22       7.126     7.116     9.337   -11.255     9.347
  23       7.126     7.116     9.337   -11.255     9.347
  24       7.126     7.116     9.337   -11.255     9.347

Dipolar hyperfine coupling parameters (MHz)
 ---------------------------------------------------------------------
  ion      A_xx      A_yy      A_zz      A_xy      A_xz      A_yz
 ---------------------------------------------------------------------
   1       0.161    -0.008    -0.152    -0.335    -0.000     0.000
   2      -0.310     0.457    -0.147     0.062    -0.000     0.000
   3      -0.310     0.457    -0.147    -0.062     0.000     0.000
   4       0.161    -0.008    -0.152     0.335     0.000     0.000
   5      -0.374     0.034     0.340     0.000     0.000     0.558
   6       0.161    -0.008    -0.152    -0.335    -0.000     0.000
   7       0.161    -0.008    -0.152     0.335     0.000     0.000
   8      -0.798     0.369     0.429    -0.861     0.602    -1.129
   9      -0.798     0.369     0.429    -0.861    -0.602     1.129
  10      -0.798     0.369     0.429    -0.861     0.602    -1.129
  11      -0.798     0.369     0.429    -0.861    -0.602     1.129
  12      -0.310     0.457    -0.147    -0.062     0.000     0.000
  13      -0.374     0.034     0.340     0.000     0.000    -0.558
  14      -0.798     0.369     0.429     0.861     0.602     1.129
  15      -0.310     0.457    -0.147     0.062    -0.000     0.000
  16      -0.798     0.369     0.429     0.861     0.602     1.129
  17      -0.798     0.369     0.429     0.861    -0.602    -1.129
  18      -0.374     0.034     0.340     0.000     0.000     0.558
  19      -0.374     0.034     0.340     0.000     0.000    -0.558
  20      -0.798     0.369     0.429     0.861    -0.602    -1.129
  21      -3.817     1.291     2.526    -3.863    -0.000     0.000
  22      -3.817     1.291     2.526     3.863    -0.000     0.000
  23      -3.817     1.291     2.526     3.863    -0.000     0.000
  24      -3.817     1.291     2.526    -3.863    -0.000     0.000
```

At Cr1, atom 21 of the table, the tensor's principal values are -10.29, -26.08 and 36.37 V/Å². As 1 V/Å² is 10²⁰ V/m², Vzz = 3.637×10²¹ V/m², and η = |-1.029 − (-2.608)|/3.637 = 0.43. Its coupling is C_Q = eQVzz/h = 0.02418 × (-150) × (3.637) = -13.192 MHz.

| Site | Atoms | Vzz (10²¹ V/m²) | η |
| --- | --- | --- | --- |
| F1 | 4 | +9.496 ± 0.074 | 0.28 ± 0.01 |
| F2 | 4 | +9.562 ± 0.065 | 0.33 ± 0.01 |
| F3 | 4 | +14.635 ± 0.738 | 0.25 ± 0.01 |
| F4 | 8 | -11.939 ± 0.342 | 0.91 ± <0.01 |
| Cr1 | 4 | +3.637 ± 0.102 | 0.43 ± 0.03 |

| Site | Nucleus | C_Q (MHz) | Lines with no applied or hyperfine field (MHz) |
| --- | --- | --- | --- |
| Cr1 | ⁵³Cr | -13.19 ± 0.37 | 6.80 |

A contact field is the valence coupling A_tot and the core's A_1c together. The table's values are r²SCAN's, but for its last column. At Cr1 the field is (7.476 + (-10.891)) × 2.000 = -6.83 T. A negative field opposes the cell's net magnetic moment. Moments are those inside a sphere round each atom.

| Site | Moment (μB) | Valence part (T) | Core part (T) | Contact field (T) | Largest dipolar part (T) | Contact field in LAK (T) |
| --- | --- | --- | --- | --- | --- | --- |
| F1 | -0.054 | -1.15 | +0.99 | -0.15 ± 0.30 | +0.75 | -0.46 |
| F2 | -0.053 | -1.07 | +0.99 | -0.08 ± 0.29 | +0.83 | -0.37 |
| F3 | +0.022 | +1.14 | -0.43 | +0.71 ± 0.40 | +1.57 | +1.11 |
| F4 | +0.036 | +1.44 | -0.73 | +0.71 ± 0.32 | +3.89 | +1.03 |
| Cr1 | +0.820 | +14.95 | -21.78 | -6.83 ± 3.01 | -11.80 | -3.82 |

### GeF4, a competing phase

Within 0.02 Å its space group is I-43m, and its cell of 5 atoms has these vectors in Å, which fix x, y and z: a₁ = (-2.6280, 2.6280, 2.6280); a₂ = (2.6280, -2.6280, 2.6280); a₃ = (2.6280, 2.6280, -2.6280). Each atom's number in VASP's tables for this cell (a supercell has its own), its site and its fractional coordinates are:

```
  1 F1    0.62711 0.62712 0.62712
  2 F1    0.00000 0.37288 0.00000
  3 F1    0.00000 0.00000 0.37288
  4 F1    0.37288 0.00000 0.00000
  5 Ge1   0.00000 0.00000 0.00000
```

| Site | Atoms in the cell | Neighbours (within 1.2 times either atom's nearest, as they are or scaled by covalent radii, with no atom but hydrogen between; a cation among anions lists only those) |
| --- | --- | --- |
| F1 | 4 | 1 Ge at 1.70 Å |
| Ge1 | 1 | 4 F at 1.70 Å |

The main run is in r²SCAN, on a 6×6×6 mesh of k-points. Its settings, its last cycles and its gradients are:

```
ENCUT = 600
LASPH = True
EDIFF = 1e-06
ISMEAR = 0
SIGMA = 0.03
METAGGA = R2SCAN
LEFG = True

       N       E                     dE             d eps       ncg     rms          rms(c)
DAV:   6    -0.388134587975E+02   -0.10095E-05   -0.25524E-05  1952   0.202E-01    0.113E-02
DAV:   7    -0.388134616860E+02   -0.28885E-05   -0.72042E-06  1664   0.542E-02    0.340E-03
DAV:   8    -0.388134615420E+02    0.14408E-06   -0.33157E-07  1120   0.844E-03
   1 F= -.38813462E+02 E0= -.38813462E+02  d E =-.969808E-23

Electric field gradients (V/A^2)
---------------------------------------------------------------------
 ion       V_xx      V_yy      V_zz      V_xy      V_xz      V_yz
---------------------------------------------------------------------
   1      -0.000    -0.000     0.000    95.250    95.259    95.259
   2       0.002    -0.006     0.004   -95.307    95.237   -95.297
   3       0.002     0.002    -0.005    95.230   -95.299   -95.299
   4      -0.006     0.002     0.004   -95.307   -95.297    95.237
   5      -0.000    -0.000     0.000     0.003     0.006     0.006
```

For an error bar it is repeated in LAK, on a 6×6×6 mesh of k-points. Its settings, its last cycles and its gradients are:

```
ENCUT = 600
LASPH = True
EDIFF = 1e-06
ISMEAR = 0
SIGMA = 0.03
METAGGA = LAK
LEFG = True

       N       E                     dE             d eps       ncg     rms          rms(c)
DAV:   8    -0.594303537128E+01   -0.50918E-05   -0.30375E-06  1744   0.700E-02    0.111E-02
DAV:   9    -0.594304338577E+01   -0.80145E-05   -0.55203E-07  1024   0.230E-02    0.124E-03
DAV:  10    -0.594304241488E+01    0.97089E-06   -0.15125E-07  1024   0.104E-02
   1 F= -.59430424E+01 E0= -.59430424E+01  d E =-.255183E-37

Electric field gradients (V/A^2)
---------------------------------------------------------------------
 ion       V_xx      V_yy      V_zz      V_xy      V_xz      V_yz
---------------------------------------------------------------------
   1      -0.000    -0.000     0.000    90.188    90.197    90.197
   2       0.002    -0.005     0.003   -90.236    90.176   -90.228
   3       0.002     0.002    -0.004    90.170   -90.230   -90.230
   4      -0.005     0.002     0.003   -90.236   -90.228    90.176
   5      -0.000    -0.000     0.000     0.000     0.003     0.003
```

At F1, atom 1 of the table, the tensor's principal values are -95.24, -95.31 and 190.55 V/Å². As 1 V/Å² is 10²⁰ V/m², Vzz = 19.055×10²¹ V/m², and η = |-9.524 − (-9.531)|/19.055 = 0.00.

| Site | Atoms | Vzz (10²¹ V/m²) | η |
| --- | --- | --- | --- |
| F1 | 4 | +19.055 ± 1.013 | 0.00 ± <0.01 |
| Ge1 | 1 | +0.001 ± 0.001 | none |

### F2, a competing phase

Within 0.02 Å its space group is Cmce, and its cell of 4 atoms has these vectors in Å, which fix x, y and z: a₁ = (2.4402, -1.6627, 0.0000); a₂ = (2.4402, 1.6627, 0.0000); a₃ = (0.0000, 0.0000, 6.4004). Each atom's number in VASP's tables for this cell (a supercell has its own), its site and its fractional coordinates are:

```
  1 F1    0.39913 0.60087 0.59661
  2 F1    0.10087 0.89913 0.09661
  3 F1    0.89913 0.10087 0.90339
  4 F1    0.60087 0.39913 0.40339
```

| Site | Atoms in the cell | Neighbours (within 1.2 times either atom's nearest, as they are or scaled by covalent radii, with no atom but hydrogen between; a cation among anions lists only those) |
| --- | --- | --- |
| F1 | 4 | 1 F at 1.41 Å |

The main run is in r²SCAN, on a 8×8×4 mesh of k-points. Its settings, its last cycles and its gradients are:

```
ENCUT = 600
LASPH = True
EDIFF = 8e-07
ISMEAR = 0
SIGMA = 0.03
METAGGA = R2SCAN
LEFG = True

       N       E                     dE             d eps       ncg     rms          rms(c)
DAV:   6    -0.125584512344E+02   -0.56210E-05   -0.11513E-06  2880   0.128E-02    0.255E-03
DAV:   7    -0.125584502677E+02    0.96672E-06   -0.39346E-07  2704   0.130E-02    0.493E-04
DAV:   8    -0.125584503771E+02   -0.10945E-06   -0.11446E-07  2296   0.670E-03
   1 F= -.12558450E+02 E0= -.12558450E+02  d E =-.598049E-33

Electric field gradients (V/A^2)
---------------------------------------------------------------------
 ion       V_xx      V_yy      V_zz      V_xy      V_xz      V_yz
---------------------------------------------------------------------
   1    -323.038   -98.867   421.905    -0.000    -0.000   398.445
   2    -323.038   -98.867   421.905     0.000    -0.000  -398.445
   3    -323.038   -98.867   421.905    -0.000     0.000  -398.445
   4    -323.038   -98.867   421.905    -0.000     0.000   398.445
```

For an error bar it is repeated in LAK, on a 8×8×4 mesh of k-points. Its settings, its last cycles and its gradients are:

```
ENCUT = 600
LASPH = True
EDIFF = 8e-07
ISMEAR = 0
SIGMA = 0.03
METAGGA = LAK
LEFG = True

       N       E                     dE             d eps       ncg     rms          rms(c)
DAV:   5    -0.576889809863E+01    0.32023E-04   -0.11014E-05  4816   0.520E-02    0.560E-03
DAV:   6    -0.576889530105E+01    0.27976E-05   -0.11537E-06  3016   0.142E-02    0.927E-04
DAV:   7    -0.576889511435E+01    0.18670E-06   -0.22896E-07  2536   0.115E-02
   1 F= -.57688951E+01 E0= -.57688951E+01  d E =-.223570E-28

Electric field gradients (V/A^2)
---------------------------------------------------------------------
 ion       V_xx      V_yy      V_zz      V_xy      V_xz      V_yz
---------------------------------------------------------------------
   1    -319.991   -97.739   417.729    -0.000    -0.000   394.324
   2    -319.991   -97.739   417.729     0.000     0.000  -394.324
   3    -319.991   -97.739   417.729    -0.000     0.000  -394.324
   4    -319.991   -97.739   417.729     0.000     0.000   394.324
```

At F1, atom 1 of the table, the tensor's principal values are -314.46, -323.04 and 637.50 V/Å². As 1 V/Å² is 10²⁰ V/m², Vzz = 63.750×10²¹ V/m², and η = |-31.446 − (-32.304)|/63.750 = 0.01.

| Site | Atoms | Vzz (10²¹ V/m²) | η |
| --- | --- | --- | --- |
| F1 | 4 | +63.750 ± 0.642 | 0.01 ± <0.01 |

### Mössbauer parameters from our DFT code

A Mössbauer spectrum senses three things at a nucleus. The electrons' density there moves the centre of the lines, which is the isomer shift. An electric field gradient splits them through the nucleus's quadrupole moment, and a magnetic field splits them through its magnetic moment.

The VASP runs don't give the electrons' total density at a nucleus, so a second plane-wave program, our DFT code, was given the same cell and atomic positions for S492 and GeF4. It was set to use r²SCAN and HSE06, a cutoff of 500 eV, Gaussian smearing and no spin–orbit coupling, with the atoms held still. Its PAW datasets are its own defaults, not VASP's. It was given no Hubbard U.

Our DFT code returns values at every nucleus. Those at Ge, which this study treats as a Mössbauer element, are listed below, rounded and with the atoms numbered as in VASP's tables. The column 'density' is the electrons' density at the nucleus in e/Å³. The last six columns are the Cartesian components of the electric field gradient in 10²¹ V/m².

```
S492, r²SCAN, 4×4×2 k-points, smearing of 0.03 eV
warnings on these values: none
atom site       density       xx       yy       zz       xy       xz       yz
  24 Ge1     210008.509    5.375  -10.345    4.971   -8.418    3.760    8.101

S492, HSE06, 4×4×2 k-points, smearing of 0.03 eV
warnings on these values: none
atom site       density       xx       yy       zz       xy       xz       yz
  24 Ge1     209941.832    5.759  -11.098    5.339   -8.984    3.997    8.744
```

```
GeF4, r²SCAN, 5×5×5 k-points, smearing of 0.03 eV
warnings on these values: none
atom site       density       xx       yy       zz       xy       xz       yz
   5 Ge1     210014.237    0.000    0.000    0.000    0.000    0.000    0.000

GeF4, HSE06, 5×5×5 k-points, smearing of 0.03 eV
warnings on these values: none
atom site       density       xx       yy       zz       xy       xz       yz
   5 Ge1     209948.112    0.000    0.000    0.000    0.000    0.000    0.000
```

Where r²SCAN gives a and HSE06 gives b, the result is (a + b)/2 ± |a − b|/2. That ± shows how much the choice of functional matters. It leaves out any error that both runs share, such as from the structure or from the atoms' vibrations.

The isomer shift between two sites of one isotope is δ = α Δρ, where Δρ is the difference between the electrons' densities at their nuclei. The factor α depends on how the nucleus's size changes when it is excited, and can have either sign. These runs don't give α, so no shift is stated in mm/s, and whether a spectrometer would resolve two sites is left open. The ratios between one element's differences in density are still those between its differences in isomer shift. A measured line also moves with the atoms' vibrations (the second-order Doppler shift), which isn't included.

Nearly all of the density at a nucleus comes from the innermost shells, which bonding hardly changes, and its total depends on the functional. So a difference is only taken within one functional, from a calculated site that serves as the element's zero. The zero for Ge is Ge1 of GeF4. There r²SCAN's total minus HSE06's is 210014.237 − 209948.112 = +66.125 e/Å³.

| Phase | Site | Atoms | r²SCAN | HSE06 | Density difference Δρ (e/Å³) |
| --- | --- | --- | --- | --- | --- |
| S492 | Ge1 | 1 | 210008.509 − 210014.237 = -5.728 | 209941.832 − 209948.112 = -6.280 | -6.00 ± 0.28 |
| GeF4 | Ge1 | 1 | 210014.237 − 210014.237 = +0.000 | 209948.112 − 209948.112 = +0.000 | 0 (by definition) |

The field gradient sets the quadrupole splitting, and our DFT code's is a second program's value to set beside VASP's. Each atom's tensor above is diagonalised by itself, and the site's eigenvalues are named so that |Vzz| ≥ |Vyy| ≥ |Vxx|. The asymmetry is η = (Vxx − Vyy)/Vzz. It is left out where |Vzz| is under 0.05 × 10²¹ V/m², since it is then a ratio of two nearly vanishing numbers. The eigenvalues are in 10²¹ V/m².

| Phase | Site | Functional | Vxx | Vyy | Vzz | η |
| --- | --- | --- | --- | --- | --- | --- |
| S492 | Ge1 | r²SCAN | +8.441 | +9.103 | -17.543 | (8.441 − 9.103)/(-17.543) = 0.038 |
| S492 | Ge1 | HSE06 | +9.105 | +9.709 | -18.814 | (9.105 − 9.709)/(-18.814) = 0.032 |
| GeF4 | Ge1 | r²SCAN | +0.000 | +0.000 | +0.000 | none |
| GeF4 | Ge1 | HSE06 | +0.000 | +0.000 | +0.000 | none |

Taken together, the runs give these gradients.

| Phase | Site | Atoms | Vzz (10²¹ V/m²) | η |
| --- | --- | --- | --- | --- |
| S492 | Ge1 | 1 | -18.18 ± 0.64 | 0.04 ± <0.01 |
| GeF4 | Ge1 | 1 | +0.00 ± <0.01 | none |

The DFT code runs printed above had no spin, so they give no magnetic field at a nucleus.

### Pictures

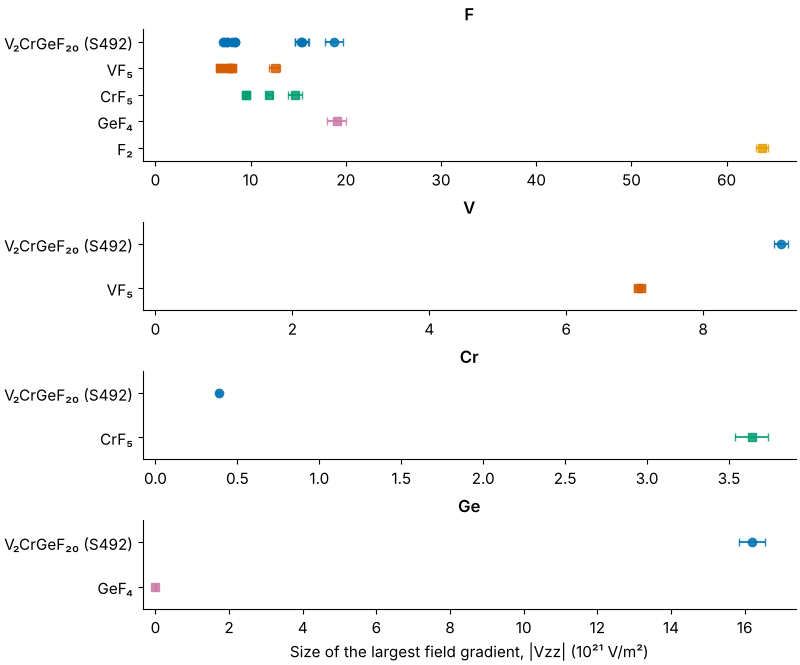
The size of the largest principal field gradient, |Vzz|, at each site of V2CrGeF20 (S492), as circles, and of its competing phases, as squares, in VASP's r²SCAN. A bar is the change to LAK. Each element has its own scale.


Each is the whole time from the start to the converged result. Like runs can differ several times over from one machine to another.

```
Our DFT code, r²SCAN, densities at the nuclei, V2CrGeF20 (S492), 24 atoms, 500 eV, 4×4×2 k-points: 0.13 min on 16 virtual CPU cores (Intel(R) Xeon(R) Processor)
Our DFT code, HSE06, densities at the nuclei, V2CrGeF20 (S492), 24 atoms, 500 eV, 4×4×2 k-points: 1.9 min on 16 virtual CPU cores (Intel(R) Xeon(R) Processor)
Our DFT code, r²SCAN, densities at the nuclei, GeF4, 5 atoms, 500 eV, 5×5×5 k-points: 0.02 min on 16 virtual CPU cores (Intel(R) Xeon(R) Processor)
Our DFT code, HSE06, densities at the nuclei, GeF4, 5 atoms, 500 eV, 5×5×5 k-points: 0.08 min on 16 virtual CPU cores (Intel(R) Xeon(R) Processor)
```

Further known sources of error: the PAW files or their frozen cores.

## Core-level photoemission of V2CrGeF20, polymorph S492

A core electron's binding energy is the cost of taking it out, and has two parts. The first is the depth of its level in the ground state, which follows the electrostatic potential at the atom. The second is the energy that the other electrons gain as they screen the hole. The second's change between crystals can outweigh the first's, so both are calculated. What the hole adds to the depth is E(hole) − E(ground) + the level in that supercell + the images' correction, or in a metal less the Fermi level in place of that correction. Softer PAW files move the zero of all levels, so a supercell's level differs from that in the crystal's own cell.

The depths come from the crystal's own cell, in r²SCAN at a cutoff of 500 eV, on the structure that r²SCAN+rVV10 relaxed. They are repeated in LAK, a meta-GGA of another design, for an error bar. A level includes exchange and correlation, and feels the potential over its own shell, so its shifts differ from shell to shell, and from those of the electrostatic potential at the core. The holes are made one at a time in supercells, in the same functional at 450 eV with the atoms held, and with softer PAW files for the atoms that only screen. They are made on sites that are picked to differ in depth and in neighbours, and each other site takes the screening of the one that is most like it in both.

Every energy with a hole holds a constant of that atom's PAW file, so the sums below aren't binding energies, and only their differences between crystals or sites have meaning. Each crystal's energies are counted from its own valence top, or from its Fermi level if it has no gap. A spectrometer counts from the Fermi level, whose place in a gap depends on the sample, so a measurement would shift all of one insulator's lines together, and their spacings are the safer test. Spin–orbit partners, multiplets and satellites aren't calculated.

Polymorph S492 has the space group P-1 and 24 atoms in its cell.

Spins in CrF5 are parallel (ferromagnetic), as relaxed, which need not be the lowest order. No phase here has a Hubbard U.

For reference, VF5, CrF5, GeF4 and F2 are relaxed in the same way and put through the same calculation. They made up the lowest mixture of competing phases at 0 K in the learned potential of the structure search. DFT may favour another mixture, so a sample that split could hold other phases, with other spectra.

### V2CrGeF20, polymorph S492

Within 0.02 Å its space group is P-1, and its cell of 24 atoms has these vectors in Å, which fix x, y and z: a₁ = (4.8057, 0.0061, 0.0060); a₂ = (-0.0805, 5.2181, -0.0055); a₃ = (-0.1909, -1.8551, 11.5584). Each atom's number in VASP's tables for this cell (a supercell has its own), its site and its fractional coordinates are:

(This output is printed above, under “Field gradients at the nuclei of V2CrGeF20, polymorph S492”.)

(This table is printed above, under “NMR shieldings of V2CrGeF20, polymorph S492”.)

The ground state in r²SCAN, on a 5×5×2 mesh, where the highest filled level is at -1.8936 and the lowest empty one at -0.6656 eV. Its core levels, by atom, are:

```
       N       E                     dE             d eps       ncg     rms          rms(c)
DAV:  21    -0.187746668027E+03    0.25468E-05   -0.35071E-06  3792   0.423E-02
   1 F= -.18774667E+03 E0= -.18774667E+03  d E =-.107539E-19

the core state eigenenergies are
   1-  1s   -669.0713
   2-  1s   -669.0713
   3-  1s   -669.1464
   4-  1s   -669.1464
   5-  1s   -667.8478
   6-  1s   -667.8478
   7-  1s   -669.8417
   8-  1s   -669.8417
   9-  1s   -669.8345
  10-  1s   -669.8345
  11-  1s   -669.8489
  12-  1s   -669.8489
  13-  1s   -669.3910
  14-  1s   -669.3910
  15-  1s   -669.9536
  16-  1s   -669.9536
  17-  1s   -669.2585
  18-  1s   -669.2585
  19-  1s   -670.0183
  20-  1s   -670.0183
  21-  1s  -5408.9069  2s   -615.4074  2p   -516.5438
  22-  1s  -5408.9069  2s   -615.4074  2p   -516.5438
  23-  1s  -5932.7220  2s   -686.6794  2p   -580.8842
  24-  1s -11023.6558  2s  -1388.8126  2p  -1217.0833  3s   -172.8391  3p   -119.1858
       3d    -30.7248
```

The ground state in LAK, on a 5×5×2 mesh, where the highest filled level is at -1.8724 and the lowest empty one at -0.6047 eV. Its core levels, by atom, are:

```
       N       E                     dE             d eps       ncg     rms          rms(c)
DAV:  19    -0.875519150984E+02    0.11702E-05   -0.30336E-06  3744   0.311E-02
   1 F= -.87551915E+02 E0= -.87551915E+02  d E =-.199878E-22

the core state eigenenergies are
   1-  1s   -669.9883
   2-  1s   -669.9883
   3-  1s   -670.0619
   4-  1s   -670.0619
   5-  1s   -668.7838
   6-  1s   -668.7838
   7-  1s   -670.7794
   8-  1s   -670.7794
   9-  1s   -670.7705
  10-  1s   -670.7705
  11-  1s   -670.7831
  12-  1s   -670.7831
  13-  1s   -670.3125
  14-  1s   -670.3125
  15-  1s   -670.8895
  16-  1s   -670.8895
  17-  1s   -670.1800
  18-  1s   -670.1800
  19-  1s   -670.9534
  20-  1s   -670.9534
  21-  1s  -5417.8183  2s   -619.5854  2p   -521.1621
  22-  1s  -5417.8183  2s   -619.5854  2p   -521.1621
  23-  1s  -5942.2090  2s   -691.1145  2p   -585.8387
  24-  1s -11036.8804  2s  -1395.5049  2p  -1224.5280  3s   -176.1614  3p   -122.1639
       3d    -32.7799
```

A level's depth is the highest filled level less its own energy:

| Site | Shell | Depth in r²SCAN (eV) | Depth in LAK (eV) |
| --- | --- | --- | --- |
| F1 | 1s | 667.178 | 668.116 |
| F2 | 1s | 667.253 | 668.190 |
| F3 | 1s | 665.954 | 666.911 |
| F4 | 1s | 667.948 | 668.907 |
| F5 | 1s | 667.941 | 668.898 |
| F6 | 1s | 667.955 | 668.911 |
| F7 | 1s | 667.497 | 668.440 |
| F8 | 1s | 668.060 | 669.017 |
| F9 | 1s | 667.365 | 668.308 |
| F10 | 1s | 668.125 | 669.081 |
| V1 | 2p | 514.650 | 519.290 |
| Cr1 | 2p | 578.991 | 583.966 |
| Ge1 | 3d | 28.831 | 30.907 |

Its holes are made in a supercell of 96 atoms, in which a hole's images lie at least 10.4 Å away. The electron leaves the cell, whose charge a uniform background cancels.

The charge's images are screened by the electrons' permittivity, which r²SCAN gives, for independent particles and at zero frequency, as:

```
  frequency dependent      REAL DIELECTRIC FUNCTION (independent particle, no local field effects) density-density
     E(ev)        X           Y           Z          XY          YZ          ZX
  --------------------------------------------------------------------------------------------------------------
    0.000000    3.827121    3.972666    3.799301   -0.118389   -0.164184    0.028640
```

With it, Ewald's sum for a point charge in this supercell gives 0.504 eV, which the images have taken off the hole's energy and is added back.

A hole in F1's 1s shell, on a 3×3×2 mesh. The settings with the hole are below, and then the last cycles without it and with it.

```
ENCUT = 450
LREAL = Auto
NBANDS = 371
ISMEAR = 0
SIGMA = 0.03
METAGGA = R2SCAN
ICORELEVEL = 2
CLNT = 1
CLN = 1
CLL = 0
CLZ = 1
NELECT = 712.0

       N       E                     dE             d eps       ncg     rms          rms(c)
DAV:  20    -0.722122938134E+03    0.61323E-03   -0.26311E-03  9424   0.172E-01    0.258E-01
DAV:  21    -0.722122857404E+03    0.80730E-04   -0.50544E-04  6904   0.603E-02
   1 F= -.72212286E+03 E0= -.72212286E+03  d E =-.119827E-25
the core state eigenenergies are
   1-  1s   -670.3670

       N       E                     dE             d eps       ncg     rms          rms(c)
DAV:  17    -0.897580992382E+03    0.16808E-03   -0.12820E-03  8984   0.135E-01    0.738E-02
DAV:  18    -0.897580960746E+03    0.31636E-04   -0.50385E-04  6272   0.721E-02
   1 F= -.89758096E+03 E0= -.89758096E+03  d E =-.727091E-31
```

VASP's list of core levels for the supercell without the hole has it at -670.3670 eV. So the hole adds (-897.581) − (-722.123) + (-670.367) + 0.504 = -845.321 eV to the level's depth.

A hole in F3's 1s shell, on a 3×3×2 mesh. The settings with the hole are below, and then the last cycles without it and with it.

```
ENCUT = 450
LREAL = Auto
NBANDS = 371
ISMEAR = 0
SIGMA = 0.03
METAGGA = R2SCAN
ICORELEVEL = 2
CLNT = 1
CLN = 1
CLL = 0
CLZ = 1
NELECT = 712.0

       N       E                     dE             d eps       ncg     rms          rms(c)
DAV:  18    -0.722155481612E+03    0.26053E-03   -0.18080E-04  4616   0.596E-02    0.156E-01
DAV:  19    -0.722155409264E+03    0.72348E-04   -0.20948E-04  4752   0.386E-02
   1 F= -.72215541E+03 E0= -.72215541E+03  d E =-.239017E-27
the core state eigenenergies are
   1-  1s   -669.1542

       N       E                     dE             d eps       ncg     rms          rms(c)
DAV:  17    -0.898598000716E+03    0.20473E-03   -0.11067E-03  8328   0.129E-01    0.505E-02
DAV:  18    -0.898598020591E+03   -0.19874E-04   -0.43012E-04  5424   0.541E-02
   1 F= -.89859802E+03 E0= -.89859802E+03  d E =-.103544E-32
```

VASP's list of core levels for the supercell without the hole has it at -669.1542 eV. So the hole adds (-898.598) − (-722.155) + (-669.154) + 0.504 = -845.093 eV to the level's depth.

The hole in F5 gave nothing, since it ran out of time.

A hole in F9's 1s shell, on a 3×3×2 mesh. The settings with the hole are below, and then the last cycles without it and with it.

```
ENCUT = 450
LREAL = Auto
NBANDS = 371
ISMEAR = 0
SIGMA = 0.03
METAGGA = R2SCAN
ICORELEVEL = 2
CLNT = 1
CLN = 1
CLL = 0
CLZ = 1
NELECT = 712.0

       N       E                     dE             d eps       ncg     rms          rms(c)
DAV:  31    -0.722145252839E+03    0.15418E-03   -0.59500E-04  6840   0.117E-01    0.914E-02
DAV:  32    -0.722145257646E+03   -0.48063E-05   -0.34591E-04  5248   0.566E-02
   1 F= -.72214526E+03 E0= -.72214526E+03  d E =-.829718E-20
the core state eigenenergies are
   1-  1s   -670.5554

       N       E                     dE             d eps       ncg     rms          rms(c)
DAV:  16    -0.898289052441E+03    0.29268E-03   -0.13638E-03  8144   0.138E-01    0.119E+00
DAV:  17    -0.898289041222E+03    0.11219E-04   -0.56259E-04  6936   0.871E-02
   1 F= -.89828904E+03 E0= -.89828904E+03  d E =-.248692E-26
```

VASP's list of core levels for the supercell without the hole has it at -670.5554 eV. So the hole adds (-898.289) − (-722.145) + (-670.555) + 0.504 = -846.195 eV to the level's depth.

A hole in F10's 1s shell, on a 3×3×2 mesh. The settings with the hole are below, and then the last cycles without it and with it.

```
ENCUT = 450
LREAL = Auto
NBANDS = 371
ISMEAR = 0
SIGMA = 0.03
METAGGA = R2SCAN
ICORELEVEL = 2
CLNT = 1
CLN = 1
CLL = 0
CLZ = 1
NELECT = 712.0

       N       E                     dE             d eps       ncg     rms          rms(c)
DAV:  22    -0.722152379044E+03   -0.10093E-03   -0.13566E-03  7280   0.722E-02    0.176E-01
DAV:  23    -0.722152371720E+03    0.73240E-05   -0.68042E-05  4044   0.290E-02
   1 F= -.72215237E+03 E0= -.72215237E+03  d E =-.514781E-24
the core state eigenenergies are
   1-  1s   -671.3124

       N       E                     dE             d eps       ncg     rms          rms(c)
DAV:   4    -0.897588415661E+03    0.33161E-04   -0.84844E-05  4304   0.262E-02    0.123E-01
DAV:   5    -0.897588330106E+03    0.85555E-04   -0.10516E-04  4696   0.274E-02
   1 F= -.89758833E+03 E0= -.89758833E+03  d E =-.542753E-13
```

VASP's list of core levels for the supercell without the hole has it at -671.3124 eV. So the hole adds (-897.588) − (-722.152) + (-671.312) + 0.504 = -846.244 eV to the level's depth.

A hole in V1's 2p shell, on a 3×3×2 mesh. The settings with the hole are below, and then the last cycles without it and with it.

```
ENCUT = 450
LREAL = Auto
NBANDS = 372
ISMEAR = 0
SIGMA = 0.03
NELECT = 714.0
METAGGA = R2SCAN
ICORELEVEL = 2
CLNT = 2
CLN = 2
CLL = 1
CLZ = 1

       N       E                     dE             d eps       ncg     rms          rms(c)
DAV:  29    -0.724469862108E+03    0.16593E-03   -0.16262E-04  4592   0.113E-01    0.408E-02
DAV:  30    -0.724469857342E+03    0.47667E-05   -0.82136E-04  8916   0.104E-01
   1 F= -.72446986E+03 E0= -.72446986E+03  d E =-.215446E-12
the core state eigenenergies are
  81-  1s  -5409.8146  2s   -616.3303  2p   -517.4641

       N       E                     dE             d eps       ncg     rms          rms(c)
DAV:  55    -0.100681029301E+04    0.87301E-03   -0.73042E-04  7684   0.777E-02    0.124E+00
DAV:  56    -0.100681026188E+04    0.31130E-04   -0.71407E-05  4036   0.401E-02
   1 F= -.10068103E+04 E0= -.10068101E+04  d E =-.375596E-03
```

VASP's list of core levels for the supercell without the hole has it at -517.4641 eV. So the hole adds (-1006.810) − (-724.470) + (-517.464) + 0.504 = -799.300 eV to the level's depth.

The hole in Cr1 gave nothing, since the electrons didn't settle.

A hole in Ge1's 3d shell, on a 3×3×2 mesh. The settings with the hole are below, and then the last cycles without it and with it.

```
ENCUT = 450
LREAL = Auto
NBANDS = 371
ISMEAR = 0
SIGMA = 0.03
METAGGA = R2SCAN
ICORELEVEL = 2
CLNT = 4
CLN = 3
CLL = 2
CLZ = 1
NELECT = 712.0

       N       E                     dE             d eps       ncg     rms          rms(c)
DAV:  40    -0.722133951555E+03   -0.10266E-04   -0.28755E-03  9272   0.198E-01    0.167E-01
DAV:  41    -0.722134033434E+03   -0.81879E-04   -0.70790E-04  7344   0.678E-02
   1 F= -.72213403E+03 E0= -.72213403E+03  d E =-.160542E-14
the core state eigenenergies are
  93-  1s -11024.6764  2s  -1389.8372  2p  -1218.1074  3s   -173.8717  3p   -120.2188
       3d    -31.7599

       N       E                     dE             d eps       ncg     rms          rms(c)
DAV:  17    -0.733089905401E+03    0.46022E-04   -0.11167E-03  8460   0.811E-02    0.523E-02
DAV:  18    -0.733089890499E+03    0.14903E-04   -0.11715E-04  3912   0.305E-02
   1 F= -.73308989E+03 E0= -.73308989E+03  d E =-.420864E-36
```

VASP's list of core levels for the supercell without the hole has it at -31.7599 eV. So the hole adds (-733.090) − (-722.134) + (-31.760) + 0.504 = -42.212 eV to the level's depth.

| Site | Depth (eV) | Hole taken from | What it adds (eV) | Sum (eV) |
| --- | --- | --- | --- | --- |
| F1 | 667.178 | F1 | -845.321 | -178.143 |
| F2 | 667.253 | F1 | -845.321 | -178.068 |
| F3 | 665.954 | F3 | -845.093 | -179.138 |
| F4 | 667.948 | F10 | -846.244 | -178.296 |
| F5 | 667.941 | F10 | -846.244 | -178.303 |
| F6 | 667.955 | F10 | -846.244 | -178.289 |
| F7 | 667.497 | F9 | -846.195 | -178.698 |
| F8 | 668.060 | F10 | -846.244 | -178.184 |
| F9 | 667.365 | F9 | -846.195 | -178.830 |
| F10 | 668.125 | F10 | -846.244 | -178.119 |
| V1 | 514.650 | V1 | -799.300 | -284.650 |
| Ge1 | 28.831 | Ge1 | -42.212 | -13.380 |

### VF5, a competing phase

Within 0.02 Å its space group is Pnma, and its cell of 48 atoms has these vectors in Å, which fix x, y and z: a₁ = (0.0000, -5.3641, 0.0000); a₂ = (-7.3285, 0.0000, 0.0000); a₃ = (0.0000, 0.0000, -15.7662). Each atom's number in VASP's tables for this cell (a supercell has its own), its site and its fractional coordinates are:

(This output is printed above, under “NMR shieldings of V2CrGeF20, polymorph S492”.)

(This table is printed above, under “NMR shieldings of V2CrGeF20, polymorph S492”.)

The ground state in r²SCAN, on a 5×3×2 mesh, where the highest filled level is at -2.8176 and the lowest empty one at 0.4445 eV. Its core levels, by atom, are:

```
       N       E                     dE             d eps       ncg     rms          rms(c)
DAV:  11    -0.393624061241E+03    0.57927E-05   -0.16369E-05  3240   0.340E-02
   1 F= -.39362406E+03 E0= -.39362406E+03  d E =-.543167E-22

the core state eigenenergies are
   1-  1s   -670.1688
   2-  1s   -670.1688
   3-  1s   -670.1688
   4-  1s   -670.1688
   5-  1s   -670.1688
   6-  1s   -670.1688
   7-  1s   -670.1688
   8-  1s   -670.1688
   9-  1s   -669.5558
  10-  1s   -669.5558
  11-  1s   -669.5558
  12-  1s   -669.5558
  13-  1s   -669.5641
  14-  1s   -669.5641
  15-  1s   -669.5641
  16-  1s   -669.5641
  17-  1s   -670.1252
  18-  1s   -670.1252
  19-  1s   -670.1252
  20-  1s   -670.1252
  21-  1s   -670.1252
  22-  1s   -670.1252
  23-  1s   -670.1252
  24-  1s   -670.1252
  25-  1s   -669.1980
  26-  1s   -669.1980
  27-  1s   -669.1980
  28-  1s   -669.1980
  29-  1s   -669.1980
  30-  1s   -669.1980
  31-  1s   -669.1980
  32-  1s   -669.1980
  33-  1s   -669.6017
  34-  1s   -669.6017
  35-  1s   -669.6017
  36-  1s   -669.6017
  37-  1s   -669.5957
  38-  1s   -669.5957
  39-  1s   -669.5957
  40-  1s   -669.5957
  41-  1s  -5409.1580  2s   -615.6690  2p   -516.8047
  42-  1s  -5409.1580  2s   -615.6690  2p   -516.8047
  43-  1s  -5409.1580  2s   -615.6690  2p   -516.8047
  44-  1s  -5409.1580  2s   -615.6690  2p   -516.8047
  45-  1s  -5409.1413  2s   -615.6627  2p   -516.7975
  46-  1s  -5409.1413  2s   -615.6627  2p   -516.7975
  47-  1s  -5409.1413  2s   -615.6627  2p   -516.7975
  48-  1s  -5409.1413  2s   -615.6627  2p   -516.7975
```

The ground state in LAK, on a 5×3×2 mesh, where the highest filled level is at -2.8092 and the lowest empty one at 0.5454 eV. Its core levels, by atom, are:

```
       N       E                     dE             d eps       ncg     rms          rms(c)
DAV:  10    -0.222724478778E+03    0.38385E-05   -0.33633E-05  4560   0.420E-02
   1 F= -.22272448E+03 E0= -.22272448E+03  d E =-.224891E-41

the core state eigenenergies are
   1-  1s   -671.1106
   2-  1s   -671.1106
   3-  1s   -671.1106
   4-  1s   -671.1106
   5-  1s   -671.1106
   6-  1s   -671.1106
   7-  1s   -671.1106
   8-  1s   -671.1106
   9-  1s   -670.4996
  10-  1s   -670.4996
  11-  1s   -670.4996
  12-  1s   -670.4996
  13-  1s   -670.5032
  14-  1s   -670.5032
  15-  1s   -670.5032
  16-  1s   -670.5032
  17-  1s   -671.0750
  18-  1s   -671.0750
  19-  1s   -671.0750
  20-  1s   -671.0750
  21-  1s   -671.0750
  22-  1s   -671.0750
  23-  1s   -671.0750
  24-  1s   -671.0750
  25-  1s   -670.1338
  26-  1s   -670.1338
  27-  1s   -670.1338
  28-  1s   -670.1338
  29-  1s   -670.1338
  30-  1s   -670.1338
  31-  1s   -670.1338
  32-  1s   -670.1338
  33-  1s   -670.5337
  34-  1s   -670.5337
  35-  1s   -670.5337
  36-  1s   -670.5337
  37-  1s   -670.5343
  38-  1s   -670.5343
  39-  1s   -670.5343
  40-  1s   -670.5343
  41-  1s  -5418.0835  2s   -619.8594  2p   -521.4357
  42-  1s  -5418.0835  2s   -619.8594  2p   -521.4357
  43-  1s  -5418.0835  2s   -619.8594  2p   -521.4357
  44-  1s  -5418.0835  2s   -619.8594  2p   -521.4357
  45-  1s  -5418.0755  2s   -619.8602  2p   -521.4358
  46-  1s  -5418.0755  2s   -619.8602  2p   -521.4358
  47-  1s  -5418.0755  2s   -619.8602  2p   -521.4358
  48-  1s  -5418.0755  2s   -619.8602  2p   -521.4358
```

A level's depth is the highest filled level less its own energy:

| Site | Shell | Depth in r²SCAN (eV) | Depth in LAK (eV) |
| --- | --- | --- | --- |
| F1 | 1s | 667.351 | 668.301 |
| F2 | 1s | 666.738 | 667.690 |
| F3 | 1s | 666.747 | 667.694 |
| F4 | 1s | 667.308 | 668.266 |
| F5 | 1s | 666.380 | 667.325 |
| F6 | 1s | 666.784 | 667.724 |
| F7 | 1s | 666.778 | 667.725 |
| V1 | 2p | 513.987 | 518.626 |
| V2 | 2p | 513.980 | 518.627 |

Its holes are made in a supercell of 96 atoms, in which a hole's images lie at least 9.1 Å away. The electron leaves the cell, whose charge a uniform background cancels.

The charge's images are screened by the electrons' permittivity, which r²SCAN gives, for independent particles and at zero frequency, as:

```
  frequency dependent      REAL DIELECTRIC FUNCTION (independent particle, no local field effects) density-density
     E(ev)        X           Y           Z          XY          YZ          ZX
  --------------------------------------------------------------------------------------------------------------
    0.000000    3.342812    3.432971    3.746261   -0.000000    0.000000    0.000000
```

With it, Ewald's sum for a point charge in this supercell gives 0.488 eV, which the images have taken off the hole's energy and is added back.

A hole in F1's 1s shell, on a 2×2×1 mesh. The settings with the hole are below, and then the last cycles without it and with it.

```
ENCUT = 450
LREAL = Auto
NBANDS = 383
ISMEAR = 0
SIGMA = 0.03
METAGGA = R2SCAN
ICORELEVEL = 2
CLNT = 1
CLN = 1
CLL = 0
CLZ = 1
NELECT = 736.0

       N       E                     dE             d eps       ncg     rms          rms(c)
DAV:  10    -0.747607560260E+03    0.11283E-03   -0.41731E-04  2576   0.748E-02    0.783E-02
DAV:  11    -0.747607578204E+03   -0.17944E-04   -0.54239E-04  2857   0.618E-02
   1 F= -.74760758E+03 E0= -.74760758E+03  d E =-.297602E-31
the core state eigenenergies are
   1-  1s   -671.7184

       N       E                     dE             d eps       ncg     rms          rms(c)
DAV:  19    -0.922455706161E+03    0.18689E-03   -0.11041E-03  3736   0.116E-01    0.718E-02
DAV:  20    -0.922455632808E+03    0.73353E-04   -0.58833E-04  2712   0.697E-02
   1 F= -.92245563E+03 E0= -.92245563E+03  d E =-.827182E-11
```

VASP's list of core levels for the supercell without the hole has it at -671.7184 eV. So the hole adds (-922.456) − (-747.608) + (-671.718) + 0.488 = -846.078 eV to the level's depth.

A hole in F5's 1s shell, on a 2×2×1 mesh. The settings with the hole are below, and then the last cycles without it and with it.

```
ENCUT = 450
LREAL = Auto
NBANDS = 383
ISMEAR = 0
SIGMA = 0.03
METAGGA = R2SCAN
ICORELEVEL = 2
CLNT = 1
CLN = 1
CLL = 0
CLZ = 1
NELECT = 736.0

       N       E                     dE             d eps       ncg     rms          rms(c)
DAV:   9    -0.747574810878E+03    0.11367E-03   -0.13493E-03  3570   0.104E-01    0.101E-01
DAV:  10    -0.747574719238E+03    0.91640E-04   -0.20034E-04  1808   0.587E-02
   1 F= -.74757472E+03 E0= -.74757472E+03  d E =-.989082E-31
the core state eigenenergies are
   1-  1s   -670.7467

       N       E                     dE             d eps       ncg     rms          rms(c)
DAV:  19    -0.922806661168E+03    0.14079E-03   -0.64142E-04  3008   0.900E-02    0.452E-02
DAV:  20    -0.922806597721E+03    0.63447E-04   -0.18616E-04  1848   0.544E-02
   1 F= -.92280660E+03 E0= -.92280660E+03  d E =-.871049E-13
```

VASP's list of core levels for the supercell without the hole has it at -670.7467 eV. So the hole adds (-922.807) − (-747.575) + (-670.747) + 0.488 = -845.490 eV to the level's depth.

A hole in F7's 1s shell, on a 2×2×1 mesh. The settings with the hole are below, and then the last cycles without it and with it.

```
ENCUT = 450
LREAL = Auto
NBANDS = 383
ISMEAR = 0
SIGMA = 0.03
METAGGA = R2SCAN
ICORELEVEL = 2
CLNT = 1
CLN = 1
CLL = 0
CLZ = 1
NELECT = 736.0

       N       E                     dE             d eps       ncg     rms          rms(c)
DAV:   9    -0.747619322758E+03    0.15444E-03   -0.16130E-03  3672   0.108E-01    0.115E-01
DAV:  10    -0.747619227524E+03    0.95234E-04   -0.26146E-04  2200   0.686E-02
   1 F= -.74761923E+03 E0= -.74761923E+03  d E =-.147281E-29
the core state eigenenergies are
   1-  1s   -671.1451

       N       E                     dE             d eps       ncg     rms          rms(c)
DAV:  22    -0.923041329032E+03    0.19243E-03   -0.42139E-04  2704   0.915E-02    0.362E-02
DAV:  23    -0.923041318417E+03    0.10616E-04   -0.32567E-04  2200   0.518E-02
   1 F= -.92304132E+03 E0= -.92304132E+03  d E =-.865813E-25
```

VASP's list of core levels for the supercell without the hole has it at -671.1451 eV. So the hole adds (-923.041) − (-747.619) + (-671.145) + 0.488 = -846.079 eV to the level's depth.

A hole in V2's 2p shell, on a 2×2×1 mesh. The settings with the hole are below, and then the last cycles without it and with it.

```
ENCUT = 450
LREAL = Auto
NBANDS = 384
ISMEAR = 0
SIGMA = 0.03
NELECT = 738.0
METAGGA = R2SCAN
ICORELEVEL = 2
CLNT = 2
CLN = 2
CLL = 1
CLZ = 1

       N       E                     dE             d eps       ncg     rms          rms(c)
DAV:   9    -0.749940192503E+03    0.11057E-03   -0.28704E-03  5016   0.158E-01    0.739E-02
DAV:  10    -0.749940169150E+03    0.23353E-04   -0.18270E-04  1704   0.531E-02
   1 F= -.74994017E+03 E0= -.74994017E+03  d E =-.706846E-12
the core state eigenenergies are
  81-  1s  -5410.3190  2s   -616.8561  2p   -517.9882

       N       E                     dE             d eps       ncg     rms          rms(c)
DAV:  33    -0.103152306981E+04   -0.39640E-02   -0.26111E-03  4424   0.156E-01    0.177E+00
DAV:  34    -0.103152300472E+04    0.65087E-04   -0.15537E-04  1936   0.387E-02
   1 F= -.10315230E+04 E0= -.10315227E+04  d E =-.573563E-03
```

VASP's list of core levels for the supercell without the hole has it at -517.9882 eV. So the hole adds (-1031.523) − (-749.940) + (-517.988) + 0.488 = -799.082 eV to the level's depth.

| Site | Depth (eV) | Hole taken from | What it adds (eV) | Sum (eV) |
| --- | --- | --- | --- | --- |
| F1 | 667.351 | F1 | -846.078 | -178.727 |
| F2 | 666.738 | F7 | -846.079 | -179.341 |
| F3 | 666.747 | F7 | -846.079 | -179.332 |
| F4 | 667.308 | F1 | -846.078 | -178.771 |
| F5 | 666.380 | F5 | -845.490 | -179.110 |
| F6 | 666.784 | F7 | -846.079 | -179.295 |
| F7 | 666.778 | F7 | -846.079 | -179.301 |
| V1 | 513.987 | V2 | -799.082 | -285.095 |
| V2 | 513.980 | V2 | -799.082 | -285.103 |

### CrF5, a competing phase

The ground state of this crystal's supercell of 48 atoms didn't settle.

### GeF4, a competing phase

Within 0.02 Å its space group is I-43m, and its cell of 5 atoms has these vectors in Å, which fix x, y and z: a₁ = (-2.6280, 2.6280, 2.6280); a₂ = (2.6280, -2.6280, 2.6280); a₃ = (2.6280, 2.6280, -2.6280). Each atom's number in VASP's tables for this cell (a supercell has its own), its site and its fractional coordinates are:

```
  1 F1    0.62711 0.62712 0.62712
  2 F1    0.00000 0.37288 0.00000
  3 F1    0.00000 0.00000 0.37288
  4 F1    0.37288 0.00000 0.00000
  5 Ge1   0.00000 0.00000 0.00000
```

| Site | Atoms in the cell | Neighbours (within 1.2 times either atom's nearest, as they are or scaled by covalent radii, with no atom but hydrogen between; a cation among anions lists only those) |
| --- | --- | --- |
| F1 | 4 | 1 Ge at 1.70 Å |
| Ge1 | 1 | 4 F at 1.70 Å |

The ground state in r²SCAN, on a 6×6×6 mesh, where the highest filled level is at -3.9711 and the lowest empty one at 2.2879 eV. Its core levels, by atom, are:

```
       N       E                     dE             d eps       ncg     rms          rms(c)
DAV:   7    -0.387273591673E+02    0.56898E-06   -0.63302E-07  1104   0.805E-03
   1 F= -.38727359E+02 E0= -.38727359E+02  d E =-.920676E-16

the core state eigenenergies are
   1-  1s   -670.3519
   2-  1s   -670.3519
   3-  1s   -670.3519
   4-  1s   -670.3519
   5-  1s -11024.6687  2s  -1389.9349  2p  -1218.1898  3s   -174.2081  3p   -120.5674
       3d    -32.1647
```

The ground state in LAK, on a 6×6×6 mesh, where the highest filled level is at -3.9586 and the lowest empty one at 2.3474 eV. Its core levels, by atom, are:

```
       N       E                     dE             d eps       ncg     rms          rms(c)
DAV:   7    -0.582503096572E+01    0.92199E-06   -0.30685E-06  1408   0.194E-02
   1 F= -.58250310E+01 E0= -.58250310E+01  d E =-.177123E-28

the core state eigenenergies are
   1-  1s   -671.3027
   2-  1s   -671.3027
   3-  1s   -671.3027
   4-  1s   -671.3027
   5-  1s -11037.8197  2s  -1396.5494  2p  -1225.5569  3s   -177.4587  3p   -123.4741
       3d    -34.1476
```

A level's depth is the highest filled level less its own energy:

| Site | Shell | Depth in r²SCAN (eV) | Depth in LAK (eV) |
| --- | --- | --- | --- |
| F1 | 1s | 666.381 | 667.344 |
| Ge1 | 3d | 28.194 | 30.189 |

Its holes are made in a supercell of 40 atoms, in which a hole's images lie at least 9.1 Å away. The electron leaves the cell, whose charge a uniform background cancels.

The charge's images are screened by the electrons' permittivity, which r²SCAN gives, for independent particles and at zero frequency, as:

```
  frequency dependent      REAL DIELECTRIC FUNCTION (independent particle, no local field effects) density-density
     E(ev)        X           Y           Z
  ------------------------------------------------
    0.000000    1.995503    1.995503    1.995503
```

Only the diagonal is shown and used.

With it, Ewald's sum for a point charge in this supercell gives 1.249 eV, which the images have taken off the hole's energy and is added back.

A hole in F1's 1s shell, on a 3×3×3 mesh. The settings with the hole are below, and then the last cycles without it and with it.

```
ENCUT = 450
LREAL = Auto
NBANDS = 136
ISMEAR = 0
SIGMA = 0.03
METAGGA = R2SCAN
ICORELEVEL = 2
CLNT = 1
CLN = 1
CLL = 0
CLZ = 1
NELECT = 256.0

       N       E                     dE             d eps       ncg     rms          rms(c)
DAV:   7    -0.308453919861E+03   -0.84070E-04   -0.16740E-05   840   0.264E-02    0.166E-02
DAV:   8    -0.308453888691E+03    0.31170E-04   -0.22418E-05   840   0.192E-02
   1 F= -.30845389E+03 E0= -.30845389E+03  d E =-.129686E-17
the core state eigenenergies are
   1-  1s   -671.1310

       N       E                     dE             d eps       ncg     rms          rms(c)
DAV:  15    -0.482880060746E+03    0.57958E-04   -0.83423E-05  1096   0.433E-02    0.762E-03
DAV:  16    -0.482880062970E+03   -0.22242E-05   -0.11255E-05   888   0.184E-02
   1 F= -.48288006E+03 E0= -.48288006E+03  d E =-.136424E-25
```

VASP's list of core levels for the supercell without the hole has it at -671.1310 eV. So the hole adds (-482.880) − (-308.454) + (-671.131) + 1.249 = -844.308 eV to the level's depth.

A hole in Ge1's 3d shell, on a 3×3×3 mesh. The settings with the hole are below, and then the last cycles without it and with it.

```
ENCUT = 450
LREAL = Auto
NBANDS = 136
ISMEAR = 0
SIGMA = 0.03
METAGGA = R2SCAN
ICORELEVEL = 2
CLNT = 2
CLN = 3
CLL = 2
CLZ = 1
NELECT = 256.0

       N       E                     dE             d eps       ncg     rms          rms(c)
DAV:   6    -0.308515975172E+03   -0.15574E-03   -0.32347E-04   888   0.536E-02    0.294E-02
DAV:   7    -0.308515973309E+03    0.18629E-05   -0.14112E-05   552   0.146E-02
   1 F= -.30851597E+03 E0= -.30851597E+03  d E =-.173654E-17
the core state eigenenergies are
  33-  1s -11025.2224  2s  -1390.4923  2p  -1218.7466  3s   -174.7730  3p   -121.1328
       3d    -32.7318

       N       E                     dE             d eps       ncg     rms          rms(c)
DAV:  11    -0.318255416399E+03   -0.23127E-03   -0.98250E-04  1152   0.128E-01    0.553E-02
DAV:  12    -0.318255446925E+03   -0.30526E-04   -0.13158E-04   792   0.466E-02
   1 F= -.31825545E+03 E0= -.31825545E+03  d E =-.968576E-16
```

VASP's list of core levels for the supercell without the hole has it at -32.7318 eV. So the hole adds (-318.255) − (-308.516) + (-32.732) + 1.249 = -41.222 eV to the level's depth.

| Site | Depth (eV) | Hole taken from | What it adds (eV) | Sum (eV) |
| --- | --- | --- | --- | --- |
| F1 | 666.381 | F1 | -844.308 | -177.927 |
| Ge1 | 28.194 | Ge1 | -41.222 | -13.029 |

### F2, a competing phase

Within 0.02 Å its space group is Cmce, and its cell of 4 atoms has these vectors in Å, which fix x, y and z: a₁ = (2.4402, -1.6627, 0.0000); a₂ = (2.4402, 1.6627, 0.0000); a₃ = (0.0000, 0.0000, 6.4004). Each atom's number in VASP's tables for this cell (a supercell has its own), its site and its fractional coordinates are:

```
  1 F1    0.39913 0.60087 0.59661
  2 F1    0.10087 0.89913 0.09661
  3 F1    0.89913 0.10087 0.90339
  4 F1    0.60087 0.39913 0.40339
```

| Site | Atoms in the cell | Neighbours (within 1.2 times either atom's nearest, as they are or scaled by covalent radii, with no atom but hydrogen between; a cation among anions lists only those) |
| --- | --- | --- |
| F1 | 4 | 1 F at 1.41 Å |

The ground state in r²SCAN, on a 8×8×4 mesh, where the highest filled level is at -4.1549 and the lowest empty one at -0.3442 eV. Its core levels, by atom, are:

```
       N       E                     dE             d eps       ncg     rms          rms(c)
DAV:  10    -0.125845048986E+02    0.17241E-06   -0.23938E-08  1653   0.319E-03
   1 F= -.12584505E+02 E0= -.12584505E+02  d E =-.209533E-31

the core state eigenenergies are
   1-  1s   -673.4296
   2-  1s   -673.4296
   3-  1s   -673.4296
   4-  1s   -673.4296
```

The ground state in LAK, on a 8×8×4 mesh, where the highest filled level is at -4.2570 and the lowest empty one at -0.2415 eV. Its core levels, by atom, are:

```
       N       E                     dE             d eps       ncg     rms          rms(c)
DAV:  10    -0.585123511950E+01    0.17726E-06   -0.12713E-09  1653   0.460E-04
   1 F= -.58512351E+01 E0= -.58512351E+01  d E =-.104247E-11

the core state eigenenergies are
   1-  1s   -674.5177
   2-  1s   -674.5177
   3-  1s   -674.5177
   4-  1s   -674.5177
```

A level's depth is the highest filled level less its own energy:

| Site | Shell | Depth in r²SCAN (eV) | Depth in LAK (eV) |
| --- | --- | --- | --- |
| F1 | 1s | 669.275 | 670.261 |

Its holes are made in a supercell of 40 atoms, in which a hole's images lie at least 8.5 Å away. The electron leaves the cell, whose charge a uniform background cancels.

The charge's images are screened by the electrons' permittivity, which r²SCAN gives, for independent particles and at zero frequency, as:

```
  frequency dependent      REAL DIELECTRIC FUNCTION (independent particle, no local field effects) density-density
     E(ev)        X           Y           Z          XY          YZ          ZX
  --------------------------------------------------------------------------------------------------------------
    0.000000    1.547956    1.983581    2.860600    0.000000    0.000000    0.000000
```

With it, Ewald's sum for a point charge in this supercell gives 1.239 eV, which the images have taken off the hole's energy and is added back.

The hole in F1 gave nothing, since the electrons didn't settle.

### Shifts

The mean of F's sums in VF5, weighted by atoms, is -179.048 eV. So F1's line lies at -178.143 − (-179.048) = +0.91 eV from it. The column without the hole is the same difference of the depths alone, and the error bar is how much that changes in LAK.

| Element | Reference | Mean of its sums (eV) |
| --- | --- | --- |
| F | VF5 | -179.048 |
| V | VF5 | -285.099 |
| Ge | GeF4 | -13.029 |

| Line | Phase | Site | Atoms | Reference | Shift (eV) | That shell's level, without the hole (eV) | Own hole |
| --- | --- | --- | --- | --- | --- | --- | --- |
| F 1s | S492 | F1 | 2 | VF5 | +0.91 ± 0.01 | +0.27 | yes |
| F 1s | S492 | F2 | 2 | VF5 | +0.98 ± 0.01 | +0.34 | no |
| F 1s | S492 | F3 | 2 | VF5 | -0.09 ± 0.01 | -0.96 | yes |
| F 1s | S492 | F4 | 2 | VF5 | +0.75 ± 0.01 | +1.04 | no |
| F 1s | S492 | F5 | 2 | VF5 | +0.75 ± 0.01 | +1.03 | no |
| F 1s | S492 | F6 | 2 | VF5 | +0.76 ± 0.01 | +1.04 | no |
| F 1s | S492 | F7 | 2 | VF5 | +0.35 ± 0.01 | +0.58 | no |
| F 1s | S492 | F8 | 2 | VF5 | +0.86 ± 0.01 | +1.15 | no |
| F 1s | S492 | F9 | 2 | VF5 | +0.22 ± 0.01 | +0.45 | yes |
| F 1s | S492 | F10 | 2 | VF5 | +0.93 ± 0.01 | +1.21 | yes |
| F 1s | VF5 | F1 | 8 | VF5 | +0.32 ± <0.01 | +0.44 | yes |
| F 1s | VF5 | F2 | 4 | VF5 | -0.29 ± <0.01 | -0.17 | no |
| F 1s | VF5 | F3 | 4 | VF5 | -0.28 ± <0.01 | -0.17 | no |
| F 1s | VF5 | F4 | 8 | VF5 | +0.28 ± 0.01 | +0.40 | no |
| F 1s | VF5 | F5 | 8 | VF5 | -0.06 ± 0.01 | -0.53 | yes |
| F 1s | VF5 | F6 | 4 | VF5 | -0.25 ± 0.01 | -0.13 | no |
| F 1s | VF5 | F7 | 4 | VF5 | -0.25 ± <0.01 | -0.13 | yes |
| F 1s | GeF4 | F1 | 4 | VF5 | +1.12 ± 0.01 | -0.53 | yes |
| V 2p | S492 | V1 | 2 | VF5 | +0.45 ± <0.01 | +0.67 | yes |
| V 2p | VF5 | V1 | 4 | VF5 | +0.00 ± <0.01 | +0.00 | no |
| V 2p | VF5 | V2 | 4 | VF5 | +0.00 ± <0.01 | +0.00 | yes |
| Ge 3d | S492 | Ge1 | 1 | GeF4 | -0.35 ± 0.08 | +0.64 | yes |

The spacing of two elements' lines needs no valence top, and no correction for images while both holes stay compact, so its change from a competing phase is the surer mark. Its error bar is how much the same change, taken from the depths alone, differs in LAK.

| Lines | Phase | Competing phase | Difference of the mean sums (eV) | The same in the competing phase (eV) | Change (eV) |
| --- | --- | --- | --- | --- | --- |
| V 2p − F 1s | S492 | VF5 | -106.243 | -106.051 | -0.19 ± <0.01 |
| Ge 3d − F 1s | S492 | GeF4 | 165.027 | 164.899 | +0.13 ± 0.09 |

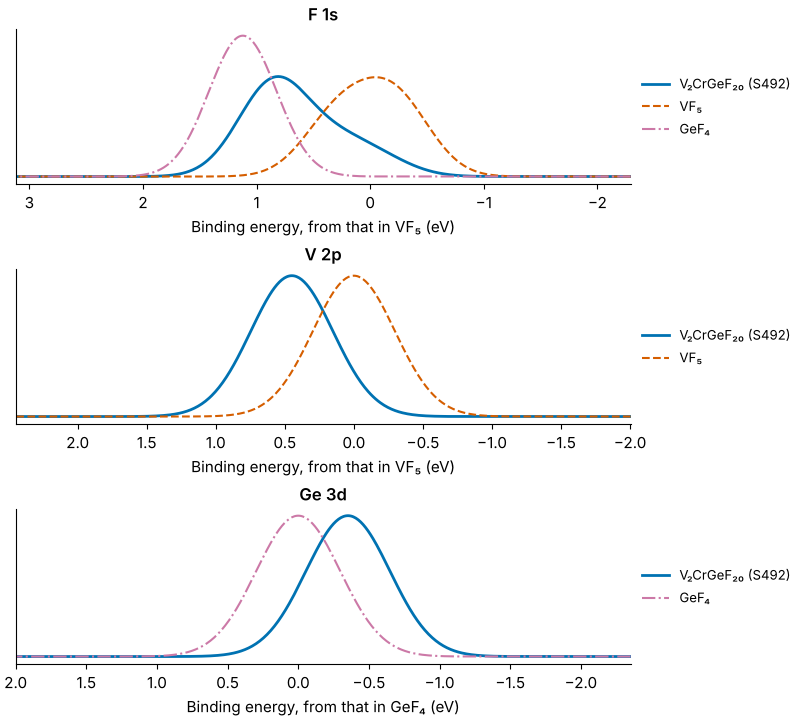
The core-level photoemission lines of V2CrGeF20 (S492) and of its competing phases, with a core hole, in r²SCAN. Each crystal's energies are counted from its own valence top, or Fermi level if it has no gap, so unless both are metals, an offset between two crystals' lines includes the difference between those zeros. Each panel's zero is the mean line of the phase that its axis names. Lines are drawn 0.7 eV wide, without spin–orbit partners or satellites.

In S492 the screening of F4, F5 and F6 is borrowed from a site whose closest neighbours are all of other elements, which can change the order of that element's lines.


Each is the whole time from the start to the converged result. Like runs can differ several times over from one machine to another.

```
```

## Valence photoemission of V2CrGeF20, polymorph S492

An X-ray ejects a valence electron from close to a nucleus, where its orbital is much as in the free atom. So the spectrum is the density of filled states, with each element's s, p, d and f parts weighted by that atomic shell's cross-section: I(E) = Σ (σ/s) × D(E), with s the share that is explained below. The weights fall at different rates as the photons harden, so two photon energies tell the orbitals apart.

The states are from r²SCAN, at a cutoff of 500 eV, on the structure that r²SCAN+rVV10 relaxed, and are repeated in LAK, a meta-GGA of another design, for an error bar. Their energies are Kohn–Sham levels, which put localised bands at too small a binding energy. Spin–orbit splitting, satellites, lifetimes and the angle of emission are left out. Spectra are broadened to 0.6 eV at half height.

A cross-section is for a whole electron, while D(E) counts only the part of each state that lies inside the atoms' spheres. So each cross-section is divided by the share of the free atom's orbital that lies inside the same sphere. That is rough where the share is small, as for a cation's empty outer shells.

Nothing bound by more than 34 eV is shown.

Polymorph S492 has the space group P-1 and 24 atoms in its cell.

Spins in CrF5 are parallel (ferromagnetic), as relaxed, which need not be the lowest order. No phase here has a Hubbard U.

For reference, VF5, CrF5, GeF4 and F2 are relaxed in the same way and put through the same calculation. They made up the lowest mixture of competing phases at 0 K in the learned potential of the structure search. DFT may favour another mixture, so a sample that split could hold other phases, with other spectra.

The cross-sections are calculated for free atoms in their ground configurations, in the Hartree–Fock–Slater model, without relativity. For each electron of a shell l they are σ = (4π²αω/3)[l R(l − 1)² + (l + 1) R(l + 1)²]/(2l + 1), with R the radial dipole integral to the continuum. Each orbital is given the cross-section of the element's outermost shell of that kind. Where the filled s or p shell beneath is in the valence too, states within 6 eV of that deep band's peak are given the deep shell's cross-section instead. A d or f part with no such shell in the valence is mostly the neighbours' tails, and gets no weight.

| Shell | Level in the free atom (eV) | Barns per electron at 1.5 keV | Barns per electron at 6 keV | Radius set for the sphere (Å) | Share inside it |
| --- | --- | --- | --- | --- | --- |
| F 2s | -35.9 | 1400 | 29.8 | 0.85 | 0.908 |
| F 2p | -17.0 | 126 | 0.679 | 0.85 | 0.846 |
| V 4s | -6.6 | 262 | 11.9 | 1.45 | 0.361 |
| V 4p | -3.5 | 66.4 | 1 | 1.45 | 0.122 |
| V 3d | -9.8 | 137 | 0.454 | 1.45 | 0.957 |
| Cr 4s | -5.9 | 211 | 9.93 | 1.39 | 0.279 |
| Cr 4p | -3.2 | 46.3 | 0.737 | 1.39 | 0.0743 |
| Cr 3d | -6.5 | 173 | 0.605 | 1.39 | 0.927 |
| Ge 4s | -14.4 | 744 | 42.5 | 1.2 | 0.66 |
| Ge 4p | -6.4 | 382 | 9.03 | 1.2 | 0.387 |
| Ge 3d | -39.4 | 1880 | 9.91 | 1.2 | 0.997 |

### V2CrGeF20, polymorph S492

In r²SCAN, on a 6×5×3 mesh, the highest filled level is at -1.9543 eV. The settings and the last cycles are below, and then, as a sample of VASP's projections, those of the highest filled band at the first k-point. The atoms are 20 F, 2 V, 1 Cr, 1 Ge, in that order.

```
ENCUT = 500
ISMEAR = 0
SIGMA = 0.03
METAGGA = R2SCAN
LORBIT = 1
RWIGS = 0.85 1.45 1.39 1.2

       N       E                     dE             d eps       ncg     rms          rms(c)
DAV:  18    -0.187789553981E+03    0.24399E-04   -0.20709E-05  6728   0.144E-01    0.129E-02
DAV:  19    -0.187789555533E+03   -0.15522E-05   -0.10549E-04 10736   0.845E-02
   1 F= -.18778956E+03 E0= -.18778956E+03  d E =-.294569E-11

band    97 # energy   -2.04643411 # occ.  2.00000000
ion      s     py     pz     px    dxy    dyz    dz2    dxz  x2-y2  fy3x2   fxyz   fyz2    fz3   fxz2   fzx2    fx3    tot
    1  0.000  0.044  0.005  0.000  0.000  0.000  0.000  0.000  0.000  0.000  0.000  0.000  0.000  0.000  0.000  0.000  0.050
    2  0.000  0.044  0.005  0.000  0.000  0.000  0.000  0.000  0.000  0.000  0.000  0.000  0.000  0.000  0.000  0.000  0.050
    3  0.000  0.022  0.000  0.004  0.000  0.000  0.000  0.000  0.000  0.000  0.000  0.000  0.000  0.000  0.000  0.000  0.027
    4  0.000  0.022  0.000  0.004  0.000  0.000  0.000  0.000  0.000  0.000  0.000  0.000  0.000  0.000  0.000  0.000  0.027
    5  0.000  0.013  0.075  0.205  0.000  0.000  0.000  0.000  0.000  0.000  0.000  0.000  0.000  0.000  0.000  0.000  0.294
    6  0.000  0.013  0.075  0.205  0.000  0.000  0.000  0.000  0.000  0.000  0.000  0.000  0.000  0.000  0.000  0.000  0.294
    7  0.000  0.000  0.000  0.000  0.000  0.000  0.000  0.000  0.000  0.000  0.000  0.000  0.000  0.000  0.000  0.000  0.000
    8  0.000  0.000  0.000  0.000  0.000  0.000  0.000  0.000  0.000  0.000  0.000  0.000  0.000  0.000  0.000  0.000  0.000
    9  0.000  0.000  0.000  0.000  0.000  0.000  0.000  0.000  0.000  0.000  0.000  0.000  0.000  0.000  0.000  0.000  0.000
   10  0.000  0.000  0.000  0.000  0.000  0.000  0.000  0.000  0.000  0.000  0.000  0.000  0.000  0.000  0.000  0.000  0.000
   11  0.000  0.000  0.000  0.000  0.000  0.000  0.000  0.000  0.000  0.000  0.000  0.000  0.000  0.000  0.000  0.000  0.000
   12  0.000  0.000  0.000  0.000  0.000  0.000  0.000  0.000  0.000  0.000  0.000  0.000  0.000  0.000  0.000  0.000  0.000
   13  0.000  0.001  0.003  0.018  0.000  0.000  0.000  0.000  0.000  0.000  0.000  0.000  0.000  0.000  0.000  0.000  0.023
   14  0.000  0.001  0.003  0.018  0.000  0.000  0.000  0.000  0.000  0.000  0.000  0.000  0.000  0.000  0.000  0.000  0.023
   15  0.000  0.000  0.001  0.001  0.000  0.000  0.000  0.000  0.000  0.000  0.000  0.000  0.000  0.000  0.000  0.000  0.002
   16  0.000  0.000  0.001  0.001  0.000  0.000  0.000  0.000  0.000  0.000  0.000  0.000  0.000  0.000  0.000  0.000  0.002
   17  0.000  0.000  0.000  0.002  0.000  0.000  0.000  0.000  0.000  0.000  0.000  0.000  0.000  0.000  0.000  0.000  0.002
   18  0.000  0.000  0.000  0.002  0.000  0.000  0.000  0.000  0.000  0.000  0.000  0.000  0.000  0.000  0.000  0.000  0.002
   19  0.000  0.001  0.000  0.001  0.000  0.000  0.000  0.000  0.000  0.000  0.000  0.000  0.000  0.000  0.000  0.000  0.002
   20  0.000  0.001  0.000  0.001  0.000  0.000  0.000  0.000  0.000  0.000  0.000  0.000  0.000  0.000  0.000  0.000  0.002
   21  0.000  0.000  0.000  0.000  0.001  0.000  0.001  0.001  0.001  0.000  0.000  0.000  0.000  0.000  0.000  0.000  0.005
   22  0.000  0.000  0.000  0.000  0.001  0.000  0.001  0.001  0.001  0.000  0.000  0.000  0.000  0.000  0.000  0.000  0.005
   23  0.000  0.000  0.000  0.000  0.000  0.000  0.000  0.000  0.000  0.000  0.000  0.000  0.000  0.000  0.000  0.000  0.000
   24  0.000  0.000  0.000  0.000  0.004  0.001  0.001  0.000  0.001  0.000  0.000  0.000  0.000  0.000  0.000  0.000  0.007
tot    0.001  0.166  0.171  0.463  0.006  0.001  0.004  0.002  0.002  0.000  0.000  0.000  0.000  0.000  0.000  0.000  0.817
```

In LAK, on a 6×5×3 mesh, the highest filled level is at -1.9231 eV. The settings and the last cycles are below, and then, as a sample of VASP's projections, those of the highest filled band at the first k-point. The atoms are 20 F, 2 V, 1 Cr, 1 Ge, in that order.

```
ENCUT = 500
ISMEAR = 0
SIGMA = 0.03
METAGGA = LAK
LORBIT = 1
RWIGS = 0.85 1.45 1.39 1.2

       N       E                     dE             d eps       ncg     rms          rms(c)
DAV:  16    -0.877025855561E+02   -0.49429E-04   -0.30489E-04 18432   0.146E-01    0.168E-01
DAV:  17    -0.877025906485E+02   -0.50924E-05   -0.68398E-06  6464   0.362E-02
   1 F= -.87702591E+02 E0= -.87702591E+02  d E =-.229072E-16

band    97 # energy   -2.01732043 # occ.  2.00000000
ion      s     py     pz     px    dxy    dyz    dz2    dxz  x2-y2  fy3x2   fxyz   fyz2    fz3   fxz2   fzx2    fx3    tot
    1  0.000  0.042  0.005  0.000  0.000  0.000  0.000  0.000  0.000  0.000  0.000  0.000  0.000  0.000  0.000  0.000  0.048
    2  0.000  0.042  0.005  0.000  0.000  0.000  0.000  0.000  0.000  0.000  0.000  0.000  0.000  0.000  0.000  0.000  0.048
    3  0.000  0.022  0.000  0.005  0.000  0.000  0.000  0.000  0.000  0.000  0.000  0.000  0.000  0.000  0.000  0.000  0.027
    4  0.000  0.022  0.000  0.005  0.000  0.000  0.000  0.000  0.000  0.000  0.000  0.000  0.000  0.000  0.000  0.000  0.027
    5  0.000  0.013  0.072  0.209  0.000  0.000  0.000  0.000  0.000  0.000  0.000  0.000  0.000  0.000  0.000  0.000  0.294
    6  0.000  0.013  0.072  0.209  0.000  0.000  0.000  0.000  0.000  0.000  0.000  0.000  0.000  0.000  0.000  0.000  0.294
    7  0.000  0.000  0.000  0.000  0.000  0.000  0.000  0.000  0.000  0.000  0.000  0.000  0.000  0.000  0.000  0.000  0.000
    8  0.000  0.000  0.000  0.000  0.000  0.000  0.000  0.000  0.000  0.000  0.000  0.000  0.000  0.000  0.000  0.000  0.000
    9  0.000  0.000  0.000  0.000  0.000  0.000  0.000  0.000  0.000  0.000  0.000  0.000  0.000  0.000  0.000  0.000  0.000
   10  0.000  0.000  0.000  0.000  0.000  0.000  0.000  0.000  0.000  0.000  0.000  0.000  0.000  0.000  0.000  0.000  0.000
   11  0.000  0.000  0.000  0.000  0.000  0.000  0.000  0.000  0.000  0.000  0.000  0.000  0.000  0.000  0.000  0.000  0.000
   12  0.000  0.000  0.000  0.000  0.000  0.000  0.000  0.000  0.000  0.000  0.000  0.000  0.000  0.000  0.000  0.000  0.000
   13  0.000  0.001  0.004  0.019  0.000  0.000  0.000  0.000  0.000  0.000  0.000  0.000  0.000  0.000  0.000  0.000  0.024
   14  0.000  0.001  0.004  0.019  0.000  0.000  0.000  0.000  0.000  0.000  0.000  0.000  0.000  0.000  0.000  0.000  0.024
   15  0.000  0.000  0.001  0.001  0.000  0.000  0.000  0.000  0.000  0.000  0.000  0.000  0.000  0.000  0.000  0.000  0.002
   16  0.000  0.000  0.001  0.001  0.000  0.000  0.000  0.000  0.000  0.000  0.000  0.000  0.000  0.000  0.000  0.000  0.002
   17  0.000  0.000  0.000  0.002  0.000  0.000  0.000  0.000  0.000  0.000  0.000  0.000  0.000  0.000  0.000  0.000  0.002
   18  0.000  0.000  0.000  0.002  0.000  0.000  0.000  0.000  0.000  0.000  0.000  0.000  0.000  0.000  0.000  0.000  0.002
   19  0.000  0.001  0.000  0.001  0.000  0.000  0.000  0.000  0.000  0.000  0.000  0.000  0.000  0.000  0.000  0.000  0.002
   20  0.000  0.001  0.000  0.001  0.000  0.000  0.000  0.000  0.000  0.000  0.000  0.000  0.000  0.000  0.000  0.000  0.002
   21  0.000  0.000  0.000  0.000  0.001  0.000  0.001  0.001  0.001  0.000  0.000  0.000  0.000  0.000  0.000  0.000  0.005
   22  0.000  0.000  0.000  0.000  0.001  0.000  0.001  0.001  0.001  0.000  0.000  0.000  0.000  0.000  0.000  0.000  0.005
   23  0.000  0.000  0.000  0.000  0.000  0.000  0.000  0.000  0.000  0.000  0.000  0.000  0.000  0.000  0.000  0.000  0.000
   24  0.000  0.000  0.000  0.000  0.004  0.001  0.001  0.000  0.001  0.000  0.000  0.000  0.000  0.000  0.000  0.000  0.007
tot    0.001  0.163  0.164  0.472  0.006  0.001  0.004  0.002  0.002  0.000  0.000  0.000  0.000  0.000  0.000  0.000  0.816
```

The filled states of r²SCAN, per eV and atom, summed from VASP's projections with a Gaussian of standard deviation 0.15 eV, and the two spectra in barns per eV and atom, are below. Rows with next to no filled states are left out.

| Binding energy (eV) | F s | F p | V s | V p | V d | V f | Cr s | Cr p | Cr d | Cr f | Ge s | Ge p | Ge d | Ge f | At 1.5 keV | At 6 keV |
| --- | --- | --- | --- | --- | --- | --- | --- | --- | --- | --- | --- | --- | --- | --- | --- | --- |
| -0.4 | 0.000 | 0.003 | 0.000 | 0.000 | 0.000 | 0.000 | 0.000 | 0.000 | 0.000 | 0.000 | 0.000 | 0.000 | 0.000 | 0.000 | 6.57 | 0.0371 |
| -0.2 | 0.000 | 0.067 | 0.000 | 0.000 | 0.000 | 0.000 | 0.000 | 0.000 | 0.000 | 0.000 | 0.000 | 0.000 | 0.001 | 0.000 | 22.7 | 0.129 |
| 0.0 | 0.000 | 0.332 | 0.000 | 0.001 | 0.002 | 0.001 | 0.000 | 0.000 | 0.000 | 0.000 | 0.000 | 0.000 | 0.002 | 0.001 | 46.6 | 0.268 |
| 0.2 | 0.001 | 0.493 | 0.000 | 0.001 | 0.003 | 0.003 | 0.000 | 0.000 | 0.000 | 0.000 | 0.000 | 0.000 | 0.002 | 0.003 | 59.5 | 0.347 |
| 0.4 | 0.001 | 0.331 | 0.000 | 0.001 | 0.002 | 0.002 | 0.000 | 0.000 | 0.000 | 0.000 | 0.000 | 0.001 | 0.001 | 0.004 | 54 | 0.322 |
| 0.6 | 0.000 | 0.139 | 0.000 | 0.000 | 0.001 | 0.001 | 0.000 | 0.000 | 0.000 | 0.000 | 0.000 | 0.000 | 0.000 | 0.001 | 57.3 | 0.35 |
| 0.8 | 0.000 | 0.449 | 0.000 | 0.001 | 0.004 | 0.003 | 0.000 | 0.000 | 0.000 | 0.000 | 0.000 | 0.001 | 0.003 | 0.001 | 98.9 | 0.606 |
| 1.0 | 0.001 | 1.153 | 0.000 | 0.002 | 0.007 | 0.010 | 0.000 | 0.000 | 0.001 | 0.001 | 0.001 | 0.002 | 0.008 | 0.002 | 160 | 0.977 |
| 1.2 | 0.001 | 1.331 | 0.000 | 0.004 | 0.006 | 0.020 | 0.000 | 0.001 | 0.001 | 0.005 | 0.001 | 0.001 | 0.007 | 0.002 | 197 | 1.21 |
| 1.4 | 0.001 | 1.191 | 0.000 | 0.006 | 0.006 | 0.030 | 0.000 | 0.002 | 0.002 | 0.012 | 0.001 | 0.002 | 0.005 | 0.001 | 206 | 1.29 |
| 1.6 | 0.002 | 1.266 | 0.001 | 0.010 | 0.009 | 0.032 | 0.000 | 0.004 | 0.002 | 0.024 | 0.001 | 0.002 | 0.005 | 0.001 | 209 | 1.36 |
| 1.8 | 0.002 | 1.300 | 0.001 | 0.014 | 0.011 | 0.029 | 0.000 | 0.006 | 0.003 | 0.030 | 0.001 | 0.002 | 0.004 | 0.001 | 202 | 1.37 |
| 2.0 | 0.002 | 1.006 | 0.001 | 0.016 | 0.010 | 0.023 | 0.000 | 0.005 | 0.002 | 0.022 | 0.001 | 0.003 | 0.004 | 0.001 | 177 | 1.27 |
| 2.2 | 0.003 | 0.697 | 0.001 | 0.022 | 0.010 | 0.017 | 0.000 | 0.003 | 0.002 | 0.011 | 0.001 | 0.004 | 0.003 | 0.001 | 144 | 1.14 |
| 2.4 | 0.004 | 0.538 | 0.001 | 0.026 | 0.010 | 0.011 | 0.000 | 0.002 | 0.002 | 0.004 | 0.001 | 0.005 | 0.003 | 0.001 | 120 | 1.07 |
| 2.6 | 0.004 | 0.430 | 0.002 | 0.026 | 0.009 | 0.006 | 0.000 | 0.003 | 0.001 | 0.001 | 0.001 | 0.004 | 0.002 | 0.001 | 113 | 1.13 |
| 2.8 | 0.005 | 0.427 | 0.004 | 0.026 | 0.010 | 0.004 | 0.000 | 0.012 | 0.002 | 0.001 | 0.001 | 0.005 | 0.002 | 0.000 | 129 | 1.46 |
| 3.0 | 0.009 | 0.640 | 0.013 | 0.030 | 0.018 | 0.006 | 0.000 | 0.037 | 0.003 | 0.002 | 0.001 | 0.012 | 0.003 | 0.000 | 160 | 1.98 |
| 3.2 | 0.010 | 0.714 | 0.021 | 0.028 | 0.023 | 0.007 | 0.000 | 0.046 | 0.004 | 0.002 | 0.001 | 0.014 | 0.002 | 0.000 | 173 | 2.25 |
| 3.4 | 0.007 | 0.514 | 0.021 | 0.020 | 0.038 | 0.006 | 0.001 | 0.025 | 0.005 | 0.001 | 0.001 | 0.008 | 0.001 | 0.000 | 159 | 2.08 |
| 3.6 | 0.005 | 0.475 | 0.016 | 0.014 | 0.101 | 0.005 | 0.002 | 0.007 | 0.010 | 0.000 | 0.001 | 0.004 | 0.001 | 0.000 | 149 | 1.86 |
| 3.8 | 0.006 | 0.633 | 0.016 | 0.010 | 0.176 | 0.005 | 0.006 | 0.003 | 0.015 | 0.000 | 0.001 | 0.005 | 0.002 | 0.000 | 156 | 1.88 |
| 4.0 | 0.008 | 0.613 | 0.011 | 0.009 | 0.168 | 0.004 | 0.015 | 0.002 | 0.018 | 0.000 | 0.001 | 0.006 | 0.001 | 0.000 | 162 | 2.05 |
| 4.2 | 0.011 | 0.548 | 0.009 | 0.009 | 0.147 | 0.004 | 0.027 | 0.001 | 0.031 | 0.000 | 0.001 | 0.005 | 0.001 | 0.000 | 158 | 2.07 |
| 4.4 | 0.010 | 0.478 | 0.006 | 0.006 | 0.141 | 0.003 | 0.017 | 0.001 | 0.062 | 0.000 | 0.001 | 0.003 | 0.001 | 0.000 | 142 | 1.72 |
| 4.6 | 0.005 | 0.420 | 0.002 | 0.004 | 0.095 | 0.002 | 0.005 | 0.000 | 0.124 | 0.000 | 0.001 | 0.002 | 0.001 | 0.000 | 118 | 1.22 |
| 4.8 | 0.002 | 0.306 | 0.002 | 0.002 | 0.049 | 0.001 | 0.002 | 0.000 | 0.107 | 0.000 | 0.000 | 0.005 | 0.001 | 0.000 | 97.3 | 0.942 |
| 5.0 | 0.002 | 0.237 | 0.006 | 0.002 | 0.053 | 0.000 | 0.000 | 0.000 | 0.037 | 0.000 | 0.000 | 0.017 | 0.000 | 0.001 | 92.1 | 0.975 |
| 5.2 | 0.007 | 0.336 | 0.006 | 0.002 | 0.063 | 0.000 | 0.000 | 0.000 | 0.098 | 0.000 | 0.000 | 0.022 | 0.000 | 0.001 | 95.7 | 1.03 |
| 5.4 | 0.010 | 0.295 | 0.002 | 0.001 | 0.024 | 0.000 | 0.000 | 0.000 | 0.173 | 0.000 | 0.000 | 0.008 | 0.000 | 0.000 | 80.5 | 0.802 |
| 5.6 | 0.003 | 0.084 | 0.000 | 0.000 | 0.003 | 0.000 | 0.000 | 0.000 | 0.060 | 0.000 | 0.000 | 0.001 | 0.000 | 0.000 | 44.6 | 0.407 |
| 5.8 | 0.000 | 0.005 | 0.000 | 0.000 | 0.000 | 0.000 | 0.000 | 0.000 | 0.004 | 0.000 | 0.000 | 0.000 | 0.000 | 0.000 | 14.8 | 0.126 |
| 6.6 | 0.001 | 0.005 | 0.000 | 0.000 | 0.000 | 0.000 | 0.000 | 0.000 | 0.000 | 0.000 | 0.002 | 0.000 | 0.000 | 0.000 | 19.3 | 0.792 |
| 6.8 | 0.006 | 0.051 | 0.001 | 0.001 | 0.005 | 0.000 | 0.000 | 0.000 | 0.000 | 0.000 | 0.027 | 0.000 | 0.000 | 0.000 | 45.1 | 1.85 |
| 7.0 | 0.011 | 0.100 | 0.002 | 0.002 | 0.009 | 0.001 | 0.000 | 0.000 | 0.000 | 0.000 | 0.053 | 0.000 | 0.000 | 0.000 | 57.2 | 2.35 |
| 7.2 | 0.004 | 0.035 | 0.001 | 0.001 | 0.003 | 0.000 | 0.000 | 0.000 | 0.000 | 0.000 | 0.018 | 0.000 | 0.000 | 0.000 | 39.4 | 1.62 |
| 7.4 | 0.000 | 0.002 | 0.000 | 0.000 | 0.000 | 0.000 | 0.000 | 0.000 | 0.000 | 0.000 | 0.001 | 0.000 | 0.000 | 0.000 | 14.8 | 0.606 |
| 19.4 | 0.001 | 0.000 | 0.000 | 0.000 | 0.000 | 0.000 | 0.000 | 0.000 | 0.000 | 0.000 | 0.000 | 0.000 | 0.000 | 0.000 | 29.6 | 0.477 |
| 19.6 | 0.020 | 0.000 | 0.000 | 0.000 | 0.000 | 0.000 | 0.000 | 0.000 | 0.000 | 0.000 | 0.000 | 0.000 | 0.009 | 0.000 | 99.3 | 1.6 |
| 19.8 | 0.113 | 0.000 | 0.000 | 0.000 | 0.000 | 0.000 | 0.000 | 0.000 | 0.000 | 0.000 | 0.002 | 0.000 | 0.049 | 0.000 | 180 | 2.89 |
| 20.0 | 0.105 | 0.000 | 0.000 | 0.000 | 0.000 | 0.000 | 0.000 | 0.000 | 0.000 | 0.000 | 0.002 | 0.000 | 0.046 | 0.000 | 175 | 2.82 |
| 20.2 | 0.017 | 0.000 | 0.000 | 0.000 | 0.000 | 0.000 | 0.000 | 0.000 | 0.000 | 0.000 | 0.000 | 0.000 | 0.007 | 0.000 | 92.8 | 1.49 |
| 20.4 | 0.000 | 0.000 | 0.000 | 0.000 | 0.000 | 0.000 | 0.000 | 0.000 | 0.000 | 0.000 | 0.000 | 0.000 | 0.000 | 0.000 | 29.7 | 0.487 |
| 20.8 | 0.014 | 0.000 | 0.000 | 0.000 | 0.000 | 0.000 | 0.000 | 0.000 | 0.000 | 0.000 | 0.000 | 0.001 | 0.002 | 0.000 | 120 | 2.21 |
| 21.0 | 0.152 | 0.001 | 0.000 | 0.001 | 0.001 | 0.001 | 0.000 | 0.000 | 0.000 | 0.000 | 0.000 | 0.005 | 0.026 | 0.001 | 302 | 5.59 |
| 21.2 | 0.318 | 0.003 | 0.000 | 0.004 | 0.002 | 0.002 | 0.000 | 0.000 | 0.000 | 0.000 | 0.000 | 0.009 | 0.064 | 0.002 | 472 | 8.84 |
| 21.4 | 0.284 | 0.001 | 0.000 | 0.018 | 0.002 | 0.008 | 0.000 | 0.000 | 0.000 | 0.000 | 0.000 | 0.003 | 0.028 | 0.001 | 532 | 10.4 |
| 21.6 | 0.366 | 0.001 | 0.000 | 0.034 | 0.003 | 0.015 | 0.000 | 0.000 | 0.000 | 0.000 | 0.000 | 0.000 | 0.002 | 0.000 | 540 | 11 |
| 21.8 | 0.206 | 0.001 | 0.001 | 0.013 | 0.005 | 0.006 | 0.000 | 0.002 | 0.000 | 0.001 | 0.000 | 0.000 | 0.000 | 0.000 | 686 | 14.4 |
| 22.0 | 0.648 | 0.004 | 0.005 | 0.008 | 0.026 | 0.005 | 0.000 | 0.020 | 0.000 | 0.010 | 0.000 | 0.003 | 0.000 | 0.001 | 1150 | 24.1 |
| 22.2 | 1.313 | 0.007 | 0.007 | 0.024 | 0.052 | 0.012 | 0.000 | 0.037 | 0.007 | 0.018 | 0.001 | 0.005 | 0.002 | 0.001 | 1680 | 34.7 |
| 22.4 | 1.214 | 0.008 | 0.009 | 0.033 | 0.050 | 0.015 | 0.000 | 0.014 | 0.036 | 0.007 | 0.002 | 0.003 | 0.024 | 0.001 | 1890 | 36.9 |
| 22.6 | 0.863 | 0.006 | 0.018 | 0.019 | 0.027 | 0.011 | 0.001 | 0.002 | 0.039 | 0.001 | 0.003 | 0.001 | 0.259 | 0.000 | 1830 | 30.9 |
| 22.8 | 0.414 | 0.004 | 0.018 | 0.005 | 0.007 | 0.005 | 0.003 | 0.000 | 0.008 | 0.000 | 0.005 | 0.001 | 0.591 | 0.000 | 1570 | 22.5 |
| 23.0 | 0.321 | 0.003 | 0.009 | 0.001 | 0.002 | 0.001 | 0.015 | 0.000 | 0.000 | 0.000 | 0.007 | 0.000 | 0.324 | 0.000 | 1100 | 14.9 |
| 23.2 | 0.202 | 0.002 | 0.004 | 0.000 | 0.000 | 0.000 | 0.015 | 0.000 | 0.000 | 0.000 | 0.003 | 0.000 | 0.046 | 0.000 | 587 | 8.62 |
| 23.4 | 0.038 | 0.000 | 0.001 | 0.000 | 0.000 | 0.000 | 0.003 | 0.000 | 0.000 | 0.000 | 0.000 | 0.000 | 0.008 | 0.000 | 305 | 4.36 |
| 23.6 | 0.035 | 0.001 | 0.000 | 0.000 | 0.000 | 0.000 | 0.000 | 0.000 | 0.000 | 0.000 | 0.000 | 0.000 | 0.093 | 0.000 | 327 | 3.37 |
| 23.8 | 0.094 | 0.003 | 0.001 | 0.000 | 0.001 | 0.000 | 0.000 | 0.000 | 0.000 | 0.000 | 0.000 | 0.000 | 0.277 | 0.000 | 432 | 3.88 |
| 24.0 | 0.059 | 0.003 | 0.000 | 0.000 | 0.000 | 0.000 | 0.000 | 0.000 | 0.000 | 0.000 | 0.000 | 0.000 | 0.185 | 0.000 | 362 | 3.17 |
| 24.2 | 0.008 | 0.000 | 0.000 | 0.000 | 0.000 | 0.000 | 0.000 | 0.000 | 0.000 | 0.000 | 0.000 | 0.000 | 0.026 | 0.000 | 172 | 1.49 |
| 24.4 | 0.000 | 0.000 | 0.000 | 0.000 | 0.000 | 0.000 | 0.000 | 0.000 | 0.000 | 0.000 | 0.000 | 0.000 | 0.001 | 0.000 | 45.4 | 0.392 |

The peaks at 1.5 keV are below. A peak's place in LAK is the energy that has the same share of the electrons above it.

| Phase | Binding energy (eV) | In LAK (eV) | Height (b/eV per atom) | Made of |
| --- | --- | --- | --- | --- |
| S492 | 1.6 ± <0.1 | 1.6 | 209 | F p 88% |
| S492 | 3.2 ± <0.1 | 3.2 | 173 | F p 53%, Cr p 12% |
| S492 | 4.0 ± <0.1 | 4.0 | 162 | F p 53%, V d 14% |
| S492 | 7.0 ± <0.1 | 7.0 | 57.2 | Ge s 62%, F s 18%, F p 16% |
| S492 | 19.9 ± 0.5 | 20.4 | 192 | F s 65%, Ge d 34% |
| S492 | 22.4 ± 0.5 | 22.9 | 1890 | F s 87%, Ge d 11% |
| S492 | 23.8 ± 0.3 | 24.1 | 432 | Ge d 77%, F s 23% |

### VF5, a competing phase

In r²SCAN, on a 5×4×2 mesh, the highest filled level is at -2.8190 eV. The settings and the last cycles are below, and then, as a sample of VASP's projections, those of the highest filled band at the first k-point. The atoms are 40 F, 8 V, in that order.

```
ENCUT = 500
ISMEAR = 0
SIGMA = 0.03
METAGGA = R2SCAN
LORBIT = 1
RWIGS = 0.85 1.45

       N       E                     dE             d eps       ncg     rms          rms(c)
DAV:   8    -0.393633721681E+03   -0.37920E-04   -0.85122E-04 13248   0.194E-01    0.304E-02
DAV:   9    -0.393633691513E+03    0.30168E-04   -0.82709E-05  5624   0.965E-02
   1 F= -.39363369E+03 E0= -.39363369E+03  d E =-.318317E-23

band   192 # energy   -2.84044840 # occ.  2.00000000
ion      s     py     pz     px    dxy    dyz    dz2    dxz  x2-y2  fy3x2   fxyz   fyz2    fz3   fxz2   fzx2    fx3    tot
    1  0.000  0.000  0.005  0.002  0.000  0.000  0.000  0.000  0.000  0.000  0.000  0.000  0.000  0.000  0.000  0.000  0.007
    2  0.000  0.000  0.005  0.002  0.000  0.000  0.000  0.000  0.000  0.000  0.000  0.000  0.000  0.000  0.000  0.000  0.007
    3  0.000  0.000  0.005  0.002  0.000  0.000  0.000  0.000  0.000  0.000  0.000  0.000  0.000  0.000  0.000  0.000  0.007
    4  0.000  0.000  0.005  0.002  0.000  0.000  0.000  0.000  0.000  0.000  0.000  0.000  0.000  0.000  0.000  0.000  0.007
    5  0.000  0.000  0.005  0.002  0.000  0.000  0.000  0.000  0.000  0.000  0.000  0.000  0.000  0.000  0.000  0.000  0.007
    6  0.000  0.000  0.005  0.002  0.000  0.000  0.000  0.000  0.000  0.000  0.000  0.000  0.000  0.000  0.000  0.000  0.007
    7  0.000  0.000  0.005  0.002  0.000  0.000  0.000  0.000  0.000  0.000  0.000  0.000  0.000  0.000  0.000  0.000  0.007
    8  0.000  0.000  0.005  0.002  0.000  0.000  0.000  0.000  0.000  0.000  0.000  0.000  0.000  0.000  0.000  0.000  0.007
    9  0.000  0.000  0.010  0.007  0.000  0.000  0.000  0.000  0.000  0.000  0.000  0.000  0.000  0.000  0.000  0.000  0.017
   10  0.000  0.000  0.010  0.007  0.000  0.000  0.000  0.000  0.000  0.000  0.000  0.000  0.000  0.000  0.000  0.000  0.017
   11  0.000  0.000  0.010  0.007  0.000  0.000  0.000  0.000  0.000  0.000  0.000  0.000  0.000  0.000  0.000  0.000  0.017
   12  0.000  0.000  0.010  0.007  0.000  0.000  0.000  0.000  0.000  0.000  0.000  0.000  0.000  0.000  0.000  0.000  0.017
   13  0.000  0.000  0.000  0.020  0.000  0.000  0.000  0.000  0.000  0.000  0.000  0.000  0.000  0.000  0.000  0.000  0.020
   14  0.000  0.000  0.000  0.020  0.000  0.000  0.000  0.000  0.000  0.000  0.000  0.000  0.000  0.000  0.000  0.000  0.020
   15  0.000  0.000  0.000  0.020  0.000  0.000  0.000  0.000  0.000  0.000  0.000  0.000  0.000  0.000  0.000  0.000  0.020
   16  0.000  0.000  0.000  0.020  0.000  0.000  0.000  0.000  0.000  0.000  0.000  0.000  0.000  0.000  0.000  0.000  0.020
   17  0.000  0.000  0.001  0.002  0.000  0.000  0.000  0.000  0.000  0.000  0.000  0.000  0.000  0.000  0.000  0.000  0.003
   18  0.000  0.000  0.001  0.002  0.000  0.000  0.000  0.000  0.000  0.000  0.000  0.000  0.000  0.000  0.000  0.000  0.003
   19  0.000  0.000  0.001  0.002  0.000  0.000  0.000  0.000  0.000  0.000  0.000  0.000  0.000  0.000  0.000  0.000  0.003
   20  0.000  0.000  0.001  0.002  0.000  0.000  0.000  0.000  0.000  0.000  0.000  0.000  0.000  0.000  0.000  0.000  0.003
   21  0.000  0.000  0.001  0.002  0.000  0.000  0.000  0.000  0.000  0.000  0.000  0.000  0.000  0.000  0.000  0.000  0.003
   22  0.000  0.000  0.001  0.002  0.000  0.000  0.000  0.000  0.000  0.000  0.000  0.000  0.000  0.000  0.000  0.000  0.003
   23  0.000  0.000  0.001  0.002  0.000  0.000  0.000  0.000  0.000  0.000  0.000  0.000  0.000  0.000  0.000  0.000  0.003
   24  0.000  0.000  0.001  0.002  0.000  0.000  0.000  0.000  0.000  0.000  0.000  0.000  0.000  0.000  0.000  0.000  0.003
   25  0.000  0.000  0.050  0.001  0.000  0.000  0.000  0.000  0.000  0.000  0.000  0.000  0.000  0.000  0.000  0.000  0.051
   26  0.000  0.000  0.050  0.001  0.000  0.000  0.000  0.000  0.000  0.000  0.000  0.000  0.000  0.000  0.000  0.000  0.051
   27  0.000  0.000  0.050  0.001  0.000  0.000  0.000  0.000  0.000  0.000  0.000  0.000  0.000  0.000  0.000  0.000  0.051
   28  0.000  0.000  0.050  0.001  0.000  0.000  0.000  0.000  0.000  0.000  0.000  0.000  0.000  0.000  0.000  0.000  0.051
   29  0.000  0.000  0.050  0.001  0.000  0.000  0.000  0.000  0.000  0.000  0.000  0.000  0.000  0.000  0.000  0.000  0.051
   30  0.000  0.000  0.050  0.001  0.000  0.000  0.000  0.000  0.000  0.000  0.000  0.000  0.000  0.000  0.000  0.000  0.051
   31  0.000  0.000  0.050  0.001  0.000  0.000  0.000  0.000  0.000  0.000  0.000  0.000  0.000  0.000  0.000  0.000  0.051
   32  0.000  0.000  0.050  0.001  0.000  0.000  0.000  0.000  0.000  0.000  0.000  0.000  0.000  0.000  0.000  0.000  0.051
   33  0.000  0.000  0.007  0.014  0.000  0.000  0.000  0.000  0.000  0.000  0.000  0.000  0.000  0.000  0.000  0.000  0.021
   34  0.000  0.000  0.007  0.014  0.000  0.000  0.000  0.000  0.000  0.000  0.000  0.000  0.000  0.000  0.000  0.000  0.021
   35  0.000  0.000  0.007  0.014  0.000  0.000  0.000  0.000  0.000  0.000  0.000  0.000  0.000  0.000  0.000  0.000  0.021
   36  0.000  0.000  0.007  0.014  0.000  0.000  0.000  0.000  0.000  0.000  0.000  0.000  0.000  0.000  0.000  0.000  0.021
   37  0.000  0.000  0.000  0.025  0.000  0.000  0.000  0.000  0.000  0.000  0.000  0.000  0.000  0.000  0.000  0.000  0.025
   38  0.000  0.000  0.000  0.025  0.000  0.000  0.000  0.000  0.000  0.000  0.000  0.000  0.000  0.000  0.000  0.000  0.025
   39  0.000  0.000  0.000  0.025  0.000  0.000  0.000  0.000  0.000  0.000  0.000  0.000  0.000  0.000  0.000  0.000  0.025
   40  0.000  0.000  0.000  0.025  0.000  0.000  0.000  0.000  0.000  0.000  0.000  0.000  0.000  0.000  0.000  0.000  0.025
   41  0.000  0.000  0.000  0.000  0.000  0.000  0.000  0.001  0.000  0.000  0.000  0.000  0.000  0.000  0.000  0.001  0.003
   42  0.000  0.000  0.000  0.000  0.000  0.000  0.000  0.001  0.000  0.000  0.000  0.000  0.000  0.000  0.000  0.001  0.003
   43  0.000  0.000  0.000  0.000  0.000  0.000  0.000  0.001  0.000  0.000  0.000  0.000  0.000  0.000  0.000  0.001  0.003
   44  0.000  0.000  0.000  0.000  0.000  0.000  0.000  0.001  0.000  0.000  0.000  0.000  0.000  0.000  0.000  0.001  0.003
   45  0.000  0.000  0.000  0.000  0.000  0.000  0.001  0.001  0.001  0.000  0.000  0.000  0.000  0.000  0.000  0.001  0.003
   46  0.000  0.000  0.000  0.000  0.000  0.000  0.001  0.001  0.001  0.000  0.000  0.000  0.000  0.000  0.000  0.001  0.003
   47  0.000  0.000  0.000  0.000  0.000  0.000  0.001  0.001  0.001  0.000  0.000  0.000  0.000  0.000  0.000  0.001  0.003
   48  0.000  0.000  0.000  0.000  0.000  0.000  0.001  0.001  0.001  0.000  0.000  0.000  0.000  0.000  0.000  0.001  0.003
tot    0.004  0.000  0.517  0.305  0.000  0.000  0.002  0.009  0.004  0.000  0.000  0.000  0.000  0.000  0.000  0.005  0.847
```

In LAK, on a 5×4×2 mesh, the highest filled level is at -2.8092 eV. The settings and the last cycles are below, and then, as a sample of VASP's projections, those of the highest filled band at the first k-point. The atoms are 40 F, 8 V, in that order.

```
ENCUT = 500
ISMEAR = 0
SIGMA = 0.03
METAGGA = LAK
LORBIT = 1
RWIGS = 0.85 1.45

       N       E                     dE             d eps       ncg     rms          rms(c)
DAV:   9    -0.222732927044E+03   -0.65001E-04   -0.13261E-04  6088   0.131E-01    0.148E-02
DAV:  10    -0.222732933236E+03   -0.61921E-05   -0.64681E-05  5152   0.820E-02
   1 F= -.22273293E+03 E0= -.22273293E+03  d E =-.172932E-41

band   192 # energy   -2.83037862 # occ.  2.00000000
ion      s     py     pz     px    dxy    dyz    dz2    dxz  x2-y2  fy3x2   fxyz   fyz2    fz3   fxz2   fzx2    fx3    tot
    1  0.000  0.000  0.005  0.002  0.000  0.000  0.000  0.000  0.000  0.000  0.000  0.000  0.000  0.000  0.000  0.000  0.007
    2  0.000  0.000  0.005  0.002  0.000  0.000  0.000  0.000  0.000  0.000  0.000  0.000  0.000  0.000  0.000  0.000  0.007
    3  0.000  0.000  0.005  0.002  0.000  0.000  0.000  0.000  0.000  0.000  0.000  0.000  0.000  0.000  0.000  0.000  0.007
    4  0.000  0.000  0.005  0.002  0.000  0.000  0.000  0.000  0.000  0.000  0.000  0.000  0.000  0.000  0.000  0.000  0.007
    5  0.000  0.000  0.005  0.002  0.000  0.000  0.000  0.000  0.000  0.000  0.000  0.000  0.000  0.000  0.000  0.000  0.007
    6  0.000  0.000  0.005  0.002  0.000  0.000  0.000  0.000  0.000  0.000  0.000  0.000  0.000  0.000  0.000  0.000  0.007
    7  0.000  0.000  0.005  0.002  0.000  0.000  0.000  0.000  0.000  0.000  0.000  0.000  0.000  0.000  0.000  0.000  0.007
    8  0.000  0.000  0.005  0.002  0.000  0.000  0.000  0.000  0.000  0.000  0.000  0.000  0.000  0.000  0.000  0.000  0.007
    9  0.000  0.000  0.010  0.007  0.000  0.000  0.000  0.000  0.000  0.000  0.000  0.000  0.000  0.000  0.000  0.000  0.017
   10  0.000  0.000  0.010  0.007  0.000  0.000  0.000  0.000  0.000  0.000  0.000  0.000  0.000  0.000  0.000  0.000  0.017
   11  0.000  0.000  0.010  0.007  0.000  0.000  0.000  0.000  0.000  0.000  0.000  0.000  0.000  0.000  0.000  0.000  0.017
   12  0.000  0.000  0.010  0.007  0.000  0.000  0.000  0.000  0.000  0.000  0.000  0.000  0.000  0.000  0.000  0.000  0.017
   13  0.000  0.000  0.000  0.021  0.000  0.000  0.000  0.000  0.000  0.000  0.000  0.000  0.000  0.000  0.000  0.000  0.021
   14  0.000  0.000  0.000  0.021  0.000  0.000  0.000  0.000  0.000  0.000  0.000  0.000  0.000  0.000  0.000  0.000  0.021
   15  0.000  0.000  0.000  0.021  0.000  0.000  0.000  0.000  0.000  0.000  0.000  0.000  0.000  0.000  0.000  0.000  0.021
   16  0.000  0.000  0.000  0.021  0.000  0.000  0.000  0.000  0.000  0.000  0.000  0.000  0.000  0.000  0.000  0.000  0.021
   17  0.000  0.000  0.001  0.002  0.000  0.000  0.000  0.000  0.000  0.000  0.000  0.000  0.000  0.000  0.000  0.000  0.003
   18  0.000  0.000  0.001  0.002  0.000  0.000  0.000  0.000  0.000  0.000  0.000  0.000  0.000  0.000  0.000  0.000  0.003
   19  0.000  0.000  0.001  0.002  0.000  0.000  0.000  0.000  0.000  0.000  0.000  0.000  0.000  0.000  0.000  0.000  0.003
   20  0.000  0.000  0.001  0.002  0.000  0.000  0.000  0.000  0.000  0.000  0.000  0.000  0.000  0.000  0.000  0.000  0.003
   21  0.000  0.000  0.001  0.002  0.000  0.000  0.000  0.000  0.000  0.000  0.000  0.000  0.000  0.000  0.000  0.000  0.003
   22  0.000  0.000  0.001  0.002  0.000  0.000  0.000  0.000  0.000  0.000  0.000  0.000  0.000  0.000  0.000  0.000  0.003
   23  0.000  0.000  0.001  0.002  0.000  0.000  0.000  0.000  0.000  0.000  0.000  0.000  0.000  0.000  0.000  0.000  0.003
   24  0.000  0.000  0.001  0.002  0.000  0.000  0.000  0.000  0.000  0.000  0.000  0.000  0.000  0.000  0.000  0.000  0.003
   25  0.000  0.000  0.049  0.001  0.000  0.000  0.000  0.000  0.000  0.000  0.000  0.000  0.000  0.000  0.000  0.000  0.050
   26  0.000  0.000  0.049  0.001  0.000  0.000  0.000  0.000  0.000  0.000  0.000  0.000  0.000  0.000  0.000  0.000  0.050
   27  0.000  0.000  0.049  0.001  0.000  0.000  0.000  0.000  0.000  0.000  0.000  0.000  0.000  0.000  0.000  0.000  0.050
   28  0.000  0.000  0.049  0.001  0.000  0.000  0.000  0.000  0.000  0.000  0.000  0.000  0.000  0.000  0.000  0.000  0.050
   29  0.000  0.000  0.049  0.001  0.000  0.000  0.000  0.000  0.000  0.000  0.000  0.000  0.000  0.000  0.000  0.000  0.050
   30  0.000  0.000  0.049  0.001  0.000  0.000  0.000  0.000  0.000  0.000  0.000  0.000  0.000  0.000  0.000  0.000  0.050
   31  0.000  0.000  0.049  0.001  0.000  0.000  0.000  0.000  0.000  0.000  0.000  0.000  0.000  0.000  0.000  0.000  0.050
   32  0.000  0.000  0.049  0.001  0.000  0.000  0.000  0.000  0.000  0.000  0.000  0.000  0.000  0.000  0.000  0.000  0.050
   33  0.000  0.000  0.007  0.014  0.000  0.000  0.000  0.000  0.000  0.000  0.000  0.000  0.000  0.000  0.000  0.000  0.021
   34  0.000  0.000  0.007  0.014  0.000  0.000  0.000  0.000  0.000  0.000  0.000  0.000  0.000  0.000  0.000  0.000  0.021
   35  0.000  0.000  0.007  0.014  0.000  0.000  0.000  0.000  0.000  0.000  0.000  0.000  0.000  0.000  0.000  0.000  0.021
   36  0.000  0.000  0.007  0.014  0.000  0.000  0.000  0.000  0.000  0.000  0.000  0.000  0.000  0.000  0.000  0.000  0.021
   37  0.000  0.000  0.000  0.025  0.000  0.000  0.000  0.000  0.000  0.000  0.000  0.000  0.000  0.000  0.000  0.000  0.026
   38  0.000  0.000  0.000  0.025  0.000  0.000  0.000  0.000  0.000  0.000  0.000  0.000  0.000  0.000  0.000  0.000  0.026
   39  0.000  0.000  0.000  0.025  0.000  0.000  0.000  0.000  0.000  0.000  0.000  0.000  0.000  0.000  0.000  0.000  0.026
   40  0.000  0.000  0.000  0.025  0.000  0.000  0.000  0.000  0.000  0.000  0.000  0.000  0.000  0.000  0.000  0.000  0.026
   41  0.000  0.000  0.000  0.000  0.000  0.000  0.000  0.001  0.000  0.000  0.000  0.000  0.000  0.000  0.000  0.001  0.003
   42  0.000  0.000  0.000  0.000  0.000  0.000  0.000  0.001  0.000  0.000  0.000  0.000  0.000  0.000  0.000  0.001  0.003
   43  0.000  0.000  0.000  0.000  0.000  0.000  0.000  0.001  0.000  0.000  0.000  0.000  0.000  0.000  0.000  0.001  0.003
   44  0.000  0.000  0.000  0.000  0.000  0.000  0.000  0.001  0.000  0.000  0.000  0.000  0.000  0.000  0.000  0.001  0.003
   45  0.000  0.000  0.000  0.000  0.000  0.000  0.001  0.001  0.001  0.000  0.000  0.000  0.000  0.000  0.000  0.001  0.003
   46  0.000  0.000  0.000  0.000  0.000  0.000  0.001  0.001  0.001  0.000  0.000  0.000  0.000  0.000  0.000  0.001  0.003
   47  0.000  0.000  0.000  0.000  0.000  0.000  0.001  0.001  0.001  0.000  0.000  0.000  0.000  0.000  0.000  0.001  0.003
   48  0.000  0.000  0.000  0.000  0.000  0.000  0.001  0.001  0.001  0.000  0.000  0.000  0.000  0.000  0.000  0.001  0.003
tot    0.004  0.000  0.512  0.309  0.000  0.000  0.002  0.009  0.004  0.000  0.000  0.000  0.000  0.000  0.000  0.005  0.846
```

The filled states of r²SCAN, per eV and atom, summed from VASP's projections with a Gaussian of standard deviation 0.15 eV, and the two spectra in barns per eV and atom, are below. Rows with next to no filled states are left out.

| Binding energy (eV) | F s | F p | V s | V p | V d | V f | At 1.5 keV | At 6 keV |
| --- | --- | --- | --- | --- | --- | --- | --- | --- |
| -0.4 | 0.000 | 0.004 | 0.000 | 0.000 | 0.000 | 0.000 | 10.4 | 0.06 |
| -0.2 | 0.000 | 0.098 | 0.000 | 0.001 | 0.001 | 0.001 | 39.3 | 0.226 |
| 0.0 | 0.000 | 0.609 | 0.000 | 0.004 | 0.007 | 0.006 | 90.2 | 0.516 |
| 0.2 | 0.001 | 1.051 | 0.000 | 0.005 | 0.010 | 0.016 | 139 | 0.79 |
| 0.4 | 0.000 | 1.096 | 0.000 | 0.004 | 0.009 | 0.037 | 170 | 0.962 |
| 0.6 | 0.000 | 1.266 | 0.000 | 0.007 | 0.011 | 0.058 | 190 | 1.09 |
| 0.8 | 0.001 | 1.321 | 0.001 | 0.015 | 0.012 | 0.067 | 203 | 1.21 |
| 1.0 | 0.001 | 1.389 | 0.001 | 0.022 | 0.014 | 0.074 | 198 | 1.23 |
| 1.2 | 0.001 | 1.053 | 0.001 | 0.023 | 0.013 | 0.056 | 169 | 1.12 |
| 1.4 | 0.002 | 0.601 | 0.002 | 0.026 | 0.012 | 0.027 | 139 | 1.03 |
| 1.6 | 0.004 | 0.597 | 0.002 | 0.047 | 0.019 | 0.018 | 134 | 1.12 |
| 1.8 | 0.005 | 0.701 | 0.002 | 0.066 | 0.022 | 0.017 | 147 | 1.37 |
| 2.0 | 0.006 | 0.697 | 0.007 | 0.078 | 0.023 | 0.014 | 160 | 1.66 |
| 2.2 | 0.006 | 0.673 | 0.017 | 0.084 | 0.028 | 0.013 | 164 | 1.94 |
| 2.4 | 0.006 | 0.575 | 0.030 | 0.059 | 0.048 | 0.011 | 166 | 2.17 |
| 2.6 | 0.007 | 0.650 | 0.044 | 0.034 | 0.124 | 0.012 | 172 | 2.29 |
| 2.8 | 0.006 | 0.726 | 0.034 | 0.025 | 0.194 | 0.012 | 181 | 2.23 |
| 3.0 | 0.007 | 0.736 | 0.027 | 0.024 | 0.224 | 0.010 | 189 | 2.13 |
| 3.2 | 0.009 | 0.802 | 0.029 | 0.026 | 0.265 | 0.008 | 192 | 2.08 |
| 3.4 | 0.009 | 0.727 | 0.026 | 0.018 | 0.259 | 0.006 | 183 | 1.92 |
| 3.6 | 0.009 | 0.623 | 0.018 | 0.012 | 0.258 | 0.004 | 161 | 1.62 |
| 3.8 | 0.009 | 0.525 | 0.011 | 0.010 | 0.249 | 0.003 | 134 | 1.3 |
| 4.0 | 0.005 | 0.285 | 0.009 | 0.004 | 0.146 | 0.001 | 111 | 1.11 |
| 4.2 | 0.006 | 0.429 | 0.020 | 0.004 | 0.235 | 0.001 | 101 | 1.03 |
| 4.4 | 0.005 | 0.345 | 0.012 | 0.002 | 0.199 | 0.000 | 77.6 | 0.786 |
| 4.6 | 0.001 | 0.070 | 0.002 | 0.000 | 0.042 | 0.000 | 38.9 | 0.379 |
| 4.8 | 0.000 | 0.003 | 0.000 | 0.000 | 0.002 | 0.000 | 11.4 | 0.107 |
| 20.4 | 0.002 | 0.000 | 0.000 | 0.000 | 0.000 | 0.000 | 84.5 | 1.78 |
| 20.6 | 0.063 | 0.000 | 0.000 | 0.006 | 0.001 | 0.003 | 357 | 7.51 |
| 20.8 | 0.520 | 0.002 | 0.000 | 0.043 | 0.006 | 0.020 | 887 | 18.7 |
| 21.0 | 1.174 | 0.003 | 0.001 | 0.080 | 0.019 | 0.041 | 1360 | 28.7 |
| 21.2 | 0.915 | 0.002 | 0.002 | 0.047 | 0.025 | 0.026 | 1490 | 31.4 |
| 21.4 | 0.786 | 0.005 | 0.005 | 0.030 | 0.074 | 0.012 | 1560 | 32.8 |
| 21.6 | 1.313 | 0.009 | 0.013 | 0.054 | 0.134 | 0.021 | 1680 | 35.7 |
| 21.8 | 1.065 | 0.007 | 0.036 | 0.041 | 0.076 | 0.022 | 1530 | 32.8 |
| 22.0 | 0.655 | 0.004 | 0.053 | 0.013 | 0.017 | 0.013 | 1070 | 23.2 |
| 22.2 | 0.283 | 0.002 | 0.029 | 0.002 | 0.002 | 0.005 | 565 | 12.4 |
| 22.4 | 0.046 | 0.000 | 0.005 | 0.000 | 0.000 | 0.001 | 213 | 4.73 |
| 22.6 | 0.002 | 0.000 | 0.000 | 0.000 | 0.000 | 0.000 | 52.5 | 1.17 |

The peaks at 1.5 keV are below. A peak's place in LAK is the energy that has the same share of the electrons above it.

| Phase | Binding energy (eV) | In LAK (eV) | Height (b/eV per atom) | Made of |
| --- | --- | --- | --- | --- |
| VF5 | 0.9 ± <0.1 | 0.9 | 203 | F p 94% |
| VF5 | 3.2 ± <0.1 | 3.2 | 192 | F p 58%, V d 19%, V s 10% |
| VF5 | 21.6 ± 0.6 | 22.2 | 1680 | F s 97% |

### CrF5, a competing phase

In r²SCAN, on a 5×4×4 mesh, the highest filled level is at -1.2923 eV. The settings and the last cycles are below, and then, as a sample of VASP's projections, those of the highest filled band of spin up at the first k-point. The atoms are 20 F, 4 Cr, in that order.

```
ENCUT = 500
ISMEAR = 0
SIGMA = 0.03
ISPIN = 2
METAGGA = R2SCAN
LORBIT = 1
RWIGS = 0.85 1.39

       N       E                     dE             d eps       ncg     rms          rms(c)
DAV:  20    -0.187317249872E+03    0.22748E-03   -0.42999E-04 20320   0.343E-01    0.511E-02
DAV:  21    -0.187317228214E+03    0.21657E-04   -0.93531E-05 10640   0.153E-01
   1 F= -.18731723E+03 E0= -.18731723E+03  d E =-.159273E-13  mag=     4.0000

band   100 # energy   -1.32183997 # occ.  1.00000000
ion      s     py     pz     px    dxy    dyz    dz2    dxz  x2-y2  fy3x2   fxyz   fyz2    fz3   fxz2   fzx2    fx3    tot
    1  0.000  0.001  0.000  0.000  0.000  0.000  0.000  0.000  0.000  0.000  0.000  0.000  0.000  0.000  0.000  0.000  0.001
    2  0.000  0.000  0.000  0.000  0.000  0.000  0.000  0.000  0.000  0.000  0.000  0.000  0.000  0.000  0.000  0.000  0.000
    3  0.000  0.000  0.000  0.000  0.000  0.000  0.000  0.000  0.000  0.000  0.000  0.000  0.000  0.000  0.000  0.000  0.000
    4  0.000  0.001  0.000  0.000  0.000  0.000  0.000  0.000  0.000  0.000  0.000  0.000  0.000  0.000  0.000  0.000  0.001
    5  0.000  0.006  0.011  0.000  0.000  0.000  0.000  0.000  0.000  0.000  0.000  0.000  0.000  0.000  0.000  0.000  0.018
    6  0.000  0.001  0.000  0.000  0.000  0.000  0.000  0.000  0.000  0.000  0.000  0.000  0.000  0.000  0.000  0.000  0.001
    7  0.000  0.001  0.000  0.000  0.000  0.000  0.000  0.000  0.000  0.000  0.000  0.000  0.000  0.000  0.000  0.000  0.001
    8  0.000  0.014  0.008  0.004  0.000  0.000  0.000  0.000  0.000  0.000  0.000  0.000  0.000  0.000  0.000  0.000  0.026
    9  0.000  0.014  0.008  0.004  0.000  0.000  0.000  0.000  0.000  0.000  0.000  0.000  0.000  0.000  0.000  0.000  0.026
   10  0.000  0.014  0.008  0.004  0.000  0.000  0.000  0.000  0.000  0.000  0.000  0.000  0.000  0.000  0.000  0.000  0.026
   11  0.000  0.014  0.008  0.004  0.000  0.000  0.000  0.000  0.000  0.000  0.000  0.000  0.000  0.000  0.000  0.000  0.026
   12  0.000  0.000  0.000  0.000  0.000  0.000  0.000  0.000  0.000  0.000  0.000  0.000  0.000  0.000  0.000  0.000  0.000
   13  0.000  0.006  0.011  0.000  0.000  0.000  0.000  0.000  0.000  0.000  0.000  0.000  0.000  0.000  0.000  0.000  0.018
   14  0.000  0.014  0.008  0.004  0.000  0.000  0.000  0.000  0.000  0.000  0.000  0.000  0.000  0.000  0.000  0.000  0.026
   15  0.000  0.000  0.000  0.000  0.000  0.000  0.000  0.000  0.000  0.000  0.000  0.000  0.000  0.000  0.000  0.000  0.000
   16  0.000  0.014  0.008  0.004  0.000  0.000  0.000  0.000  0.000  0.000  0.000  0.000  0.000  0.000  0.000  0.000  0.026
   17  0.000  0.014  0.008  0.004  0.000  0.000  0.000  0.000  0.000  0.000  0.000  0.000  0.000  0.000  0.000  0.000  0.026
   18  0.000  0.006  0.011  0.000  0.000  0.000  0.000  0.000  0.000  0.000  0.000  0.000  0.000  0.000  0.000  0.000  0.018
   19  0.000  0.006  0.011  0.000  0.000  0.000  0.000  0.000  0.000  0.000  0.000  0.000  0.000  0.000  0.000  0.000  0.018
   20  0.000  0.014  0.008  0.004  0.000  0.000  0.000  0.000  0.000  0.000  0.000  0.000  0.000  0.000  0.000  0.000  0.026
   21  0.000  0.000  0.000  0.000  0.031  0.000  0.120  0.000  0.008  0.000  0.000  0.000  0.000  0.000  0.000  0.000  0.159
   22  0.000  0.000  0.000  0.000  0.031  0.000  0.120  0.000  0.008  0.000  0.000  0.000  0.000  0.000  0.000  0.000  0.159
   23  0.000  0.000  0.000  0.000  0.031  0.000  0.120  0.000  0.008  0.000  0.000  0.000  0.000  0.000  0.000  0.000  0.159
   24  0.000  0.000  0.000  0.000  0.031  0.000  0.120  0.000  0.008  0.000  0.000  0.000  0.000  0.000  0.000  0.000  0.159
tot    0.001  0.141  0.110  0.031  0.124  0.000  0.481  0.000  0.031  0.000  0.000  0.002  0.000  0.000  0.000  0.000  0.923
```

In LAK, on a 5×4×4 mesh, the highest filled level is at -1.4509 eV. The settings and the last cycles are below, and then, as a sample of VASP's projections, those of the highest filled band of spin up at the first k-point. The atoms are 20 F, 4 Cr, in that order.

```
ENCUT = 500
ISMEAR = 0
SIGMA = 0.03
ISPIN = 2
METAGGA = LAK
LORBIT = 1
RWIGS = 0.85 1.39

       N       E                     dE             d eps       ncg     rms          rms(c)
DAV:  23    -0.961516897832E+02   -0.38210E-04   -0.22838E-05  9064   0.786E-02    0.539E-03
DAV:  24    -0.961516913833E+02   -0.16001E-05   -0.12776E-05  8160   0.503E-02
   1 F= -.96151691E+02 E0= -.96151691E+02  d E =-.340898E-36  mag=     4.0000

band   100 # energy   -1.47863810 # occ.  1.00000000
ion      s     py     pz     px    dxy    dyz    dz2    dxz  x2-y2  fy3x2   fxyz   fyz2    fz3   fxz2   fzx2    fx3    tot
    1  0.000  0.001  0.000  0.000  0.000  0.000  0.000  0.000  0.000  0.000  0.000  0.000  0.000  0.000  0.000  0.000  0.001
    2  0.000  0.000  0.000  0.000  0.000  0.000  0.000  0.000  0.000  0.000  0.000  0.000  0.000  0.000  0.000  0.000  0.000
    3  0.000  0.000  0.000  0.000  0.000  0.000  0.000  0.000  0.000  0.000  0.000  0.000  0.000  0.000  0.000  0.000  0.000
    4  0.000  0.001  0.000  0.000  0.000  0.000  0.000  0.000  0.000  0.000  0.000  0.000  0.000  0.000  0.000  0.000  0.001
    5  0.000  0.006  0.012  0.000  0.000  0.000  0.000  0.000  0.000  0.000  0.000  0.000  0.000  0.000  0.000  0.000  0.018
    6  0.000  0.001  0.000  0.000  0.000  0.000  0.000  0.000  0.000  0.000  0.000  0.000  0.000  0.000  0.000  0.000  0.001
    7  0.000  0.001  0.000  0.000  0.000  0.000  0.000  0.000  0.000  0.000  0.000  0.000  0.000  0.000  0.000  0.000  0.001
    8  0.000  0.015  0.008  0.004  0.000  0.000  0.000  0.000  0.000  0.000  0.000  0.000  0.000  0.000  0.000  0.000  0.027
    9  0.000  0.015  0.008  0.004  0.000  0.000  0.000  0.000  0.000  0.000  0.000  0.000  0.000  0.000  0.000  0.000  0.027
   10  0.000  0.015  0.008  0.004  0.000  0.000  0.000  0.000  0.000  0.000  0.000  0.000  0.000  0.000  0.000  0.000  0.027
   11  0.000  0.015  0.008  0.004  0.000  0.000  0.000  0.000  0.000  0.000  0.000  0.000  0.000  0.000  0.000  0.000  0.027
   12  0.000  0.000  0.000  0.000  0.000  0.000  0.000  0.000  0.000  0.000  0.000  0.000  0.000  0.000  0.000  0.000  0.000
   13  0.000  0.006  0.012  0.000  0.000  0.000  0.000  0.000  0.000  0.000  0.000  0.000  0.000  0.000  0.000  0.000  0.018
   14  0.000  0.015  0.008  0.004  0.000  0.000  0.000  0.000  0.000  0.000  0.000  0.000  0.000  0.000  0.000  0.000  0.027
   15  0.000  0.000  0.000  0.000  0.000  0.000  0.000  0.000  0.000  0.000  0.000  0.000  0.000  0.000  0.000  0.000  0.000
   16  0.000  0.015  0.008  0.004  0.000  0.000  0.000  0.000  0.000  0.000  0.000  0.000  0.000  0.000  0.000  0.000  0.027
   17  0.000  0.015  0.008  0.004  0.000  0.000  0.000  0.000  0.000  0.000  0.000  0.000  0.000  0.000  0.000  0.000  0.027
   18  0.000  0.006  0.012  0.000  0.000  0.000  0.000  0.000  0.000  0.000  0.000  0.000  0.000  0.000  0.000  0.000  0.018
   19  0.000  0.006  0.012  0.000  0.000  0.000  0.000  0.000  0.000  0.000  0.000  0.000  0.000  0.000  0.000  0.000  0.018
   20  0.000  0.015  0.008  0.004  0.000  0.000  0.000  0.000  0.000  0.000  0.000  0.000  0.000  0.000  0.000  0.000  0.027
   21  0.000  0.000  0.000  0.000  0.029  0.000  0.117  0.000  0.008  0.000  0.000  0.001  0.000  0.000  0.000  0.000  0.155
   22  0.000  0.000  0.000  0.000  0.029  0.000  0.117  0.000  0.008  0.000  0.000  0.001  0.000  0.000  0.000  0.000  0.155
   23  0.000  0.000  0.000  0.000  0.029  0.000  0.117  0.000  0.008  0.000  0.000  0.001  0.000  0.000  0.000  0.000  0.155
   24  0.000  0.000  0.000  0.000  0.029  0.000  0.117  0.000  0.008  0.000  0.000  0.001  0.000  0.000  0.000  0.000  0.155
tot    0.001  0.150  0.113  0.031  0.117  0.000  0.469  0.000  0.034  0.000  0.000  0.002  0.000  0.000  0.000  0.000  0.918
```

The filled states of r²SCAN, per eV and atom, summed from VASP's projections with a Gaussian of standard deviation 0.15 eV, and the two spectra in barns per eV and atom, are below. Rows with next to no filled states are left out.

| Binding energy (eV) | F s | F p | Cr s | Cr p | Cr d | Cr f | At 1.5 keV | At 6 keV |
| --- | --- | --- | --- | --- | --- | --- | --- | --- |
| -0.4 | 0.000 | 0.001 | 0.000 | 0.000 | 0.002 | 0.000 | 5.25 | 0.0215 |
| -0.2 | 0.000 | 0.017 | 0.000 | 0.000 | 0.037 | 0.000 | 17.2 | 0.0707 |
| 0.0 | 0.000 | 0.078 | 0.000 | 0.000 | 0.167 | 0.001 | 32.6 | 0.134 |
| 0.2 | 0.000 | 0.092 | 0.000 | 0.000 | 0.191 | 0.001 | 36.7 | 0.153 |
| 0.4 | 0.000 | 0.047 | 0.000 | 0.000 | 0.097 | 0.001 | 25.8 | 0.109 |
| 0.6 | 0.000 | 0.010 | 0.000 | 0.000 | 0.021 | 0.000 | 11.5 | 0.049 |
| 0.8 | 0.000 | 0.001 | 0.000 | 0.000 | 0.001 | 0.000 | 3.33 | 0.0145 |
| 1.2 | 0.000 | 0.006 | 0.000 | 0.000 | 0.000 | 0.000 | 6.9 | 0.0384 |
| 1.4 | 0.000 | 0.072 | 0.000 | 0.000 | 0.000 | 0.000 | 26.4 | 0.149 |
| 1.6 | 0.000 | 0.348 | 0.000 | 0.001 | 0.001 | 0.003 | 67.9 | 0.389 |
| 1.8 | 0.001 | 0.913 | 0.000 | 0.005 | 0.005 | 0.012 | 119 | 0.688 |
| 2.0 | 0.001 | 1.076 | 0.000 | 0.006 | 0.006 | 0.021 | 156 | 0.903 |
| 2.2 | 0.001 | 1.083 | 0.000 | 0.006 | 0.007 | 0.032 | 179 | 1.04 |
| 2.4 | 0.001 | 1.376 | 0.001 | 0.007 | 0.012 | 0.048 | 199 | 1.16 |
| 2.6 | 0.001 | 1.451 | 0.001 | 0.009 | 0.019 | 0.058 | 197 | 1.15 |
| 2.8 | 0.001 | 1.120 | 0.001 | 0.009 | 0.018 | 0.050 | 158 | 0.937 |
| 3.0 | 0.001 | 0.475 | 0.000 | 0.005 | 0.010 | 0.023 | 103 | 0.645 |
| 3.2 | 0.001 | 0.230 | 0.001 | 0.005 | 0.009 | 0.009 | 77.7 | 0.58 |
| 3.4 | 0.003 | 0.432 | 0.003 | 0.017 | 0.023 | 0.014 | 103 | 0.907 |
| 3.6 | 0.006 | 0.690 | 0.004 | 0.053 | 0.042 | 0.017 | 161 | 1.56 |
| 3.8 | 0.009 | 1.025 | 0.009 | 0.106 | 0.067 | 0.020 | 216 | 2.25 |
| 4.0 | 0.010 | 1.010 | 0.018 | 0.111 | 0.067 | 0.017 | 230 | 2.64 |
| 4.2 | 0.009 | 0.721 | 0.030 | 0.070 | 0.062 | 0.011 | 208 | 2.66 |
| 4.4 | 0.008 | 0.581 | 0.040 | 0.038 | 0.098 | 0.009 | 183 | 2.44 |
| 4.6 | 0.008 | 0.579 | 0.028 | 0.026 | 0.200 | 0.008 | 168 | 2.03 |
| 4.8 | 0.007 | 0.551 | 0.012 | 0.019 | 0.248 | 0.006 | 153 | 1.54 |
| 5.0 | 0.004 | 0.451 | 0.006 | 0.012 | 0.207 | 0.004 | 136 | 1.19 |
| 5.2 | 0.004 | 0.439 | 0.008 | 0.008 | 0.198 | 0.003 | 131 | 1.19 |
| 5.4 | 0.005 | 0.493 | 0.018 | 0.007 | 0.211 | 0.002 | 145 | 1.56 |
| 5.6 | 0.007 | 0.579 | 0.039 | 0.010 | 0.223 | 0.002 | 166 | 2.02 |
| 5.8 | 0.010 | 0.625 | 0.041 | 0.010 | 0.270 | 0.001 | 172 | 2.08 |
| 6.0 | 0.011 | 0.493 | 0.016 | 0.004 | 0.278 | 0.001 | 152 | 1.63 |
| 6.2 | 0.011 | 0.367 | 0.005 | 0.002 | 0.247 | 0.001 | 111 | 1.02 |
| 6.4 | 0.005 | 0.155 | 0.001 | 0.000 | 0.113 | 0.000 | 61.8 | 0.512 |
| 6.6 | 0.001 | 0.021 | 0.000 | 0.000 | 0.016 | 0.000 | 23.5 | 0.184 |
| 6.8 | 0.000 | 0.001 | 0.000 | 0.000 | 0.000 | 0.000 | 5.57 | 0.0421 |
| 22.2 | 0.002 | 0.000 | 0.000 | 0.000 | 0.000 | 0.000 | 85.5 | 1.81 |
| 22.4 | 0.073 | 0.000 | 0.000 | 0.003 | 0.001 | 0.002 | 340 | 7.18 |
| 22.6 | 0.519 | 0.001 | 0.000 | 0.021 | 0.005 | 0.011 | 827 | 17.5 |
| 22.8 | 0.934 | 0.003 | 0.001 | 0.036 | 0.027 | 0.018 | 1390 | 29.3 |
| 23.0 | 1.212 | 0.007 | 0.007 | 0.047 | 0.073 | 0.021 | 1820 | 38.5 |
| 23.2 | 1.507 | 0.010 | 0.016 | 0.069 | 0.078 | 0.029 | 1900 | 40.1 |
| 23.4 | 0.992 | 0.006 | 0.008 | 0.059 | 0.035 | 0.024 | 1470 | 31.2 |
| 23.6 | 0.311 | 0.002 | 0.005 | 0.017 | 0.010 | 0.008 | 927 | 19.8 |
| 23.8 | 0.370 | 0.004 | 0.024 | 0.002 | 0.022 | 0.004 | 705 | 15.3 |
| 24.0 | 0.561 | 0.006 | 0.040 | 0.001 | 0.031 | 0.005 | 656 | 14.4 |
| 24.2 | 0.305 | 0.003 | 0.023 | 0.001 | 0.014 | 0.003 | 468 | 10.3 |
| 24.4 | 0.052 | 0.000 | 0.004 | 0.000 | 0.002 | 0.000 | 209 | 4.61 |
| 24.6 | 0.002 | 0.000 | 0.000 | 0.000 | 0.000 | 0.000 | 56 | 1.23 |

The peaks at 1.5 keV are below. A peak's place in LAK is the energy that has the same share of the electrons above it.

| Phase | Binding energy (eV) | In LAK (eV) | Height (b/eV per atom) | Made of |
| --- | --- | --- | --- | --- |
| CrF5 | 0.1 ± <0.1 | 0.1 | 36.8 | Cr d 72%, F p 27% |
| CrF5 | 2.5 ± 0.2 | 2.3 | 202 | F p 95% |
| CrF5 | 4.0 ± 0.2 | 3.8 | 230 | F p 58%, Cr p 25% |
| CrF5 | 5.8 ± 0.2 | 5.6 | 172 | F p 48%, Cr d 28%, Cr s 13% |
| CrF5 | 23.1 ± 0.5 | 23.6 | 1920 | F s 97% |

### GeF4, a competing phase

In r²SCAN, on a 7×7×7 mesh, the highest filled level is at -4.2567 eV. The settings and the last cycles are below, and then, as a sample of VASP's projections, those of the highest filled band at the first k-point. The atoms are 4 F, 1 Ge, in that order.

```
ENCUT = 500
ISMEAR = 0
SIGMA = 0.03
METAGGA = R2SCAN
LORBIT = 1
RWIGS = 0.85 1.2

       N       E                     dE             d eps       ncg     rms          rms(c)
DAV:   6    -0.388152814561E+02   -0.83916E-05   -0.29479E-05  1944   0.721E-02    0.115E-02
DAV:   7    -0.388152834553E+02   -0.19991E-05   -0.23764E-06  1112   0.464E-02
   1 F= -.38815283E+02 E0= -.38815283E+02  d E =-.136672E-19

band    21 # energy   -4.61539867 # occ.  2.00000000
ion      s     py     pz     px    dxy    dyz    dz2    dxz  x2-y2    tot
    1  0.001  0.053  0.048  0.054  0.000  0.000  0.000  0.000  0.000  0.155
    2  0.000  0.085  0.062  0.069  0.000  0.000  0.000  0.000  0.000  0.216
    3  0.000  0.067  0.079  0.068  0.000  0.000  0.000  0.000  0.000  0.215
    4  0.000  0.068  0.062  0.086  0.000  0.000  0.000  0.000  0.000  0.217
    5  0.000  0.001  0.001  0.001  0.008  0.009  0.000  0.009  0.000  0.028
tot    0.002  0.273  0.252  0.278  0.008  0.009  0.000  0.009  0.000  0.832
```

In LAK, on a 7×7×7 mesh, the highest filled level is at -4.2487 eV. The settings and the last cycles are below, and then, as a sample of VASP's projections, those of the highest filled band at the first k-point. The atoms are 4 F, 1 Ge, in that order.

```
ENCUT = 500
ISMEAR = 0
SIGMA = 0.03
METAGGA = LAK
LORBIT = 1
RWIGS = 0.85 1.2

       N       E                     dE             d eps       ncg     rms          rms(c)
DAV:   9    -0.599690855933E+01    0.11257E-04   -0.35062E-07  1032   0.265E-02    0.767E-03
DAV:  10    -0.599691061551E+01   -0.20562E-05   -0.36100E-07  1024   0.856E-03
   1 F= -.59969106E+01 E0= -.59969106E+01  d E =-.441372E-13

band    21 # energy   -4.61316260 # occ.  2.00000000
ion      s     py     pz     px    dxy    dyz    dz2    dxz  x2-y2    tot
    1  0.000  0.108  0.000  0.114  0.000  0.000  0.000  0.000  0.000  0.223
    2  0.001  0.085  0.003  0.091  0.000  0.000  0.000  0.000  0.000  0.179
    3  0.000  0.111  0.000  0.114  0.000  0.000  0.000  0.000  0.000  0.225
    4  0.001  0.085  0.001  0.089  0.000  0.000  0.000  0.000  0.000  0.175
    5  0.000  0.001  0.000  0.001  0.000  0.013  0.000  0.013  0.000  0.028
tot    0.002  0.390  0.004  0.409  0.000  0.014  0.000  0.013  0.000  0.830
```

The filled states of r²SCAN, per eV and atom, summed from VASP's projections with a Gaussian of standard deviation 0.15 eV, and the two spectra in barns per eV and atom, are below. Rows with next to no filled states are left out.

| Binding energy (eV) | F s | F p | F d | Ge s | Ge p | Ge d | At 1.5 keV | At 6 keV |
| --- | --- | --- | --- | --- | --- | --- | --- | --- |
| -0.4 | 0.000 | 0.003 | 0.000 | 0.000 | 0.000 | 0.000 | 10.7 | 0.0587 |
| -0.2 | 0.000 | 0.082 | 0.000 | 0.000 | 0.000 | 0.000 | 47.4 | 0.263 |
| 0.0 | 0.000 | 0.627 | 0.000 | 0.000 | 0.000 | 0.003 | 131 | 0.738 |
| 0.2 | 0.001 | 1.652 | 0.001 | 0.000 | 0.002 | 0.015 | 240 | 1.37 |
| 0.4 | 0.002 | 1.974 | 0.001 | 0.001 | 0.003 | 0.029 | 317 | 1.86 |
| 0.6 | 0.003 | 1.751 | 0.001 | 0.001 | 0.005 | 0.037 | 343 | 2.08 |
| 0.8 | 0.004 | 1.803 | 0.001 | 0.001 | 0.008 | 0.042 | 339 | 2.1 |
| 1.0 | 0.003 | 1.593 | 0.001 | 0.001 | 0.009 | 0.039 | 304 | 1.91 |
| 1.2 | 0.003 | 1.113 | 0.001 | 0.001 | 0.006 | 0.031 | 242 | 1.54 |
| 1.4 | 0.002 | 0.809 | 0.001 | 0.001 | 0.004 | 0.025 | 176 | 1.12 |
| 1.6 | 0.001 | 0.506 | 0.000 | 0.000 | 0.002 | 0.016 | 116 | 0.742 |
| 1.8 | 0.000 | 0.237 | 0.000 | 0.000 | 0.001 | 0.008 | 75 | 0.574 |
| 2.0 | 0.001 | 0.110 | 0.000 | 0.000 | 0.009 | 0.003 | 77.6 | 0.904 |
| 2.2 | 0.007 | 0.331 | 0.001 | 0.001 | 0.051 | 0.010 | 125 | 1.74 |
| 2.4 | 0.012 | 0.529 | 0.002 | 0.002 | 0.085 | 0.014 | 172 | 2.51 |
| 2.6 | 0.011 | 0.468 | 0.001 | 0.002 | 0.077 | 0.011 | 190 | 2.85 |
| 2.8 | 0.011 | 0.485 | 0.001 | 0.002 | 0.084 | 0.010 | 198 | 3.03 |
| 3.0 | 0.012 | 0.528 | 0.002 | 0.002 | 0.095 | 0.009 | 209 | 3.25 |
| 3.2 | 0.013 | 0.562 | 0.002 | 0.002 | 0.106 | 0.008 | 216 | 3.4 |
| 3.4 | 0.013 | 0.587 | 0.002 | 0.002 | 0.116 | 0.007 | 194 | 3.09 |
| 3.6 | 0.008 | 0.341 | 0.001 | 0.001 | 0.069 | 0.003 | 131 | 2.09 |
| 3.8 | 0.001 | 0.060 | 0.000 | 0.000 | 0.012 | 0.001 | 57.9 | 0.928 |
| 4.0 | 0.000 | 0.003 | 0.000 | 0.000 | 0.001 | 0.000 | 15.7 | 0.251 |
| 4.8 | 0.000 | 0.000 | 0.000 | 0.000 | 0.000 | 0.000 | 3.35 | 0.142 |
| 5.0 | 0.001 | 0.005 | 0.000 | 0.003 | 0.000 | 0.000 | 14.7 | 0.623 |
| 5.2 | 0.003 | 0.025 | 0.000 | 0.015 | 0.000 | 0.000 | 48.6 | 2.05 |
| 5.4 | 0.011 | 0.083 | 0.001 | 0.050 | 0.001 | 0.000 | 120 | 5.06 |
| 5.6 | 0.034 | 0.228 | 0.002 | 0.140 | 0.001 | 0.000 | 210 | 8.85 |
| 5.8 | 0.046 | 0.306 | 0.002 | 0.189 | 0.002 | 0.000 | 247 | 10.4 |
| 6.0 | 0.029 | 0.182 | 0.001 | 0.113 | 0.001 | 0.000 | 193 | 8.13 |
| 6.2 | 0.012 | 0.073 | 0.000 | 0.046 | 0.000 | 0.000 | 105 | 4.41 |
| 6.4 | 0.003 | 0.016 | 0.000 | 0.010 | 0.000 | 0.000 | 40.5 | 1.7 |
| 6.6 | 0.000 | 0.001 | 0.000 | 0.001 | 0.000 | 0.000 | 10.7 | 0.45 |
| 19.8 | 0.004 | 0.000 | 0.000 | 0.000 | 0.000 | 0.002 | 268 | 3.97 |
| 20.0 | 0.139 | 0.000 | 0.000 | 0.000 | 0.005 | 0.078 | 1020 | 15.1 |
| 20.2 | 0.971 | 0.003 | 0.000 | 0.000 | 0.036 | 0.552 | 2200 | 32.5 |
| 20.4 | 1.565 | 0.004 | 0.000 | 0.000 | 0.059 | 0.903 | 2670 | 39.5 |
| 20.6 | 0.617 | 0.002 | 0.000 | 0.000 | 0.024 | 0.362 | 1840 | 27.2 |
| 20.8 | 0.055 | 0.000 | 0.000 | 0.000 | 0.002 | 0.033 | 719 | 10.6 |
| 21.0 | 0.001 | 0.000 | 0.000 | 0.000 | 0.000 | 0.001 | 159 | 2.33 |
| 21.6 | 0.010 | 0.000 | 0.000 | 0.001 | 0.000 | 0.000 | 165 | 3.13 |
| 21.8 | 0.139 | 0.003 | 0.000 | 0.014 | 0.000 | 0.006 | 666 | 10.5 |
| 22.0 | 0.556 | 0.012 | 0.001 | 0.057 | 0.000 | 0.212 | 1730 | 21.6 |
| 22.2 | 0.605 | 0.015 | 0.002 | 0.062 | 0.000 | 1.509 | 2790 | 27.6 |
| 22.4 | 0.185 | 0.006 | 0.001 | 0.019 | 0.000 | 1.843 | 2660 | 21.9 |
| 22.6 | 0.017 | 0.001 | 0.000 | 0.002 | 0.000 | 0.381 | 1470 | 10.7 |
| 22.8 | 0.001 | 0.000 | 0.000 | 0.000 | 0.000 | 0.015 | 689 | 5.21 |
| 23.0 | 0.038 | 0.002 | 0.000 | 0.000 | 0.001 | 0.099 | 1160 | 10.5 |
| 23.2 | 0.430 | 0.022 | 0.002 | 0.000 | 0.017 | 1.113 | 2530 | 23.3 |
| 23.4 | 0.821 | 0.041 | 0.004 | 0.000 | 0.032 | 2.124 | 3160 | 29.1 |
| 23.6 | 0.265 | 0.013 | 0.001 | 0.000 | 0.010 | 0.685 | 2130 | 19.6 |
| 23.8 | 0.014 | 0.001 | 0.000 | 0.000 | 0.001 | 0.037 | 778 | 7.16 |

The peaks at 1.5 keV are below. A peak's place in LAK is the energy that has the same share of the electrons above it.

| Phase | Binding energy (eV) | In LAK (eV) | Height (b/eV per atom) | Made of |
| --- | --- | --- | --- | --- |
| GeF4 | 0.7 ± <0.1 | 0.7 | 345 | F p 76%, Ge d 20% |
| GeF4 | 3.2 ± <0.1 | 3.2 | 216 | Ge p 46%, F p 37% |
| GeF4 | 5.8 ± 0.1 | 5.7 | 247 | Ge s 64%, F s 22%, F p 14% |
| GeF4 | 20.4 ± 0.4 | 20.8 | 2670 | F s 58%, Ge d 41% |
| GeF4 | 22.3 ± 0.2 | 22.5 | 2910 | Ge d 80%, F s 19% |
| GeF4 | 23.4 ± 0.3 | 23.7 | 3160 | Ge d 75%, F s 24% |

### F2, a competing phase

In r²SCAN, on a 10×10×4 mesh, the highest filled level is at -4.1550 eV. The settings and the last cycles are below, and then, as a sample of VASP's projections, those of the highest filled band at the first k-point. The atoms are 4 F, in that order.

```
ENCUT = 500
ISMEAR = 0
SIGMA = 0.03
METAGGA = R2SCAN
LORBIT = 1
RWIGS = 0.85

       N       E                     dE             d eps       ncg     rms          rms(c)
DAV:   8    -0.125851545125E+02    0.62787E-05   -0.23458E-07  2394   0.661E-03    0.517E-04
DAV:   9    -0.125851557074E+02   -0.11949E-05   -0.41820E-08  2304   0.402E-03
   1 F= -.12585156E+02 E0= -.12585156E+02  d E =-.949307E-14

band    14 # energy   -4.15501079 # occ.  2.00000000
ion      s     py     pz     px    dxy    dyz    dz2    dxz  x2-y2    tot
    1  0.000  0.000  0.000  0.212  0.000  0.000  0.000  0.000  0.000  0.213
    2  0.000  0.000  0.000  0.212  0.000  0.000  0.000  0.000  0.000  0.213
    3  0.000  0.000  0.000  0.212  0.000  0.000  0.000  0.000  0.000  0.213
    4  0.000  0.000  0.000  0.212  0.000  0.000  0.000  0.000  0.000  0.213
tot    0.000  0.000  0.000  0.849  0.001  0.000  0.000  0.001  0.000  0.851
```

In LAK, on a 10×10×4 mesh, the highest filled level is at -4.2570 eV. The settings and the last cycles are below, and then, as a sample of VASP's projections, those of the highest filled band at the first k-point. The atoms are 4 F, in that order.

```
ENCUT = 500
ISMEAR = 0
SIGMA = 0.03
METAGGA = LAK
LORBIT = 1
RWIGS = 0.85

       N       E                     dE             d eps       ncg     rms          rms(c)
DAV:   8    -0.585177687860E+01   -0.46615E-05   -0.25808E-07  2358   0.762E-03    0.660E-04
DAV:   9    -0.585177704007E+01   -0.16147E-06   -0.78563E-08  2322   0.559E-03
   1 F= -.58517770E+01 E0= -.58517770E+01  d E =-.172534E-23

band    14 # energy   -4.25700440 # occ.  2.00000000
ion      s     py     pz     px    dxy    dyz    dz2    dxz  x2-y2    tot
    1  0.000  0.000  0.000  0.212  0.000  0.000  0.000  0.000  0.000  0.213
    2  0.000  0.000  0.000  0.212  0.000  0.000  0.000  0.000  0.000  0.213
    3  0.000  0.000  0.000  0.212  0.000  0.000  0.000  0.000  0.000  0.213
    4  0.000  0.000  0.000  0.212  0.000  0.000  0.000  0.000  0.000  0.213
tot    0.000  0.000  0.000  0.848  0.001  0.000  0.000  0.001  0.000  0.850
```

The filled states of r²SCAN, per eV and atom, summed from VASP's projections with a Gaussian of standard deviation 0.15 eV, and the two spectra in barns per eV and atom, are below. Rows with next to no filled states are left out.

| Binding energy (eV) | F s | F p | F d | At 1.5 keV | At 6 keV |
| --- | --- | --- | --- | --- | --- |
| -0.4 | 0.000 | 0.013 | 0.000 | 30.3 | 0.166 |
| -0.2 | 0.000 | 0.327 | 0.001 | 108 | 0.596 |
| 0.0 | 0.001 | 1.765 | 0.004 | 230 | 1.27 |
| 0.2 | 0.002 | 2.664 | 0.007 | 309 | 1.72 |
| 0.4 | 0.003 | 2.149 | 0.006 | 278 | 1.55 |
| 0.6 | 0.001 | 1.049 | 0.003 | 174 | 0.973 |
| 0.8 | 0.000 | 0.254 | 0.001 | 75.3 | 0.421 |
| 1.0 | 0.000 | 0.032 | 0.000 | 22.3 | 0.124 |
| 1.2 | 0.000 | 0.002 | 0.000 | 4.43 | 0.0245 |
| 2.8 | 0.000 | 0.017 | 0.000 | 17.6 | 0.0966 |
| 3.0 | 0.000 | 0.213 | 0.001 | 58.2 | 0.322 |
| 3.2 | 0.001 | 0.873 | 0.004 | 123 | 0.682 |
| 3.4 | 0.002 | 1.420 | 0.007 | 174 | 0.976 |
| 3.6 | 0.002 | 1.319 | 0.007 | 182 | 1.03 |
| 3.8 | 0.002 | 0.988 | 0.005 | 162 | 0.938 |
| 4.0 | 0.003 | 0.885 | 0.005 | 145 | 0.855 |
| 4.2 | 0.003 | 0.996 | 0.005 | 130 | 0.768 |
| 4.4 | 0.002 | 0.692 | 0.004 | 95.3 | 0.563 |
| 4.6 | 0.000 | 0.218 | 0.001 | 49.8 | 0.292 |
| 4.8 | 0.000 | 0.041 | 0.000 | 17.7 | 0.103 |
| 5.0 | 0.000 | 0.004 | 0.000 | 4.92 | 0.0315 |
| 5.2 | 0.000 | 0.001 | 0.000 | 5.5 | 0.058 |
| 5.4 | 0.001 | 0.022 | 0.000 | 22.5 | 0.252 |
| 5.6 | 0.011 | 0.191 | 0.002 | 67.1 | 0.747 |
| 5.8 | 0.032 | 0.588 | 0.005 | 137 | 1.51 |
| 6.0 | 0.053 | 1.028 | 0.009 | 198 | 2.15 |
| 6.2 | 0.055 | 1.163 | 0.010 | 206 | 2.19 |
| 6.4 | 0.031 | 0.740 | 0.006 | 151 | 1.58 |
| 6.6 | 0.010 | 0.256 | 0.002 | 77 | 0.788 |
| 6.8 | 0.001 | 0.032 | 0.000 | 26.3 | 0.264 |
| 7.0 | 0.000 | 0.001 | 0.000 | 5.74 | 0.0569 |
| 18.8 | 0.002 | 0.000 | 0.000 | 85.5 | 1.81 |
| 19.0 | 0.058 | 0.001 | 0.000 | 390 | 8.26 |
| 19.2 | 0.539 | 0.013 | 0.002 | 1060 | 22.5 |
| 19.4 | 1.533 | 0.037 | 0.005 | 1740 | 36.9 |
| 19.6 | 1.513 | 0.037 | 0.005 | 1720 | 36.6 |
| 19.8 | 0.505 | 0.013 | 0.002 | 1030 | 21.9 |
| 20.0 | 0.055 | 0.001 | 0.000 | 374 | 7.92 |
| 20.2 | 0.002 | 0.000 | 0.000 | 81 | 1.72 |
| 25.4 | 0.004 | 0.000 | 0.000 | 179 | 3.78 |
| 25.6 | 0.148 | 0.010 | 0.001 | 700 | 14.8 |
| 25.8 | 1.140 | 0.078 | 0.010 | 1530 | 32.4 |
| 26.0 | 1.905 | 0.129 | 0.017 | 1890 | 39.9 |
| 26.2 | 0.775 | 0.052 | 0.007 | 1320 | 27.9 |
| 26.4 | 0.089 | 0.006 | 0.001 | 530 | 11.2 |
| 26.6 | 0.003 | 0.000 | 0.000 | 123 | 2.59 |

The peaks at 1.5 keV are below. A peak's place in LAK is the energy that has the same share of the electrons above it.

| Phase | Binding energy (eV) | In LAK (eV) | Height (b/eV per atom) | Made of |
| --- | --- | --- | --- | --- |
| F2 | 0.2 ± <0.1 | 0.2 | 309 | F p 99% |
| F2 | 3.5 ± <0.1 | 3.5 | 183 | F p 99% |
| F2 | 6.1 ± 0.1 | 6.0 | 211 | F p 66%, F s 34% |
| F2 | 19.5 ± 0.5 | 20.0 | 1840 | F s 100% |
| F2 | 26.0 ± 0.4 | 26.4 | 1890 | F s 99% |

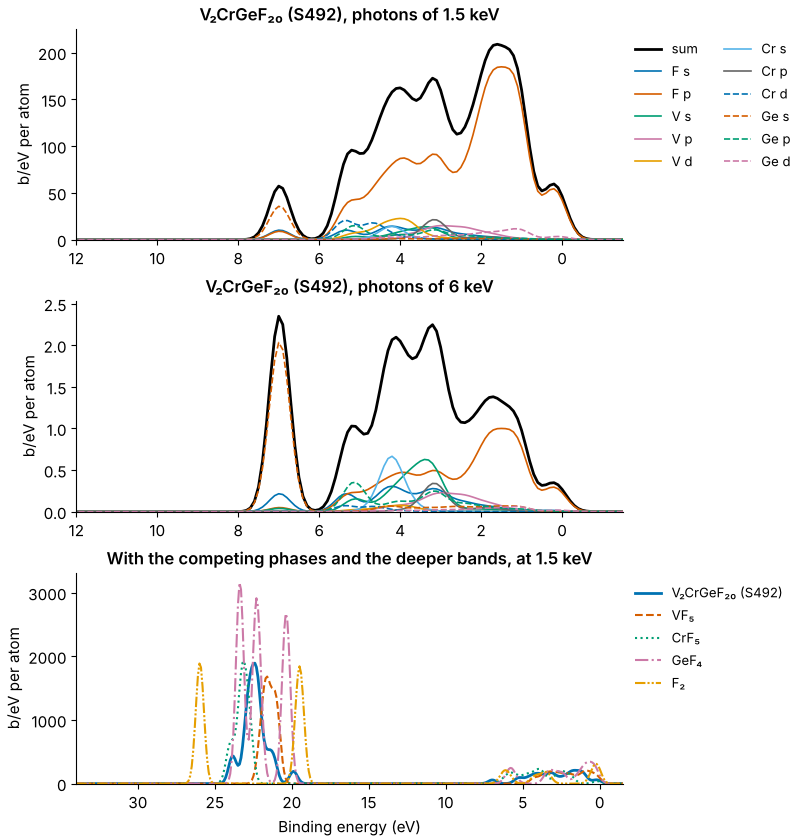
The valence photoemission of V2CrGeF20 (S492) in r²SCAN without spin–orbit coupling, by orbital at two photon energies, and beside its competing phases. Each crystal's energies are counted from its own valence top, or Fermi level if it has no gap, and lines are drawn 0.6 eV wide. The first two panels are scaled to the upper band, so a deeper peak may run off them.


Each is the whole time from the start to the converged result. Like runs can differ several times over from one machine to another.

```
```

## X-ray absorption at the K edges of V2CrGeF20, polymorph S492

At a K edge an X-ray lifts a 1s electron into the empty states that have p character at the same atom. The edge's place follows the atom's charge, and its shape the neighbours' arrangement, so it is a fingerprint of the site that needs no long-range order. An electron-loss spectrum at small angles has the same shape.

The hole pulls those states down, so it is put in. For each absorbing site a supercell is converged in r²SCAN at a cutoff of 450 eV, with the atoms held and one electron taken from that atom's 1s shell. With that density held, many more bands are found on a mesh at least as fine, and VASP sums the dipole transitions into the imaginary permittivity ε₂. It prints that multiplied by the factor CH_AMPLIFICATION, and the cross-section is σ = ωε₂V/c, with V the supercell's volume.

A transition's energy is the cost of making the hole, plus the empty level's own energy, which in a metal is counted from the Fermi level. That holds a constant of the absorber's PAW file, so only differences between crystals have meaning. The absorbing atom can have a fuller PAW file than the others, with its hole or without, so one supercell's energy and count of electrons can differ from one absorbing element to the next. The holes are made on sites that are picked to differ in the ground state's core levels and in neighbours, and each stands for the sites that are most like it in both. Quadrupole transitions, spin–orbit coupling, vibrations, multiplets and the hole's lifetime are left out.

Polymorph S492 has the space group P-1 and 24 atoms in its cell.

Spins in CrF5 are parallel (ferromagnetic), as relaxed, which need not be the lowest order. No phase here has a Hubbard U.

For reference, VF5, CrF5, GeF4 and F2 are relaxed in the same way and put through the same calculation. They made up the lowest mixture of competing phases at 0 K in the learned potential of the structure search. DFT may favour another mixture, so a sample that split could hold other phases, with other spectra.

### V2CrGeF20, polymorph S492

Within 0.02 Å its space group is P-1, and its cell of 24 atoms has these vectors in Å, which fix x, y and z: a₁ = (4.8057, 0.0061, 0.0060); a₂ = (-0.0805, 5.2181, -0.0055); a₃ = (-0.1909, -1.8551, 11.5584). Each atom's number in VASP's tables for this cell (a supercell has its own), its site and its fractional coordinates are:

(This output is printed above, under “Field gradients at the nuclei of V2CrGeF20, polymorph S492”.)

(This table is printed above, under “NMR shieldings of V2CrGeF20, polymorph S492”.)

Its holes are made in a supercell of 96 atoms, in which a hole's images lie at least 10.4 Å away. The electron leaves the cell, whose charge a uniform background cancels.

With this electronic permittivity, from r²SCAN for independent particles, the images' energy is 0.504 eV.

(This output is printed above, under “Core-level photoemission of V2CrGeF20, polymorph S492”.)

A hole in F1's 1s shell, on a 3×3×2 mesh. The settings with the hole are below, and then the last cycles without it and with it.

(This output is printed above, under “Core-level photoemission of V2CrGeF20, polymorph S492”.)

The transitions use 1008 bands on a 3×3×2 mesh, and are amplified 20000 times. These are VASP's rows round the strongest, with the energy in eV on its own scale and ε₂ along xx, yy and zz, cut of the off-diagonal columns, which aren't used:

```
    671.588175090266      0.240577765955      0.046839096604      1.396199901056
    671.614085241502      0.238403183974      0.096218664599      1.304060199350
    671.639995392739      0.461563818922      0.225916356738      1.607169477468
    671.665905543975      1.091057194504      0.460396347120      2.220020972931
    671.691815695211      2.167193683465      0.771966659780      2.627682878127
    671.717725846447      3.330076825718      1.036713062049      2.606365178503
    671.743635997683      3.832225064549      1.068897356441      2.163827492577
    671.769546148920      3.257936462672      0.831958907195      1.414752409933
    671.795456300156      2.099451439982      0.501144095731      0.732693770078
    671.821366451392      1.133764503806      0.243834297689      0.470438344751
    671.847276602628      0.616255076851      0.095343961379      0.544395364776
    671.873186753865      0.366789442932      0.028837746484      0.563538042334
    671.899096905101      0.191685355497      0.007059464996      0.364647538532
```

In the strongest row the mean of xx, yy and zz is 2.35, so before any further broadening σ = 671.7 eV × (2.35/20000) × 1159 Å³/(ħc = 1973.3 eV Å) = 4.65 Mb, as 1 Å² is 100 Mb. The table's scale differs from the bands' by a constant, and on theirs that row is at 8.36 eV.

With the PAW file's arbitrary constant, the hole changes the energy by (-897.581) − (-722.123) = -175.458 eV, and the lowest empty level is at -1.969 eV. So on the scale with that constant, which isn't the photon's energy, the transitions begin at -177.427 eV. This site stands for F1, F2.

A hole in F3's 1s shell, on a 3×3×2 mesh. The settings with the hole are below, and then the last cycles without it and with it.

(This output is printed above, under “Core-level photoemission of V2CrGeF20, polymorph S492”.)

The transitions use 1008 bands on a 3×3×2 mesh, and are amplified 20000 times. These are VASP's rows round the strongest, with the energy in eV on its own scale and ε₂ along xx, yy and zz, cut of the off-diagonal columns, which aren't used:

```
    664.772132618288      0.000027308935      0.000132453926      0.000022404162
    664.798042129625      0.000641046147      0.003109088207      0.000525885327
    664.823951640961      0.008797277989      0.042665410363      0.007216525284
    664.849861152298      0.070579825034      0.342288441498      0.057894686209
    664.875770663635      0.331043324129      1.605390620299      0.271532307531
    664.901680174972      0.907736608559      4.401899829470      0.744518204267
    664.927589686309      1.455138736646      7.056174523702      1.193435392706
    664.953499197646      1.363695085821      6.612519797547      1.118384332050
    664.979408708983      0.747131884679      3.622696662034      0.612703843153
    665.005318220320      0.239300276935      1.160280745154      0.196234931138
    665.031227731656      0.044807828163      0.217249685541      0.036742359329
    665.057137242993      0.004904877802      0.023780393023      0.004021810606
    665.083046754330      0.000313880997      0.001521744116      0.000257358763
```

In the strongest row the mean of xx, yy and zz is 3.23, so before any further broadening σ = 664.9 eV × (3.23/20000) × 1159 Å³/(ħc = 1973.3 eV Å) = 6.32 Mb, as 1 Å² is 100 Mb. The table's scale differs from the bands' by a constant, and on theirs that row is at 1.54 eV.

With the PAW file's arbitrary constant, the hole changes the energy by (-898.598) − (-722.155) = -176.443 eV, and the lowest empty level is at -1.865 eV. So on the scale with that constant, which isn't the photon's energy, the transitions begin at -178.308 eV. This site stands for F3.

The K edge of F5 gave nothing, since it ran out of time.

A hole in F9's 1s shell, on a 3×3×2 mesh. The settings with the hole are below, and then the last cycles without it and with it.

(This output is printed above, under “Core-level photoemission of V2CrGeF20, polymorph S492”.)

The transitions use 1008 bands on a 3×3×2 mesh, and are amplified 20000 times. These are VASP's rows round the strongest, with the energy in eV on its own scale and ε₂ along xx, yy and zz, cut of the off-diagonal columns, which aren't used:

```
    663.935063950344      0.004634950082      0.230634287596      0.001937014280
    663.961010573295      0.005760069156      0.718930284224      0.006533082998
    663.986957196245      0.017542942702      1.858607756220      0.016324912555
    664.012903819196      0.075869051251      3.449890779405      0.025692980219
    664.038850442147      0.237894402780      5.278962771135      0.027009528467
    664.064797065097      0.473187409666      7.286504220985      0.023043805808
    664.090743688048      0.584339627696      7.939096792970      0.018633676599
    664.116690310999      0.446087698307      5.857715570195      0.012549697192
    664.142636933949      0.210949759670      2.748552589720      0.005889505852
    664.168583556900      0.062619697040      0.817093825707      0.001836648077
    664.194530179850      0.012102197812      0.159787815105      0.000400246566
    664.220476802801      0.001629019049      0.022144927020      0.000066198723
    664.246423425752      0.000163406819      0.002324274076      0.000008413797
```

In the strongest row the mean of xx, yy and zz is 2.85, so before any further broadening σ = 664.1 eV × (2.85/20000) × 1159 Å³/(ħc = 1973.3 eV Å) = 5.55 Mb, as 1 Å² is 100 Mb. The table's scale differs from the bands' by a constant, and on theirs that row is at 0.71 eV.

With the PAW file's arbitrary constant, the hole changes the energy by (-898.289) − (-722.145) = -176.144 eV, and the lowest empty level is at -2.179 eV. So on the scale with that constant, which isn't the photon's energy, the transitions begin at -178.323 eV. This site stands for F7, F9.

A hole in F10's 1s shell, on a 3×3×2 mesh. The settings with the hole are below, and then the last cycles without it and with it.

(This output is printed above, under “Core-level photoemission of V2CrGeF20, polymorph S492”.)

The transitions use 1008 bands on a 3×3×2 mesh, and are amplified 20000 times. These are VASP's rows round the strongest, with the energy in eV on its own scale and ε₂ along xx, yy and zz, cut of the off-diagonal columns, which aren't used:

```
    663.034050118938      0.002116558318      0.000614857211      0.000111800886
    663.059968964239      0.033188267919      0.009640880528      0.001753050192
    663.085887809539      0.304077186053      0.088328549960      0.016061634979
    663.111806654840      1.627959147388      0.472860077904      0.085990747781
    663.137725500140      5.093695652306      1.479226036817      0.269073534522
    663.163644345441      9.321003280834      2.704647669074      0.492552909299
    663.189563190742     10.007254406860      2.893517260481      0.529663441420
    663.215482036042      6.392133453647      1.819907665235      0.340687173333
    663.241400881343      2.571318711277      0.687004495775      0.140817429637
    663.267319726643      0.777334885371      0.168776061638      0.045828285491
    663.293238571944      0.224941552810      0.033648030749      0.014539842193
    663.319157417244      0.059679144158      0.007141600717      0.004028144914
    663.345076262545      0.018274964018      0.003354806601      0.001170639092
```

In the strongest row the mean of xx, yy and zz is 4.48, so before any further broadening σ = 663.2 eV × (4.48/20000) × 1159 Å³/(ħc = 1973.3 eV Å) = 8.72 Mb, as 1 Å² is 100 Mb. The table's scale differs from the bands' by a constant, and on theirs that row is at -0.19 eV.

With the PAW file's arbitrary constant, the hole changes the energy by (-897.588) − (-722.152) = -175.436 eV, and the lowest empty level is at -2.359 eV. So on the scale with that constant, which isn't the photon's energy, the transitions begin at -177.795 eV. This site stands for F4, F5, F6, F8, F10.

The K edge of V1 gave nothing, since the electrons didn't settle.

The K edge of Cr1 gave nothing, since the electrons didn't settle.

A hole in Ge1's 1s shell, on a 3×3×2 mesh. The settings with the hole are below, and then the last cycles without it and with it.

```
ENCUT = 450
LREAL = Auto
NBANDS = 371
ISMEAR = 0
SIGMA = 0.03
METAGGA = R2SCAN
ICORELEVEL = 2
CLNT = 4
CLN = 1
CLL = 0
CLZ = 1
NELECT = 712.0

       N       E                     dE             d eps       ncg     rms          rms(c)
DAV:  40    -0.722134022206E+03   -0.19661E-03   -0.14729E-03  9024   0.145E-01    0.157E-01
DAV:  41    -0.722134098614E+03   -0.76407E-04   -0.40341E-04  5848   0.483E-02
   1 F= -.72213410E+03 E0= -.72213410E+03  d E =-.770742E-14
the core state eigenenergies are
  93-  1s -11024.6746  2s  -1389.8354  2p  -1218.1055  3s   -173.8700  3p   -120.2171
       3d    -31.7582

       N       E                     dE             d eps       ncg     rms          rms(c)
DAV:  15    -0.395008914440E+03    0.20394E-03   -0.19646E-03  8824   0.135E-01    0.975E-02
DAV:  16    -0.395008825333E+03    0.89107E-04   -0.94975E-04  8272   0.873E-02
   1 F= -.39500883E+03 E0= -.39500883E+03  d E =-.119236E-35
```

The transitions use 1008 bands on a 3×3×2 mesh, and are amplified 5e+06 times. These are VASP's rows round the strongest, with the energy in eV on its own scale and ε₂ along xx, yy and zz, cut of the off-diagonal columns, which aren't used:

```
  10965.172636424553      0.718581095295      0.408291724013      0.677228658112
  10965.197636603119      0.369831127252      0.307680230613      0.648217298503
  10965.222636781684      0.741222353336      0.609988966534      1.849382724431
  10965.247636960250      2.042272441480      2.255199962968      7.657192583199
  10965.272637138816      4.126544217903      6.237875924289     22.115371755302
  10965.297637317382      6.195855258563     11.211972925189     40.941529629553
  10965.322637495949      7.465758648003     12.863254540478     48.401019086232
  10965.347637674513      8.049372549054      9.579981180104     37.508928135486
  10965.372637853079      8.493428266396      5.084769585222     20.559330806629
  10965.397638031645      8.368176683899      2.428107047327      9.135354554066
  10965.422638210212      7.230011793578      1.270974921460      3.731965370546
  10965.447638388776      8.069949919451      0.875672109552      1.566011229916
  10965.472638567342     16.591964172221      1.329667006661      1.140414146680
```

In the strongest row the mean of xx, yy and zz is 22.9, so before any further broadening σ = 10965.3 eV × (22.9/5e+06) × 1159 Å³/(ħc = 1973.3 eV Å) = 2.95 Mb, as 1 Å² is 100 Mb. The table's scale differs from the bands' by a constant, and on theirs that row is at 5.42 eV.

With the PAW file's arbitrary constant, the hole changes the energy by (-395.009) − (-722.134) = 327.125 eV, and the lowest empty level is at -1.883 eV. So on the scale with that constant, which isn't the photon's energy, the transitions begin at 325.242 eV. This site stands for Ge1.

### VF5, a competing phase

Within 0.02 Å its space group is Pnma, and its cell of 48 atoms has these vectors in Å, which fix x, y and z: a₁ = (0.0000, -5.3641, 0.0000); a₂ = (-7.3285, 0.0000, 0.0000); a₃ = (0.0000, 0.0000, -15.7662). Each atom's number in VASP's tables for this cell (a supercell has its own), its site and its fractional coordinates are:

(This output is printed above, under “NMR shieldings of V2CrGeF20, polymorph S492”.)

(This table is printed above, under “NMR shieldings of V2CrGeF20, polymorph S492”.)

Its holes are made in a supercell of 96 atoms, in which a hole's images lie at least 9.1 Å away. The electron leaves the cell, whose charge a uniform background cancels.

With this electronic permittivity, from r²SCAN for independent particles, the images' energy is 0.488 eV.

(This output is printed above, under “Core-level photoemission of V2CrGeF20, polymorph S492”.)

A hole in F1's 1s shell, on a 2×2×1 mesh. The settings with the hole are below, and then the last cycles without it and with it.

(This output is printed above, under “Core-level photoemission of V2CrGeF20, polymorph S492”.)

The transitions use 1072 bands on a 3×3×2 mesh, and are amplified 20000 times. These are VASP's rows round the strongest, with the energy in eV on its own scale and ε₂ along xx, yy and zz, cut of the off-diagonal columns, which aren't used:

```
    662.204512957980      0.384072371830      0.754787979795      0.027820405937
    662.229807928079      0.524637636780      1.028927443399      0.038747203568
    662.255102898177      0.480913224317      0.941360380798      0.036511789773
    662.280397868276      0.439543321964      0.870935548184      0.035367867799
    662.305692838375      0.750807448287      1.493797611946      0.062747150834
    662.330987808474      1.410140213988      2.757112542625      0.117239878938
    662.356282778572      1.847827214207      3.535150064005      0.151572569393
    662.381577748671      1.587221072329      2.972893906182      0.128470461674
    662.406872718770      0.914144299220      1.681037497202      0.074002910951
    662.432167688868      0.421009065425      0.765435973170      0.037477572717
    662.457462658967      0.300052253784      0.546736010685      0.033541087294
    662.482757629066      0.363340581431      0.658344771804      0.043226374295
    662.508052599165      0.428428191171      0.755803190127      0.047820566587
```

In the strongest row the mean of xx, yy and zz is 1.84, so before any further broadening σ = 662.4 eV × (1.84/20000) × 1240 Å³/(ħc = 1973.3 eV Å) = 3.84 Mb, as 1 Å² is 100 Mb. The table's scale differs from the bands' by a constant, and on theirs that row is at -1.03 eV.

With the PAW file's arbitrary constant, the hole changes the energy by (-922.456) − (-747.608) = -174.848 eV, and the lowest empty level is at -3.229 eV. So on the scale with that constant, which isn't the photon's energy, the transitions begin at -178.077 eV. This site stands for F1, F4.

A hole in F5's 1s shell, on a 2×2×1 mesh. The settings with the hole are below, and then the last cycles without it and with it.

(This output is printed above, under “Core-level photoemission of V2CrGeF20, polymorph S492”.)

The transitions use 1072 bands on a 3×3×2 mesh, and are amplified 20000 times. These are VASP's rows round the strongest, with the energy in eV on its own scale and ε₂ along xx, yy and zz, cut of the off-diagonal columns, which aren't used:

```
    663.557308408286      0.147690322362      0.118237099510      0.006573492141
    663.582426474156      0.228416221813      0.185640419900      0.008312574933
    663.607544540027      0.486274130008      0.399234678136      0.017873720088
    663.632662605897      1.238173291957      1.015063147084      0.041264882250
    663.657780671767      2.657289776447      2.170734376952      0.076253920905
    663.682898737638      4.131196492293      3.366156147727      0.104753956615
    663.708016803508      4.387084060952      3.568193852552      0.102474446840
    663.733134869378      3.087173369074      2.507056623191      0.068668955933
    663.758252935249      1.418516545645      1.150186519373      0.030695626871
    663.783371001119      0.424311197192      0.343466737220      0.009045676402
    663.808489066989      0.083199520889      0.067209919539      0.001761435421
    663.833607132860      0.010941065622      0.008802882211      0.000234774764
    663.858725198730      0.001147753610      0.000899553556      0.000033626964
```

In the strongest row the mean of xx, yy and zz is 2.69, so before any further broadening σ = 663.7 eV × (2.69/20000) × 1240 Å³/(ħc = 1973.3 eV Å) = 5.6 Mb, as 1 Å² is 100 Mb. The table's scale differs from the bands' by a constant, and on theirs that row is at 0.33 eV.

With the PAW file's arbitrary constant, the hole changes the energy by (-922.807) − (-747.575) = -175.232 eV, and the lowest empty level is at -2.254 eV. So on the scale with that constant, which isn't the photon's energy, the transitions begin at -177.486 eV. This site stands for F5.

A hole in F7's 1s shell, on a 2×2×1 mesh. The settings with the hole are below, and then the last cycles without it and with it.

(This output is printed above, under “Core-level photoemission of V2CrGeF20, polymorph S492”.)

The transitions use 1072 bands on a 3×3×2 mesh, and are amplified 20000 times. These are VASP's rows round the strongest, with the energy in eV on its own scale and ε₂ along xx, yy and zz, cut of the off-diagonal columns, which aren't used:

```
    662.978986954439      0.003846795158      0.014305288714      0.037119157881
    663.004268517695      0.006899526087      0.006216248419      0.077254306305
    663.029550080950      0.014574291466      0.003866674975      0.308456571216
    663.054831644206      0.039697410564      0.003731343024      1.341182470798
    663.080113207462      0.103378979478      0.003108513434      4.028135528912
    663.105394770717      0.188770819680      0.002040723892      7.609086164147
    663.130676333973      0.221040908978      0.001397579004      9.020724150909
    663.155957897229      0.166660947709      0.001162786608      6.888127214610
    663.181239460484      0.084261082513      0.000903580169      3.545373094624
    663.206521023740      0.030287256877      0.000930401071      1.297494100427
    663.231802586996      0.008542569116      0.003973427128      0.365557299457
    663.257084150251      0.002834652924      0.018948454619      0.115953228050
    663.282365713507      0.001755477630      0.057250196797      0.070664148264
```

In the strongest row the mean of xx, yy and zz is 3.08, so before any further broadening σ = 663.1 eV × (3.08/20000) × 1240 Å³/(ħc = 1973.3 eV Å) = 6.42 Mb, as 1 Å² is 100 Mb. The table's scale differs from the bands' by a constant, and on theirs that row is at -0.25 eV.

With the PAW file's arbitrary constant, the hole changes the energy by (-923.041) − (-747.619) = -175.422 eV, and the lowest empty level is at -2.866 eV. So on the scale with that constant, which isn't the photon's energy, the transitions begin at -178.288 eV. This site stands for F2, F3, F6, F7.

A hole in V2's 1s shell, on a 2×2×1 mesh. The hole pulls an empty level down to the valence top or below it, and the gap, which is negative if an empty level of one spin lies under a filled one of the other, goes from 3.23 to 0.08 eV. Electrons flow into that level, and the charge may spread. The settings with the hole are below, and then the last cycles without it and with it.

```
ENCUT = 450
LREAL = Auto
NBANDS = 384
ISMEAR = 0
SIGMA = 0.03
NELECT = 738.0
METAGGA = R2SCAN
ICORELEVEL = 2
CLNT = 2
CLN = 1
CLL = 0
CLZ = 1

       N       E                     dE             d eps       ncg     rms          rms(c)
DAV:   9    -0.749940192504E+03    0.11057E-03   -0.28704E-03  5016   0.158E-01    0.739E-02
DAV:  10    -0.749940169150E+03    0.23354E-04   -0.18270E-04  1704   0.531E-02
   1 F= -.74994017E+03 E0= -.74994017E+03  d E =-.706849E-12
the core state eigenenergies are
  81-  1s  -5410.3190  2s   -616.8561  2p   -517.9882

       N       E                     dE             d eps       ncg     rms          rms(c)
DAV:  74    -0.891993788347E+03    0.24407E-03   -0.53900E-05  1720   0.316E-02    0.106E+00
DAV:  75    -0.891993716289E+03    0.72058E-04   -0.18500E-05  1720   0.296E-02
   1 F= -.89199372E+03 E0= -.89199177E+03  d E =-.389370E-02
```

The transitions use 1072 bands on a 3×3×2 mesh, and are amplified 1e+06 times. These are VASP's rows round the strongest, with the energy in eV on its own scale and ε₂ along xx, yy and zz, cut of the off-diagonal columns, which aren't used:

```
   5357.897678180175      0.000000020575      0.000089321392      0.000000005306
   5357.924139026049      0.000000381212      0.001650053235      0.000000097831
   5357.950599871924      0.000004034425      0.017518585849      0.000001030645
   5357.977060717799      0.000024387974      0.106994443531      0.000006203861
   5358.003521563674      0.000084206754      0.376322132950      0.000021336712
   5358.029982409548      0.000166071437      0.763213630245      0.000041927639
   5358.056443255422      0.000187086551      0.893808409397      0.000047076464
   5358.082904101297      0.000120793266      0.605393256207      0.000030319683
   5358.109364947171      0.000054267950      0.237541480697      0.000013978383
   5358.135825793046      0.000146640558      0.054082847923      0.000041988617
   5358.162286638921      0.001092161964      0.007175478346      0.000313892435
   5358.188747484795      0.005091944082      0.000796849232      0.001457287735
   5358.215208330669      0.014399471127      0.001712934441      0.004107070070
```

In the strongest row the mean of xx, yy and zz is 0.298, so before any further broadening σ = 5358.1 eV × (0.298/1e+06) × 1240 Å³/(ħc = 1973.3 eV Å) = 0.1 Mb, as 1 Å² is 100 Mb. The table's scale differs from the bands' by a constant, and on theirs that row is at -1.26 eV.

With the PAW file's arbitrary constant, the hole changes the energy by (-891.992) − (-749.940) = -142.052 eV, and the lowest empty level is at -3.732 eV. So on the scale with that constant, which isn't the photon's energy, the transitions begin at -145.784 eV. This site stands for V1, V2.

### CrF5, a competing phase

It has no runs with a core hole.

### GeF4, a competing phase

Within 0.02 Å its space group is I-43m, and its cell of 5 atoms has these vectors in Å, which fix x, y and z: a₁ = (-2.6280, 2.6280, 2.6280); a₂ = (2.6280, -2.6280, 2.6280); a₃ = (2.6280, 2.6280, -2.6280). Each atom's number in VASP's tables for this cell (a supercell has its own), its site and its fractional coordinates are:

```
  1 F1    0.62711 0.62712 0.62712
  2 F1    0.00000 0.37288 0.00000
  3 F1    0.00000 0.00000 0.37288
  4 F1    0.37288 0.00000 0.00000
  5 Ge1   0.00000 0.00000 0.00000
```

| Site | Atoms in the cell | Neighbours (within 1.2 times either atom's nearest, as they are or scaled by covalent radii, with no atom but hydrogen between; a cation among anions lists only those) |
| --- | --- | --- |
| F1 | 4 | 1 Ge at 1.70 Å |
| Ge1 | 1 | 4 F at 1.70 Å |

Its holes are made in a supercell of 40 atoms, in which a hole's images lie at least 9.1 Å away. The electron leaves the cell, whose charge a uniform background cancels.

With this electronic permittivity, from r²SCAN for independent particles, the images' energy is 1.249 eV.

```
  frequency dependent      REAL DIELECTRIC FUNCTION (independent particle, no local field effects) density-density
     E(ev)        X           Y           Z
  ------------------------------------------------
    0.000000    1.995503    1.995503    1.995503
```

Only the diagonal is shown and used.

A hole in F1's 1s shell, on a 3×3×3 mesh. The settings with the hole are below, and then the last cycles without it and with it.

(This output is printed above, under “Core-level photoemission of V2CrGeF20, polymorph S492”.)

The transitions use 464 bands on a 4×4×4 mesh, and are amplified 20000 times. These are VASP's rows round the strongest, with the energy in eV on its own scale and ε₂ along xx, yy and zz, cut of the off-diagonal columns, which aren't used:

```
    663.482541446771      0.035984132023      0.035984132023      0.035984132023
    663.506388493240      0.176004393329      0.176004393329      0.176004393329
    663.530235539710      0.672852361013      0.672852361013      0.672852361013
    663.554082586179      2.030909190510      2.030909190510      2.030909190510
    663.577929632648      4.796154538411      4.796154538411      4.796154538411
    663.601776679117      8.680960715056      8.680960715056      8.680960715056
    663.625623725586     11.641303344617     11.641303344617     11.641303344617
    663.649470772055     11.124261836396     11.124261836396     11.124261836396
    663.673317818525      7.342238914776      7.342238914776      7.342238914776
    663.697164864994      3.284407507844      3.284407507844      3.284407507844
    663.721011911463      0.986381726349      0.986381726349      0.986381726349
    663.744858957932      0.198013290928      0.198013290928      0.198013290928
    663.768706004401      0.026506602043      0.026506602043      0.026506602043
```

In the strongest row the mean of xx, yy and zz is 11.6, so before any further broadening σ = 663.6 eV × (11.6/20000) × 581 Å³/(ħc = 1973.3 eV Å) = 11.4 Mb, as 1 Å² is 100 Mb. The table's scale differs from the bands' by a constant, and on theirs that row is at 0.24 eV.

With the PAW file's arbitrary constant, the hole changes the energy by (-482.880) − (-308.454) = -174.426 eV, and the lowest empty level is at 0.174 eV. So on the scale with that constant, which isn't the photon's energy, the transitions begin at -174.253 eV. This site stands for F1.

A hole in Ge1's 1s shell, on a 3×3×3 mesh. The settings with the hole are below, and then the last cycles without it and with it.

```
ENCUT = 450
LREAL = Auto
NBANDS = 136
ISMEAR = 0
SIGMA = 0.03
METAGGA = R2SCAN
ICORELEVEL = 2
CLNT = 2
CLN = 1
CLL = 0
CLZ = 1
NELECT = 256.0

       N       E                     dE             d eps       ncg     rms          rms(c)
DAV:   6    -0.308515975172E+03   -0.15574E-03   -0.32347E-04   888   0.536E-02    0.294E-02
DAV:   7    -0.308515973309E+03    0.18631E-05   -0.14112E-05   552   0.146E-02
   1 F= -.30851597E+03 E0= -.30851597E+03  d E =-.173654E-17
the core state eigenenergies are
  33-  1s -11025.2224  2s  -1390.4923  2p  -1218.7466  3s   -174.7730  3p   -121.1328
       3d    -32.7318

       N       E                     dE             d eps       ncg     rms          rms(c)
DAV:  12     0.194659077757E+02   -0.50965E-04   -0.13033E-04   768   0.426E-02    0.197E-02
DAV:  13     0.194658998872E+02   -0.78885E-05   -0.69608E-05   712   0.382E-02
   1 F= 0.19465900E+02 E0= 0.19465900E+02  d E =-.393908E-21
```

The transitions use 464 bands on a 4×4×4 mesh, and are amplified 5e+06 times. These are VASP's rows round the strongest, with the energy in eV on its own scale and ε₂ along xx, yy and zz, cut of the off-diagonal columns, which aren't used:

```
  10962.322761318417     10.170065168629     10.170065168629     10.170065168629
  10962.347287565837      6.655954305222      6.655954305222      6.655954305222
  10962.371813813257      5.997215860046      5.997215860046      5.997215860046
  10962.396340060677     10.526155757773     10.526155757773     10.526155757773
  10962.420866308097     19.529009151280     19.529009151280     19.529009151280
  10962.445392555517     27.536755171351     27.536755171351     27.536755171351
  10962.469918802939     28.897014283423     28.897014283423     28.897014283423
  10962.494445050359     25.720866651571     25.720866651571     25.720866651571
  10962.518971297779     24.921250740069     24.921250740069     24.921250740069
  10962.543497545199     27.062560749871     27.062560749871     27.062560749871
  10962.568023792619     26.101782505239     26.101782505239     26.101782505239
  10962.592550040039     19.579688514415     19.579688514415     19.579688514415
  10962.617076287459     11.721567570390     11.721567570390     11.721567570390
```

In the strongest row the mean of xx, yy and zz is 28.9, so before any further broadening σ = 10962.5 eV × (28.9/5e+06) × 581 Å³/(ħc = 1973.3 eV Å) = 1.86 Mb, as 1 Å² is 100 Mb. The table's scale differs from the bands' by a constant, and on theirs that row is at 2.56 eV.

With the PAW file's arbitrary constant, the hole changes the energy by (19.466) − (-308.516) = 327.982 eV, and the lowest empty level is at -1.620 eV. So on the scale with that constant, which isn't the photon's energy, the transitions begin at 326.362 eV. This site stands for Ge1.

### F2, a competing phase

Within 0.02 Å its space group is Cmce, and its cell of 4 atoms has these vectors in Å, which fix x, y and z: a₁ = (2.4402, -1.6627, 0.0000); a₂ = (2.4402, 1.6627, 0.0000); a₃ = (0.0000, 0.0000, 6.4004). Each atom's number in VASP's tables for this cell (a supercell has its own), its site and its fractional coordinates are:

```
  1 F1    0.39913 0.60087 0.59661
  2 F1    0.10087 0.89913 0.09661
  3 F1    0.89913 0.10087 0.90339
  4 F1    0.60087 0.39913 0.40339
```

| Site | Atoms in the cell | Neighbours (within 1.2 times either atom's nearest, as they are or scaled by covalent radii, with no atom but hydrogen between; a cation among anions lists only those) |
| --- | --- | --- |
| F1 | 4 | 1 F at 1.41 Å |

Its holes are made in a supercell of 40 atoms, in which a hole's images lie at least 8.5 Å away. The electron leaves the cell, whose charge a uniform background cancels.

With this electronic permittivity, from r²SCAN for independent particles, the images' energy is 1.239 eV.

(This output is printed above, under “Core-level photoemission of V2CrGeF20, polymorph S492”.)

The K edge of F1 gave nothing, since the electrons didn't settle.

### The spectra

Each is the mean over directions and sites, broadened by a Gaussian of 0.7 eV and a Lorentzian of 0.4 eV. Energies are counted from where the reference's curve first reaches half its greatest height. Two crystals' maxima need not be the same features. So the reference's whole curve is moved, in steps of 0.01 eV up to 4 either way, and scaled, until it fits the other best by least squares, leaving out the last 4 eV. The misfit is the root mean square of what is left, as a share of the curve's own, and the shift is given only where that is under 15%. Transitions are kept up to 20 eV above the lowest empty level, or until bands run out, so an edge with weak low states ends soon after its main peak. A charged cell's images would raise a tightly bound final state by their energy and lower a free one by as much, so they aren't corrected for. The error bar is the largest of the difference between two crystals' image energies, the fit's own uncertainty, taken as half the range of shifts whose misfit is within a tenth of the best, and the spectra's step of 0.05 eV. V's edge in V2CrGeF20 has no result. Cr's edge in V2CrGeF20 has no result. F's curve in S492 rests only on F1, F3, F9 and F10 (of 10 sites). No edge came from F5, which may differ. F's edge in CrF5 has no result. F's edge in F2 has no result.

#### F

The curves' zero, the half height of VF5's, lies at -178.37 eV on the scale with the file's constant. The cross-sections are in Mb per atom.

| Energy (eV) | V2CrGeF20 (S492) | VF5 | GeF4 |
| --- | --- | --- | --- |
| -2.95 | 0.00306 | 0.00417 | 0 |
| -2.70 | 0.00364 | 0.00492 | 0 |
| -2.45 | 0.0043 | 0.00594 | 0 |
| -2.20 | 0.00507 | 0.00711 | 0 |
| -1.95 | 0.00605 | 0.00867 | 0 |
| -1.70 | 0.00733 | 0.0108 | 0.0016 |
| -1.45 | 0.00913 | 0.0141 | 0.00225 |
| -1.20 | 0.0118 | 0.0194 | 0.00265 |
| -0.95 | 0.0162 | 0.0296 | 0.00295 |
| -0.70 | 0.0247 | 0.0528 | 0.00327 |
| -0.45 | 0.0437 | 0.107 | 0.00364 |
| -0.20 | 0.0845 | 0.203 | 0.00407 |
| +0.05 | 0.153 | 0.308 | 0.00458 |
| +0.30 | 0.228 | 0.346 | 0.0052 |
| +0.55 | 0.272 | 0.301 | 0.006 |
| +0.80 | 0.267 | 0.22 | 0.00701 |
| +1.05 | 0.221 | 0.149 | 0.00824 |
| +1.30 | 0.16 | 0.107 | 0.00984 |
| +1.55 | 0.116 | 0.0982 | 0.0119 |
| +1.80 | 0.106 | 0.135 | 0.0147 |
| +2.05 | 0.146 | 0.236 | 0.0185 |
| +2.30 | 0.258 | 0.388 | 0.024 |
| +2.55 | 0.413 | 0.501 | 0.0326 |
| +2.80 | 0.489 | 0.482 | 0.0474 |
| +3.05 | 0.416 | 0.369 | 0.0767 |
| +3.30 | 0.287 | 0.265 | 0.146 |
| +3.55 | 0.196 | 0.196 | 0.316 |
| +3.80 | 0.148 | 0.143 | 0.636 |
| +4.05 | 0.121 | 0.104 | 0.959 |
| +4.30 | 0.11 | 0.0789 | 0.978 |
| +4.55 | 0.107 | 0.059 | 0.673 |
| +4.80 | 0.106 | 0.043 | 0.345 |
| +5.05 | 0.106 | 0.0325 | 0.164 |
| +5.30 | 0.103 | 0.0257 | 0.0919 |
| +5.55 | 0.101 | 0.0205 | 0.066 |
| +5.80 | 0.103 | 0.0162 | 0.0617 |
| +6.05 | 0.106 | 0.013 | 0.0741 |
| +6.30 | 0.102 | 0.0107 | 0.098 |
| +6.55 | 0.087 | 0.00931 | 0.122 |
| +6.80 | 0.0617 | 0.00815 | 0.136 |
| +7.05 | 0.0393 | 0.00745 | 0.143 |
| +7.30 | 0.0273 | 0.00721 | 0.143 |
| +7.55 | 0.0228 | 0.00741 | 0.134 |
| +7.80 | 0.0224 | 0.00793 | 0.12 |
| +8.05 | 0.0232 | 0.00878 | 0.112 |
| +8.30 | 0.0234 | 0.00993 | 0.113 |
| +8.55 | 0.023 | 0.0117 | 0.131 |
| +8.80 | 0.0242 | 0.0147 | 0.189 |
| +9.05 | 0.0319 | 0.0199 | 0.342 |
| +9.30 | 0.0516 | 0.0275 | 0.646 |
| +9.55 | 0.0836 | 0.0395 | 1.01 |
| +9.80 | 0.114 | 0.0616 | 1.17 |
| +10.05 | 0.127 | 0.0976 | 1 |
| +10.30 | 0.128 | 0.143 | 0.677 |
| +10.55 | 0.145 | 0.189 | 0.44 |
| +10.80 | 0.194 | 0.235 | 0.379 |
| +11.05 | 0.269 | 0.275 | 0.433 |
| +11.30 | 0.335 | 0.308 | 0.485 |
| +11.55 | 0.371 | 0.337 | 0.467 |
| +11.80 | 0.395 | 0.363 | 0.394 |
| +12.05 | 0.424 | 0.385 | 0.313 |
| +12.30 | 0.452 | 0.407 | 0.255 |
| +12.55 | 0.472 | 0.428 | 0.23 |
| +12.80 | 0.489 | 0.439 | 0.233 |
| +13.05 | 0.506 | 0.437 | 0.26 |
| +13.30 | 0.522 | 0.431 | 0.319 |
| +13.55 | 0.53 | 0.428 | 0.403 |
| +13.80 | 0.531 | 0.434 | 0.468 |
| +14.05 | 0.532 | 0.452 | 0.465 |
| +14.30 | 0.539 | 0.485 | 0.397 |
| +14.55 | 0.55 | 0.519 | 0.306 |
| +14.80 | 0.563 | 0.535 | 0.233 |
| +15.05 | 0.574 | 0.539 | 0.188 |
| +15.30 | 0.582 | 0.545 | 0.165 |
| +15.55 | 0.582 | 0.551 | 0.155 |
| +15.80 | 0.576 | 0.555 | 0.15 |
| +16.05 | 0.568 | 0.553 | 0.146 |
| +16.30 | 0.561 | 0.546 | 0.134 |
| +16.55 | 0.553 | 0.544 | 0.111 |
| +16.80 | 0.543 | 0.555 | 0.089 |
| +17.05 | 0.531 | 0.57 | 0.0771 |
| +17.30 | 0.518 | 0.578 | 0.0823 |
| +17.55 | 0.504 | 0.575 | 0.116 |
| +17.80 | 0.487 | 0.561 | 0.201 |
| +18.05 | 0.464 | 0.534 | 0.35 |
| +18.30 | 0.434 | 0.493 | 0.53 |
| +18.55 | 0.398 | 0.443 | 0.665 |
| +18.80 | 0.362 | 0.4 | 0.699 |
| +19.05 |  |  | 0.637 |
| +19.30 |  |  | 0.533 |
| +19.55 |  |  | 0.437 |
| +19.80 |  |  | 0.369 |
| +20.05 |  |  | 0.332 |
| +20.30 |  |  | 0.316 |
| +20.55 |  |  | 0.307 |
| +20.80 |  |  | 0.293 |
| +21.05 |  |  | 0.279 |
| +21.30 |  |  | 0.269 |
| +21.55 |  |  | 0.263 |
| +21.80 |  |  | 0.26 |
| +22.05 |  |  | 0.268 |
| +22.30 |  |  | 0.289 |
| +22.55 |  |  | 0.313 |
| +22.80 |  |  | 0.325 |

#### Ge

The curves' zero, the half height of GeF4's, lies at 330.10 eV on the scale with the file's constant. The cross-sections are in Mb per atom.

| Energy (eV) | V2CrGeF20 (S492) | GeF4 |
| --- | --- | --- |
| -7.85 | 0 | 0 |
| -7.60 | 0 | 0 |
| -7.35 | 0 | 0 |
| -7.10 | 0 | 0 |
| -6.85 | 0 | 0 |
| -6.60 | 0 | 0 |
| -6.35 | 0 | 0 |
| -6.10 | 0 | 0 |
| -5.85 | 0 | 0 |
| -5.60 | 0 | 0 |
| -5.35 | 0 | 0.000732 |
| -5.10 | 0 | 0.000999 |
| -4.85 | 0 | 0.0012 |
| -4.60 | 0 | 0.00142 |
| -4.35 | 0 | 0.00164 |
| -4.10 | 0 | 0.00186 |
| -3.85 | 0.000659 | 0.00211 |
| -3.60 | 0.00119 | 0.00238 |
| -3.35 | 0.00217 | 0.00271 |
| -3.10 | 0.00269 | 0.0031 |
| -2.85 | 0.00283 | 0.00358 |
| -2.60 | 0.00287 | 0.00419 |
| -2.35 | 0.00312 | 0.00497 |
| -2.10 | 0.00389 | 0.006 |
| -1.85 | 0.00585 | 0.00739 |
| -1.60 | 0.0104 | 0.00936 |
| -1.35 | 0.018 | 0.0123 |
| -1.10 | 0.0253 | 0.017 |
| -0.85 | 0.0262 | 0.0256 |
| -0.60 | 0.0222 | 0.044 |
| -0.35 | 0.02 | 0.0879 |
| -0.10 | 0.0206 | 0.182 |
| +0.15 | 0.02 | 0.321 |
| +0.40 | 0.0174 | 0.423 |
| +0.65 | 0.0162 | 0.405 |
| +0.90 | 0.0184 | 0.303 |
| +1.15 | 0.0251 | 0.207 |
| +1.40 | 0.0405 | 0.147 |
| +1.65 | 0.0781 | 0.105 |
| +1.90 | 0.164 | 0.071 |
| +2.15 | 0.305 | 0.0463 |
| +2.40 | 0.425 | 0.0303 |
| +2.65 | 0.413 | 0.02 |
| +2.90 | 0.282 | 0.0133 |
| +3.15 | 0.149 | 0.00937 |
| +3.40 | 0.0758 | 0.00711 |
| +3.65 | 0.049 | 0.00576 |
| +3.90 | 0.0482 | 0.0049 |
| +4.15 | 0.0729 | 0.00436 |
| +4.40 | 0.128 | 0.00413 |
| +4.65 | 0.187 | 0.00435 |
| +4.90 | 0.192 | 0.00538 |
| +5.15 | 0.136 | 0.00758 |
| +5.40 | 0.077 | 0.0108 |
| +5.65 | 0.0447 | 0.0136 |
| +5.90 | 0.0331 | 0.0142 |
| +6.15 | 0.0301 | 0.0119 |
| +6.40 | 0.0295 | 0.00853 |
| +6.65 | 0.0279 | 0.00616 |
| +6.90 | 0.0251 | 0.00575 |
| +7.15 | 0.0225 | 0.00658 |
| +7.40 | 0.021 | 0.00809 |
| +7.65 | 0.0205 | 0.0093 |
| +7.90 | 0.0203 | 0.00924 |
| +8.15 | 0.0204 | 0.0081 |
| +8.40 | 0.0206 | 0.00696 |
| +8.65 | 0.0214 | 0.00617 |
| +8.90 | 0.0231 | 0.00563 |
| +9.15 | 0.0248 | 0.0056 |
| +9.40 | 0.0255 | 0.00644 |
| +9.65 | 0.0257 | 0.00792 |
| +9.90 | 0.0263 | 0.00955 |
| +10.15 | 0.0262 | 0.0111 |
| +10.40 | 0.025 | 0.0131 |
| +10.65 | 0.0233 | 0.0176 |
| +10.90 | 0.0215 | 0.0299 |
| +11.15 | 0.0198 | 0.0603 |
| +11.40 | 0.0179 | 0.114 |
| +11.65 | 0.0163 | 0.162 |
| +11.90 | 0.0154 | 0.159 |
| +12.15 | 0.0157 | 0.112 |
| +12.40 | 0.0168 | 0.0704 |
| +12.65 | 0.0179 | 0.0532 |
| +12.90 | 0.0184 | 0.0486 |
| +13.15 | 0.0183 | 0.0477 |
| +13.40 | 0.018 | 0.051 |
| +13.65 | 0.0177 | 0.0574 |
| +13.90 | 0.0172 | 0.0615 |
| +14.15 |  | 0.0591 |
| +14.40 |  | 0.0533 |
| +14.65 |  | 0.0501 |
| +14.90 |  | 0.0491 |
| +15.15 |  | 0.0468 |

| Element | Phase | Reference | Up to five most prominent maxima, in eV (height in Mb) | Misfit to the reference (%) | Shift that aligns them (eV) |
| --- | --- | --- | --- | --- | --- |
| F | V2CrGeF20 (S492) | VF5 | +0.7 (0.276), +2.8 (0.489), +15.4 (0.583) | 17.3 | shapes differ |
| F | VF5 | VF5 | +0.3 (0.346), +2.6 (0.51), +17.3 (0.578) | the reference |  |
| F | GeF4 | VF5 | +4.2 (1.02), +9.8 (1.17), +11.3 (0.487), +13.9 (0.476), +18.7 (0.701) | 75.0 | shapes differ |
| Ge | V2CrGeF20 (S492) | GeF4 | +2.5 (0.44), +4.8 (0.199) | 39.5 | shapes differ |
| Ge | GeF4 | GeF4 | +0.5 (0.432), +11.7 (0.168), +13.9 (0.0616) | the reference |  |

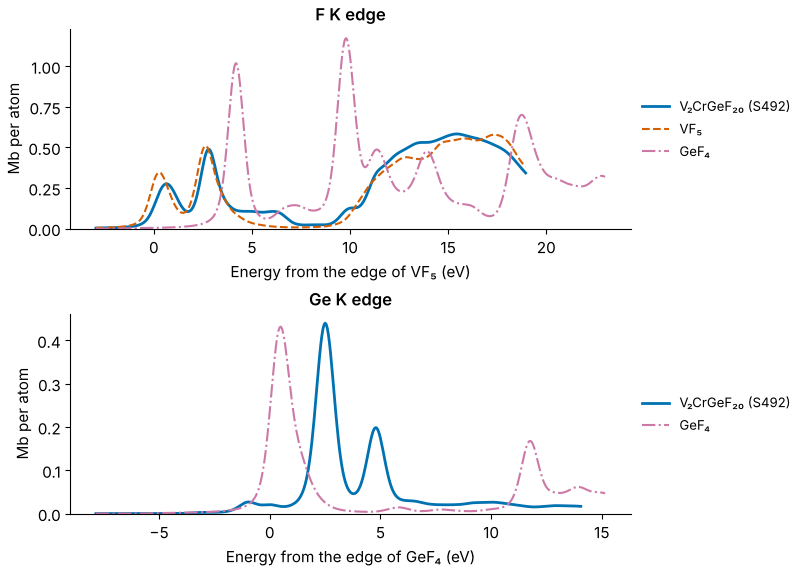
The K edges of a powder of V2CrGeF20 (S492) and of its competing phases, with a whole core hole, in r²SCAN. Lines are broadened by a Gaussian of 0.7 eV and a Lorentzian of 0.4 eV. The hole's lifetime isn't included, and would blur a heavy element's edge much more.

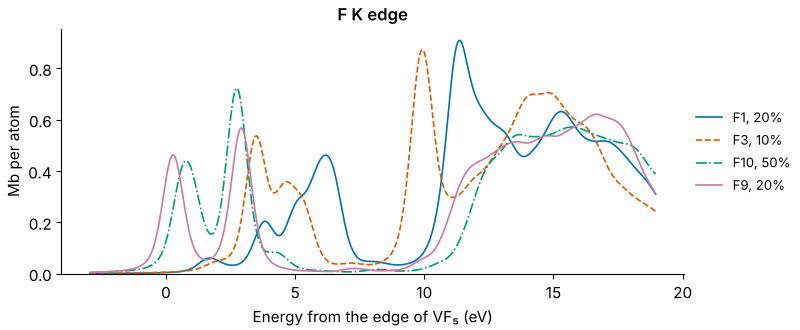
The K edges of single sites of V2CrGeF20 (S492), each with the share of the element's atoms that it stands for.

In S492 the edge of F4, F5 and F6 is borrowed from a site whose closest neighbours are all of other elements, so that element's curve may lack peaks.


Each is the whole time from the start to the converged result. Like runs can differ several times over from one machine to another.

```
```

## Surface energies, cleavage and equilibrium shape of V₂CrGeF₂₀, polymorph S492

### Set-up

The slabs are cut from polymorph S492, as DFT relaxed it. Miller indices refer to the conventional P-1 cell with a = 4.806, b = 5.219 and c = 11.708 Å, α = 99.2°, β = 90.9° and γ = 90.8°.

A face's energy γ is what it costs to make a unit of its area, found from a slab with two faces: γ = (E_slab − N e_crystal)/2A, where the slab has N atoms and A is the area of one side. It sets which faces a crystal shows, where it cleaves, and how much small particles or thin films pay for their surface.

The many faces and cuts are ranked first in PET-MAD, an open machine-learned potential trained on r²SCAN, with the D3 dispersion correction added. D3 alone treats Cr as Cu. The faces tried are the lattice's densest planes and those whose planes of atoms lie furthest apart. Each is cut between every two planes of atoms, through a plane whose atoms can be shared between the two sides, and along the path that breaks the weakest bonds, which needn't be flat. Every slab has the crystal's own composition. The lowest cuts are relaxed with their middle held, first in their own symmetry and then after a random shake of 0.1 Å.

### The ranking in PET-MAD

| Face | Spacing of lattice planes (Å) | Widest empty space between planes of atoms (Å) | Faces of its kind, with their opposites |
| --- | --- | --- | --- |
| (001) | 11.56 | 1.09 | 2 |
| (010) | 5.15 | 0.44 | 2 |
| (0 1 −1) | 5.01 | 0.36 | 2 |
| (100) | 4.80 | 0.62 | 2 |
| (1 0 −1) | 4.46 | 0.55 | 2 |
| (011) | 4.45 | 0.92 | 2 |
| (101) | 4.41 | 0.66 | 2 |
| (0 1 −2) | 4.19 | 0.37 | 2 |
| (1 0 −2) | 3.73 | 0.59 | 2 |
| (102) | 3.66 | 0.35 | 2 |
| (3 1 −4) | 1.38 | 0.96 | 2 |
| (3 −1 4) | 1.37 | 0.94 | 2 |
| (0 1 −4) | 2.71 | 0.94 | 2 |

For the cuts that were relaxed the program returned the following, with energies in J/m². Each relaxation has at most 90 steps, and a shake is kept only if it gains over 0.02 J/m² and 4%. A result is rejected if an atom moves over 3 Å, atoms come too close, the slab swells by 2.4 Å or its surface energy falls below −0.03 J/m², which may also drop a real reconstruction. Broken bonds are counted for one surface cell, whose area is given. A bond's cutoff is put in the widest gap among that pair's distances in the crystal, between 1.15 and 1.4 times the shortest, which gives 2.20 Å for Cr–F, 2.19 Å for Ge–F and 2.19 Å for V–F.

| Face | Atoms | Area (Å²) | Like sides | Broken bonds | Largest move (Å) | As cut | Relaxed | Shaken |
| --- | --- | --- | --- | --- | --- | --- | --- | --- |
| (0 1 −2) | 72 | 69.1 | yes | none | 0.19 | 0.114 | 0.104 | 0.104 |
| (001) | 48 | 25.1 | no | none | 0.45 | 0.129 | 0.108 | 0.108 |
| (010) | 72 | 56.3 | yes | none | 0.18 | 0.124 | 0.116 | 0.116 |
| (0 1 −1) | 72 | 57.8 | no | none | 0.24 | 0.129 | 0.119 | 0.119 |
| (0 1 −4) | 96 | 106.9 | no | none | 0.38 | 0.132 | 0.128 | 0.128 |
| (011) | 72 | 65.1 | no | none | 0.33 | 0.155 | 0.142 | 0.142 |
| (100) | 72 | 60.3 | yes | 2 V–F | 2.97 | 0.589 | 0.191 | 0.159 |
| (1 0 −1) | 72 | 64.9 | no | 2 V–F | 2.99 | 0.600 | 0.193 | 0.192 |
| (101) | 72 | 65.7 | no | 2 V–F | 2.95 | 0.533 | 0.229 | 0.205 |
| (1 0 −2) | 72 | 77.8 | yes | 2 V–F | 1.25 | 0.469 | 0.215 | 0.215 |
| (1 0 −2) | 72 | 77.8 | yes | 2 Ge–F | 1.15 | 0.532 | 0.215 | 0.215 |
| (102) | 72 | 79.1 | yes | 2 V–F | 0.78 | 0.444 | 0.221 | 0.221 |
| (102) | 72 | 79.1 | yes | 2 Ge–F | 1.15 | 0.605 | 0.231 | 0.230 |
| (3 −1 4) | 168 | 210.9 | yes | 4 V–F, 2 Ge–F | 1.19 | 0.491 | 0.240 | 0.239 |
| (1 0 −1) | 144 | 129.8 | yes | 6 Ge–F | 2.64 | 1.214 | 0.244 | 0.234 |
| (101) | 72 | 65.7 | no | 2 Ge–F, 1 V–F | 2.29 | 1.353 | 0.257 | rejected |
| (101) | 72 | 65.7 | no | 2 Ge–F | 1.34 | 0.712 | 0.263 | 0.263 |
| (100) | 72 | 60.3 | yes | 2 Ge–F | 0.95 | 0.771 | 0.275 | 0.274 |
| (3 1 −4) | 168 | 209.5 | yes | 6 V–F | 1.30 | 0.546 | 0.292 | 0.292 |
| (1 0 −1) | 72 | 64.9 | no | 2 Ge–F | 1.03 | 0.749 | 0.302 | 0.302 |
| (3 −1 4) | 168 | 210.9 | yes | 6 Ge–F | 1.28 | 0.733 | 0.303 | 0.303 |
| (3 1 −4) | 168 | 209.5 | yes | 6 Ge–F | 2.57 | 0.703 | 0.312 | 0.311 |
| (001) | 96 | 50.2 | yes | 6 Ge–F | 2.87 | 2.927 | 0.336 | rejected |
| (3 −1 4) | 168 | 210.9 | no | 6 V–F | 1.62 | 0.518 | 0.345 | 0.344 |
| (001) | 96 | 50.2 | yes | 6 Ge–F | 2.54 | 2.921 | 0.346 | rejected |
| (102) | 72 | 79.1 | no | 1 V–F, 1 Ge–F | 1.49 | 0.642 | 0.351 | 0.351 |
| (3 −1 4) | 168 | 210.9 | no | 6 Ge–F | 1.33 | 0.708 | 0.351 | 0.351 |
| (1 0 −2) | 72 | 77.8 | no | 1 V–F, 1 Ge–F | 1.34 | 0.669 | 0.356 | 0.356 |
| (3 1 −4) | 168 | 209.5 | no | 6 Ge–F | 2.19 | 0.783 | 0.357 | 0.357 |
| (010) | 72 | 56.3 | yes | 2 V–F | 2.39 | 1.606 | 0.385 | 0.378 |
| (1 0 −1) | 72 | 64.9 | no | 2 V–F | 1.72 | 0.694 | 0.412 | 0.404 |
| (101) | 72 | 65.7 | no | 2 Ge–F | 1.76 | 0.885 | 0.416 | 0.416 |
| (100) | 72 | 60.3 | no | 2 Ge–F | 2.26 | 0.939 | 0.420 | 0.420 |
| (1 0 −1) | 72 | 64.9 | no | 2 Ge–F | 1.32 | 0.895 | 0.422 | 0.422 |
| (011) | 144 | 130.3 | yes | 6 Ge–F | 2.24 | 1.201 | 0.437 | 0.437 |
| (1 0 −2) | 72 | 77.8 | no | 2 V–F, 1 Cr–F | 1.60 | 0.899 | 0.497 | 0.497 |
| (0 1 −1) | 144 | 115.7 | yes | 6 Cr–F | 2.02 | 1.880 | 0.510 | 0.509 |
| (101) | 144 | 131.5 | yes | 6 Ge–F, 4 V–F | 2.93 | 2.399 | 0.566 | 0.524 |
| (1 0 −1) | 72 | 64.9 | no | 2 V–F, 1 Ge–F | 2.86 | 1.251 | 0.587 | 0.543 |
| (101) | 72 | 65.7 | no | 2 Cr–F, 2 V–F | 1.59 | 1.537 | 0.595 | 0.594 |
| (102) | 72 | 79.1 | no | 1 V–F, 1 Cr–F, 1 Ge–F | 2.30 | 1.074 | 0.602 | 0.602 |
| (100) | 72 | 60.3 | no | 1 Ge–F, 2 V–F | 2.15 | 1.227 | 0.689 | 0.653 |
| (100) | 72 | 60.3 | no | 2 Ge–F, 1 Cr–F | 1.90 | 1.511 | 0.685 | 0.676 |
| (011) | 144 | 130.3 | yes | 6 Ge–F | 1.75 | 1.260 | 0.890 | 0.886 |
| (0 1 −1) | 144 | 115.7 | yes | 6 Cr–F | 1.94 | 2.030 | 0.917 | 0.917 |
| (1 0 −1) | 144 | 129.8 | yes | 6 Ge–F | 1.27 | 1.254 | 0.953 | 0.943 |
| (100) | 72 | 60.3 | yes | 6 V–F | 1.94 | 3.699 | 1.257 | 1.256 |
| (010) | 72 | 56.3 | yes | 4 V–F | 2.30 | 3.260 | 1.329 | rejected |

A face's best cut is its lowest, though a tie within 5% goes to one with like sides, and then to the one with fewest atoms.

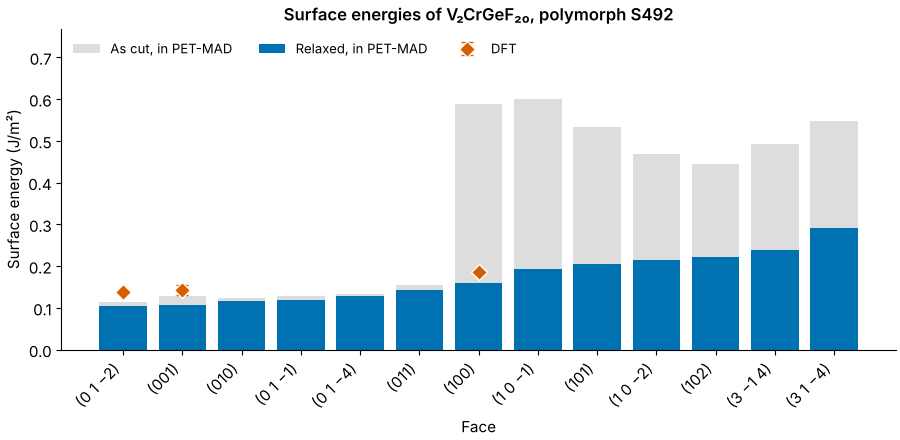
The energy of each face's best cut, before and after relaxing in PET-MAD, and in DFT for the faces that were run there, with their numerical errors where those are larger than the markers.

### The equilibrium shape

By Wulff's construction, the shape of least surface energy for its volume has each face at a distance from the centre in proportion to its γ. A face whose plane lies outside the others' doesn't appear. Where a slab's sides differ, both get their mean energy.

| Face | γ (J/m²) | Share of the area |
| --- | --- | --- |
| (0 1 −2) | 0.104 | 23% |
| (001) | 0.108 | 29% |
| (010) | 0.116 | 23% |
| (0 1 −1) | 0.119 | none |
| (0 1 −4) | 0.128 | none |
| (011) | 0.142 | none |
| (100) | 0.159 | 26% |
| (1 0 −1) | 0.193 | none |
| (101) | 0.205 | none |
| (1 0 −2) | 0.215 | none |
| (102) | 0.221 | none |
| (3 −1 4) | 0.240 | none |
| (3 1 −4) | 0.292 | none |

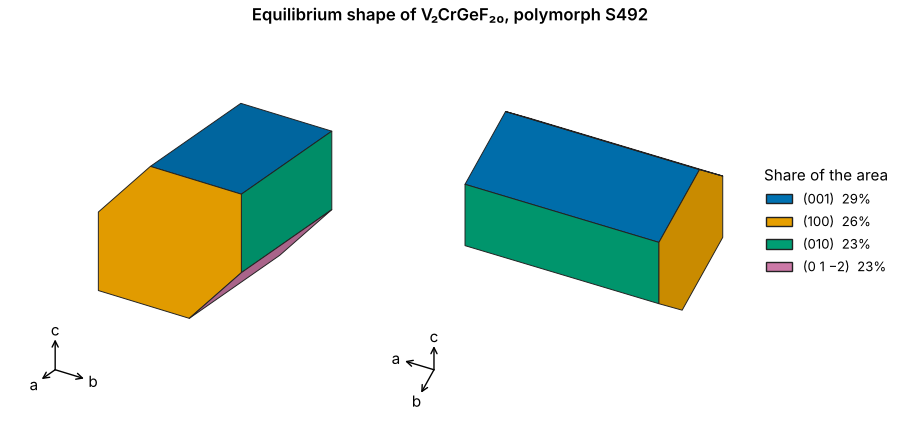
The equilibrium shape by Wulff's construction from PET-MAD's surface energies, seen from two directions. Faces that symmetry makes equal share a colour with their opposites, and the arrows are the cell's edges.

The mean over the area is Σ share × γ = 0.122 J/m², and the faces' spread about it is 18% of that. With the distances in units of γ, the shape has an area of 0.3321 and a volume of 0.01348, so its shape factor A/V^(2/3) is 5.86, against (36π)^(1/3) = 4.84 for a sphere. The crystal has 12.08 Å³ an atom, so a particle whose volume is that of a cube of side L has a surface energy per atom of 7.60 meV/Å² × 5.86 × 12.08 Å³/L, which is 11 meV for 5 nm, 3 meV for 20 nm and 1 meV for 100 nm.

### Slabs in DFT

The faces (0 1 −2), (001) and (100) are calculated in r²SCAN+rVV10, in VASP with a 600 eV cutoff. Each run starts from PET-MAD's slab. After each DFT point, the next geometry is the least of PET-MAD's energy with its slope corrected to DFT's forces, within 0.2 Å.

#### The (0 1 −2) face

The slab has 72 atoms in 3 repeats of the crystal, and as cut is 12.2 Å thick between its outermost atoms, with 14.6 Å of vacuum. Its surface cell is 4.806 by 14.391 Å at 88.7°, with an area of 69.14 Å², and its k-mesh is 5×2×1. The cut breaks no bond of the crystal's first shells. For speed the projectors are applied in real space, here and in the crystal's run. A symmetry turns one side into the other, so the slab has no dipole. The 24 atoms nearest the middle are held.

The crystal itself is calculated first, in a cell with the same surface vectors and a 5×2×6 mesh, so that errors of the mesh cancel. VASP printed:

```
  FREE ENERGIE OF THE ION-ELECTRON SYSTEM (eV)
  ---------------------------------------------------
  free  energy   TOTEN  =      -181.27132657 eV

  energy  without entropy=     -181.27132657  energy(sigma->0) =     -181.27132657

 POSITION                                       TOTAL-FORCE (eV/Angst)
 -----------------------------------------------------------------------------------
      3.59685      9.84084      0.99762        -0.009857      0.001059      0.020731
      1.38771     -1.66984      2.48474         0.009857     -0.001059     -0.020731
      4.12144     12.39527      1.41228        -0.006062     -0.019169     -0.009086
      1.18968     10.16306      2.07008         0.006062      0.019169      0.009086
      3.27965     10.91910      3.29702        -0.000447      0.016229     -0.014860
      2.03146     11.63924      0.18533         0.000447     -0.016229      0.014860
      3.24687      4.62026      0.28223         0.002455      0.002240     -0.008279
      1.73769      3.55074      3.20013        -0.002455     -0.002240      0.008279
      3.90448      3.17287      2.13913         0.004918      0.009374     -0.000610
      1.08008      4.99814      1.34323        -0.004918     -0.009374      0.000610
      3.14058      5.44888      2.57377         0.004801     -0.005822     -0.010674
      1.84398      2.72213      0.90859        -0.004801      0.005822      0.010674
      0.60072     -0.30672      0.58495         0.001621      0.031241      0.012812
      4.38384      8.47772      2.89741        -0.001621     -0.031241     -0.012812
      0.78671      0.89367      2.80873         0.000996     -0.011822      0.010791
      4.19785      7.27733      0.67363        -0.000996      0.011822     -0.010791
      4.15557     -0.99182      3.66769         0.008045     -0.013764     -0.019708
      0.75514      6.05466      4.00623        -0.008045      0.013764      0.019708
      3.28487      0.49824      1.77171         0.007941      0.002074      0.028136
      1.69969      7.67276      1.71065        -0.007941     -0.002074     -0.028136
      0.29781      8.55146      1.34691         0.003095     -0.037497      0.015579
      4.68675     -0.38045      2.13545        -0.003095      0.037497     -0.015579
      2.49228      4.08550      1.74118        -0.000000      0.000000      0.000000
      2.65556     11.27917      1.74118        -0.000000      0.000000      0.000000
 -----------------------------------------------------------------------------------
    total drift:                                0.002349      0.003336     -0.001935
```

Its 24 atoms have −181.2713 eV, or −7.55297 eV each, and its largest force is 0.041 eV/Å. Those leftover forces are taken off the slab's, and the work that they do is added back to its energy, so that only the face moves the atoms.

The slab's point 1:

```
       N       E                     dE             d eps       ncg     rms          rms(c)
DAV:   1    -0.555748927996E+03   -0.55575E+03   -0.24092E+01  7688   0.671E+01    0.265E+01
DAV:   2    -0.543385192291E+03    0.12364E+02   -0.14218E+01  7944   0.505E+01    0.812E+00
DAV:   3    -0.543070075975E+03    0.31512E+00   -0.21229E+00  8696   0.120E+01    0.386E+00
DAV:   4    -0.542844560229E+03    0.22552E+00   -0.49820E-01  8544   0.635E+00    0.286E+00
DAV:   5    -0.542736749364E+03    0.10781E+00   -0.23581E-01  8096   0.350E+00    0.168E+00
DAV:   6    -0.542651901736E+03    0.84848E-01   -0.18631E-01  8232   0.398E+00    0.100E+00
DAV:   7    -0.542625368292E+03    0.26533E-01   -0.90358E-02  8424   0.173E+00    0.620E-01
DAV:   8    -0.542600674425E+03    0.24694E-01   -0.21961E-02  7656   0.982E-01    0.296E-01
DAV:   9    -0.542579352131E+03    0.21322E-01   -0.10413E-02  8552   0.110E+00    0.232E-01
DAV:  10    -0.542572720904E+03    0.66312E-02   -0.17768E-02  8584   0.901E-01    0.319E-01
DAV:  11    -0.542570325461E+03    0.23954E-02   -0.48008E-03  7432   0.410E-01    0.271E-01
DAV:  12    -0.542564325164E+03    0.60003E-02   -0.18244E-03  8336   0.706E-01    0.138E-01
DAV:  13    -0.542559027601E+03    0.52976E-02   -0.56499E-03  8288   0.102E+00    0.103E-01
DAV:  14    -0.542559558003E+03   -0.53040E-03   -0.83179E-03  8120   0.425E-01    0.820E-02
DAV:  15    -0.542559992144E+03   -0.43414E-03   -0.12562E-03  7672   0.165E-01    0.699E-02
DAV:  16    -0.542560779730E+03   -0.78759E-03   -0.18062E-04  5216   0.114E-01    0.462E-02
DAV:  17    -0.542562030914E+03   -0.12512E-02   -0.28125E-04  5664   0.128E-01    0.364E-02
DAV:  18    -0.542563039329E+03   -0.10084E-02   -0.35432E-04  7224   0.115E-01    0.244E-02
DAV:  19    -0.542563311689E+03   -0.27236E-03   -0.24576E-05  2880   0.493E-02    0.192E-02
DAV:  20    -0.542564363198E+03   -0.10515E-02   -0.16451E-04  5328   0.894E-02    0.245E-02
DAV:  21    -0.542564659621E+03   -0.29642E-03   -0.97010E-05  4152   0.524E-02    0.207E-02
DAV:  22    -0.542564737651E+03   -0.78029E-04   -0.17153E-05  2832   0.404E-02    0.155E-02
DAV:  23    -0.542564994160E+03   -0.25651E-03   -0.33669E-05  3536   0.491E-02    0.102E-02
DAV:  24    -0.542565056357E+03   -0.62198E-04   -0.21724E-05  2904   0.464E-02    0.699E-03
DAV:  25    -0.542565148456E+03   -0.92099E-04   -0.17172E-05  2792   0.327E-02    0.619E-03
DAV:  26    -0.542565176692E+03   -0.28236E-04   -0.12060E-05  2784   0.325E-02    0.356E-03
DAV:  27    -0.542565193354E+03   -0.16662E-04   -0.10568E-05  2720   0.262E-02
   1 F= -.54256519E+03 E0= -.54256519E+03  d E =-.301703E-52

  FREE ENERGIE OF THE ION-ELECTRON SYSTEM (eV)
  ---------------------------------------------------
  free  energy   TOTEN  =      -542.56519335 eV

  energy  without entropy=     -542.56519335  energy(sigma->0) =     -542.56519335

 POSITION                                       TOTAL-FORCE (eV/Angst)
 -----------------------------------------------------------------------------------
      0.81545      5.99790      7.14959        -0.032069      0.042087      0.067292
      1.97701      8.52910      7.50997         0.014480     -0.000890      0.031850
      3.21182      1.43543      7.57809        -0.061771     -0.038443      0.164556
      0.87871     10.99027      7.95669        -0.012822      0.013731     -0.006855
      4.13507      4.14931      7.97045         0.003139      0.045434      0.049614
      2.06380     13.98478      8.18663         0.027773      0.019740      0.093911
      3.55870      6.71783      8.30501        -0.052910      0.077634      0.013610
      1.05436      1.89993      8.63589         0.033227     -0.064941      0.030514
      4.05725      9.27769      8.73428         0.028493      0.017067      0.001531
      1.62352      4.52264      9.07619        -0.007909     -0.011784     -0.027777
      3.55431     11.74573      9.13196         0.015038     -0.017196      0.021518
      1.14194      7.01951      9.39664         0.036629      0.090830      0.013505
      4.13758     14.36229      9.45096        -0.019117      0.015244     -0.020522
      1.63735      9.57145      9.82801        -0.001419      0.036751     -0.021069
      3.12485      2.27262      9.87422        -0.030967     -0.038053     -0.021805
      1.04386     12.12486     10.21925         0.001534     -0.022617     -0.016285
      4.30296      5.34479     10.21321         0.027752     -0.015241     -0.042407
      1.64785      0.42500     10.48846        -0.000835     -0.021738      0.022643
      3.22447      7.78345     10.61264         0.007482      0.060050     -0.005681
      4.39756     10.23589     11.02146         0.014139      0.005998     -0.042068
      0.68129      2.94650     11.47156        -0.000690     -0.020492      0.033904
      1.88377      5.42291     11.84223         0.005183     -0.010377     -0.007482
      3.42573     12.79127     11.93912        -0.001625     -0.018589     -0.025690
      0.77957      7.86429     12.24185         0.013423      0.032110     -0.044033
      4.05016      1.06100     12.33052        -0.015326      0.003215     -0.048001
      2.02284     10.89313     12.56549        -0.013908     -0.003378     -0.017622
      3.44916      3.62452     12.65451         0.007467     -0.022310      0.005786
      1.25894     13.16914     13.00013        -0.006516      0.001257      0.001650
      3.97374      6.17895     13.06918         0.008394      0.006800     -0.045757
      1.55200      1.45643     13.36755         0.032490     -0.029105      0.003914
      3.46372      8.66925     13.42861        -0.032490      0.029105     -0.003914
      1.04198      3.94673     13.72698        -0.008394     -0.006800      0.045757
      4.08333     11.34387     13.79602         0.006516     -0.001257     -0.001650
      1.56656      6.50116     14.14164        -0.007467      0.022310     -0.005786
      3.31943     13.61988     14.23066         0.013908      0.003378      0.017622
      0.96556      9.06467     14.46563         0.015326     -0.003215      0.048001
      4.23615      2.26139     14.55430        -0.013423     -0.032110      0.044033
      1.91655     11.72174     14.85703         0.001625      0.018589      0.025690
      3.13195      4.70277     14.95392        -0.005183      0.010377      0.007482
      4.33443      7.17918     15.32459         0.000690      0.020492     -0.033904
      0.94472     14.27713     15.77469        -0.014139     -0.005998      0.042068
      1.79125      2.34223     16.18352        -0.007482     -0.060050      0.005681
      3.36787      9.70068     16.30770         0.000835      0.021738     -0.022643
      0.71276      4.78089     16.58295        -0.027752      0.015241      0.042407
      4.29841     12.38815     16.57690        -0.001534      0.022617      0.016285
      1.89087      7.85306     16.92194         0.030967      0.038053      0.021805
      3.37837      0.55423     16.96815         0.001419     -0.036751      0.021069
      1.20470     10.15072     17.34520         0.019117     -0.015244      0.020522
      3.87378      3.10617     17.39951        -0.036629     -0.090830     -0.013505
      1.78796     12.76728     17.66419        -0.015038      0.017196     -0.021518
      3.39220      5.60304     17.71996         0.007909      0.011784      0.027777
      0.95847      0.84799     18.06187        -0.028493     -0.017067     -0.001531
      3.96136      8.22574     18.16027        -0.033227      0.064941     -0.030514
      1.45702      3.40785     18.49114         0.052910     -0.077634     -0.013610
      3.27847     10.52823     18.60952        -0.027773     -0.019740     -0.093911
      0.88065      5.97637     18.82570        -0.003139     -0.045434     -0.049614
      4.46357     13.52274     18.83946         0.012822     -0.013731      0.006855
      1.80390      8.69025     19.21807         0.061771      0.038443     -0.164556
      3.03871      1.59658     19.28618        -0.014480      0.000890     -0.031850
      4.20027      4.12778     19.64657         0.032069     -0.042087     -0.067292
      0.23713      5.40919      8.66544         0.005826     -0.098996      0.021959
      4.95792     10.86160      9.50648         0.003749      0.008672      0.092120
      0.15012      2.33513     13.00381        -0.021733      0.076926     -0.062614
      4.86560      7.79055     13.79235         0.021733     -0.076926      0.062614
      0.38436     13.65142     17.28968        -0.003749     -0.008672     -0.092120
      4.77859      4.71649     18.13071        -0.005826      0.098996     -0.021959
      2.43195      0.93245      9.03476         0.034598      0.150109     -0.111878
      2.67114     12.25651     13.39808        -0.000000     -0.000000      0.000000
      2.58377      9.19323     17.76139        -0.034598     -0.150109      0.111878
      2.59805      8.14214      9.05726        -0.037447     -0.244853      0.064094
      2.50786      5.06284     13.39808        -0.000000     -0.000000      0.000000
      2.41767      1.98354     17.73889         0.037447      0.244853     -0.064094
 -----------------------------------------------------------------------------------
    total drift:                                0.001877     -0.001837      0.002023
```

The slab's point 2, which is its lowest:

```
       N       E                     dE             d eps       ncg     rms          rms(c)
DAV:   1    -0.490169342059E+03   -0.49017E+03   -0.37391E+03  7016   0.385E+02    0.119E+01
DAV:   2    -0.540177976824E+03   -0.50009E+02   -0.50218E+02  8232   0.118E+02    0.483E+00
DAV:   3    -0.542422817050E+03   -0.22448E+01   -0.23840E+01  8112   0.287E+01    0.400E+00
DAV:   4    -0.542642607080E+03   -0.21979E+00   -0.30714E+00  8568   0.975E+00    0.359E+00
DAV:   5    -0.542595029730E+03    0.47577E-01   -0.36095E-01  8416   0.347E+00    0.228E+00
DAV:   6    -0.542602271102E+03   -0.72414E-02   -0.32104E-01  8584   0.267E+00    0.915E-01
DAV:   7    -0.542617092716E+03   -0.14822E-01   -0.85384E-02  8624   0.148E+00    0.799E-01
DAV:   8    -0.542617640480E+03   -0.54776E-03   -0.10455E-02  8800   0.533E-01    0.627E-01
DAV:   9    -0.542616652609E+03    0.98787E-03   -0.61866E-03  7904   0.748E-01    0.265E-01
DAV:  10    -0.542617062647E+03   -0.41004E-03   -0.55117E-03  8816   0.357E-01    0.141E-01
DAV:  11    -0.542616929585E+03    0.13306E-03   -0.81941E-04  7680   0.224E-01    0.869E-02
DAV:  12    -0.542616876553E+03    0.53032E-04   -0.62459E-04  7488   0.142E-01    0.554E-02
DAV:  13    -0.542616907173E+03   -0.30620E-04   -0.10839E-04  4648   0.123E-01    0.243E-02
DAV:  14    -0.542616964515E+03   -0.57342E-04   -0.11717E-04  5080   0.785E-02    0.191E-02
DAV:  15    -0.542617070231E+03   -0.10572E-03   -0.95825E-05  4064   0.603E-02    0.112E-02
DAV:  16    -0.542617132929E+03   -0.62698E-04   -0.20369E-05  3208   0.903E-02    0.104E-02
DAV:  17    -0.542617185820E+03   -0.52891E-04   -0.17345E-04  5504   0.663E-02    0.882E-03
DAV:  18    -0.542617226789E+03   -0.40969E-04   -0.59665E-05  3488   0.480E-02    0.883E-03
DAV:  19    -0.542617283242E+03   -0.56453E-04   -0.13071E-05  2784   0.378E-02    0.700E-03
DAV:  20    -0.542617363765E+03   -0.80523E-04   -0.12999E-05  2856   0.363E-02    0.376E-03
DAV:  21    -0.542617346506E+03    0.17259E-04   -0.16807E-05  2816   0.383E-02
   1 F= -.54261735E+03 E0= -.54261735E+03  d E =-.235573E-65

  FREE ENERGIE OF THE ION-ELECTRON SYSTEM (eV)
  ---------------------------------------------------
  free  energy   TOTEN  =      -542.61734651 eV

  energy  without entropy=     -542.61734651  energy(sigma->0) =     -542.61734651

 POSITION                                       TOTAL-FORCE (eV/Angst)
 -----------------------------------------------------------------------------------
      0.79964      6.01338      7.22577        -0.017301      0.020118      0.043445
      1.98886      8.51758      7.57884         0.001525     -0.006946      0.038824
      3.18204      1.47388      7.68548        -0.004244     -0.004395     -0.012927
      0.86781     10.94719      7.98034         0.002567      0.044276      0.001747
      4.13366      4.14428      8.06147        -0.000471      0.006396      0.009795
      2.07593     13.98728      8.29855        -0.009150     -0.000265      0.018524
      3.54653      6.70411      8.38153        -0.012995      0.000730      0.037351
      1.01828      1.88364      8.74085        -0.012414     -0.009283      0.021907
      4.06887      9.25459      8.80342        -0.004992     -0.014703     -0.013496
      1.63556      4.52309      9.12829        -0.007931     -0.008873     -0.023955
      3.56373     11.73298      9.15693         0.012249     -0.000704      0.025840
      1.13714      7.02623      9.47149         0.012088      0.024861      0.015975
      3.81447      0.01369      9.53848         0.012077      0.003191      0.003437
      1.64835      9.57593      9.88182         0.016229      0.002302     -0.008793
      3.08408      2.30215      9.97598         0.008021      0.001283      0.017042
      1.06016     12.12468     10.22233         0.001496     -0.006060      0.013326
      4.32392      5.35134     10.29131        -0.011520     -0.022835      0.007961
      1.65204      0.42519     10.59378        -0.005301     -0.003464      0.029628
      3.22590      7.78953     10.68923        -0.000472      0.013634      0.004733
      4.40592     10.25379     11.06846         0.006486     -0.007568     -0.017011
      0.68129      2.94650     11.47156        -0.003600     -0.002959      0.033070
      1.88377      5.42291     11.84223         0.008724     -0.014360      0.005105
      3.42573     12.79127     11.93912         0.002337     -0.019217     -0.016099
      0.77957      7.86429     12.24185         0.011984      0.028870     -0.013713
      4.05016      1.06100     12.33052        -0.006900      0.011314     -0.023805
      2.02284     10.89313     12.56549        -0.010713     -0.002586     -0.006623
      3.44916      3.62452     12.65451        -0.000973     -0.008573      0.017696
      1.25894     13.16914     13.00013        -0.006113     -0.002934      0.001262
      3.97374      6.17895     13.06918         0.000719     -0.007296     -0.026801
      1.55200      1.45643     13.36755         0.012041     -0.011358     -0.008657
      3.46372      8.66925     13.42861        -0.012041      0.011358      0.008657
      1.04198      3.94673     13.72698        -0.000719      0.007296      0.026801
      4.08333     11.34387     13.79602         0.006113      0.002934     -0.001262
      1.56656      6.50116     14.14164         0.000973      0.008573     -0.017696
      3.31943     13.61988     14.23066         0.010713      0.002586      0.006623
      0.96556      9.06467     14.46563         0.006900     -0.011314      0.023805
      4.23615      2.26139     14.55430        -0.011984     -0.028870      0.013713
      1.91655     11.72174     14.85703        -0.002337      0.019217      0.016099
      3.13195      4.70277     14.95392        -0.008724      0.014360     -0.005105
      4.33443      7.17918     15.32459         0.003600      0.002959     -0.033070
      0.93635     14.25922     15.72769        -0.006486      0.007568      0.017011
      1.78982      2.33615     16.10693         0.000472     -0.013634     -0.004733
      3.36368      9.70049     16.20238         0.005301      0.003464     -0.029628
      0.69179      4.77434     16.50485         0.011520      0.022835     -0.007961
      4.28211     12.38833     16.57382        -0.001496      0.006060     -0.013326
      1.93163      7.82353     16.82018        -0.008021     -0.001283     -0.017042
      3.36737      0.54975     16.91434        -0.016229     -0.002302      0.008793
      1.20125     10.11199     17.25768        -0.012077     -0.003191     -0.003437
      3.87858      3.09945     17.32466        -0.012088     -0.024861     -0.015975
      1.77854     12.78003     17.63923        -0.012249      0.000704     -0.025840
      3.38015      5.60259     17.66786         0.007931      0.008873      0.023955
      0.94685      0.87109     17.99273         0.004992      0.014703      0.013496
      3.99744      8.24204     18.05531         0.012414      0.009283     -0.021907
      1.46918      3.42157     18.41462         0.012995     -0.000730     -0.037351
      3.26634     10.52573     18.49760         0.009150      0.000265     -0.018524
      0.88206      5.98140     18.73468         0.000471     -0.006396     -0.009795
      4.47447     13.56582     18.81581        -0.002567     -0.044276     -0.001747
      1.83368      8.65179     19.11067         0.004244      0.004395      0.012927
      3.02686      1.60810     19.21732        -0.001525      0.006946     -0.038824
      4.21608      4.11230     19.57039         0.017301     -0.020118     -0.043445
      0.24184      5.40572      8.73908         0.008052     -0.044673      0.024846
      4.96598     10.85013      9.54190        -0.001662      0.043176      0.004227
      0.15012      2.33513     13.00381        -0.009682      0.019845     -0.017216
      4.86560      7.79055     13.79235         0.009682     -0.019845      0.017216
      0.37629     13.66289     17.25425         0.001662     -0.043176     -0.004227
      4.77388      4.71996     18.05708        -0.008052      0.044673     -0.024846
      2.41853      0.95157      9.13686         0.000988     -0.023719     -0.006702
      2.67114     12.25651     13.39808        -0.000000      0.000000      0.000000
      2.59719      9.17411     17.65929        -0.000988      0.023719      0.006702
      2.59886      8.12567      9.12994         0.003345      0.020108      0.023823
      2.50786      5.06284     13.39808        -0.000000      0.000000      0.000000
      2.41686      2.00001     17.66621        -0.003345     -0.020108     -0.023823
 -----------------------------------------------------------------------------------
    total drift:                                0.001271      0.000516      0.002184
```

For each point the relaxation's driver returned the following. Its force is the largest on a free atom, after the crystal's are taken off.

| Point | Energy (eV) | Work added back (eV) | Largest force (eV/Å) | Surface energy (J/m²) | Expected further fall (J/m²) | Electronic cycles |
| --- | --- | --- | --- | --- | --- | --- |
| 1 | −542.5652 | −0.0015 | 0.256 | 0.1445 | 0.0054 | 27 |
| 2 | −542.6173 | −0.0042 | 0.031 | 0.1382 | 0.0018 | 21 |

At the lowest point, γ = (E_slab + W − N e_crystal)/2A = (−542.6173 + (−0.0042) − 72 × (−7.55297))/(2 × 69.14) = 0.00862 eV/Å², or 0.138 J/m². PET-MAD gave 0.104. The largest force on a held atom is 0.03 eV/Å. The relaxation ends here, since the forces on free atoms are under 0.04 eV/Å.

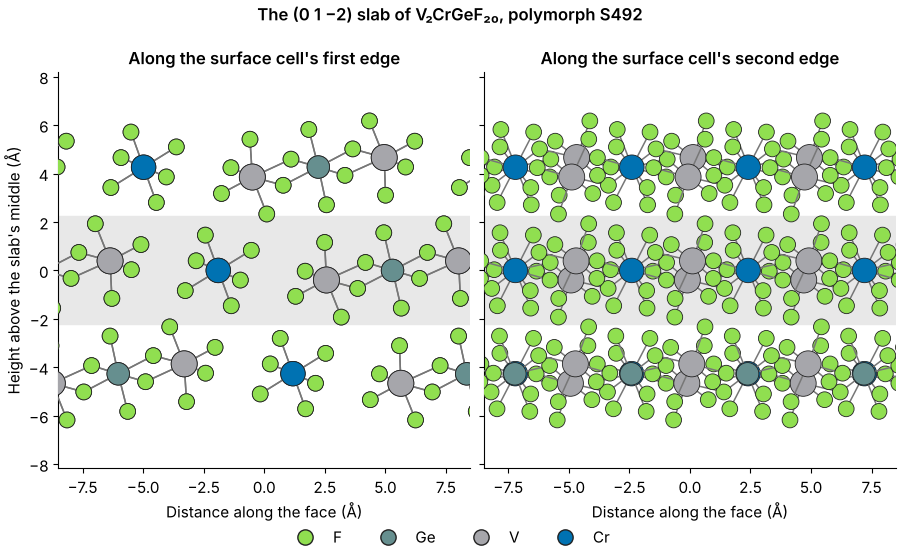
The (0 1 −2) slab at its lowest point in DFT, seen edge on from two directions, with vacuum above and below. The grey band spans the atoms that were held where the crystal has them.

To test the thickness, the same cut is relaxed in PET-MAD with more repeats and a deeper skin of free atoms, in the cut's own symmetry. It returned:

| Atoms | Thickness (Å) | Energy (eV) | Crystal's energy per atom (eV) | γ (J/m²) |
| --- | --- | --- | --- | --- |
| 72 | 12.24 | −421.0371 | −5.860179 | 0.1038 |
| 96 | 16.43 | −561.6809 | −5.860179 | 0.1038 |

Once relaxed it has F outermost. The atom that moved most is F 50, by 0.10 Å. The atoms are numbered in the order of VASP's output. In the table x and y lie in the face and z is the height above the slab's middle, all in Å. The move is from the atom's place in the crystal, and a positive outward move is away from the middle. Neighbours are counted out to the bonds' cutoffs.

| Atom | x | y | z | Move | Outward | Neighbours in the crystal, as cut and relaxed |
| --- | --- | --- | --- | --- | --- | --- |
| F 1 | 0.800 | 6.013 | −6.172 | 0.081 | +0.054 | 1, 1, 1 |
| F 2 | 1.989 | 8.518 | −5.819 | 0.079 | +0.072 | 1, 1, 1 |
| F 3 | 3.182 | 1.474 | −5.713 | 0.073 | +0.062 | 1, 1, 1 |
| F 4 | 0.868 | 10.947 | −5.418 | 0.076 | +0.070 | 1, 1, 1 |
| F 5 | 4.134 | 4.144 | −5.337 | 0.082 | +0.077 | 1, 1, 1 |
| F 6 | 2.076 | 13.987 | −5.100 | 0.079 | +0.075 | 1, 1, 1 |
| F 7 | 3.547 | 6.704 | −5.017 | 0.089 | +0.081 | 2, 2, 2 |
| F 8 | 1.018 | 1.884 | −4.657 | 0.069 | +0.068 | 1, 1, 1 |
| F 9 | 4.069 | 9.255 | −4.595 | 0.084 | +0.074 | 2, 2, 2 |
| F 10 | 1.636 | 4.523 | −4.270 | 0.064 | +0.048 | 1, 1, 1 |
| F 11 | 3.564 | 11.733 | −4.241 | 0.095 | +0.080 | 1, 1, 1 |
| F 12 | 1.137 | 7.026 | −3.927 | 0.073 | +0.064 | 2, 2, 2 |
| F 13 | 3.814 | 0.014 | −3.860 | 0.085 | +0.066 | 1, 1, 1 |
| F 14 | 1.648 | 9.576 | −3.516 | 0.076 | +0.068 | 2, 2, 2 |
| F 15 | 3.084 | 2.302 | −3.422 | 0.076 | +0.063 | 1, 1, 1 |
| F 16 | 1.060 | 12.125 | −3.176 | 0.074 | +0.052 | 1, 1, 1 |
| F 17 | 4.324 | 5.351 | −3.107 | 0.075 | +0.071 | 1, 1, 1 |
| F 18 | 1.652 | 0.425 | −2.804 | 0.075 | +0.072 | 1, 1, 1 |
| F 19 | 3.226 | 7.790 | −2.709 | 0.079 | +0.073 | 1, 1, 1 |
| F 20 | 4.406 | 10.254 | −2.330 | 0.073 | +0.065 | 1, 1, 1 |
| F 21 | 0.681 | 2.946 | −1.927 | held |  | 1, 1, 1 |
| F 22 | 1.884 | 5.423 | −1.556 | held |  | 1, 1, 1 |
| F 23 | 3.426 | 12.791 | −1.459 | held |  | 1, 1, 1 |
| F 24 | 0.780 | 7.864 | −1.156 | held |  | 1, 1, 1 |
| F 25 | 4.050 | 1.061 | −1.068 | held |  | 1, 1, 1 |
| F 26 | 2.023 | 10.893 | −0.833 | held |  | 1, 1, 1 |
| F 27 | 3.449 | 3.625 | −0.744 | held |  | 2, 2, 2 |
| F 28 | 1.259 | 13.169 | −0.398 | held |  | 1, 1, 1 |
| F 29 | 3.974 | 6.179 | −0.329 | held |  | 2, 2, 2 |
| F 30 | 1.552 | 1.456 | −0.031 | held |  | 1, 1, 1 |
| F 31 | 3.464 | 8.669 | 0.031 | held |  | 1, 1, 1 |
| F 32 | 1.042 | 3.947 | 0.329 | held |  | 2, 2, 2 |
| F 33 | 4.083 | 11.344 | 0.398 | held |  | 1, 1, 1 |
| F 34 | 1.567 | 6.501 | 0.744 | held |  | 2, 2, 2 |
| F 35 | 3.319 | 13.620 | 0.833 | held |  | 1, 1, 1 |
| F 36 | 0.966 | 9.065 | 1.068 | held |  | 1, 1, 1 |
| F 37 | 4.236 | 2.261 | 1.156 | held |  | 1, 1, 1 |
| F 38 | 1.917 | 11.722 | 1.459 | held |  | 1, 1, 1 |
| F 39 | 3.132 | 4.703 | 1.556 | held |  | 1, 1, 1 |
| F 40 | 4.334 | 7.179 | 1.927 | held |  | 1, 1, 1 |
| F 41 | 0.936 | 14.259 | 2.330 | 0.073 | +0.065 | 1, 1, 1 |
| F 42 | 1.790 | 2.336 | 2.709 | 0.079 | +0.073 | 1, 1, 1 |
| F 43 | 3.364 | 9.700 | 2.804 | 0.075 | +0.072 | 1, 1, 1 |
| F 44 | 0.692 | 4.774 | 3.107 | 0.075 | +0.071 | 1, 1, 1 |
| F 45 | 4.282 | 12.388 | 3.176 | 0.074 | +0.052 | 1, 1, 1 |
| F 46 | 1.932 | 7.824 | 3.422 | 0.076 | +0.063 | 1, 1, 1 |
| F 47 | 3.367 | 0.550 | 3.516 | 0.076 | +0.068 | 2, 2, 2 |
| F 48 | 1.201 | 10.112 | 3.860 | 0.085 | +0.066 | 1, 1, 1 |
| F 49 | 3.879 | 3.099 | 3.927 | 0.073 | +0.064 | 2, 2, 2 |
| F 50 | 1.779 | 12.780 | 4.241 | 0.095 | +0.080 | 1, 1, 1 |
| F 51 | 3.380 | 5.603 | 4.270 | 0.064 | +0.048 | 1, 1, 1 |
| F 52 | 0.947 | 0.871 | 4.595 | 0.084 | +0.074 | 2, 2, 2 |
| F 53 | 3.997 | 8.242 | 4.657 | 0.069 | +0.068 | 1, 1, 1 |
| F 54 | 1.469 | 3.422 | 5.017 | 0.089 | +0.081 | 2, 2, 2 |
| F 55 | 3.266 | 10.526 | 5.100 | 0.079 | +0.075 | 1, 1, 1 |
| F 56 | 0.882 | 5.981 | 5.337 | 0.082 | +0.077 | 1, 1, 1 |
| F 57 | 4.474 | 13.566 | 5.418 | 0.076 | +0.070 | 1, 1, 1 |
| F 58 | 1.834 | 8.652 | 5.713 | 0.073 | +0.062 | 1, 1, 1 |
| F 59 | 3.027 | 1.608 | 5.819 | 0.079 | +0.072 | 1, 1, 1 |
| F 60 | 4.216 | 4.112 | 6.172 | 0.081 | +0.054 | 1, 1, 1 |
| V 61 | 0.242 | 5.406 | −4.659 | 0.084 | +0.073 | 6, 6, 6 |
| V 62 | 4.966 | 10.850 | −3.856 | 0.081 | +0.059 | 6, 6, 6 |
| V 63 | 0.150 | 2.335 | −0.394 | held |  | 6, 6, 6 |
| V 64 | 4.866 | 7.791 | 0.394 | held |  | 6, 6, 6 |
| V 65 | 0.376 | 13.663 | 3.856 | 0.081 | +0.059 | 6, 6, 6 |
| V 66 | 4.774 | 4.720 | 4.659 | 0.084 | +0.073 | 6, 6, 6 |
| Cr 67 | 2.419 | 0.952 | −4.261 | 0.074 | +0.070 | 6, 6, 6 |
| Cr 68 | 2.671 | 12.257 | 0.000 | held |  | 6, 6, 6 |
| Cr 69 | 2.597 | 9.174 | 4.261 | 0.074 | +0.070 | 6, 6, 6 |
| Ge 70 | 2.599 | 8.126 | −4.268 | 0.091 | +0.077 | 6, 6, 6 |
| Ge 71 | 2.508 | 5.063 | 0.000 | held |  | 6, 6, 6 |
| Ge 72 | 2.417 | 2.000 | 4.268 | 0.091 | +0.077 | 6, 6, 6 |

These are the cut slab's bonds that have an atom within 2 Å of the outermost ones, with the same pairs of atoms after relaxing.

| Bond | Count | Mean and range as cut (Å) | Relaxed (Å) |
| --- | --- | --- | --- |
| Cr–F | 12 | 1.726 (1.72 to 1.73) | 1.726 (1.72 to 1.73) |
| Ge–F | 12 | 1.820 (1.71 to 1.87) | 1.821 (1.71 to 1.89) |
| V–F | 18 | 1.802 (1.69 to 2.01) | 1.803 (1.69 to 2.02) |

The surface stress f is the face's pull on the crystal along it. VASP printed these stresses for the slab's lowest point and then for the crystal, where a negative one is tension. x and y are those of the coordinates above, in which the surface cell's edges are (4.806, 0.000) and (0.327, 14.387) Å.

```
  Direction    XX          YY          ZZ          XY          YZ          ZX
  in kB      -4.54843    -3.43703    -4.83931     0.32134    -0.27027     0.13988

  Direction    XX          YY          ZZ          XY          YZ          ZX
  in kB      -8.81010    -8.71323    -9.22018     0.55038    -0.04242    -0.28639
```

With the slab's cell of 1852.7 Å³, and the 869.4 Å³ that its atoms fill in the crystal, f = −0.01 (σ_slab V_slab − σ_crystal V_crystal)/2A in N/m. So f_xx = −0.01 × (−4.548 × 1852.7 − (−8.810) × 869.4)/(2 × 69.14) = 0.06 N/m, and likewise f_yy = −0.09 and f_xy = −0.01. Its principal values are −0.09 and 0.06 N/m. A positive value means that the face would shrink, and each is the mean of the slab's two sides.

At point 1, one step from the lowest, the slab's stress was:

```
  Direction    XX          YY          ZZ          XY          YZ          ZX
  in kB      -5.97965    -4.53203    -6.91325     0.32651    -0.29376     0.30043
```

That step changes a principal value by at most 0.19 N/m.

The error bar of this face's principal stresses, in N/m, is 0.192 for the last step and 0.115 for the mesh, as tested on (001), which combine as √(0.192² + 0.115²) = 0.224. It leaves out the thickness and the held atoms.

#### The (001) face

The slab has 48 atoms in 2 repeats of the crystal, and as cut is 22.8 Å thick between its outermost atoms, with 14.6 Å of vacuum. Its surface cell is 4.806 by 5.219 Å at 90.8°, with an area of 25.08 Å², and its k-mesh is 5×5×1. The cut breaks no bond of the crystal's first shells. For speed the projectors are applied in real space, here and in the crystal's run. Its two sides differ, so a dipole correction is applied, and the energy is the mean of the two. The 24 atoms nearest the middle are held.

The crystal itself is calculated first, in a cell with the same surface vectors and a 5×5×2 mesh, so that errors of the mesh cancel. VASP printed:

```
  FREE ENERGIE OF THE ION-ELECTRON SYSTEM (eV)
  ---------------------------------------------------
  free  energy   TOTEN  =      -181.27267259 eV

  energy  without entropy=     -181.27267259  energy(sigma->0) =     -181.27267259

 POSITION                                       TOTAL-FORCE (eV/Angst)
 -----------------------------------------------------------------------------------
      3.09144      3.61084      8.42013        -0.011042      0.016901     -0.017770
      1.20885      3.09194      5.22366         0.011042     -0.016901      0.017770
      3.61603      2.42241      6.12128        -0.005555      0.004026      0.022375
      0.75811     -0.93785      7.52251         0.005555     -0.004026     -0.022375
      2.84809     -0.40263      6.18441        -0.000893     -0.021800     -0.003871
      1.52605      1.88718      7.45939         0.000893      0.021800      0.003871
      2.99417      2.79437      1.48301         0.003940     -0.008468      0.007735
      1.55883      0.55702      0.60410        -0.003940      0.008468     -0.007735
      3.72562     -0.07017      1.53960         0.004519     -0.005835     -0.003169
      0.82738      3.42156      0.54750        -0.004519      0.005835      0.003169
      2.70902      2.27467     11.00918         0.006611     -0.005575      0.006409
      1.59128      4.42810      2.63461        -0.006611      0.005575     -0.006409
      0.42186      0.75400      5.26031         0.003091     -0.006506     -0.026564
      3.95228      0.73055      8.38348        -0.003091      0.006506      0.026564
      0.60785      1.82527      2.97153         0.003353      0.015605      0.008394
      3.76629     -0.34072     10.67226        -0.003353     -0.015605     -0.008394
      3.97672      3.63830      3.97443         0.006653     -0.006640      0.030897
      0.32358      3.06448      9.66936        -0.006653      0.006640     -0.030897
      3.10601      1.22781      3.90685         0.007637      0.021393     -0.013656
      1.26813      0.25674      9.73694        -0.007637     -0.021393      0.013656
     -0.13375     -0.55881      9.24778         0.005036      0.034630      0.017379
      4.50789      2.04337      4.39601        -0.005036     -0.034630     -0.017379
      2.23957      4.28481      1.04355        -0.000000     -0.000000      0.000000
      2.15015      3.35139      6.82190        -0.000000     -0.000000      0.000000
 -----------------------------------------------------------------------------------
    total drift:                                0.001930     -0.001569     -0.000222
```

Its 24 atoms have −181.2727 eV, or −7.55303 eV each, and its largest force is 0.039 eV/Å. Those leftover forces are taken off the slab's, and the work that they do is added back to its energy, so that only the face moves the atoms.

The slab's point 1:

```
       N       E                     dE             d eps       ncg     rms          rms(c)
DAV:   1    -0.365382816323E+03   -0.36538E+03   -0.83002E+00 11136   0.457E+01    0.138E+01
DAV:   2    -0.362285479197E+03    0.30973E+01   -0.45617E+00 11184   0.337E+01    0.508E+00
DAV:   3    -0.362145300526E+03    0.14018E+00   -0.72938E-01 12664   0.977E+00    0.241E+00
DAV:   4    -0.362091188193E+03    0.54112E-01   -0.15040E-01 12616   0.362E+00    0.166E+00
DAV:   5    -0.362068222999E+03    0.22965E-01   -0.43782E-02 11816   0.202E+00    0.110E+00
DAV:   6    -0.362049445019E+03    0.18778E-01   -0.42831E-02 12376   0.217E+00    0.581E-01
DAV:   7    -0.362041524296E+03    0.79207E-02   -0.19189E-02 11880   0.138E+00    0.256E-01
DAV:   8    -0.362038641521E+03    0.28828E-02   -0.83987E-03 11672   0.655E-01    0.169E-01
DAV:   9    -0.362037932595E+03    0.70893E-03   -0.23302E-03 11360   0.318E-01    0.156E-01
DAV:  10    -0.362036830020E+03    0.11026E-02   -0.21302E-04  9320   0.225E-01    0.128E-01
DAV:  11    -0.362032551351E+03    0.42787E-02   -0.22382E-03 12008   0.103E+00    0.803E-02
DAV:  12    -0.362032320516E+03    0.23084E-03   -0.26285E-03 12072   0.268E-01    0.555E-02
DAV:  13    -0.362032132400E+03    0.18812E-03   -0.10477E-04  7856   0.134E-01    0.468E-02
DAV:  14    -0.362031440638E+03    0.69176E-03   -0.31051E-04  8672   0.839E-01    0.441E-02
DAV:  15    -0.362031445253E+03   -0.46146E-05   -0.20127E-03 11712   0.350E-01    0.305E-02
DAV:  16    -0.362031489533E+03   -0.44281E-04   -0.54944E-04 10864   0.215E-01    0.270E-02
DAV:  17    -0.362031602358E+03   -0.11282E-03   -0.12267E-04  8472   0.170E-01    0.189E-02
DAV:  18    -0.362031734783E+03   -0.13243E-03   -0.55229E-05  6392   0.258E-01    0.106E-02
DAV:  19    -0.362031911278E+03   -0.17649E-03   -0.35072E-04 10992   0.178E-01    0.180E-02
DAV:  20    -0.362031922496E+03   -0.11218E-04   -0.17231E-04  8176   0.802E-02    0.196E-02
DAV:  21    -0.362031927774E+03   -0.52781E-05   -0.14735E-05  4400   0.297E-02
   1 F= -.36203193E+03 E0= -.36203193E+03  d E =-.598676E-18

  FREE ENERGIE OF THE ION-ELECTRON SYSTEM (eV)
  ---------------------------------------------------
  free  energy   TOTEN  =      -362.03192777 eV

  energy  without entropy=     -362.03192777  energy(sigma->0) =     -362.03192777

 dipolmoment           0.000000      0.000000     -0.047258 electrons x Angstroem

 POSITION                                       TOTAL-FORCE (eV/Angst)
 -----------------------------------------------------------------------------------
      0.64950      1.94042      7.20628        -0.078676      0.011823      0.247753
      3.16493      1.24668      8.09983         0.070267      0.103367      0.045317
      3.94881      3.68524      8.18692         0.030574     -0.049556      0.128170
      1.18680      3.16643      9.48585         0.100639      0.045786      0.211000
      0.45235      0.81363      9.47560         0.048826     -0.084709      0.080509
      3.60237      2.45080     10.33520        -0.121027      0.065155      0.223700
      2.78903      4.84482     10.46206        -0.006271     -0.036630      0.098976
      1.53063      1.90372     11.69287        -0.014271      0.022991      0.108117
      0.70133      4.29844     11.81734        -0.097699      0.058678      0.165995
      3.94947      0.72733     12.68684         0.031050     -0.045086      0.094469
      3.10985      3.60104     12.68591         0.085960      0.066794      0.150746
      0.32358      3.06448     13.97783        -0.010652      0.020458     -0.086132
      1.26813      0.25674     14.04541        -0.017270     -0.017297      0.001343
      3.69244      4.87751     14.98073        -0.017234     -0.029977     -0.045057
      2.70902      2.27467     15.31765         0.004759     -0.002883      0.003608
      0.64852      1.55472     16.41266        -0.004488      0.004191      0.005064
      1.30613      3.90840     16.46925        -0.005353      0.008086     -0.004094
      2.81531      0.92754     17.34816         0.002686     -0.010116      0.006901
      3.47291      3.28122     17.40476         0.003232     -0.005855     -0.003160
      1.41242      2.56127     18.49976        -0.004639      0.002863     -0.007132
      0.35515      5.17666     18.83669         0.002425      0.012621      0.014044
      2.85331      4.57920     19.77201         0.006417      0.018661     -0.008586
      3.79786      1.77146     19.83959         0.004153     -0.009122      0.034410
      1.02999      1.22510     21.08882         0.009693     -0.016437      0.018346
      0.16916      4.10539     21.12547         0.001102     -0.004519     -0.027831
      3.43717      0.55557     21.98644        -0.005958      0.004523      0.022043
      2.59538      2.94876     22.04956        -0.000196     -0.022074     -0.000533
      1.34720      0.02034     23.32454         0.002696      0.018998      0.002674
      0.50541      2.41353     23.38767        -0.001622      0.009107      0.052615
      3.69958      4.08194     24.24864         0.014478     -0.012939      0.038976
      2.91259      1.74400     24.28528         0.019822     -0.004254      0.025723
      0.15902      1.20485     25.54793        -0.019003      0.037905     -0.029881
      0.99967      3.62368     25.62274        -0.014444     -0.034222      0.007511
      3.49611      3.00262     26.53545         0.003055     -0.008277      0.001804
      2.67162      0.42300     27.25088        -0.037862     -0.020073      0.058025
      0.55457      4.71222     28.20997        -0.017023      0.020915      0.009898
      1.01657      1.90278     28.25907         0.011864     -0.001112      0.029593
      2.71419      4.34768     29.31370        -0.049099      0.000376     -0.021967
      3.15675      1.54293     29.36964        -0.019527     -0.060777     -0.041255
      1.11967      0.59642     30.33137        -0.006258      0.004729     -0.062588
      4.52777      2.11185      8.63231        -0.068389     -0.077654     -0.588594
      4.59811      4.65941     13.55625        -0.001322      0.062325     -0.258279
      4.32903      0.17653     20.26117        -0.002320     -0.033473      0.001272
      4.41636      2.79298     25.11842         0.022560      0.034028      0.028367
      2.06072      2.41797     16.90871        -0.004892     -0.002875     -0.000036
      1.89579      0.51161     28.79338         0.095296      0.051687     -0.166246
      2.15307      3.38612     11.09934         0.059802     -0.121564     -0.579511
      1.97129      1.48455     22.68705        -0.005861      0.025413      0.013912
 -----------------------------------------------------------------------------------
    total drift:                                0.018019      0.009582     -0.150760
```

The slab's point 2:

```
       N       E                     dE             d eps       ncg     rms          rms(c)
DAV:   1    -0.362089228612E+03   -0.36209E+03   -0.68311E-04  9840   0.281E-01    0.675E-01
DAV:   2    -0.362089024209E+03    0.20440E-03   -0.70313E-04 11640   0.233E-01    0.519E-01
DAV:   3    -0.362088868307E+03    0.15590E-03   -0.37627E-04 10856   0.517E-01    0.184E-01
DAV:   4    -0.362088729997E+03    0.13831E-03   -0.64510E-04 11720   0.310E-01    0.613E-02
DAV:   5    -0.362088711507E+03    0.18490E-04   -0.17569E-04  9216   0.172E-01    0.354E-02
DAV:   6    -0.362088668786E+03    0.42721E-04   -0.53071E-05  6512   0.211E-01    0.203E-02
DAV:   7    -0.362088673686E+03   -0.49001E-05   -0.21156E-04  8656   0.159E-01    0.137E-02
DAV:   8    -0.362088667244E+03    0.64427E-05   -0.12745E-04  7672   0.793E-02
   1 F= -.36208867E+03 E0= -.36208867E+03  d E =-.140740E-52

  FREE ENERGIE OF THE ION-ELECTRON SYSTEM (eV)
  ---------------------------------------------------
  free  energy   TOTEN  =      -362.08866724 eV

  energy  without entropy=     -362.08866724  energy(sigma->0) =     -362.08866724

 dipolmoment           0.000000      0.000000      0.013855 electrons x Angstroem
```

The slab's point 3, which is its lowest:

```
       N       E                     dE             d eps       ncg     rms          rms(c)
DAV:   1    -0.354344033625E+03   -0.35434E+03   -0.58594E+02  8560   0.140E+02    0.438E+00
DAV:   2    -0.361734089295E+03   -0.73901E+01   -0.74665E+01 11264   0.471E+01    0.152E+00
DAV:   3    -0.362073498376E+03   -0.33941E+00   -0.33923E+00 11456   0.110E+01    0.138E+00
DAV:   4    -0.362098466993E+03   -0.24969E-01   -0.34758E-01 12296   0.322E+00    0.123E+00
DAV:   5    -0.362091594837E+03    0.68722E-02   -0.54663E-02 12040   0.134E+00    0.609E-01
DAV:   6    -0.362095474779E+03   -0.38799E-02   -0.29812E-02 12352   0.732E-01    0.333E-01
DAV:   7    -0.362097194714E+03   -0.17199E-02   -0.53623E-03 12480   0.342E-01    0.258E-01
DAV:   8    -0.362097405698E+03   -0.21098E-03   -0.87252E-04  9672   0.247E-01    0.163E-01
DAV:   9    -0.362097161184E+03    0.24451E-03   -0.13223E-03 11224   0.256E-01    0.761E-02
DAV:  10    -0.362097126217E+03    0.34967E-04   -0.25499E-04  9888   0.964E-02    0.568E-02
DAV:  11    -0.362097080598E+03    0.45619E-04   -0.88215E-05  7744   0.866E-02    0.361E-02
DAV:  12    -0.362097093913E+03   -0.13315E-04   -0.52922E-05  7176   0.554E-02
   1 F= -.36209709E+03 E0= -.36209709E+03  d E =-.122204E-63

  FREE ENERGIE OF THE ION-ELECTRON SYSTEM (eV)
  ---------------------------------------------------
  free  energy   TOTEN  =      -362.09709391 eV

  energy  without entropy=     -362.09709391  energy(sigma->0) =     -362.09709391

 dipolmoment           0.000000      0.000000      0.022219 electrons x Angstroem

 POSITION                                       TOTAL-FORCE (eV/Angst)
 -----------------------------------------------------------------------------------
      0.64328      1.84810      7.27539         0.002210      0.009433      0.015407
      3.13647      1.21592      8.16619         0.002430      0.016290     -0.012826
      3.96443      3.63890      8.23745         0.004612     -0.007777      0.034338
      1.19591      3.12718      9.51941         0.011248     -0.015054      0.019864
      0.42655      0.77913      9.56388         0.004044     -0.004707     -0.032687
      3.60179      2.43280     10.39405        -0.005657      0.007328      0.024404
      2.78170      4.83211     10.48518        -0.002313     -0.023777     -0.011710
      1.52459      1.90291     11.74849         0.003371      0.019983     -0.001119
      0.69174      4.29426     11.83009         0.006074     -0.002046     -0.025360
      3.95136      0.73396     12.69646        -0.003238      0.004634      0.023309
      3.10234      3.61173     12.71110        -0.011682      0.016458     -0.018076
      0.32358      3.06448     13.97783        -0.004977      0.012815     -0.048041
      1.26813      0.25674     14.04541         0.000776     -0.016028      0.018175
      3.69244      4.87751     14.98073        -0.006568     -0.027954     -0.016281
      2.70902      2.27467     15.31765         0.005493     -0.005342      0.005140
      0.64852      1.55472     16.41266        -0.004375      0.003128      0.008097
      1.30613      3.90840     16.46925        -0.005166      0.007259     -0.002956
      2.81531      0.92754     17.34816         0.003232     -0.011687      0.007887
      3.47291      3.28122     17.40476         0.004069     -0.006608     -0.002667
      1.41242      2.56127     18.49976        -0.005459      0.001975     -0.005099
      0.35515      5.17666     18.83669         0.001070      0.012050      0.017146
      2.85331      4.57920     19.77201         0.007792      0.018535     -0.007928
      3.79786      1.77146     19.83959         0.004886     -0.011886      0.035683
      1.02999      1.22510     21.08882         0.011935     -0.015283      0.023926
      0.16916      4.10539     21.12547         0.002616     -0.007344     -0.024377
      3.43717      0.55557     21.98644        -0.006756      0.004510      0.026780
      2.59538      2.94876     22.04956        -0.001120     -0.022867      0.002751
      1.34720      0.02034     23.32454         0.002842      0.020840      0.006014
      0.50541      2.41353     23.38767         0.004357     -0.003741      0.004602
      3.69958      4.08194     24.24864         0.004111     -0.002573      0.039471
      2.91259      1.74400     24.28528        -0.001986      0.009687     -0.000310
      0.14819      1.19975     25.53951        -0.002205      0.004393     -0.029534
      1.01221      3.61118     25.60849        -0.011514     -0.019915      0.013108
      3.51190      3.00672     26.53867        -0.009175     -0.016734     -0.017391
      2.55348      0.39134     26.98908         0.004967     -0.001722     -0.028276
      0.40989      4.86832     28.05075        -0.018622      0.006586     -0.032898
      1.10695      2.01271     28.10007        -0.006962      0.021024     -0.015583
      2.56665      4.28192     29.03691         0.003196     -0.010121     -0.026506
      3.26005      1.42618     29.08496         0.014840     -0.010078     -0.007518
      1.18995      0.68369     30.14213        -0.001689      0.015007     -0.011075
      4.51357      2.05753      8.68075         0.000892     -0.034958     -0.013205
      4.59811      4.65941     13.55625        -0.010098      0.051952     -0.012926
      4.32903      0.17653     20.26117        -0.003610     -0.033623     -0.012596
      4.41916      2.79264     25.11410         0.005839      0.031884      0.047914
      2.06072      2.41797     16.90871        -0.004671     -0.003338      0.000696
      1.87520      0.53548     28.56650        -0.002741     -0.001920      0.028770
      2.14895      3.36827     11.11368         0.004399      0.001679      0.004284
      1.97129      1.48455     22.68705         0.009282      0.019637      0.009182
 -----------------------------------------------------------------------------------
    total drift:                                0.002839      0.051434     -0.079864
```

For each point the relaxation's driver returned the following. Its force is the largest on a free atom, after the crystal's are taken off.

| Point | Energy (eV) | Work added back (eV) | Largest force (eV/Å) | Surface energy (J/m²) | Expected further fall (J/m²) | Electronic cycles |
| --- | --- | --- | --- | --- | --- | --- |
| 1 | −362.0319 | −0.0045 | 0.595 | 0.1626 | 0.0143 | 21 |
| 2 | −362.0887 | −0.0009 | 0.100 | 0.1456 | 0.0023 | 8 |
| 3 | −362.0971 | −0.0016 | 0.039 | 0.1427 | 0.0012 | 12 |

At the lowest point, γ = (E_slab + W − N e_crystal)/2A = (−362.0971 + (−0.0016) − 48 × (−7.55303))/(2 × 25.08) = 0.00890 eV/Å², or 0.143 J/m². PET-MAD gave 0.108. The largest force on a held atom is 0.05 eV/Å. The relaxation ends here, since the forces on free atoms are under 0.04 eV/Å.

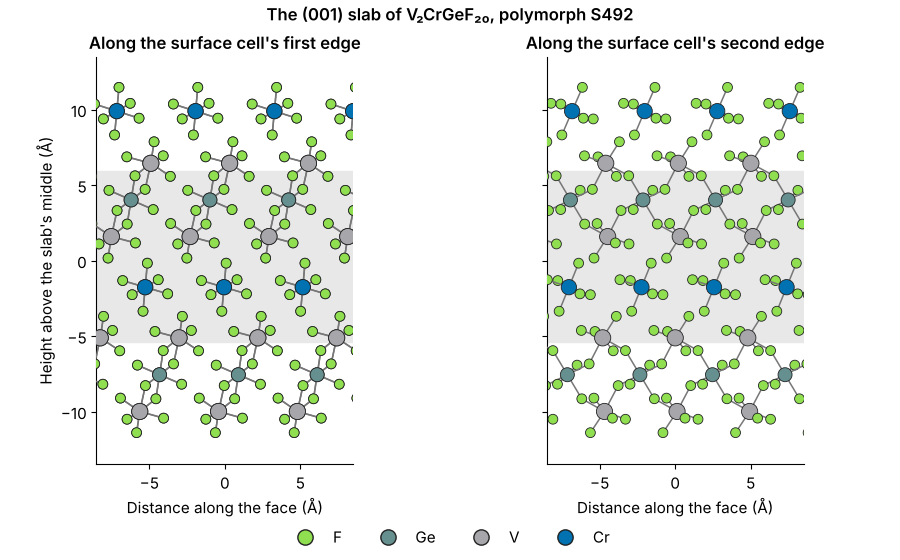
The (001) slab at its lowest point in DFT, seen edge on from two directions, with vacuum above and below. The grey band spans the atoms that were held where the crystal has them.

To test the thickness, the same cut is relaxed in PET-MAD with more repeats and a deeper skin of free atoms, in the cut's own symmetry. It returned:

| Atoms | Thickness (Å) | Energy (eV) | Crystal's energy per atom (eV) | γ (J/m²) |
| --- | --- | --- | --- | --- |
| 48 | 22.78 | −280.9513 | −5.860177 | 0.1077 |
| 72 | 34.33 | −421.6138 | −5.860177 | 0.1019 |
| 96 | 45.89 | −562.2796 | −5.860177 | 0.0950 |

The last repeat changes γ about as much as the one before, or more, so this test hasn't settled. The freed atoms may be relaxing as they would in the crystal, and not because of the face.

To test the mesh, the first point is run again on 7×6×1, with the crystal on 7×6×3. The crystal's energy and then the slab's:

```
  FREE ENERGIE OF THE ION-ELECTRON SYSTEM (eV)
  ---------------------------------------------------
  free  energy   TOTEN  =      -181.27259984 eV

  energy  without entropy=     -181.27259984  energy(sigma->0) =     -181.27259984

  FREE ENERGIE OF THE ION-ELECTRON SYSTEM (eV)
  ---------------------------------------------------
  free  energy   TOTEN  =      -362.03198773 eV

  energy  without entropy=     -362.03198773  energy(sigma->0) =     -362.03198773
```

With −0.0043 eV of work added back, they give 0.1626 J/m² against 0.1626, a change of 0.0000.

Once relaxed it has F outermost. The atom that moved most is F 38, by 0.13 Å. The atoms are numbered in the order of VASP's output. In the table x and y lie in the face and z is the height above the slab's middle, all in Å. The move is from the atom's place in the crystal, and a positive outward move is away from the middle. Neighbours are counted out to the bonds' cutoffs.

| Atom | x | y | z | Move | Outward | Neighbours in the crystal, as cut and relaxed |
| --- | --- | --- | --- | --- | --- | --- |
| F 1 | 0.643 | 1.848 | −11.393 | 0.042 | +0.005 | 1, 1, 1 |
| F 2 | 3.136 | 1.216 | −10.502 | 0.059 | +0.049 | 1, 1, 1 |
| F 3 | 3.964 | 3.639 | −10.431 | 0.047 | +0.045 | 1, 1, 1 |
| F 4 | 1.196 | 3.127 | −9.149 | 0.040 | +0.013 | 2, 2, 2 |
| F 5 | 0.427 | 0.779 | −9.104 | 0.026 | +0.005 | 1, 1, 1 |
| F 6 | 3.602 | 2.433 | −8.274 | 0.040 | +0.036 | 2, 2, 2 |
| F 7 | 2.782 | 4.832 | −8.183 | 0.020 | +0.008 | 1, 1, 1 |
| F 8 | 1.525 | 1.903 | −6.920 | 0.025 | +0.019 | 1, 1, 1 |
| F 9 | 0.692 | 4.294 | −6.838 | 0.016 | +0.001 | 2, 2, 2 |
| F 10 | 3.951 | 0.734 | −5.972 | 0.006 | −0.005 | 1, 1, 1 |
| F 11 | 3.102 | 3.612 | −5.957 | 0.021 | +0.017 | 2, 2, 2 |
| F 12 | 0.324 | 3.064 | −4.690 | held |  | 1, 1, 1 |
| F 13 | 1.268 | 0.257 | −4.623 | held |  | 1, 1, 1 |
| F 14 | 3.692 | 4.878 | −3.687 | held |  | 1, 1, 1 |
| F 15 | 2.709 | 2.275 | −3.351 | held |  | 1, 1, 1 |
| F 16 | 0.649 | 1.555 | −2.256 | held |  | 1, 1, 1 |
| F 17 | 1.306 | 3.908 | −2.199 | held |  | 1, 1, 1 |
| F 18 | 2.815 | 0.928 | −1.320 | held |  | 1, 1, 1 |
| F 19 | 3.473 | 3.281 | −1.263 | held |  | 1, 1, 1 |
| F 20 | 1.412 | 2.561 | −0.168 | held |  | 1, 1, 1 |
| F 21 | 0.355 | 5.177 | 0.168 | held |  | 1, 1, 1 |
| F 22 | 2.853 | 4.579 | 1.104 | held |  | 1, 1, 1 |
| F 23 | 3.798 | 1.771 | 1.171 | held |  | 1, 1, 1 |
| F 24 | 1.030 | 1.225 | 2.421 | held |  | 2, 2, 2 |
| F 25 | 0.169 | 4.105 | 2.457 | held |  | 1, 1, 1 |
| F 26 | 3.437 | 0.556 | 3.318 | held |  | 2, 2, 2 |
| F 27 | 2.595 | 2.949 | 3.381 | held |  | 1, 1, 1 |
| F 28 | 1.347 | 0.020 | 4.656 | held |  | 1, 1, 1 |
| F 29 | 0.505 | 2.414 | 4.719 | held |  | 2, 2, 2 |
| F 30 | 3.700 | 4.082 | 5.580 | held |  | 1, 1, 1 |
| F 31 | 2.913 | 1.744 | 5.617 | held |  | 2, 2, 2 |
| F 32 | 0.148 | 1.200 | 6.871 | 0.006 | +0.005 | 1, 1, 1 |
| F 33 | 1.012 | 3.611 | 6.940 | 0.008 | +0.006 | 1, 1, 1 |
| F 34 | 3.512 | 3.007 | 7.870 | 0.004 | +0.001 | 1, 1, 1 |
| F 35 | 2.553 | 0.391 | 8.321 | 0.118 | +0.115 | 1, 1, 1 |
| F 36 | 0.410 | 4.868 | 9.383 | 0.091 | +0.081 | 1, 1, 1 |
| F 37 | 1.107 | 2.013 | 9.432 | 0.082 | +0.074 | 1, 1, 1 |
| F 38 | 2.567 | 4.282 | 10.369 | 0.132 | +0.132 | 1, 1, 1 |
| F 39 | 3.260 | 1.426 | 10.417 | 0.129 | +0.124 | 1, 1, 1 |
| F 40 | 1.190 | 0.684 | 11.474 | 0.097 | +0.086 | 1, 1, 1 |
| V 41 | 4.514 | 2.058 | −9.987 | 0.028 | +0.024 | 6, 6, 6 |
| V 42 | 4.598 | 4.659 | −5.112 | held |  | 6, 6, 6 |
| V 43 | 4.329 | 0.177 | 1.593 | held |  | 6, 6, 6 |
| V 44 | 4.419 | 2.793 | 6.446 | 0.001 | +0.001 | 6, 6, 6 |
| Cr 45 | 2.061 | 2.418 | −1.760 | held |  | 6, 6, 6 |
| Cr 46 | 1.875 | 0.535 | 9.898 | 0.103 | +0.101 | 6, 6, 6 |
| Ge 47 | 2.149 | 3.368 | −7.555 | 0.024 | +0.017 | 6, 6, 6 |
| Ge 48 | 1.971 | 1.485 | 4.019 | held |  | 6, 6, 6 |

These are the cut slab's bonds that have an atom within 2 Å of the outermost ones, with the same pairs of atoms after relaxing.

| Bond | Count | Mean and range as cut (Å) | Relaxed (Å) |
| --- | --- | --- | --- |
| Cr–F | 6 | 1.726 (1.72 to 1.73) | 1.726 (1.72 to 1.73) |
| V–F | 6 | 1.805 (1.69 to 2.01) | 1.805 (1.69 to 2.02) |

The surface stress f is the face's pull on the crystal along it. VASP printed these stresses for the slab's lowest point and then for the crystal, where a negative one is tension. x and y are those of the coordinates above, in which the surface cell's edges are (4.806, 0.000) and (−0.074, 5.218) Å.

```
  Direction    XX          YY          ZZ          XY          YZ          ZX
  in kB      -5.60669    -5.82920    -5.62411    -0.52037     0.32970    -0.32031

  Direction    XX          YY          ZZ          XY          YZ          ZX
  in kB      -8.52670    -8.59230    -8.41713    -0.46084     0.07972    -0.29202
```

With the slab's cell of 936.3 Å³, and the 579.6 Å³ that its atoms fill in the crystal, f = −0.01 (σ_slab V_slab − σ_crystal V_crystal)/2A in N/m. So f_xx = −0.01 × (−5.607 × 936.3 − (−8.527) × 579.6)/(2 × 25.08) = 0.06 N/m, and likewise f_yy = 0.10 and f_xy = 0.04. Its principal values are 0.03 and 0.13 N/m. A positive value means that the face would shrink, and each is the mean of the slab's two sides.

At point 2, one step from the lowest, the slab's stress was:

```
  Direction    XX          YY          ZZ          XY          YZ          ZX
  in kB      -5.71855    -5.81966    -5.74873    -0.45105     0.31778    -0.30444
```

That step changes a principal value by at most 0.03 N/m.

At the starting geometry the slab's stress on the usual mesh, and then the slab's and the crystal's on the finer mesh, were:

```
  Direction    XX          YY          ZZ          XY          YZ          ZX
  in kB      -7.34047    -6.57756    -8.42815    -0.61133     0.28390    -0.19402

  Direction    XX          YY          ZZ          XY          YZ          ZX
  in kB      -6.74103    -5.97130    -7.81604    -0.61422     0.28126    -0.19364

  Direction    XX          YY          ZZ          XY          YZ          ZX
  in kB      -8.54693    -8.60852    -8.44284    -0.46795     0.07985    -0.29555
```

There f_xx, f_yy and f_xy are 0.38, 0.23 and 0.06 N/m on the usual mesh, and 0.27, 0.12 and 0.06 on the finer. The largest change of a principal value is 0.11 N/m.

The error bar of this face's principal stresses, in N/m, is 0.025 for the last step and 0.115 for the mesh, which combine as √(0.025² + 0.115²) = 0.118. It leaves out the thickness and the held atoms.

By Tersoff and Hamann's rule, an STM's current follows the density of the states between the Fermi level and the bias, at the tip. The tip is set to follow the density that those states have on average 2.5 Å above the outermost atom, or 8 times their largest near 5 Å if that is more. From VASP's partial densities the program returned:

| States | Window on the slab's zero (eV) | Levels in it | Density followed (e/Å³) | Lowest and highest tip (Å) | Corrugation (Å) |
| --- | --- | --- | --- | --- | --- |
| empty | −3.73 to −3.22 | 78 | 7.54e−05 | −0.10 and 2.01 | at least 2.11 |

The tip is kept between −2.0 and 5 Å. An image that rests on few levels depends on the k-mesh. A crystal with a gap would have to be doped, or be a thin film on a conductor, to be imaged.

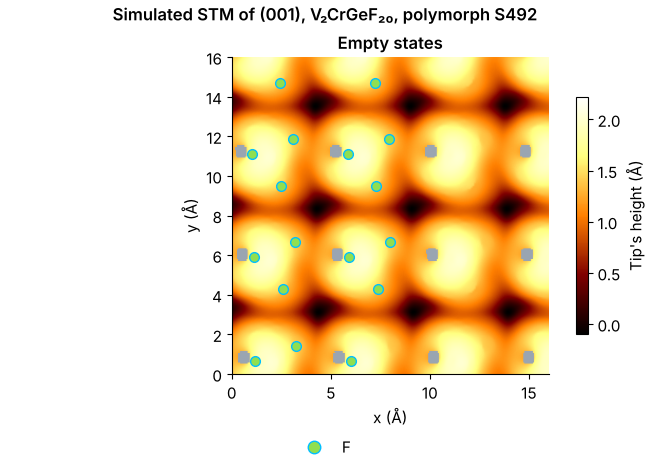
The (001) slab's upper side in a simulated constant-current STM, from its empty states within 0.5 eV of the gap. Heights are from the outermost atom, and the atoms within 1.2 Å of that are marked in the left half. In the grey areas the tip came within 1.5 Å of an atom, or within 0.15 Å of its lowest allowed height, before it reached that current, and gaps of under about 1 Å between such areas are grey too.

#### The (100) face

The slab has 72 atoms in 3 repeats of the crystal, and as cut is 16.0 Å thick between its outermost atoms, with 14.6 Å of vacuum. Its surface cell is 5.219 by 11.708 Å at 99.2°, with an area of 60.32 Å², and its k-mesh is 5×2×1. The cut breaks 2 V–F bonds in each surface cell. For speed the projectors are applied in real space, here and in the crystal's run. In PET-MAD the shake rearranged it, from 0.191 to 0.159 J/m², and DFT starts from that. A symmetry turns one side into the other, so the slab has no dipole. The 26 atoms nearest the middle are held.

The crystal itself is calculated first, in a cell with the same surface vectors and a 5×2×5 mesh, so that errors of the mesh cancel. VASP printed:

```
  FREE ENERGIE OF THE ION-ELECTRON SYSTEM (eV)
  ---------------------------------------------------
  free  energy   TOTEN  =      -181.27299172 eV

  energy  without entropy=     -181.27299172  energy(sigma->0) =     -181.27299172

 POSITION                                       TOTAL-FORCE (eV/Angst)
 -----------------------------------------------------------------------------------
      0.21210      1.53854      0.66418         0.018598     -0.011401     -0.004139
      3.00652      9.84931      3.52243        -0.018598      0.011401      0.004139
      2.37099     10.78955      1.13099        -0.000340      0.019670     -0.000879
      0.84763      0.59830      3.05562         0.000340     -0.019670      0.000879
     -0.44289     10.86701      0.32440        -0.014495     -0.006848      0.001319
      3.66151      0.52084      3.86221         0.014495      0.006848     -0.001319
      2.75172      6.16295      0.43219        -0.006197      0.006807      0.001716
      0.46690      5.22490      3.75443         0.006197     -0.006807     -0.001716
     -0.12288      6.20727      1.12393        -0.005651     -0.003613      0.003279
      3.34150      5.18058      3.06269         0.005651      0.003613     -0.003279
      4.10023      4.13431      0.30892        -0.005064      0.009068      0.002838
     -0.88161      7.25354      3.87769         0.005064     -0.009068     -0.002838
      0.67995      9.90051      2.70322        -0.004529     -0.025221     -0.000319
      2.53867      1.48733      1.48340         0.004529      0.025221      0.000319
      1.74848      7.60852      2.86367         0.014897      0.006732      0.008053
      1.47014      3.77932      1.32294        -0.014897     -0.006732     -0.008053
      3.58166      8.63632      1.47067        -0.004336      0.033383      0.005799
     -0.36304      2.75152      2.71595         0.004336     -0.033383     -0.005799
      1.18373      8.58482      0.56488         0.018005     -0.006232      0.002308
      2.03489      2.80303      3.62173        -0.018005      0.006232     -0.002308
      1.23925      2.33904      2.19999         0.032393     -0.023605      0.003073
      1.97937      9.04880      1.98662        -0.032393      0.023605     -0.003073
      4.18468      5.65126      4.49554         0.000000     -0.000000      0.000000
      3.25262     11.43051      4.49554         0.000000     -0.000000     -0.000000
 -----------------------------------------------------------------------------------
    total drift:                               -0.001013     -0.005112      0.000455
```

Its 24 atoms have −181.2730 eV, or −7.55304 eV each, and its largest force is 0.040 eV/Å. Those leftover forces are taken off the slab's, and the work that they do is added back to its energy, so that only the face moves the atoms.

The slab's point 1:

```
       N       E                     dE             d eps       ncg     rms          rms(c)
DAV:   1    -0.544647352624E+03   -0.54465E+03   -0.11260E+01  7872   0.348E+01    0.123E+01
DAV:   2    -0.542539233370E+03    0.21081E+01   -0.38310E+00  7640   0.254E+01    0.532E+00
DAV:   3    -0.542407007114E+03    0.13223E+00   -0.59877E-01  8488   0.806E+00    0.240E+00
DAV:   4    -0.542371601099E+03    0.35406E-01   -0.10391E-01  8736   0.244E+00    0.201E+00
DAV:   5    -0.542354019950E+03    0.17581E-01   -0.44037E-02  7504   0.188E+00    0.127E+00
DAV:   6    -0.542349006775E+03    0.50132E-02   -0.55999E-02  8304   0.184E+00    0.663E-01
DAV:   7    -0.542346419771E+03    0.25870E-02   -0.20546E-02  7656   0.113E+00    0.189E-01
DAV:   8    -0.542346250390E+03    0.16938E-03   -0.67768E-03  8072   0.413E-01    0.201E-01
DAV:   9    -0.542346186470E+03    0.63920E-04   -0.88110E-04  8048   0.143E-01    0.244E-01
DAV:  10    -0.542346213017E+03   -0.26547E-04   -0.72275E-05  3888   0.508E-02    0.266E-01
DAV:  11    -0.542345210963E+03    0.10021E-02   -0.42090E-04  7216   0.206E-01    0.812E-02
DAV:  12    -0.542344343484E+03    0.86748E-03   -0.86192E-04  7776   0.280E-01    0.189E-01
DAV:  13    -0.542344422593E+03   -0.79109E-04   -0.70002E-04  7400   0.146E-01    0.151E-01
DAV:  14    -0.542344468081E+03   -0.45488E-04   -0.48326E-05  3352   0.334E-02    0.153E-01
DAV:  15    -0.542344452451E+03    0.15631E-04   -0.13216E-05  2728   0.536E-02
   1 F= -.54234445E+03 E0= -.54234445E+03  d E =-.622492E-63

  FREE ENERGIE OF THE ION-ELECTRON SYSTEM (eV)
  ---------------------------------------------------
  free  energy   TOTEN  =      -542.34445245 eV

  energy  without entropy=     -542.34445245  energy(sigma->0) =     -542.34445245

 POSITION                                       TOTAL-FORCE (eV/Angst)
 -----------------------------------------------------------------------------------
      4.06750      2.46665      7.95791         0.037963      0.041593      0.012132
      2.82828      0.22444      7.63762        -0.015004     -0.036073      0.027242
      1.66026      2.45261      7.26194         0.026629      0.012711      0.043199
      0.93236      0.83055      9.09650        -0.049046     -0.097819      0.108543
      3.40376      5.30097      8.85005         0.074789      0.034859      0.173909
      2.95126     10.18446      9.41203        -0.011347     -0.063590      0.041699
      2.23299      2.81058      9.73183        -0.061593     -0.019310     -0.012963
      0.54785      5.51492      9.42621        -0.062127      0.020825      0.077573
      3.67047      0.82382      9.87111         0.163433     -0.085363      0.111781
     -0.95573      7.41498      9.74447         0.029230     -0.022218      0.009064
      4.29469      4.13102     10.79851        -0.021111      0.030644     -0.003426
     -0.35239     10.86901     11.09444        -0.081806     -0.011491     -0.032262
      2.79136      6.03454     11.10564        -0.053718      0.023407      0.023732
      1.21329      8.59308     11.31626         0.015720     -0.016559      0.030413
      0.19417      1.49242     11.43999         0.026904     -0.019747      0.033883
     -0.06635      6.22028     11.69194         0.009717      0.009941      0.048933
      2.38347     10.82686     11.88332        -0.003122      0.002636     -0.000949
      1.46628      3.77588     12.09050        -0.004224     -0.059693      0.022195
      3.58723      8.64610     12.23958        -0.028614      0.055386      0.011783
      2.53707      1.48648     12.24145         0.017048      0.025135      0.035326
      0.68146      9.89752     13.46746         0.052296     -0.005408     -0.055829
     -0.36153      2.74852     13.48019         0.005780     -0.042387     -0.063535
      1.74999      7.60553     13.62791         0.007782      0.063069     -0.083189
      0.84914      0.59530     13.81986         0.011584     -0.032327      0.037134
      3.34301      5.17758     13.82692         0.027466      0.015743     -0.016817
      3.00803      9.84631     14.28667        -0.029402      0.053393     -0.001290
      2.03640      2.80003     14.38597        -0.036659     -0.017894     -0.052652
      0.46841      5.22190     14.51867         0.013390     -0.004451     -0.019723
      3.66302      0.51784     14.62645         0.020647      0.004156      0.001201
     -0.88010      7.25054     14.64193         0.006520      0.008777     -0.012959
      4.03374      4.04598     15.87763        -0.006520     -0.008777      0.012959
     -0.50938     10.77868     15.89311        -0.020647     -0.004156     -0.001201
      2.68523      6.07462     16.00089        -0.013390      0.004451      0.019723
      1.11724      8.49649     16.13359         0.036659      0.017894      0.052652
      0.14561      1.45021     16.23289         0.029402     -0.053393      0.001290
     -0.18937      6.11894     16.69263        -0.027466     -0.015743      0.016817
      2.30450     10.70122     16.69970        -0.011584      0.032327     -0.037134
      1.40365      3.69099     16.89164        -0.007782     -0.063069      0.083189
      3.51517      8.54800     17.03937        -0.005780      0.042387      0.063535
      2.47218      1.39900     17.05210        -0.052296      0.005408      0.055829
      0.61657      9.81004     18.27811        -0.017048     -0.025135     -0.035326
      4.78515      2.65042     18.27998         0.028614     -0.055386     -0.011783
      1.68736      7.52064     18.42906         0.004224      0.059693     -0.022195
      0.77016      0.46966     18.63624         0.003122     -0.002636      0.000949
      3.21999      5.07624     18.82762        -0.009717     -0.009941     -0.048933
      2.95947      9.80410     19.07957        -0.026904      0.019747     -0.033883
      1.94035      2.70344     19.20330        -0.015720      0.016559     -0.030413
      0.36228      5.26198     19.41392         0.053718     -0.023407     -0.023732
      3.50603      0.42751     19.42512         0.081806      0.011491      0.032262
     -1.14106      7.16550     19.72105         0.021111     -0.030644      0.003426
      4.10937      3.88154     20.77509        -0.029230      0.022218     -0.009064
     -0.51683     10.47270     20.64845        -0.163433      0.085363     -0.111781
      2.60579      5.78160     21.09335         0.062127     -0.020825     -0.077573
      0.92065      8.48594     20.78773         0.061593      0.019310      0.012963
      0.20238      1.11206     21.10753         0.011347      0.063590     -0.041699
     -0.25012      5.99555     21.66951        -0.074789     -0.034859     -0.173909
      2.22127     10.46597     21.42306         0.049046      0.097819     -0.108543
      1.49337      8.84391     23.25762        -0.026629     -0.012711     -0.043199
      0.32536     11.07208     22.88194         0.015004      0.036073     -0.027242
     -0.91387      8.82987     22.56164        -0.037963     -0.041593     -0.012132
      2.62599      1.71973      8.45478        -0.000075     -0.030705     -0.123599
      1.98088      9.04581     12.75086         0.023533     -0.059653     -0.111478
      1.24076      2.33605     12.96423        -0.029654      0.075503      0.091136
      1.91288      8.96047     17.55533         0.029654     -0.075503     -0.091136
      1.17276      2.25071     17.76869        -0.023533      0.059653      0.111478
      0.52765      9.57679     22.06478         0.000075      0.030705      0.123599
      4.27912      5.78035     10.26834         0.005638     -0.119284     -0.224908
      4.18619      5.64826     15.25978         0.000000     -0.000000     -0.000000
      4.09327      5.51617     20.25122        -0.005638      0.119284      0.224908
     -1.83700     11.47265     10.46171        -0.072120      0.258773     -0.148360
      3.25413     11.42752     15.25978        -0.000000     -0.000000     -0.000000
      3.12651     11.38238     20.05785         0.072120     -0.258773      0.148360
 -----------------------------------------------------------------------------------
    total drift:                               -0.001747     -0.000511      0.000649
```

The slab's point 2:

```
       N       E                     dE             d eps       ncg     rms          rms(c)
DAV:   1    -0.496631629845E+03   -0.49663E+03   -0.27374E+03  6328   0.283E+02    0.103E+01
DAV:   2    -0.540416028894E+03   -0.43784E+02   -0.43500E+02  7936   0.102E+02    0.396E+00
DAV:   3    -0.542285785326E+03   -0.18698E+01   -0.19931E+01  7896   0.251E+01    0.333E+00
DAV:   4    -0.542448397671E+03   -0.16261E+00   -0.22592E+00  8472   0.767E+00    0.308E+00
DAV:   5    -0.542413772978E+03    0.34625E-01   -0.23343E-01  8424   0.244E+00    0.227E+00
DAV:   6    -0.542389318919E+03    0.24454E-01   -0.25311E-01  8416   0.242E+00    0.702E-01
DAV:   7    -0.542402355119E+03   -0.13036E-01   -0.82593E-02  8528   0.103E+00    0.689E-01
DAV:   8    -0.542400800633E+03    0.15545E-02   -0.11370E-02  8480   0.657E-01    0.410E-01
DAV:   9    -0.542399676792E+03    0.11238E-02   -0.65985E-03  7832   0.665E-01    0.215E-01
DAV:  10    -0.542399501764E+03    0.17503E-03   -0.26688E-03  8440   0.323E-01    0.143E-01
DAV:  11    -0.542399364776E+03    0.13699E-03   -0.41408E-04  6960   0.153E-01    0.793E-02
DAV:  12    -0.542399298127E+03    0.66649E-04   -0.18732E-04  5536   0.155E-01    0.304E-02
DAV:  13    -0.542399303310E+03   -0.51830E-05   -0.23894E-04  6872   0.743E-02    0.260E-02
DAV:  14    -0.542399307504E+03   -0.41942E-05   -0.19143E-05  2968   0.491E-02
   1 F= -.54239931E+03 E0= -.54239931E+03  d E =-.545488E-33

  FREE ENERGIE OF THE ION-ELECTRON SYSTEM (eV)
  ---------------------------------------------------
  free  energy   TOTEN  =      -542.39930750 eV

  energy  without entropy=     -542.39930750  energy(sigma->0) =     -542.39930750
```

The slab's point 3, which is its lowest:

```
       N       E                     dE             d eps       ncg     rms          rms(c)
DAV:   1    -0.524282074725E+03   -0.52428E+03   -0.13247E+03  6584   0.203E+02    0.684E+00
DAV:   2    -0.541393244780E+03   -0.17111E+02   -0.17220E+02  7768   0.636E+01    0.262E+00
DAV:   3    -0.542317363407E+03   -0.92412E+00   -0.93563E+00  7760   0.178E+01    0.216E+00
DAV:   4    -0.542414967229E+03   -0.97604E-01   -0.12099E+00  8352   0.537E+00    0.196E+00
DAV:   5    -0.542404120227E+03    0.10847E-01   -0.11516E-01  7960   0.179E+00    0.125E+00
DAV:   6    -0.542407917052E+03   -0.37968E-02   -0.99478E-02  8472   0.139E+00    0.499E-01
DAV:   7    -0.542412368475E+03   -0.44514E-02   -0.25625E-02  8432   0.702E-01    0.428E-01
DAV:   8    -0.542412547476E+03   -0.17900E-03   -0.34995E-03  8432   0.346E-01    0.268E-01
DAV:   9    -0.542412100160E+03    0.44732E-03   -0.31591E-03  7048   0.467E-01    0.115E-01
DAV:  10    -0.542412176851E+03   -0.76691E-04   -0.15856E-03  8184   0.180E-01    0.936E-02
DAV:  11    -0.542412018536E+03    0.15832E-03   -0.38713E-04  5984   0.168E-01    0.445E-02
DAV:  12    -0.542412031634E+03   -0.13099E-04   -0.22971E-04  5920   0.940E-02    0.247E-02
DAV:  13    -0.542412059228E+03   -0.27593E-04   -0.58025E-05  3968   0.738E-02    0.117E-02
DAV:  14    -0.542412080071E+03   -0.20844E-04   -0.17673E-05  2688   0.526E-02
   1 F= -.54241208E+03 E0= -.54241208E+03  d E =-.242157E-31

  FREE ENERGIE OF THE ION-ELECTRON SYSTEM (eV)
  ---------------------------------------------------
  free  energy   TOTEN  =      -542.41208007 eV

  energy  without entropy=     -542.41208007  energy(sigma->0) =     -542.41208007

 POSITION                                       TOTAL-FORCE (eV/Angst)
 -----------------------------------------------------------------------------------
      4.07262      2.41746      7.97811        -0.000672     -0.008227     -0.004460
      2.84425      0.14114      7.68484        -0.001281     -0.000510     -0.000964
      1.68357      2.37366      7.23848        -0.005312      0.003660     -0.000673
      0.92024      0.77079      9.08879         0.006320     -0.008854     -0.000361
      3.38298      5.23070      9.00786         0.006103     -0.001550     -0.009915
      2.94307     10.12927      9.46865        -0.015348      0.008839      0.005478
      2.20357      2.74164      9.72148        -0.014745      0.011575      0.004339
      0.52018      5.32819      9.65199         0.008732     -0.003860     -0.013182
      3.68112      0.79265      9.90385         0.008227      0.010618     -0.004633
     -0.87147      7.32806      9.80949         0.004066     -0.009881     -0.001423
      4.14077      4.11153     11.03151         0.005036      0.007146      0.005328
     -0.36050     10.86397     11.10889        -0.015340     -0.004954      0.004152
      2.75148      6.11378     11.19832        -0.007254      0.002955     -0.004424
      1.20416      8.58544     11.32443         0.016385     -0.006686     -0.000789
      0.20883      1.48910     11.44370         0.017593     -0.012515     -0.003653
     -0.11637      6.19861     11.84536        -0.001127     -0.002351     -0.000290
      2.37974     10.82788     11.90665         0.000688      0.022047     -0.001464
      1.46762      3.77140     12.08445        -0.014252     -0.000043     -0.010810
      3.58677      8.65337     12.23731        -0.001354      0.028991      0.004182
      2.54837      1.48592     12.26153         0.004849      0.030150      0.000282
      0.68146      9.89752     13.46746         0.034829     -0.021159     -0.023951
     -0.36153      2.74852     13.48019         0.014561     -0.036719     -0.032421
      1.74999      7.60553     13.62791         0.029765      0.038163     -0.032891
      0.84914      0.59530     13.81986         0.006972     -0.025326      0.046945
      3.34301      5.17758     13.82692         0.012694      0.004612      0.005182
      3.00803      9.84631     14.28667        -0.019838      0.043220      0.039474
      2.03640      2.80003     14.38597        -0.049715      0.016238     -0.030069
      0.46841      5.22190     14.51867         0.008804     -0.006574     -0.003006
      3.66302      0.51784     14.62645         0.021010      0.005401      0.009665
     -0.88010      7.25054     14.64193         0.004499     -0.005800     -0.005237
      4.03374      4.04598     15.87763        -0.004499      0.005800      0.005237
     -0.50938     10.77868     15.89311        -0.021010     -0.005401     -0.009665
      2.68523      6.07462     16.00089        -0.008804      0.006574      0.003006
      1.11724      8.49649     16.13359         0.049715     -0.016238      0.030069
      0.14561      1.45021     16.23289         0.019838     -0.043220     -0.039474
     -0.18937      6.11894     16.69263        -0.012694     -0.004612     -0.005182
      2.30450     10.70122     16.69970        -0.006972      0.025326     -0.046945
      1.40365      3.69099     16.89164        -0.029765     -0.038163      0.032891
      3.51517      8.54800     17.03937        -0.014561      0.036719      0.032421
      2.47218      1.39900     17.05210        -0.034829      0.021159      0.023951
      0.60527      9.81060     18.25803        -0.004849     -0.030150     -0.000282
      4.78562      2.64315     18.28225         0.001354     -0.028991     -0.004182
      1.68602      7.52512     18.43511         0.014252      0.000043      0.010810
      0.77390      0.46864     18.61291        -0.000688     -0.022047      0.001464
      3.27001      5.09791     18.67420         0.001127      0.002351      0.000290
      2.94481      9.80742     19.07586        -0.017593      0.012515      0.003653
      1.94948      2.71108     19.19513        -0.016385      0.006686      0.000789
      0.40216      5.18274     19.32124         0.007254     -0.002955      0.004424
      3.51414      0.43254     19.41067         0.015340      0.004954     -0.004152
     -0.98713      7.18499     19.48805        -0.005036     -0.007146     -0.005328
      4.02511      3.96846     20.71007        -0.004066      0.009881      0.001423
     -0.52748     10.50387     20.61571        -0.008227     -0.010618      0.004633
      2.63346      5.96833     20.86757        -0.008732      0.003860      0.013182
      0.95007      8.55488     20.79808         0.014745     -0.011575     -0.004339
      0.21057      1.16725     21.05091         0.015348     -0.008839     -0.005478
     -0.22934      6.06582     21.51170        -0.006103      0.001550      0.009915
      2.23339     10.52573     21.43077        -0.006320      0.008854      0.000361
      1.47007      8.92286     23.28108         0.005312     -0.003660      0.000673
      0.30939     11.15538     22.83472         0.001281      0.000510      0.000964
     -0.91898      8.87906     22.54145         0.000672      0.008227      0.004460
      2.62915      1.65754      8.45352        -0.001586     -0.014559      0.001240
      1.98088      9.04581     12.75086        -0.039485     -0.013963     -0.057498
      1.24076      2.33605     12.96423        -0.007169     -0.038703      0.138833
      1.91288      8.96047     17.55533         0.007169      0.038703     -0.138833
      1.17276      2.25071     17.76869         0.039485      0.013963      0.057498
      0.52449      9.63898     22.06604         0.001586      0.014559     -0.001240
      4.24502      5.72733     10.41992        -0.006478      0.002826      0.020329
      4.18619      5.64826     15.25978        -0.000000     -0.000000      0.000000
      4.12737      5.56919     20.09964         0.006478     -0.002826     -0.020329
     -1.84601     11.45878     10.47219         0.003388      0.020249      0.010887
      3.25413     11.42752     15.25978        -0.000000     -0.000000      0.000000
      3.13552     11.39625     20.04736        -0.003388     -0.020249     -0.010887
 -----------------------------------------------------------------------------------
    total drift:                               -0.001204      0.001929     -0.004048
```

For each point the relaxation's driver returned the following. Its force is the largest on a free atom, after the crystal's are taken off.

| Point | Energy (eV) | Work added back (eV) | Largest force (eV/Å) | Surface energy (J/m²) | Expected further fall (J/m²) | Electronic cycles |
| --- | --- | --- | --- | --- | --- | --- |
| 1 | −542.3445 | −0.0104 | 0.307 | 0.1944 | 0.0048 | 15 |
| 2 | −542.3993 | −0.0033 | 0.057 | 0.1881 | 0.0017 | 14 |
| 3 | −542.4121 | 0.0000 | 0.023 | 0.1868 | 0.0001 | 14 |

At the lowest point, γ = (E_slab + W − N e_crystal)/2A = (−542.4121 + (0.0000) − 72 × (−7.55304))/(2 × 60.32) = 0.01166 eV/Å², or 0.187 J/m². PET-MAD gave 0.159. The largest force on a held atom is 0.14 eV/Å. The relaxation ends here, since the forces on free atoms are under 0.04 eV/Å.

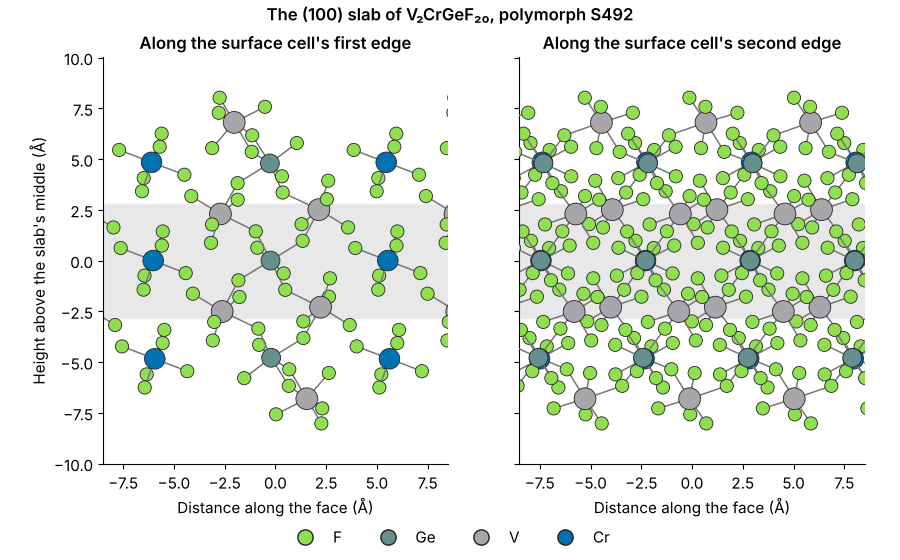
The (100) slab at its lowest point in DFT, seen edge on from two directions, with vacuum above and below. The grey band spans the atoms that were held where the crystal has them.

To test the thickness, the same cut is relaxed in PET-MAD with more repeats and a deeper skin of free atoms, in the cut's own symmetry. That is not the rearranged structure, so this test isn't counted in the error bar. It returned:

| Atoms | Thickness (Å) | Energy (eV) | Crystal's energy per atom (eV) | γ (J/m²) |
| --- | --- | --- | --- | --- |
| 72 | 15.95 | −420.7191 | −5.859909 | 0.1586 |
| 96 | 20.76 | −561.3836 | −5.859909 | 0.1551 |

Once relaxed it has F outermost. The atom that moved most is F 1, by 3.00 Å. The atoms are numbered in the order of VASP's output. In the table x and y lie in the face and z is the height above the slab's middle, all in Å. The move is from the atom's place in the crystal, and a positive outward move is away from the middle. Neighbours are counted out to the bonds' cutoffs.

| Atom | x | y | z | Move | Outward | Neighbours in the crystal, as cut and relaxed |
| --- | --- | --- | --- | --- | --- | --- |
| F 1 | 4.073 | 2.417 | −7.279 | 3.001 | −0.698 | 1, 1, 1 |
| F 2 | 2.844 | 0.141 | −7.572 | 1.472 | −0.244 | 1, 1, 1 |
| F 3 | 1.684 | 2.374 | −8.019 | 2.487 | +1.435 | 1, 1, 1 |
| F 4 | 0.920 | 0.771 | −6.168 | 0.116 | −0.076 | 2, 2, 2 |
| F 5 | 3.383 | 5.231 | −6.249 | 0.046 | +0.012 | 1, 1, 1 |
| F 6 | 2.943 | 10.129 | −5.788 | 0.235 | +0.011 | 2, 1, 1 |
| F 7 | 2.204 | 2.742 | −5.536 | 0.228 | −0.143 | 1, 1, 1 |
| F 8 | 0.520 | 5.328 | −5.605 | 0.064 | +0.059 | 1, 1, 1 |
| F 9 | 3.681 | 0.793 | −5.353 | 0.210 | −0.085 | 1, 1, 2 |
| F 10 | −0.871 | 7.328 | −5.448 | 0.064 | +0.025 | 1, 1, 1 |
| F 11 | 4.141 | 4.112 | −4.226 | 0.061 | +0.039 | 1, 1, 1 |
| F 12 | −0.360 | 10.864 | −4.148 | 0.086 | −0.023 | 1, 1, 1 |
| F 13 | 2.751 | 6.114 | −4.059 | 0.049 | −0.005 | 1, 1, 1 |
| F 14 | 1.204 | 8.585 | −3.933 | 0.021 | +0.002 | 1, 1, 1 |
| F 15 | 0.209 | 1.489 | −3.813 | 0.053 | −0.018 | 2, 2, 2 |
| F 16 | −0.116 | 6.199 | −3.412 | 0.042 | +0.040 | 1, 1, 1 |
| F 17 | 2.380 | 10.828 | −3.350 | 0.042 | −0.014 | 2, 2, 2 |
| F 18 | 1.468 | 3.771 | −3.173 | 0.008 | 0.000 | 1, 1, 1 |
| F 19 | 3.587 | 8.653 | −3.020 | 0.019 | −0.005 | 1, 1, 1 |
| F 20 | 2.548 | 1.486 | −2.996 | 0.019 | −0.017 | 1, 1, 1 |
| F 21 | 0.681 | 9.898 | −1.790 | held |  | 1, 1, 1 |
| F 22 | −0.362 | 2.749 | −1.777 | held |  | 1, 1, 1 |
| F 23 | 1.750 | 7.606 | −1.629 | held |  | 1, 1, 1 |
| F 24 | 0.849 | 0.595 | −1.437 | held |  | 2, 2, 2 |
| F 25 | 3.343 | 5.178 | −1.430 | held |  | 1, 1, 1 |
| F 26 | 3.008 | 9.846 | −0.970 | held |  | 2, 2, 2 |
| F 27 | 2.036 | 2.800 | −0.871 | held |  | 1, 1, 1 |
| F 28 | 0.468 | 5.222 | −0.738 | held |  | 1, 1, 1 |
| F 29 | 3.663 | 0.518 | −0.631 | held |  | 1, 1, 1 |
| F 30 | −0.880 | 7.251 | −0.615 | held |  | 1, 1, 1 |
| F 31 | 4.034 | 4.046 | 0.621 | held |  | 1, 1, 1 |
| F 32 | −0.509 | 10.779 | 0.636 | held |  | 1, 1, 1 |
| F 33 | 2.685 | 6.075 | 0.744 | held |  | 1, 1, 1 |
| F 34 | 1.117 | 8.496 | 0.877 | held |  | 1, 1, 1 |
| F 35 | 0.146 | 1.450 | 0.976 | held |  | 2, 2, 2 |
| F 36 | −0.189 | 6.119 | 1.436 | held |  | 1, 1, 1 |
| F 37 | 2.304 | 10.701 | 1.443 | held |  | 2, 2, 2 |
| F 38 | 1.404 | 3.691 | 1.635 | held |  | 1, 1, 1 |
| F 39 | 3.515 | 8.548 | 1.782 | held |  | 1, 1, 1 |
| F 40 | 2.472 | 1.399 | 1.795 | held |  | 1, 1, 1 |
| F 41 | 0.605 | 9.811 | 3.001 | 0.014 | −0.011 | 1, 1, 1 |
| F 42 | 4.786 | 2.643 | 3.025 | 0.023 | 0.000 | 1, 1, 1 |
| F 43 | 1.686 | 7.525 | 3.178 | 0.008 | +0.005 | 1, 1, 1 |
| F 44 | 0.774 | 0.469 | 3.356 | 0.046 | −0.009 | 2, 2, 2 |
| F 45 | 3.270 | 5.098 | 3.417 | 0.046 | +0.046 | 1, 1, 1 |
| F 46 | 2.945 | 9.807 | 3.819 | 0.046 | −0.013 | 2, 2, 2 |
| F 47 | 1.949 | 2.711 | 3.938 | 0.020 | +0.007 | 1, 1, 1 |
| F 48 | 0.402 | 5.183 | 4.064 | 0.043 | +0.001 | 1, 1, 1 |
| F 49 | 3.514 | 0.433 | 4.154 | 0.081 | −0.018 | 1, 1, 1 |
| F 50 | −0.987 | 7.185 | 4.231 | 0.060 | +0.044 | 1, 1, 1 |
| F 51 | 4.025 | 3.968 | 5.453 | 0.068 | +0.031 | 1, 1, 1 |
| F 52 | −0.527 | 10.504 | 5.359 | 0.214 | −0.079 | 1, 1, 2 |
| F 53 | 2.633 | 5.968 | 5.611 | 0.071 | +0.065 | 1, 1, 1 |
| F 54 | 0.950 | 8.555 | 5.541 | 0.219 | −0.137 | 1, 1, 1 |
| F 55 | 0.211 | 1.167 | 5.794 | 0.242 | +0.016 | 2, 1, 1 |
| F 56 | −0.229 | 6.066 | 6.255 | 0.045 | +0.017 | 1, 1, 1 |
| F 57 | 2.233 | 10.526 | 6.174 | 0.117 | −0.071 | 2, 2, 2 |
| F 58 | 1.470 | 8.923 | 8.024 | 2.487 | +1.440 | 1, 1, 1 |
| F 59 | 0.309 | 11.155 | 7.578 | 1.464 | −0.239 | 1, 1, 1 |
| F 60 | −0.919 | 8.879 | 7.284 | 2.994 | −0.693 | 1, 1, 1 |
| V 61 | 2.629 | 1.658 | −6.804 | 1.557 | −0.296 | 6, 5, 6 |
| V 62 | 1.981 | 9.046 | −2.506 | held |  | 6, 6, 6 |
| V 63 | 1.241 | 2.336 | −2.293 | held |  | 6, 6, 6 |
| V 64 | 1.913 | 8.960 | 2.298 | held |  | 6, 6, 6 |
| V 65 | 1.173 | 2.251 | 2.512 | held |  | 6, 6, 6 |
| V 66 | 0.524 | 9.639 | 6.809 | 1.550 | −0.291 | 6, 5, 6 |
| Cr 67 | 4.245 | 5.727 | −4.837 | 0.035 | +0.033 | 6, 6, 6 |
| Cr 68 | 4.186 | 5.648 | 0.003 | held |  | 6, 6, 6 |
| Cr 69 | 4.127 | 5.569 | 4.843 | 0.040 | +0.038 | 6, 6, 6 |
| Ge 70 | 3.373 | 11.459 | −4.785 | 0.080 | −0.020 | 6, 6, 6 |
| Ge 71 | 3.254 | 11.428 | 0.003 | held |  | 6, 6, 6 |
| Ge 72 | 3.136 | 11.396 | 4.790 | 0.072 | −0.014 | 6, 6, 6 |

These are the cut slab's bonds that have an atom within 2 Å of the outermost ones, with the same pairs of atoms after relaxing.

| Bond | Count | Mean and range as cut (Å) | Relaxed (Å) |
| --- | --- | --- | --- |
| Cr–F | 2 | 1.728 (1.73) | 1.727 (1.73) |
| Ge–F | 2 | 1.872 (1.87) | 1.867 (1.87) |
| V–F | 10 | 1.764 (1.69 to 1.98) | 1.772 (1.70 to 2.03) |

The surface stress f is the face's pull on the crystal along it. VASP printed these stresses for the slab's lowest point and then for the crystal, where a negative one is tension. x and y are those of the coordinates above, in which the surface cell's edges are (5.219, 0.000) and (−1.864, 11.559) Å.

```
  Direction    XX          YY          ZZ          XY          YZ          ZX
  in kB      -6.08545    -5.27012    -3.62410    -0.11414     0.17537    -0.14413

  Direction    XX          YY          ZZ          XY          YZ          ZX
  in kB      -8.66242    -8.65377    -8.90365     0.10063    -0.32339    -0.47956
```

With the slab's cell of 1840.6 Å³, and the 869.4 Å³ that its atoms fill in the crystal, f = −0.01 (σ_slab V_slab − σ_crystal V_crystal)/2A in N/m. So f_xx = −0.01 × (−6.085 × 1840.6 − (−8.662) × 869.4)/(2 × 60.32) = 0.30 N/m, and likewise f_yy = 0.18 and f_xy = 0.02. Its principal values are 0.18 and 0.31 N/m. A positive value means that the face would shrink, and each is the mean of the slab's two sides.

At point 2, one step from the lowest, the slab's stress was:

```
  Direction    XX          YY          ZZ          XY          YZ          ZX
  in kB      -6.23833    -5.42298    -4.09286    -0.06131     0.42118    -0.10678
```

That step changes a principal value by at most 0.03 N/m.

The error bar of this face's principal stresses, in N/m, is 0.026 for the last step and 0.115 for the mesh, as tested on (001), which combine as √(0.026² + 0.115²) = 0.118. It leaves out the thickness and the held atoms.

### What the slabs give

| Face | DFT (J/m²) | PET-MAD (J/m²) | Ratio | 2γ in DFT (meV/Å²) |
| --- | --- | --- | --- | --- |
| (0 1 −2) | 0.138 | 0.104 | 1.33 | 17.2 |
| (001) | 0.143 | 0.108 | 1.32 | 17.8 |
| (100) | 0.187 | 0.159 | 1.18 | 23.3 |

The errors of (0 1 −2) in J/m² are 0.002 for further relaxation, 0.000 for the thickness and 0.000 for the mesh, which combine as √(0.002² + 0.000² + 0.000²) = 0.002 (rounded up to 0.01). The errors of (001) in J/m² are 0.001 for further relaxation, 0.013 for the thickness and 0.000 for the mesh, which combine as √(0.001² + 0.013² + 0.000²) = 0.013. The errors of (100) in J/m² are 0.000 for further relaxation and 0.000 for the mesh, which combine as √(0.000² + 0.000²) = 0.000 (rounded up to 0.01). The mesh's was found on (001), and is taken for every face. The error bars cover further relaxation and the mesh, and on (0 1 −2) and (001) alone the thickness. They don't cover the functional's own error.

The least work that parts the crystal along (0 1 −2) is that of making two faces, 2γ = 0.276 J/m². A real crack takes more. Since that cut breaks no bond of the first shells, it is also the energy of peeling thick flakes apart there.

### Result

Of the 3 faces calculated in r²SCAN+rVV10, the lowest is (0 1 −2) at 0.14 ± 0.01 J/m², with F outermost. Its cut breaks no bond of the crystal's first shells. Making two such faces takes 2γ = 0.28 J/m², or 17 meV/Å². Next come (001) at 0.14 ± 0.01 and (100) at 0.19 ± 0.01 J/m². Within the error bars (0 1 −2) ties with (001). PET-MAD gives 0.10, 0.11 and 0.16 for these. The error bars cover further relaxation and the mesh, and on (0 1 −2) and (001) alone the thickness. They don't cover the functional's own error. In PET-MAD the 13 faces run from 0.10 to 0.29 J/m².

By PET-MAD's energies the equilibrium crystal has the most area on (001) (29% of its area), (100) (26%) and (010) (23%), with a mean of 0.12 J/m².

### Limits

The faces are clean, in vacuum and at 0 K, and have the crystal's own composition. A rearrangement that one shake missed, a reconstruction in a larger cell, another termination or adsorbed molecules could lower them. The two sides of (001) differ, so its energy is their mean. In PET-MAD an atom moves over 2 Å on (1 0 −1) and (101), which may be a reaction. DFT didn't check that, and the ranking depends on it. PET-MAD's test of the thickness didn't settle on (001), so that part of its error bar is unsure.

## Band edges against the vacuum of V₂CrGeF₂₀, polymorph S492

### Set-up

The slabs are cut from polymorph S492, as DFT relaxed it. The slabs are those of the surface energies, with the same indices.

A crystal's levels have no zero of their own, so a slab ties them to the vacuum. A thin slab's own levels are moved by its faces and by confinement, so the crystal's edges are carried into it instead, by the potential at the cores of the atoms in its middle. The ionisation energy runs from the valence top to the vacuum, and the electron affinity from the conduction bottom. Both depend on the face, through its dipole.

### The crystal

In r²SCAN+rVV10 on a 5×5×2 mesh, VASP printed the potential at each atom's core, and the levels at the k-points of the two edges:

```
 average (electrostatic) potential at core
       1-121.6731       2-121.6731       3-121.7601       4-121.7601       5-120.4029
       6-120.4029       7-122.3218       8-122.3218       9-122.3123      10-122.3123
      11-122.3239      12-122.3239      13-121.9089      14-121.9089      15-122.4692
      16-122.4692      17-121.7844      18-121.7844      19-122.5340      20-122.5340
      21-109.5345      22-109.5345      23-108.3133      24 -39.1469

 k-point    10 :       0.2000    0.4000    0.0000
  band No.  band energies     occupation 
     95      -2.2927      2.00000
     96      -2.1058      2.00000
     97      -1.9686      2.00000
     98      -0.6026      0.00000
     99      -0.5934      0.00000
    100      -0.5341      0.00000

 k-point     1 :       0.0000    0.0000    0.0000
  band No.  band energies     occupation 
     95      -2.1168      2.00000
     96      -2.0783      2.00000
     97      -2.0590      2.00000
     98      -0.7286      0.00000
     99      -0.5865      0.00000
    100      -0.5407      0.00000
```

The highest filled level is −1.969 eV and the lowest empty one −0.729, on the crystal's own zero. The band structure of this state, which has more k-points and is given with its DFT results, found its top 0.001 eV above the mesh's, so at −1.968 eV, and a gap of 1.229.

### The (0 1 −2) face

The slab has 72 atoms in 3 repeats of the crystal, and as cut is 12.2 Å thick. No thicker one was run in DFT.

This is VASP's electrostatic energy of an electron, averaged over planes, on the slab's own zero. Each pair is a height above the slab's middle in Å and the energy in eV.

```
−12.90 3.902; −12.40 3.902; −11.90 3.902; −11.40 3.902; −10.90 3.902; −10.40 3.902; −9.90 3.902; −9.40 3.901; −8.90 3.901; −8.40 3.900; −7.90 3.897; −7.40 3.879; −6.90 3.727; −6.40 2.401; −5.90 −0.546; −5.40 −3.578; −4.90 −7.006; −4.40 −9.798; −3.90 −8.926; −3.40 −5.292; −2.90 −2.123; −2.40 0.434; −1.90 0.533; −1.40 −1.851; −0.90 −5.015; −0.40 −8.712; 0.10 −9.948; 0.60 −7.273; 1.10 −3.660; 1.60 −0.745; 2.10 0.912; 2.60 −0.451; 3.10 −3.381; 3.60 −6.841; 4.10 −9.774; 4.60 −8.972; 5.10 −5.518; 5.60 −2.298; 6.10 0.682; 6.60 3.215; 7.10 3.827; 7.60 3.891; 8.10 3.899; 8.60 3.900; 9.10 3.901; 9.60 3.902; 10.10 3.902; 10.60 3.902; 11.10 3.902; 11.60 3.902; 12.10 3.902; 12.60 3.902; 13.10 3.902
```

The vacuum level, read 1.5 Å from the cell's edge, is 3.902 eV. It changes by 0.000 eV over the next 0.7 Å inward.

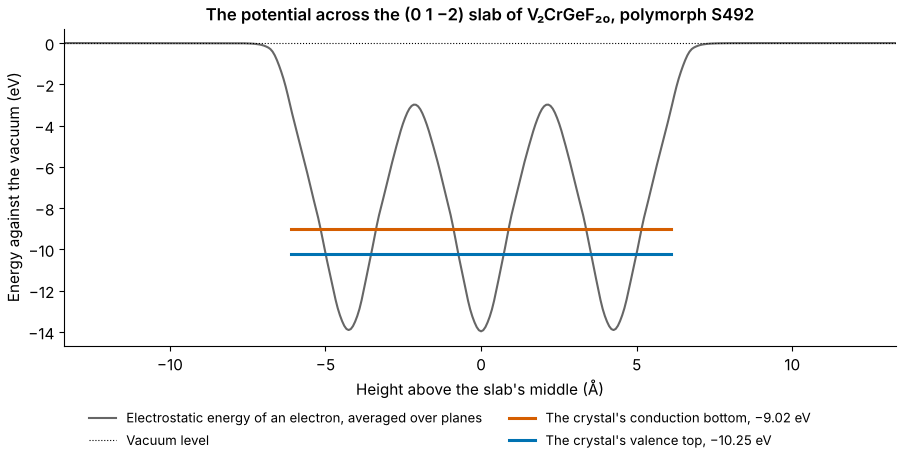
The potential across the (0 1 −2) slab in r²SCAN+rVV10, with the crystal's band edges placed on it.

VASP printed the potential at each atom's core, and the levels at the k-points of the slab's highest filled one and its lowest empty one:

```
 average (electrostatic) potential at core
       1-126.1065       2-124.7034       3-126.7170       4-126.2816       5-126.8099
       6-126.6757       7-126.0376       8-126.6948       9-126.1551      10-126.8589
      11-126.9020      12-126.1060      13-126.6948      14-126.1257      15-126.7215
      16-126.8905      17-126.1936      18-126.6961      19-124.7772      20-126.2206
      21-126.1475      22-124.7431      23-126.7318      24-126.2820      25-126.8403
      26-126.7395      27-126.0321      28-126.7268      29-126.1220      30-126.9130
      31-126.9130      32-126.1220      33-126.7269      34-126.0321      35-126.7395
      36-126.8403      37-126.2820      38-126.7318      39-124.7431      40-126.1475
      41-126.2205      42-124.7772      43-126.6961      44-126.1936      45-126.8905
      46-126.7215      47-126.1257      48-126.6948      49-126.1060      50-126.9020
      51-126.8589      52-126.1551      53-126.6948      54-126.0376      55-126.6757
      56-126.8099      57-126.2815      58-126.7170      59-124.7033      60-126.1065
      61-113.8465      62-113.9859      63-113.9107      64-113.9107      65-113.9859
      66-113.8465      67-112.7246      68-112.7336      69-112.7246      70 -43.5166
      71 -43.5001      72 -43.5169

 k-point     4 :       0.0000    0.5000    0.0000
  band No.  band energies     occupation 
    289      -6.4208      2.00000
    290      -6.3644      2.00000
    291      -6.3306      2.00000
    292      -5.1195      0.00000
    293      -5.0793      0.00000
    294      -5.0681      0.00000

 k-point     1 :       0.0000    0.0000    0.0000
  band No.  band energies     occupation 
    289      -6.4215      2.00000
    290      -6.3646      2.00000
    291      -6.3313      2.00000
    292      -5.1197      0.00000
    293      -5.0794      0.00000
    294      -5.0682      0.00000
```

The potential at each atom's core, in eV, is compared with that at the same site of the crystal. The atoms marked as inner give the shift between the two zeros, and the others show how far the face's influence reaches.

| Atom | Height (Å) | In the slab | In the crystal | Shift | Inner |
| --- | --- | --- | --- | --- | --- |
| F 1 | −6.17 | −126.106 | −121.784 | −4.322 |  |
| F 2 | −5.82 | −124.703 | −120.403 | −4.300 |  |
| F 3 | −5.71 | −126.717 | −122.322 | −4.395 |  |
| F 4 | −5.42 | −126.282 | −121.909 | −4.373 |  |
| F 5 | −5.34 | −126.810 | −122.469 | −4.341 |  |
| F 6 | −5.10 | −126.676 | −122.324 | −4.352 |  |
| F 7 | −5.02 | −126.038 | −121.673 | −4.364 |  |
| V 61 | −4.66 | −113.847 | −109.534 | −4.312 |  |
| F 8 | −4.66 | −126.695 | −122.312 | −4.383 |  |
| F 9 | −4.59 | −126.155 | −121.760 | −4.395 |  |
| F 10 | −4.27 | −126.859 | −122.534 | −4.325 |  |
| Ge 70 | −4.27 | −43.517 | −39.147 | −4.370 |  |
| Cr 67 | −4.26 | −112.725 | −108.313 | −4.411 |  |
| F 11 | −4.24 | −126.902 | −122.534 | −4.368 |  |
| F 12 | −3.93 | −126.106 | −121.760 | −4.346 |  |
| F 13 | −3.86 | −126.695 | −122.312 | −4.383 |  |
| V 62 | −3.86 | −113.986 | −109.534 | −4.451 |  |
| F 14 | −3.52 | −126.126 | −121.673 | −4.453 |  |
| F 15 | −3.42 | −126.722 | −122.324 | −4.398 |  |
| F 16 | −3.18 | −126.891 | −122.469 | −4.421 |  |
| F 17 | −3.11 | −126.194 | −121.909 | −4.285 |  |
| F 18 | −2.80 | −126.696 | −122.322 | −4.374 |  |
| F 19 | −2.71 | −124.777 | −120.403 | −4.374 |  |
| F 20 | −2.33 | −126.221 | −121.784 | −4.436 |  |
| F 21 | −1.93 | −126.147 | −121.784 | −4.363 | yes |
| F 22 | −1.56 | −124.743 | −120.403 | −4.340 | yes |
| F 23 | −1.46 | −126.732 | −122.322 | −4.410 | yes |
| F 24 | −1.16 | −126.282 | −121.909 | −4.373 | yes |
| F 25 | −1.07 | −126.840 | −122.469 | −4.371 | yes |
| F 26 | −0.83 | −126.740 | −122.324 | −4.416 | yes |
| F 27 | −0.74 | −126.032 | −121.673 | −4.359 | yes |
| F 28 | −0.40 | −126.727 | −122.312 | −4.415 | yes |
| V 63 | −0.39 | −113.911 | −109.534 | −4.376 | yes |
| F 29 | −0.33 | −126.122 | −121.760 | −4.362 | yes |
| F 30 | −0.03 | −126.913 | −122.534 | −4.379 | yes |
| Cr 68 | 0.00 | −112.734 | −108.313 | −4.420 | yes |
| Ge 71 | 0.00 | −43.500 | −39.147 | −4.353 | yes |
| F 31 | 0.03 | −126.913 | −122.534 | −4.379 | yes |
| F 32 | 0.33 | −126.122 | −121.760 | −4.362 | yes |
| V 64 | 0.39 | −113.911 | −109.534 | −4.376 | yes |
| F 33 | 0.40 | −126.727 | −122.312 | −4.415 | yes |
| F 34 | 0.74 | −126.032 | −121.673 | −4.359 | yes |
| F 35 | 0.83 | −126.740 | −122.324 | −4.416 | yes |
| F 36 | 1.07 | −126.840 | −122.469 | −4.371 | yes |
| F 37 | 1.16 | −126.282 | −121.909 | −4.373 | yes |
| F 38 | 1.46 | −126.732 | −122.322 | −4.410 | yes |
| F 39 | 1.56 | −124.743 | −120.403 | −4.340 | yes |
| F 40 | 1.93 | −126.147 | −121.784 | −4.363 | yes |
| F 41 | 2.33 | −126.221 | −121.784 | −4.436 |  |
| F 42 | 2.71 | −124.777 | −120.403 | −4.374 |  |
| F 43 | 2.80 | −126.696 | −122.322 | −4.374 |  |
| F 44 | 3.11 | −126.194 | −121.909 | −4.285 |  |
| F 45 | 3.18 | −126.891 | −122.469 | −4.421 |  |
| F 46 | 3.42 | −126.722 | −122.324 | −4.398 |  |
| F 47 | 3.52 | −126.126 | −121.673 | −4.453 |  |
| V 65 | 3.86 | −113.986 | −109.534 | −4.451 |  |
| F 48 | 3.86 | −126.695 | −122.312 | −4.383 |  |
| F 49 | 3.93 | −126.106 | −121.760 | −4.346 |  |
| F 50 | 4.24 | −126.902 | −122.534 | −4.368 |  |
| Cr 69 | 4.26 | −112.725 | −108.313 | −4.411 |  |
| Ge 72 | 4.27 | −43.517 | −39.147 | −4.370 |  |
| F 51 | 4.27 | −126.859 | −122.534 | −4.325 |  |
| F 52 | 4.59 | −126.155 | −121.760 | −4.395 |  |
| F 53 | 4.66 | −126.695 | −122.312 | −4.383 |  |
| V 66 | 4.66 | −113.847 | −109.534 | −4.312 |  |
| F 54 | 5.02 | −126.038 | −121.673 | −4.364 |  |
| F 55 | 5.10 | −126.676 | −122.324 | −4.352 |  |
| F 56 | 5.34 | −126.810 | −122.469 | −4.341 |  |
| F 57 | 5.42 | −126.281 | −121.909 | −4.373 |  |
| F 58 | 5.71 | −126.717 | −122.322 | −4.395 |  |
| F 59 | 5.82 | −124.703 | −120.403 | −4.300 |  |
| F 60 | 6.17 | −126.106 | −121.784 | −4.322 |  |

The 24 inner atoms' mean shift is −4.379 eV, with a scatter of 0.025.

So the crystal's valence top lies at −1.968 + (−4.379) = −6.347 eV on the slab's zero. The ionisation energy is 3.902 − (−6.347) = 10.249 eV. The electron affinity is that less the gap, 10.249 − 1.229 = 9.020 eV.

At each point of the relaxation the driver returned the mean vacuum level and the held cores' mean potential, in eV.

| Point | Vacuum | Cores | Difference |
| --- | --- | --- | --- |
| 1 | 3.906 | −121.277 | 125.183 |
| 2 | 3.902 | −121.275 | 125.177 |

For both energies the error in eV is 0.025 for the inner cores' scatter, 0.006 for the last step of the relaxation and 0.009 for the mesh, which combine as √(0.025² + 0.006² + 0.009²) = 0.027, with the mesh's taken from (001). The slab's highest filled level lies 0.02 eV above the crystal's valence top. Within the atoms' spheres it is 98% F p, with 13% on the 47% of the atoms that lie within 2.5 Å of the outermost. The slab's lowest empty level lies 0.00 eV below the crystal's conduction bottom. Within the atoms' spheres it is 74% Cr d and 25% F p, with 32% on the 47% of the atoms that lie within 2.5 Å of the outermost.

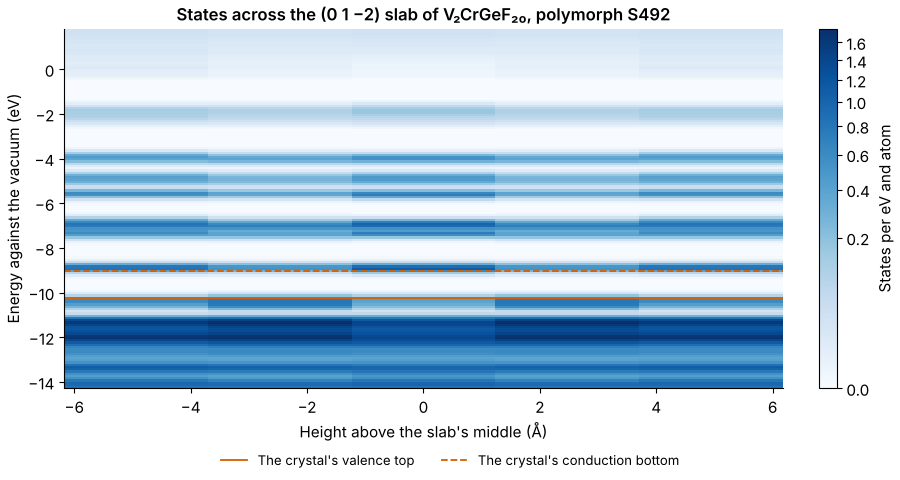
The density of states in slices across the (0 1 −2) slab in r²SCAN+rVV10, counting only what lies within the atoms' spheres, with each atom shared between its two nearest slices. It comes from a 5×2×1 mesh with each level broadened by a Gaussian of 0.1 eV, so edges are blurred and a wide band can show false dips. The colour scale is stretched at its low end, so that faint states show.

These are the states per eV and atom near the edges, by slices of height in Å, for the upper half of the slab. Energies are in eV from the crystal's valence top.

| Energy | −1.2 to 1.2 | 1.2 to 3.7 | 3.7 to 6.2 |
| --- | --- | --- | --- |
| −2.38 | 0.597 | 0.630 | 0.604 |
| −2.18 | 0.726 | 0.720 | 0.662 |
| −1.98 | 1.134 | 1.196 | 1.116 |
| −1.78 | 1.422 | 1.733 | 1.688 |
| −1.58 | 1.257 | 1.458 | 1.389 |
| −1.38 | 1.144 | 1.332 | 1.192 |
| −1.18 | 1.403 | 1.641 | 1.446 |
| −0.98 | 1.152 | 1.455 | 1.342 |
| −0.78 | 0.325 | 0.313 | 0.284 |
| −0.58 | 0.029 | 0.059 | 0.025 |
| −0.38 | 0.226 | 0.577 | 0.275 |
| −0.18 | 0.381 | 0.788 | 0.597 |
| 0.02 | 0.285 | 0.518 | 0.336 |
| 0.22 | 0.016 | 0.027 | 0.010 |
| 0.42 | 0.000 | 0.000 | 0.000 |
| 0.62 | 0.000 | 0.000 | 0.000 |
| 0.82 | 0.000 | 0.000 | 0.000 |
| 1.02 | 0.018 | 0.006 | 0.008 |
| 1.22 | 0.602 | 0.260 | 0.395 |
| 1.42 | 0.882 | 0.503 | 0.793 |
| 1.62 | 0.053 | 0.035 | 0.057 |
| 1.82 | 0.000 | 0.000 | 0.000 |
| 2.02 | 0.000 | 0.000 | 0.000 |
| 2.22 | 0.000 | 0.000 | 0.000 |
| 2.42 | 0.000 | 0.000 | 0.000 |
| 2.62 | 0.018 | 0.033 | 0.031 |
| 2.82 | 0.577 | 0.386 | 0.439 |
| 3.02 | 0.455 | 0.326 | 0.510 |
| 3.22 | 0.928 | 0.714 | 0.765 |
| 3.42 | 0.715 | 0.363 | 0.628 |
| 3.62 | 0.038 | 0.033 | 0.096 |

### The (001) face

The slab has 48 atoms in 2 repeats of the crystal, and as cut is 22.8 Å thick. No thicker one was run in DFT.

This is VASP's electrostatic energy of an electron, averaged over planes, on the slab's own zero. Each pair is a height above the slab's middle in Å and the energy in eV.

```
−18.17 4.764; −17.67 4.763; −17.17 4.763; −16.67 4.763; −16.17 4.763; −15.67 4.762; −15.17 4.761; −14.67 4.761; −14.17 4.760; −13.67 4.759; −13.17 4.755; −12.67 4.727; −12.17 4.485; −11.67 2.152; −11.17 0.603; −10.67 −4.147; −10.17 −6.510; −9.67 −2.838; −9.17 −4.541; −8.67 −0.892; −8.17 −5.289; −7.67 −0.125; −7.17 −3.347; −6.67 −3.024; −6.17 −2.787; −5.67 −3.678; −5.17 −4.355; −4.67 −7.198; −4.17 0.261; −3.67 −1.426; −3.17 0.310; −2.67 0.263; −2.17 −7.486; −1.67 −6.515; −1.17 −5.537; −0.67 1.783; −0.17 −1.145; 0.33 −0.233; 0.83 −2.333; 1.33 −7.386; 1.83 −3.170; 2.33 −4.595; 2.83 −0.850; 3.33 −5.176; 3.83 −0.782; 4.33 −2.414; 4.83 −4.045; 5.33 −2.053; 5.83 −4.106; 6.33 −3.877; 6.83 −7.500; 7.33 −0.300; 7.83 −0.344; 8.33 −0.277; 8.83 1.616; 9.33 −6.065; 9.83 −5.919; 10.33 −7.242; 10.83 0.395; 11.33 1.027; 11.83 3.030; 12.33 4.732; 12.83 4.897; 13.33 4.918; 13.83 4.921; 14.33 4.922; 14.83 4.923; 15.33 4.923; 15.83 4.923; 16.33 4.923; 16.83 4.923; 17.33 4.923; 17.83 4.923; 18.33 4.924
```

The vacuum level, read 1.5 Å from the cell's edge, is 4.763 eV below the slab and 4.923 above it. It changes by 0.000 eV over the next 0.7 Å inward.

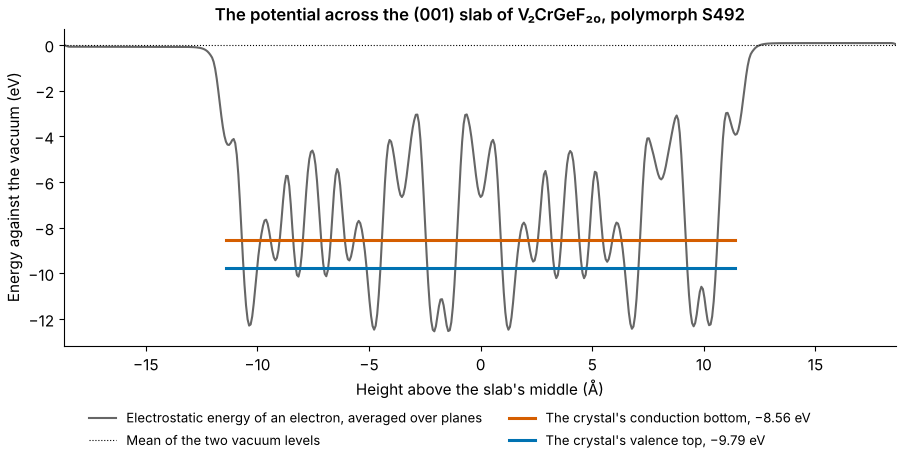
The potential across the (001) slab in r²SCAN+rVV10, with the crystal's band edges placed on it.

VASP printed the potential at each atom's core, and the levels at the k-points of the slab's highest filled one and its lowest empty one:

```
 average (electrostatic) potential at core
       1-125.4162       2-125.4940       3-124.7442       4-124.6423       5-124.8674
       6-124.7432       7-123.3787       8-123.3637       9-124.7253      10-124.8678
      11-124.6340      12-124.7565      13-125.4998      14-125.4391      15-125.3029
      16-125.2903      17-125.2993      18-125.2995      19-125.2904      20-125.3030
      21-125.4391      22-125.5055      23-124.7560      24-124.6449      25-124.8822
      26-124.7331      27-123.3739      28-123.3749      29-124.7376      30-124.8845
      31-124.6490      32-124.7558      33-125.5071      34-125.4367      35-125.3299
      36-125.2881      37-125.2730      38-125.3059      39-125.2850      40-125.2627
      41-112.5194      42-112.5058      43-112.5074      44-112.5169      45-111.2904
      46-111.3246      47 -42.1215      48 -42.1230

 k-point    10 :       0.2000    0.4000    0.0000
  band No.  band energies     occupation 
    192      -5.0797      2.00000
    193      -4.9427      2.00000
    194      -4.9398      2.00000
    195      -3.5991      0.00000
    196      -3.5925      0.00000
    197      -3.5790      0.00000

 k-point     1 :       0.0000    0.0000    0.0000
  band No.  band energies     occupation 
    192      -5.0529      2.00000
    193      -5.0346      2.00000
    194      -5.0329      2.00000
    195      -3.7176      0.00000
    196      -3.7047      0.00000
    197      -3.5875      0.00000
```

The potential at each atom's core, in eV, is compared with that at the same site of the crystal. The atoms marked as inner give the shift between the two zeros, and the others show how far the face's influence reaches.

| Atom | Height (Å) | In the slab | In the crystal | Shift | Inner |
| --- | --- | --- | --- | --- | --- |
| F 1 | −11.39 | −125.416 | −122.469 | −2.947 |  |
| F 2 | −10.50 | −125.494 | −122.534 | −2.960 |  |
| F 3 | −10.43 | −124.744 | −121.784 | −2.960 |  |
| V 41 | −9.99 | −112.519 | −109.534 | −2.985 |  |
| F 4 | −9.15 | −124.642 | −121.673 | −2.969 |  |
| F 5 | −9.10 | −124.867 | −121.909 | −2.959 |  |
| F 6 | −8.27 | −124.743 | −121.760 | −2.983 |  |
| F 7 | −8.18 | −123.379 | −120.403 | −2.976 |  |
| Ge 47 | −7.55 | −42.121 | −39.147 | −2.975 |  |
| F 8 | −6.92 | −123.364 | −120.403 | −2.961 |  |
| F 9 | −6.84 | −124.725 | −121.760 | −2.965 |  |
| F 10 | −5.97 | −124.868 | −121.909 | −2.959 |  |
| F 11 | −5.96 | −124.634 | −121.673 | −2.961 |  |
| V 42 | −5.11 | −112.506 | −109.534 | −2.971 | yes |
| F 12 | −4.69 | −124.757 | −121.784 | −2.972 | yes |
| F 13 | −4.62 | −125.500 | −122.534 | −2.966 | yes |
| F 14 | −3.69 | −125.439 | −122.469 | −2.970 | yes |
| F 15 | −3.35 | −125.303 | −122.324 | −2.979 | yes |
| F 16 | −2.26 | −125.290 | −122.312 | −2.978 | yes |
| F 17 | −2.20 | −125.299 | −122.322 | −2.978 | yes |
| Cr 45 | −1.76 | −111.290 | −108.313 | −2.977 | yes |
| F 18 | −1.32 | −125.299 | −122.322 | −2.978 | yes |
| F 19 | −1.26 | −125.290 | −122.312 | −2.978 | yes |
| F 20 | −0.17 | −125.303 | −122.324 | −2.979 | yes |
| F 21 | 0.17 | −125.439 | −122.469 | −2.970 | yes |
| F 22 | 1.10 | −125.505 | −122.534 | −2.971 | yes |
| F 23 | 1.17 | −124.756 | −121.784 | −2.972 | yes |
| V 43 | 1.59 | −112.507 | −109.534 | −2.973 | yes |
| F 24 | 2.42 | −124.645 | −121.673 | −2.972 | yes |
| F 25 | 2.46 | −124.882 | −121.909 | −2.973 | yes |
| F 26 | 3.32 | −124.733 | −121.760 | −2.973 | yes |
| F 27 | 3.38 | −123.374 | −120.403 | −2.971 | yes |
| Ge 48 | 4.02 | −42.123 | −39.147 | −2.976 | yes |
| F 28 | 4.66 | −123.375 | −120.403 | −2.972 | yes |
| F 29 | 4.72 | −124.738 | −121.760 | −2.978 | yes |
| F 30 | 5.58 | −124.885 | −121.909 | −2.976 | yes |
| F 31 | 5.62 | −124.649 | −121.673 | −2.976 | yes |
| V 44 | 6.45 | −112.517 | −109.534 | −2.982 |  |
| F 32 | 6.87 | −124.756 | −121.784 | −2.971 |  |
| F 33 | 6.94 | −125.507 | −122.534 | −2.973 |  |
| F 34 | 7.87 | −125.437 | −122.469 | −2.968 |  |
| F 35 | 8.32 | −125.330 | −122.324 | −3.006 |  |
| F 36 | 9.38 | −125.288 | −122.312 | −2.976 |  |
| F 37 | 9.43 | −125.273 | −122.322 | −2.951 |  |
| Cr 46 | 9.90 | −111.325 | −108.313 | −3.011 |  |
| F 38 | 10.37 | −125.306 | −122.322 | −2.984 |  |
| F 39 | 10.42 | −125.285 | −122.312 | −2.973 |  |
| F 40 | 11.47 | −125.263 | −122.324 | −2.939 |  |

The 24 inner atoms' mean shift is −2.974 eV, with a scatter of 0.003 about a slope that, if it went on, would drop 0.00 eV from the middle to a side.

So the crystal's valence top lies at −1.968 + (−2.974) = −4.942 eV on the slab's zero. The ionisation energy is 4.843 − (−4.942) = 9.785 eV, as the mean of 9.71 below and 9.87 above. The electron affinity is that less the gap, 9.785 − 1.229 = 8.556 eV.

To test the mesh, the slab's starting geometry is run on 5×5×1 and on 7×6×1. The cores' potentials and the planar averages, on each in turn:

```
 average (electrostatic) potential at core
       1-124.9761       2-125.0772       3-124.3675       4-124.3862       5-124.5511
       6-124.5173       7-123.2407       8-123.3229       9-124.7253      10-124.9722
      11-124.7108      12-124.8847      13-125.6301      14-125.5791      15-125.4400
      16-125.4272      17-125.4364      18-125.4363      19-125.4272      20-125.4396
      21-125.5690      22-125.6347      23-124.8854      24-124.7710      25-125.0105
      26-124.8592      27-123.4983      28-123.4976      29-124.8482      30-125.0071
      31-124.7799      32-124.8826      33-125.6341      34-125.5716      35-125.4727
      36-125.5165      37-125.4744      38-125.5143      39-125.4828      40-125.5076
      41-112.1968      42-112.6260      43-112.6365      44-112.6576      45-111.4262
      46-111.5473      47 -42.0384      48 -42.2456

−17.17 5.106; −15.67 5.115; −14.17 5.134; −12.67 5.121; −11.17 1.178; −9.67 −2.594; −8.17 −4.825; −6.67 −2.519; −5.17 −4.443; −3.67 −1.561; −2.17 −7.623; −0.67 1.647; 0.83 −2.464; 2.33 −4.722; 3.83 −0.904; 5.33 −2.166; 6.83 −7.594; 8.33 0.800; 9.83 −6.582; 11.33 1.140; 12.83 4.654; 14.33 4.734; 15.83 4.754; 17.33 4.763

 average (electrostatic) potential at core
       1-125.0112       2-125.1131       3-124.4028       4-124.4211       5-124.5871
       6-124.5499       7-123.2675       8-123.3472       9-124.7503      10-124.9918
      11-124.7345      12-124.9039      13-125.6495      14-125.5983      15-125.4465
      16-125.4341      17-125.4431      18-125.4430      19-125.4340      20-125.4462
      21-125.5704      22-125.6357      23-124.8859      24-124.7694      25-125.0103
      26-124.8570      27-123.4949      28-123.4932      29-124.8415      30-124.9967
      31-124.7722      32-124.8711      33-125.6234      34-125.5601      35-125.4386
      36-125.4818      37-125.4397      38-125.4789      39-125.4476      40-125.4718
      41-112.2326      42-112.6447      43-112.6368      44-112.6462      45-111.4323
      46-111.5121      47 -42.0639      48 -42.2395

−17.17 5.056; −15.67 5.062; −14.17 5.081; −12.67 5.073; −11.17 1.142; −9.67 −2.625; −8.17 −4.851; −6.67 −2.539; −5.17 −4.458; −3.67 −1.570; −2.17 −7.627; −0.67 1.645; 0.83 −2.464; 2.33 −4.721; 3.83 −0.900; 5.33 −2.158; 6.83 −7.583; 8.33 0.822; 9.83 −6.550; 11.33 1.178; 12.83 4.704; 14.33 4.792; 15.83 4.815; 17.33 4.823
```

The vacuum level less the inner cores' mean is 4.934 − (−120.000) = 124.934 eV on the first, and 4.940 − (−120.003) = 124.943 on the second.

At each point of the relaxation the driver returned the mean vacuum level and the held cores' mean potential, in eV.

| Point | Vacuum | Cores | Difference |
| --- | --- | --- | --- |
| 1 | 4.934 | −120.000 | 124.934 |
| 2 | 4.814 | −119.831 | 124.645 |
| 3 | 4.843 | −119.870 | 124.713 |

For both energies the error in eV is 0.003 for the inner cores' scatter, 0.001 for the field inside, 0.068 for the last step of the relaxation and 0.009 for the mesh, which combine as √(0.003² + 0.001² + 0.068² + 0.009²) = 0.069. The slab's highest filled level lies 0.00 eV above the crystal's valence top. Within the atoms' spheres it is 98% F p, with 1% on the 25% of the atoms that lie within 2.5 Å of the outermost. The slab's lowest empty level lies 0.00 eV below the crystal's conduction bottom. Within the atoms' spheres it is 74% Cr d and 25% F p, with 98% on the 25% of the atoms that lie within 2.5 Å of the outermost.

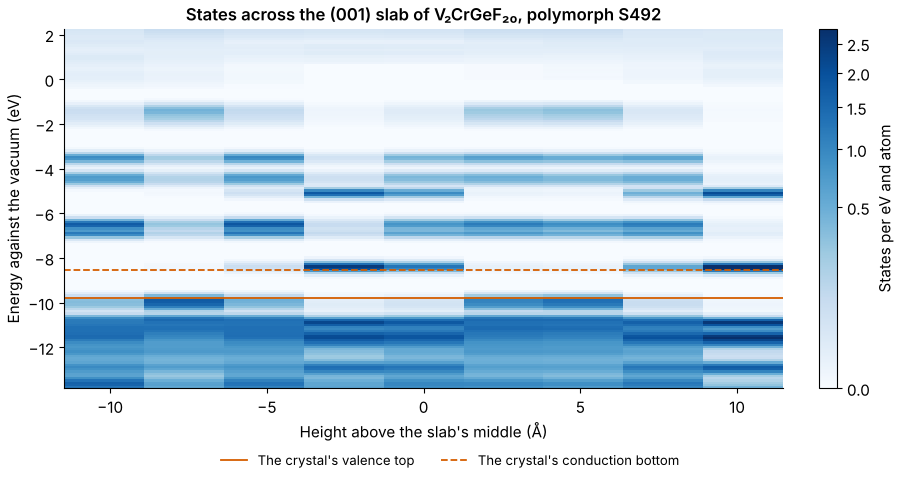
The density of states in slices across the (001) slab in r²SCAN+rVV10, counting only what lies within the atoms' spheres, with each atom shared between its two nearest slices. It comes from a 5×5×1 mesh with each level broadened by a Gaussian of 0.1 eV, so edges are blurred and a wide band can show false dips. The colour scale is stretched at its low end, so that faint states show.

These are the states per eV and atom near the edges, by slices of height in Å. Energies are in eV from the crystal's valence top.

| Energy | −11.5 to −8.9 | −8.9 to −6.4 | −6.4 to −3.8 | −3.8 to −1.3 | −1.3 to 1.3 | 1.3 to 3.8 | 3.8 to 6.4 | 6.4 to 8.9 | 8.9 to 11.5 |
| --- | --- | --- | --- | --- | --- | --- | --- | --- | --- |
| −2.40 | 0.880 | 0.746 | 0.754 | 0.348 | 0.549 | 0.768 | 0.754 | 0.630 | 0.100 |
| −2.20 | 0.774 | 0.701 | 0.769 | 0.663 | 0.708 | 0.758 | 0.730 | 0.699 | 0.468 |
| −2.00 | 0.937 | 0.712 | 0.939 | 1.389 | 1.245 | 0.840 | 0.799 | 1.243 | 1.594 |
| −1.80 | 1.444 | 0.960 | 1.320 | 2.115 | 1.876 | 1.136 | 1.056 | 1.959 | 2.781 |
| −1.60 | 1.405 | 1.134 | 1.374 | 1.631 | 1.551 | 1.250 | 1.170 | 1.497 | 1.580 |
| −1.40 | 1.371 | 1.369 | 1.382 | 0.989 | 1.076 | 1.464 | 1.429 | 1.076 | 0.706 |
| −1.20 | 1.260 | 1.252 | 1.309 | 1.712 | 1.480 | 1.340 | 1.299 | 1.418 | 1.917 |
| −1.00 | 1.200 | 1.490 | 1.378 | 1.573 | 1.418 | 1.478 | 1.466 | 1.341 | 1.597 |
| −0.80 | 0.396 | 0.577 | 0.499 | 0.163 | 0.244 | 0.572 | 0.553 | 0.279 | 0.071 |
| −0.60 | 0.040 | 0.165 | 0.049 | 0.004 | 0.009 | 0.100 | 0.127 | 0.013 | 0.000 |
| −0.40 | 0.245 | 1.111 | 0.287 | 0.012 | 0.035 | 0.690 | 0.894 | 0.058 | 0.002 |
| −0.20 | 0.357 | 1.720 | 0.463 | 0.012 | 0.040 | 1.049 | 1.351 | 0.074 | 0.001 |
| 0.00 | 0.206 | 1.165 | 0.300 | 0.005 | 0.017 | 0.689 | 0.902 | 0.033 | 0.000 |
| 0.20 | 0.010 | 0.063 | 0.015 | 0.000 | 0.001 | 0.034 | 0.046 | 0.001 | 0.000 |
| 0.40 | 0.000 | 0.000 | 0.000 | 0.000 | 0.000 | 0.000 | 0.000 | 0.000 | 0.000 |
| 0.60 | 0.000 | 0.000 | 0.000 | 0.000 | 0.000 | 0.000 | 0.000 | 0.000 | 0.000 |
| 0.80 | 0.000 | 0.000 | 0.000 | 0.000 | 0.000 | 0.000 | 0.000 | 0.000 | 0.000 |
| 1.00 | 0.000 | 0.000 | 0.000 | 0.011 | 0.005 | 0.000 | 0.000 | 0.005 | 0.023 |
| 1.20 | 0.000 | 0.000 | 0.018 | 0.781 | 0.392 | 0.002 | 0.002 | 0.250 | 1.194 |
| 1.40 | 0.000 | 0.001 | 0.069 | 2.486 | 1.269 | 0.006 | 0.004 | 0.590 | 2.759 |
| 1.60 | 0.000 | 0.000 | 0.008 | 0.340 | 0.171 | 0.001 | 0.000 | 0.056 | 0.271 |
| 1.80 | 0.000 | 0.000 | 0.000 | 0.002 | 0.001 | 0.000 | 0.000 | 0.000 | 0.001 |
| 2.00 | 0.000 | 0.000 | 0.000 | 0.000 | 0.000 | 0.000 | 0.000 | 0.000 | 0.000 |
| 2.20 | 0.000 | 0.000 | 0.000 | 0.000 | 0.000 | 0.000 | 0.000 | 0.000 | 0.000 |
| 2.40 | 0.000 | 0.000 | 0.000 | 0.000 | 0.000 | 0.000 | 0.000 | 0.000 | 0.000 |
| 2.60 | 0.029 | 0.003 | 0.019 | 0.001 | 0.011 | 0.013 | 0.013 | 0.020 | 0.000 |
| 2.80 | 0.919 | 0.114 | 0.837 | 0.061 | 0.434 | 0.525 | 0.439 | 0.656 | 0.009 |
| 3.00 | 0.728 | 0.100 | 0.847 | 0.059 | 0.399 | 0.494 | 0.364 | 0.527 | 0.007 |
| 3.20 | 1.566 | 0.244 | 1.612 | 0.078 | 0.726 | 1.018 | 0.815 | 1.086 | 0.008 |
| 3.40 | 1.234 | 0.199 | 1.385 | 0.053 | 0.606 | 0.886 | 0.644 | 0.837 | 0.003 |
| 3.60 | 0.066 | 0.011 | 0.089 | 0.003 | 0.039 | 0.058 | 0.035 | 0.045 | 0.000 |

### The (100) face

The slab has 72 atoms in 3 repeats of the crystal, and as cut is 16.0 Å thick. No thicker one was run in DFT.

This is VASP's electrostatic energy of an electron, averaged over planes, on the slab's own zero. Each pair is a height above the slab's middle in Å and the energy in eV.

```
−14.76 3.695; −14.26 3.695; −13.76 3.695; −13.26 3.696; −12.76 3.696; −12.26 3.696; −11.76 3.697; −11.26 3.697; −10.76 3.697; −10.26 3.696; −9.76 3.694; −9.26 3.677; −8.76 3.538; −8.26 2.301; −7.76 0.478; −7.26 −0.723; −6.76 −0.346; −6.26 −1.921; −5.76 −4.190; −5.26 −4.768; −4.76 −2.009; −4.26 −4.908; −3.76 −3.932; −3.26 −4.890; −2.76 −4.172; −2.26 −3.497; −1.76 −5.307; −1.26 −3.528; −0.76 −5.494; −0.26 −2.784; 0.24 −2.659; 0.74 −5.547; 1.24 −3.484; 1.74 −5.333; 2.24 −3.531; 2.74 −4.098; 3.24 −4.966; 3.74 −3.839; 4.24 −5.020; 4.74 −2.019; 5.24 −4.617; 5.74 −4.340; 6.24 −1.971; 6.74 −0.368; 7.24 −0.719; 7.74 0.414; 8.24 2.224; 8.74 3.525; 9.24 3.675; 9.74 3.693; 10.24 3.696; 10.74 3.697; 11.24 3.697; 11.74 3.697; 12.24 3.696; 12.74 3.696; 13.24 3.696; 13.74 3.695; 14.24 3.695; 14.74 3.695
```

The vacuum level, read 1.5 Å from the cell's edge, is 3.695 eV. It changes by 0.001 eV over the next 0.7 Å inward.

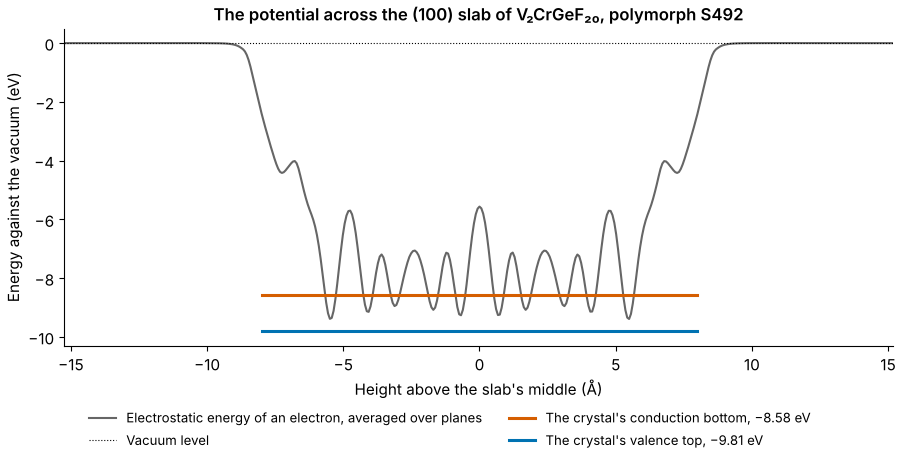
The potential across the (100) slab in r²SCAN+rVV10, with the crystal's band edges placed on it.

VASP printed the potential at each atom's core, and the levels at the k-points of the slab's highest filled one and its lowest empty one:

```
 average (electrostatic) potential at core
       1-126.8791       2-126.3300       3-126.8347       4-125.8911       5-126.4009
       6-124.3591       7-126.3144       8-126.4094       9-125.9544      10-126.4838
      11-126.3662      12-124.3998      13-126.4252      14-126.6652      15-125.8609
      16-126.4195      17-125.8685      18-126.6552      19-125.9266      20-126.0922
      21-126.0463      22-125.9495      23-126.6206      24-125.8877      25-126.4694
      26-125.7982      27-126.7033      28-126.4805      29-124.5298      30-126.4838
      31-126.4838      32-124.5298      33-126.4806      34-126.7034      35-125.7982
      36-126.4695      37-125.8878      38-126.6207      39-125.9497      40-126.0463
      41-126.0923      42-125.9266      43-126.6554      44-125.8685      45-126.4197
      46-125.8610      47-126.6652      48-126.4254      49-124.3997      50-126.3665
      51-126.4839      52-125.9545      53-126.4097      54-126.3146      55-124.3590
      56-126.4011      57-125.8910      58-126.8348      59-126.3300      60-126.8792
      61-113.9688      62-113.6551      63-113.7028      64-113.7029      65-113.6551
      66-113.9688      67-112.4454      68-112.4727      69-112.4455      70 -43.2810
      71 -43.2778      72 -43.2811

 k-point     6 :       0.4000    0.5000    0.0000
  band No.  band energies     occupation 
    289      -6.1114      2.00000
    290      -5.9719      2.00000
    291      -5.9712      2.00000
    292      -4.7726      0.00000
    293      -4.7690      0.00000
    294      -4.7385      0.00000

 k-point     1 :       0.0000    0.0000    0.0000
  band No.  band energies     occupation 
    289      -6.1884      2.00000
    290      -5.9888      2.00000
    291      -5.9885      2.00000
    292      -4.8500      0.00000
    293      -4.8157      0.00000
    294      -4.7928      0.00000
```

The potential at each atom's core, in eV, is compared with that at the same site of the crystal. The atoms marked as inner give the shift between the two zeros, and the others show how far the face's influence reaches.

| Atom | Height (Å) | In the slab | In the crystal | Shift | Inner |
| --- | --- | --- | --- | --- | --- |
| F 3 | −8.02 | −126.835 | −121.784 | −5.050 |  |
| F 2 | −7.57 | −126.330 | −121.909 | −4.421 |  |
| F 1 | −7.28 | −126.879 | −122.469 | −4.410 |  |
| V 61 | −6.80 | −113.969 | −109.534 | −4.434 |  |
| F 5 | −6.25 | −126.401 | −122.312 | −4.089 |  |
| F 4 | −6.17 | −125.891 | −121.760 | −4.131 |  |
| F 6 | −5.79 | −124.359 | −121.673 | −2.686 |  |
| F 8 | −5.61 | −126.409 | −122.322 | −4.088 |  |
| F 7 | −5.54 | −126.314 | −122.534 | −3.780 |  |
| F 10 | −5.45 | −126.484 | −122.324 | −4.160 |  |
| F 9 | −5.35 | −125.954 | −120.403 | −5.552 |  |
| Cr 67 | −4.84 | −112.445 | −108.313 | −4.132 |  |
| Ge 70 | −4.78 | −43.281 | −39.147 | −4.134 |  |
| F 11 | −4.23 | −126.366 | −122.324 | −4.042 |  |
| F 12 | −4.15 | −124.400 | −120.403 | −3.997 |  |
| F 13 | −4.06 | −126.425 | −122.322 | −4.103 |  |
| F 14 | −3.93 | −126.665 | −122.534 | −4.131 |  |
| F 15 | −3.81 | −125.861 | −121.673 | −4.188 |  |
| F 16 | −3.41 | −126.419 | −122.312 | −4.107 |  |
| F 17 | −3.35 | −125.868 | −121.760 | −4.108 |  |
| F 18 | −3.17 | −126.655 | −122.469 | −4.186 |  |
| F 19 | −3.02 | −125.927 | −121.784 | −4.142 |  |
| F 20 | −3.00 | −126.092 | −121.909 | −4.183 |  |
| V 62 | −2.51 | −113.655 | −109.534 | −4.121 | yes |
| V 63 | −2.29 | −113.703 | −109.534 | −4.168 | yes |
| F 21 | −1.79 | −126.046 | −121.909 | −4.137 | yes |
| F 22 | −1.78 | −125.950 | −121.784 | −4.165 | yes |
| F 23 | −1.63 | −126.621 | −122.469 | −4.151 | yes |
| F 24 | −1.44 | −125.888 | −121.760 | −4.128 | yes |
| F 25 | −1.43 | −126.469 | −122.312 | −4.157 | yes |
| F 26 | −0.97 | −125.798 | −121.673 | −4.125 | yes |
| F 27 | −0.87 | −126.703 | −122.534 | −4.169 | yes |
| F 28 | −0.74 | −126.481 | −122.322 | −4.159 | yes |
| F 29 | −0.63 | −124.530 | −120.403 | −4.127 | yes |
| F 30 | −0.62 | −126.484 | −122.324 | −4.160 | yes |
| Ge 71 | 0.00 | −43.278 | −39.147 | −4.131 | yes |
| Cr 68 | 0.00 | −112.473 | −108.313 | −4.159 | yes |
| F 31 | 0.62 | −126.484 | −122.324 | −4.160 | yes |
| F 32 | 0.64 | −124.530 | −120.403 | −4.127 | yes |
| F 33 | 0.74 | −126.481 | −122.322 | −4.159 | yes |
| F 34 | 0.88 | −126.703 | −122.534 | −4.169 | yes |
| F 35 | 0.98 | −125.798 | −121.673 | −4.125 | yes |
| F 36 | 1.44 | −126.469 | −122.312 | −4.157 | yes |
| F 37 | 1.44 | −125.888 | −121.760 | −4.128 | yes |
| F 38 | 1.63 | −126.621 | −122.469 | −4.151 | yes |
| F 39 | 1.78 | −125.950 | −121.784 | −4.165 | yes |
| F 40 | 1.80 | −126.046 | −121.909 | −4.137 | yes |
| V 64 | 2.30 | −113.703 | −109.534 | −4.168 | yes |
| V 65 | 2.51 | −113.655 | −109.534 | −4.121 | yes |
| F 41 | 3.00 | −126.092 | −121.909 | −4.183 |  |
| F 42 | 3.03 | −125.927 | −121.784 | −4.142 |  |
| F 43 | 3.18 | −126.655 | −122.469 | −4.186 |  |
| F 44 | 3.36 | −125.868 | −121.760 | −4.108 |  |
| F 45 | 3.42 | −126.420 | −122.312 | −4.107 |  |
| F 46 | 3.82 | −125.861 | −121.673 | −4.188 |  |
| F 47 | 3.94 | −126.665 | −122.534 | −4.131 |  |
| F 48 | 4.06 | −126.425 | −122.322 | −4.104 |  |
| F 49 | 4.15 | −124.400 | −120.403 | −3.997 |  |
| F 50 | 4.23 | −126.367 | −122.324 | −4.043 |  |
| Ge 72 | 4.79 | −43.281 | −39.147 | −4.134 |  |
| Cr 69 | 4.84 | −112.445 | −108.313 | −4.132 |  |
| F 52 | 5.36 | −125.954 | −120.403 | −5.552 |  |
| F 51 | 5.45 | −126.484 | −122.324 | −4.160 |  |
| F 54 | 5.54 | −126.315 | −122.534 | −3.781 |  |
| F 53 | 5.61 | −126.410 | −122.322 | −4.088 |  |
| F 55 | 5.79 | −124.359 | −121.673 | −2.686 |  |
| F 57 | 6.17 | −125.891 | −121.760 | −4.131 |  |
| F 56 | 6.25 | −126.401 | −122.312 | −4.089 |  |
| V 66 | 6.81 | −113.969 | −109.534 | −4.434 |  |
| F 60 | 7.28 | −126.879 | −122.469 | −4.410 |  |
| F 59 | 7.58 | −126.330 | −121.909 | −4.421 |  |
| F 58 | 8.02 | −126.835 | −121.784 | −5.050 |  |

The 26 inner atoms' mean shift is −4.147 eV, with a scatter of 0.017.

So the crystal's valence top lies at −1.968 + (−4.147) = −6.115 eV on the slab's zero. The ionisation energy is 3.695 − (−6.115) = 9.810 eV. The electron affinity is that less the gap, 9.810 − 1.229 = 8.581 eV.

At each point of the relaxation the driver returned the mean vacuum level and the held cores' mean potential, in eV.

| Point | Vacuum | Cores | Difference |
| --- | --- | --- | --- |
| 1 | 3.769 | −120.575 | 124.344 |
| 2 | 3.718 | −120.522 | 124.240 |
| 3 | 3.695 | −120.477 | 124.172 |

For both energies the error in eV is 0.017 for the inner cores' scatter, 0.068 for the last step of the relaxation and 0.009 for the mesh, which combine as √(0.017² + 0.068² + 0.009²) = 0.071, with the mesh's taken from (001). The slab's highest filled level lies 0.14 eV above the crystal's valence top. Within the atoms' spheres it is 100% F p, with 47% on the 25% of the atoms that lie within 2.5 Å of the outermost. The slab's lowest empty level lies 0.04 eV above the crystal's conduction bottom. Within the atoms' spheres it is 73% Cr d and 26% F p, with 3% on the 25% of the atoms that lie within 2.5 Å of the outermost.

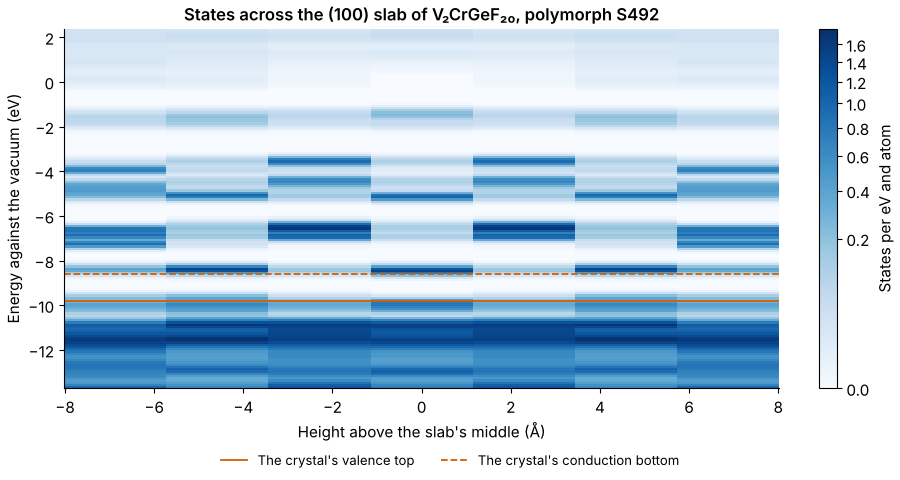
The density of states in slices across the (100) slab in r²SCAN+rVV10, counting only what lies within the atoms' spheres, with each atom shared between its two nearest slices. It comes from a 5×2×1 mesh with each level broadened by a Gaussian of 0.1 eV, so edges are blurred and a wide band can show false dips. The colour scale is stretched at its low end, so that faint states show.

These are the states per eV and atom near the edges, by slices of height in Å, for the upper half of the slab. Energies are in eV from the crystal's valence top.

| Energy | −1.1 to 1.1 | 1.1 to 3.4 | 3.4 to 5.7 | 5.7 to 8.0 |
| --- | --- | --- | --- | --- |
| −2.46 | 0.500 | 0.649 | 0.443 | 0.557 |
| −2.26 | 0.543 | 0.641 | 0.493 | 0.810 |
| −2.06 | 0.976 | 0.942 | 0.827 | 1.202 |
| −1.86 | 1.422 | 1.338 | 1.475 | 1.517 |
| −1.66 | 1.391 | 1.510 | 1.706 | 1.543 |
| −1.46 | 1.170 | 1.436 | 1.187 | 1.182 |
| −1.26 | 1.253 | 1.389 | 1.089 | 0.975 |
| −1.06 | 1.534 | 1.562 | 1.694 | 1.101 |
| −0.86 | 0.673 | 0.763 | 0.696 | 0.348 |
| −0.66 | 0.069 | 0.106 | 0.183 | 0.082 |
| −0.46 | 0.320 | 0.173 | 0.399 | 0.226 |
| −0.26 | 0.690 | 0.304 | 0.526 | 0.370 |
| −0.06 | 0.779 | 0.305 | 0.473 | 0.278 |
| 0.14 | 0.116 | 0.098 | 0.395 | 0.239 |
| 0.34 | 0.001 | 0.008 | 0.044 | 0.027 |
| 0.54 | 0.000 | 0.000 | 0.000 | 0.000 |
| 0.74 | 0.000 | 0.000 | 0.000 | 0.000 |
| 0.94 | 0.001 | 0.000 | 0.000 | 0.000 |
| 1.14 | 0.206 | 0.020 | 0.086 | 0.025 |
| 1.34 | 1.489 | 0.173 | 1.249 | 0.352 |
| 1.54 | 0.431 | 0.071 | 0.656 | 0.184 |
| 1.74 | 0.005 | 0.001 | 0.009 | 0.003 |
| 1.94 | 0.000 | 0.000 | 0.000 | 0.000 |
| 2.14 | 0.000 | 0.000 | 0.000 | 0.000 |
| 2.34 | 0.000 | 0.000 | 0.003 | 0.094 |
| 2.54 | 0.000 | 0.004 | 0.030 | 0.882 |
| 2.74 | 0.041 | 0.355 | 0.049 | 0.347 |
| 2.94 | 0.107 | 1.025 | 0.169 | 0.913 |
| 3.14 | 0.087 | 1.102 | 0.141 | 0.854 |
| 3.34 | 0.121 | 1.494 | 0.163 | 0.318 |
| 3.54 | 0.022 | 0.305 | 0.042 | 0.003 |

### The hybrid's correction

A semilocal functional usually puts a crystal's filled levels too high and its gap too narrow. The effect of the hybrid HSE06 is found on a thin slab of 24 atoms cut on (001) and relaxed in PET-MAD, and on the crystal. Each is run in both functionals at one geometry, cutoff (500 eV) and mesh, so that those errors cancel. The slab gives the move of the valence top against the vacuum, and the crystal the change of the gap.

The thin slab in r²SCAN+rVV10, with its cycles, its levels at the two edges and its planar average:

```
       N       E                     dE             d eps       ncg     rms          rms(c)
DAV:   1    -0.181585876900E+03   -0.18159E+03   -0.38863E+00  2900   0.296E+01    0.718E+00
DAV:   2    -0.180824539042E+03    0.76134E+00   -0.95454E-01  2990   0.217E+01    0.288E+00
DAV:   3    -0.180787105394E+03    0.37434E-01   -0.14880E-01  3100   0.583E+00    0.117E+00
DAV:   4    -0.180778687328E+03    0.84181E-02   -0.17117E-02  3100   0.137E+00    0.853E-01
DAV:   5    -0.180775329959E+03    0.33574E-02   -0.15136E-02  3010   0.134E+00    0.379E-01
DAV:   6    -0.180774775599E+03    0.55436E-03   -0.48255E-03  3200   0.883E-01    0.163E-01
DAV:   7    -0.180774201647E+03    0.57395E-03   -0.21232E-03  3260   0.607E-01    0.649E-02
DAV:   8    -0.180774132743E+03    0.68904E-04   -0.55792E-04  3220   0.230E-01    0.526E-02
DAV:   9    -0.180774059061E+03    0.73682E-04   -0.14513E-04  2850   0.922E-02    0.527E-02
DAV:  10    -0.180773954505E+03    0.10456E-03   -0.91130E-06  1080   0.133E-01    0.359E-02
DAV:  11    -0.180773756190E+03    0.19831E-03   -0.24720E-04  3140   0.279E-01    0.216E-02
DAV:  12    -0.180773741091E+03    0.15099E-04   -0.12319E-04  2770   0.699E-02    0.141E-02
DAV:  13    -0.180773710256E+03    0.30835E-04   -0.23513E-06  1050   0.716E-02    0.115E-02
DAV:  14    -0.180773653101E+03    0.57155E-04   -0.53120E-05  2020   0.204E-01    0.137E-02
DAV:  15    -0.180773669134E+03   -0.16033E-04   -0.11102E-04  2280   0.763E-02    0.996E-03
DAV:  16    -0.180773635795E+03    0.33338E-04   -0.11285E-05  1170   0.320E-02    0.103E-02
DAV:  17    -0.180773621613E+03    0.14183E-04   -0.27872E-06  1050   0.228E-02    0.105E-02
DAV:  18    -0.180773620367E+03    0.12460E-05   -0.13131E-06  1050   0.152E-02
   1 F= -.18077362E+03 E0= -.18077362E+03  d E =-.832702E-16

 k-point     5 :       0.2500    0.3333    0.0000
  band No.  band energies     occupation 
     95      -6.5154      2.00000
     96      -6.3397      2.00000
     97      -6.1901      2.00000
     98      -5.2427      0.00000
     99      -5.2259      0.00000
    100      -5.1934      0.00000

 k-point     1 :       0.0000    0.0000    0.0000
  band No.  band energies     occupation 
     95      -6.3800      2.00000
     96      -6.3091      2.00000
     97      -6.2628      2.00000
     98      -5.3669      0.00000
     99      -5.2408      0.00000
    100      -5.1901      0.00000

−12.39 3.815; −11.89 3.815; −11.39 3.815; −10.89 3.815; −10.39 3.815; −9.89 3.816; −9.39 3.818; −8.89 3.819; −8.39 3.821; −7.89 3.823; −7.39 3.821; −6.89 3.778; −6.39 3.397; −5.89 0.363; −5.39 −0.155; −4.89 −6.788; −4.39 −6.389; −3.89 −4.020; −3.39 −5.204; −2.89 −2.235; −2.39 −5.903; −1.89 −1.060; −1.39 −5.630; −0.89 −3.209; −0.39 −4.882; 0.11 −4.535; 0.61 −6.279; 1.11 −8.248; 1.61 −0.907; 2.11 −1.106; 2.61 −0.963; 3.11 −0.230; 3.61 −6.823; 4.11 −7.055; 4.61 −8.465; 5.11 −3.539; 5.61 −0.650; 6.11 0.905; 6.61 3.001; 7.11 3.213; 7.61 3.237; 8.11 3.241; 8.61 3.243; 9.11 3.244; 9.61 3.246; 10.11 3.247; 10.61 3.248; 11.11 3.249; 11.61 3.250; 12.11 3.250; 12.61 3.250
```

The crystal in r²SCAN+rVV10:

```
       N       E                     dE             d eps       ncg     rms          rms(c)
DAV:   1    -0.182572334912E+03   -0.18257E+03   -0.39339E+00  3540   0.351E+01    0.906E+00
DAV:   2    -0.184856105698E+03   -0.22838E+01   -0.29536E+01  3915   0.547E+01    0.247E+01
DAV:   3    -0.181491302513E+03    0.33648E+01   -0.20041E+01  3675   0.495E+01    0.457E+00
DAV:   4    -0.181330040039E+03    0.16126E+00   -0.59577E-01  4455   0.116E+01    0.196E+00
DAV:   5    -0.181291145941E+03    0.38894E-01   -0.80173E-02  4410   0.310E+00    0.141E+00
DAV:   6    -0.181263033901E+03    0.28112E-01   -0.46362E-02  4530   0.302E+00    0.643E-01
DAV:   7    -0.181258046948E+03    0.49870E-02   -0.94361E-03  4515   0.120E+00    0.413E-01
DAV:   8    -0.181254880618E+03    0.31663E-02   -0.27190E-03  4575   0.806E-01    0.283E-01
DAV:   9    -0.181252411559E+03    0.24691E-02   -0.20149E-03  4740   0.749E-01    0.177E-01
DAV:  10    -0.181251236030E+03    0.11755E-02   -0.16083E-03  4680   0.587E-01    0.108E-01
DAV:  11    -0.181250628055E+03    0.60798E-03   -0.69535E-04  4665   0.481E-01    0.490E-02
DAV:  12    -0.181250484604E+03    0.14345E-03   -0.62319E-04  4620   0.369E-01    0.106E-02
DAV:  13    -0.181250490642E+03   -0.60379E-05   -0.33578E-04  3570   0.120E-01    0.184E-02
DAV:  14    -0.181250477889E+03    0.12753E-04   -0.13936E-05  2040   0.326E-02    0.176E-02
DAV:  15    -0.181250475406E+03    0.24837E-05   -0.20217E-06  1575   0.183E-02
   1 F= -.18125048E+03 E0= -.18125048E+03  d E =-.275937E-90

 k-point     4 :       0.3333    0.3333    0.0000
  band No.  band energies     occupation 
     95      -2.2683      2.00000
     96      -2.0995      2.00000
     97      -1.9681      2.00000
     98      -0.6113      0.00000
     99      -0.5895      0.00000
    100      -0.5297      0.00000

 k-point     1 :       0.0000    0.0000    0.0000
  band No.  band energies     occupation 
     95      -2.1123      2.00000
     96      -2.0732      2.00000
     97      -2.0539      2.00000
     98      -0.7300      0.00000
     99      -0.5880      0.00000
    100      -0.5423      0.00000
```

The thin slab in HSE06, with its cycles, its levels at the two edges and its planar average:

```
       N       E                     dE             d eps       ncg     rms          rms(c)
DAV:   1    -0.169576931966E+03   -0.16958E+03   -0.48549E+00  2940   0.474E+01    0.861E+00
DAV:   2    -0.167981388002E+03    0.15955E+01   -0.19971E+00  2952   0.247E+01    0.254E+00
DAV:   3    -0.168275196529E+03   -0.29381E+00   -0.46569E-01  3276   0.968E+00    0.343E+00
DAV:   4    -0.168218251369E+03    0.56945E-01   -0.47998E-02  3072   0.331E+00    0.258E+00
DAV:   5    -0.168221447173E+03   -0.31958E-02   -0.18467E-01  3168   0.639E+00    0.159E+00
DAV:   6    -0.168283772024E+03   -0.62325E-01   -0.12728E-01  3144   0.508E+00    0.237E+00
DAV:   7    -0.168172660093E+03    0.11111E+00   -0.99613E-02  3180   0.607E+00    0.528E-01
DAV:   8    -0.168197403917E+03   -0.24744E-01   -0.39171E-02  3132   0.225E+00    0.595E-01
DAV:   9    -0.168198779905E+03   -0.13760E-02   -0.64537E-03  3012   0.656E-01    0.526E-01
DAV:  10    -0.168194600135E+03    0.41798E-02   -0.35249E-03  3024   0.123E+00    0.857E-02
DAV:  11    -0.168196065541E+03   -0.14654E-02   -0.93978E-04  3168   0.316E-01    0.143E-01
DAV:  12    -0.168195788409E+03    0.27713E-03   -0.20483E-04  3072   0.257E-01    0.454E-02
DAV:  13    -0.168196202338E+03   -0.41393E-03   -0.39801E-04  3048   0.347E-01    0.162E-01
DAV:  14    -0.168196073576E+03    0.12876E-03   -0.71626E-05  2832   0.881E-02    0.154E-01
DAV:  15    -0.168195831465E+03    0.24211E-03   -0.94448E-05  2796   0.156E-01    0.757E-02
DAV:  16    -0.168195869313E+03   -0.37848E-04   -0.92331E-05  3132   0.149E-01    0.378E-02
DAV:  17    -0.168195891316E+03   -0.22003E-04   -0.27532E-05  2772   0.751E-02    0.303E-02
DAV:  18    -0.168195883422E+03    0.78937E-05   -0.18586E-05  2112   0.589E-02    0.906E-03
DAV:  19    -0.168195890271E+03   -0.68494E-05   -0.90797E-06  2244   0.387E-02    0.130E-02
DAV:  20    -0.168195896413E+03   -0.61414E-05   -0.37099E-06  1704   0.496E-02    0.965E-03
DAV:  21    -0.168195914465E+03   -0.18053E-04   -0.87979E-06  2172   0.441E-02    0.316E-02
DAV:  22    -0.168195910771E+03    0.36946E-05   -0.11400E-06  1092   0.187E-02    0.273E-02
DAV:  23    -0.168195904386E+03    0.63849E-05   -0.79804E-06  2184   0.493E-02    0.337E-03
DAV:  24    -0.168195914313E+03   -0.99271E-05   -0.57744E-06  1932   0.361E-02    0.175E-02
DAV:  25    -0.168195921704E+03   -0.73909E-05   -0.19688E-06  1164   0.266E-02    0.282E-02
DAV:  26    -0.168195923916E+03   -0.22121E-05   -0.11343E-06  1092   0.186E-02
   1 F= -.16819592E+03 E0= -.16819592E+03  d E =-.133782E-14

 k-point     5 :       0.2500    0.3333    0.0000
  band No.  band energies     occupation 
     95      -7.6383      2.00000
     96      -7.4846      2.00000
     97      -7.3335      2.00000
     98      -5.0994      0.00000
     99      -5.0820      0.00000
    100      -5.0457      0.00000

 k-point     1 :       0.0000    0.0000    0.0000
  band No.  band energies     occupation 
     95      -7.5236      2.00000
     96      -7.4489      2.00000
     97      -7.3934      2.00000
     98      -5.2285      0.00000
     99      -5.0970      0.00000
    100      -5.0422      0.00000

−12.39 3.904; −11.89 3.904; −11.39 3.904; −10.89 3.904; −10.39 3.904; −9.89 3.904; −9.39 3.904; −8.89 3.904; −8.39 3.904; −7.89 3.904; −7.39 3.899; −6.89 3.853; −6.39 3.465; −5.89 0.420; −5.39 −0.125; −4.89 −6.827; −4.39 −6.484; −3.89 −4.095; −3.39 −5.226; −2.89 −2.226; −2.39 −5.897; −1.89 −1.054; −1.39 −5.630; −0.89 −3.213; −0.39 −4.918; 0.11 −4.632; 0.61 −6.419; 1.11 −8.361; 1.61 −0.963; 2.11 −1.150; 2.61 −1.008; 3.11 −0.285; 3.61 −6.924; 4.11 −7.204; 4.61 −8.596; 5.11 −3.594; 5.61 −0.669; 6.11 0.903; 6.61 3.004; 7.11 3.218; 7.61 3.243; 8.11 3.247; 8.61 3.248; 9.11 3.248; 9.61 3.249; 10.11 3.249; 10.61 3.249; 11.11 3.250; 11.61 3.250; 12.11 3.250; 12.61 3.250
```

The crystal in HSE06:

```
       N       E                     dE             d eps       ncg     rms          rms(c)
DAV:   1    -0.169349349181E+03   -0.16935E+03   -0.42946E+00  3888   0.479E+01    0.864E+00
DAV:   2    -0.167763749019E+03    0.15856E+01   -0.19867E+00  4024   0.262E+01    0.247E+00
DAV:   3    -0.168067390213E+03   -0.30364E+00   -0.53025E-01  4640   0.100E+01    0.343E+00
DAV:   4    -0.168000452817E+03    0.66937E-01   -0.62008E-02  4360   0.433E+00    0.244E+00
DAV:   5    -0.168000094619E+03    0.35820E-03   -0.12851E-01  4632   0.525E+00    0.135E+00
DAV:   6    -0.168035319479E+03   -0.35225E-01   -0.93883E-02  4392   0.471E+00    0.181E+00
DAV:   7    -0.167973959922E+03    0.61360E-01   -0.77747E-02  4472   0.569E+00    0.471E-01
DAV:   8    -0.167987192870E+03   -0.13233E-01   -0.24931E-02  4520   0.211E+00    0.489E-01
DAV:   9    -0.167988633160E+03   -0.14403E-02   -0.46586E-03  4400   0.575E-01    0.478E-01
DAV:  10    -0.167984984030E+03    0.36491E-02   -0.32772E-03  4056   0.132E+00    0.835E-02
DAV:  11    -0.167986538100E+03   -0.15541E-02   -0.13829E-03  4680   0.439E-01    0.212E-01
DAV:  12    -0.167986089679E+03    0.44842E-03   -0.14848E-04  4448   0.181E-01    0.151E-01
DAV:  13    -0.167985925444E+03    0.16424E-03   -0.54085E-04  4112   0.465E-01    0.661E-02
DAV:  14    -0.167986070642E+03   -0.14520E-03   -0.11295E-04  4264   0.105E-01    0.890E-02
DAV:  15    -0.167985951186E+03    0.11946E-03   -0.49964E-05  3920   0.144E-01    0.261E-02
DAV:  16    -0.167985985328E+03   -0.34143E-04   -0.41400E-05  4016   0.102E-01    0.316E-02
DAV:  17    -0.167985981628E+03    0.37008E-05   -0.77550E-06  2384   0.320E-02    0.242E-02
DAV:  18    -0.167985976385E+03    0.52426E-05   -0.14800E-05  3528   0.670E-02    0.900E-03
DAV:  19    -0.167985979584E+03   -0.31992E-05   -0.12196E-06  1536   0.168E-02    0.110E-02
DAV:  20    -0.167985978990E+03    0.59430E-06   -0.71769E-07  1568   0.137E-02
   1 F= -.16798598E+03 E0= -.16798598E+03  d E =-.539342E-71

 k-point     4 :       0.3333    0.3333    0.0000
  band No.  band energies     occupation 
     95      -3.3304      2.00000
     96      -3.1841      2.00000
     97      -3.0488      2.00000
     98      -0.3943      0.00000
     99      -0.3711      0.00000
    100      -0.3064      0.00000

 k-point     1 :       0.0000    0.0000    0.0000
  band No.  band energies     occupation 
     95      -3.1963      2.00000
     96      -3.1371      2.00000
     97      -3.1327      2.00000
     98      -0.5165      0.00000
     99      -0.3704      0.00000
    100      -0.3206      0.00000
```

| eV | r²SCAN+rVV10 | HSE06 |
| --- | --- | --- |
| Slab (4×3×1): vacuum level | 3.532 | 3.577 |
| Slab: highest filled level | −6.190 | −7.333 |
| Slab: their difference | 9.722 | 10.910 |
| Crystal (3×3×2): highest filled level | −1.968 | −3.049 |
| Crystal: lowest empty level | −0.730 | −0.516 |
| Crystal: gap on that mesh | 1.238 | 2.533 |

HSE06 changes the ionisation energy by 10.910 − 9.722 = +1.188 eV, and the gap by +1.295 eV, to 2.52. The electron affinity therefore changes by −0.107 eV. These changes are applied to every face, which assumes that the thin slab's levels respond as the crystal's do. As a test, the thin slab's own gap goes from 0.823 to 2.104 eV, a change that differs from the crystal's by 0.014 eV. That is taken as the error of the shift, though it tests the gap and not the valence top alone.

### The alignment

| Face | Ionisation energy, r²SCAN+rVV10 (eV) | Electron affinity (eV) | Ionisation energy, shifted by HSE06 (eV) | Electron affinity (eV) |
| --- | --- | --- | --- | --- |
| (0 1 −2) | 10.25 | 9.02 | 11.44 | 8.91 |
| (001) | 9.79 | 8.56 | 10.97 | 8.45 |
| (100) | 9.81 | 8.58 | 11.00 | 8.47 |

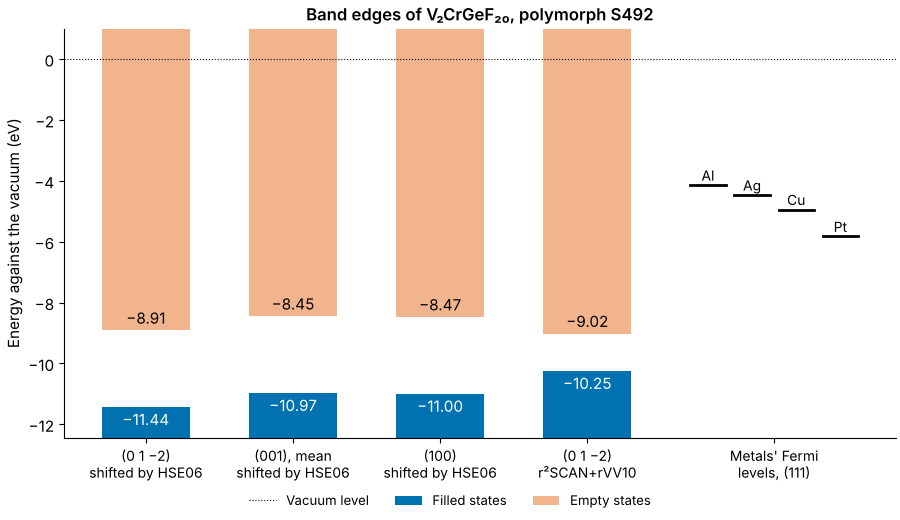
The band edges against the vacuum, face by face, beside the Fermi levels of metals as calculated in r²SCAN+rVV10. A mean is that of a slab's two unlike sides.

In r²SCAN+rVV10 the (0 1 −2) slab has no state as much as 0.15 eV inside the crystal's gap, on its k-mesh.

By the Schottky–Mott rule a metal of work function Φ has a barrier of Φ less the affinity for electrons, and of the ionisation energy less Φ for holes. A negative barrier means that carriers spill in. Real interfaces have states of their own, which draw the barriers toward a common value. The metals' work functions come from (111) slabs, calculated in r²SCAN+rVV10 by the same method. For each, the Fermi level and the planar average were:

```
Al, 9 layers, 20×20×1 mesh

 E-fermi :   4.0038     XC(G=0):  -7.6679     alpha+bet : -9.9940

−14.64 8.146; −13.14 8.146; −11.64 8.032; −10.14 3.371; −8.64 −3.695; −7.14 −11.490; −5.64 3.044; −4.14 −6.661; −2.64 −9.401; −1.14 3.188; 0.36 −9.142; 1.86 −6.858; 3.36 3.047; 4.86 −11.383; 6.36 −4.547; 7.86 2.814; 9.36 −13.411; 10.86 7.278; 12.36 8.130; 13.86 8.147; 15.36 8.145
```

So Al has 8.146 − (4.004) = 4.14 eV.

```
Ag, 9 layers, 20×20×1 mesh

 E-fermi :   3.0705     XC(G=0):  -8.9833     alpha+bet : -6.3007

−15.12 7.538; −13.62 7.537; −12.12 7.489; −10.62 5.384; −9.12 −10.134; −7.62 −4.396; −6.12 2.654; −4.62 −13.264; −3.12 0.235; −1.62 −0.237; −0.12 −13.071; 1.38 2.918; 2.88 −5.026; 4.38 −9.917; 5.88 3.656; 7.38 −9.875; 8.88 −4.741; 10.38 3.585; 11.88 7.450; 13.38 7.536; 14.88 7.538
```

So Ag has 7.538 − (3.070) = 4.47 eV.

```
Cu, 10 layers, 22×22×1 mesh

 E-fermi :   1.7365     XC(G=0):  -9.4817     alpha+bet : -7.3724

−14.81 6.679; −13.31 6.674; −11.81 6.627; −10.31 4.255; −8.81 −5.879; −7.31 −8.695; −5.81 −1.137; −4.31 0.255; −2.81 −7.567; −1.31 −7.301; 0.19 0.661; 1.69 −1.623; 3.19 −9.003; 4.69 −5.147; 6.19 1.355; 7.69 −3.765; 9.19 −9.046; 10.69 5.743; 12.19 6.656; 13.69 6.675; 15.19 6.680
```

So Cu has 6.679 − (1.736) = 4.94 eV.

```
Pt, 9 layers, 20×20×1 mesh

 E-fermi :   4.3449     XC(G=0): -10.1580     alpha+bet : -9.2344

−14.69 10.172; −13.19 10.170; −11.69 10.127; −10.19 6.765; −8.69 −10.223; −7.19 −10.721; −5.69 3.965; −4.19 −12.144; −2.69 −10.215; −1.19 3.995; 0.31 −12.902; 1.81 −9.117; 3.31 3.831; 4.81 −13.684; 6.31 −8.427; 7.81 4.113; 9.31 −14.334; 10.81 9.616; 12.31 10.164; 13.81 10.171; 15.31 10.172
```

So Pt has 10.172 − (4.345) = 5.83 eV.

The barriers are those on (0 1 −2) in the HSE06-shifted levels, whose ionisation energy is 11.44 eV and affinity 8.91 eV. Another face's differ as its edges do.

| Metal | Φ on (111) (eV) | Barrier for electrons (eV) | Barrier for holes (eV) |
| --- | --- | --- | --- |
| Al | 4.14 | −4.77 | 7.29 |
| Ag | 4.47 | −4.44 | 6.97 |
| Cu | 4.94 | −3.97 | 6.49 |
| Pt | 5.83 | −3.09 | 5.61 |



### Result

On (0 1 −2), the lowest of the faces that give band edges in DFT, the ionisation energy is 11.44 ± 0.03 eV and the electron affinity 8.91 ± 0.03 eV in the HSE06-shifted levels, with a gap of 2.52 eV. The error in eV is 0.025 for the inner cores' scatter, 0.006 for the last step of the relaxation, 0.009 for the mesh and 0.014 for the hybrid's shift, which combine as √(0.025² + 0.006² + 0.009² + 0.014²) = 0.031, and leaves out the functional's own. In r²SCAN+rVV10 they are 10.25 and 9.02 eV, which shows how much the functional matters. In the HSE06-shifted levels they are 10.97 and 8.45 eV on (001) and 11.00 and 8.47 eV on (100).

By the Schottky–Mott rule, which ignores the interface's own states, the barrier for electrons from Al is none, and that for holes from Pt is 5.61 eV. Water's redox levels weren't simulated, so nothing is claimed about splitting it.

### Limits

The faces are clean and in vacuum. Water, adsorbates or another termination add dipoles, which would move these levels. Spin–orbit coupling is left out, and would move an edge that lies on a heavy element.

## Adsorption of small molecules on V₂CrGeF₂₀, polymorph S492

### Set-up

The slabs are cut from polymorph S492, as DFT relaxed it. Its indices are those of the surface energies.

The adsorption energy is E = E_both − E_slab − E_molecule, which is negative where the molecule binds. It bears on how the crystal takes to air, and on its use as a sensor or a catalyst.

The face is (0 1 −2), on its best cut. It is in a slab of 144 atoms whose surface cell is 9.61 by 14.39 Å at 88.7°, with one molecule in it. The sites are searched in PET-MAD, an open machine-learned potential trained on r²SCAN, with the D3 dispersion correction added. D3 alone treats Cr as Cu. In each try the molecule is turned at random, lowered at a random place until it touches, and relaxed together with 48 of the slab's atoms. Those over 4 Å under the top are held. Water is also started split, as OH and H. A molecule counts as split if its own bonds have changed. After each try the molecule is taken away and the face relaxed again. If that lies over 0.05 eV under the clean face, the molecule has also set off a change of the face, and E_slab is the changed face's energy. A try doesn't count if it gains over 6 eV, if it only swaps an H with the slab, or if the molecule or a piece of it ends over 4.5 Å from the slab.

### The search

PET-MAD returned −842.0824 eV for the clean slab, and the following for the molecules alone.

| Molecule | Energy (eV) | Bonds (Å) |
| --- | --- | --- |
| H₂O | −15.3019 | O–H 0.96, O–H 0.96 |
| CO₂ | −24.7570 | C–O 1.16, C–O 1.16 |
| CO | −16.0395 | O–C 1.13 |
| NH₃ | −20.7768 | N–H 1.01, N–H 1.01, N–H 1.01 |

#### H₂O

The contacts are the shortest distance from each of the molecule's elements to the slab, and name the molecule's atom first. The height is its mean above the face's outermost atom.

| Started | Ended | Energy (eV) | E_slab (eV) | Adsorption energy (eV) | Its bonds (Å) | Closest contacts (Å) | Height (Å) | Face's largest move (Å) | Counts |
| --- | --- | --- | --- | --- | --- | --- | --- | --- | --- |
| whole | whole | −857.8831 | −842.0824 | −0.499 | O–H 0.96, O–H 0.96 | H–F 2.19, O–F 3.02 | 1.90 | 0.09 | yes |
| split | whole | −857.8770 | −842.0824 | −0.493 | O–H 0.96, O–H 0.96 | H–F 2.30, O–F 3.03 | 1.82 | 0.08 | yes |
| whole | whole | −857.8737 | −842.0824 | −0.489 | O–H 0.96, O–H 0.96 | H–F 2.18, O–F 3.14 | 2.01 | 0.13 | yes |
| whole | whole | −857.8560 | −842.0824 | −0.472 | O–H 0.96, O–H 0.96 | H–F 2.60, O–F 3.12 | 2.01 | 0.08 | yes |
| whole | whole | −857.8511 | −842.0824 | −0.467 | O–H 0.96, O–H 0.96 | H–F 2.14, O–F 2.96 | 1.53 | 0.06 | yes |
| split | whole | −857.8415 | −842.0824 | −0.457 | O–H 0.96, O–H 0.96 | H–F 2.57, O–F 3.27 | 2.08 | 0.15 | yes |
| whole | whole | −857.8236 | −842.0824 | −0.439 | O–H 0.96, O–H 0.96 | H–F 2.38, O–F 3.06 | 0.92 | 0.11 | yes |
| whole | whole | −857.7545 | −842.0824 | −0.370 | O–H 0.96, O–H 0.96 | H–F 2.18, O–F 2.89 | 1.09 | 0.14 | yes |
| whole | whole | −857.7441 | −842.0824 | −0.360 | O–H 0.96, O–H 0.96 | H–F 2.63, O–F 3.34 | 2.58 | 0.07 | yes |
| split | split | −856.7734 | −842.0824 | 0.611 | O–H 0.98 | H–F 0.94, O–F 1.43 | −0.31 | 0.45 | yes |
| split | split | −856.5349 | −842.0824 | 0.849 | O–H 0.99 | H–F 1.01, O–F 1.42 | −0.36 | 1.97 | yes |
| split | split | −856.4446 | −842.0824 | 0.940 | O–H 0.99 | H–F 1.02, O–F 1.44 | −0.19 | 0.50 | yes |
| split | split | −855.2747 | −842.0824 | 2.110 | O–H 0.97 | H–F 1.00, O–F 2.79 | 0.89 | 0.27 | yes |
| split | split | −855.1569 | −842.0824 | 2.227 | O–H 0.97 | H–F 0.98, O–F 2.47 | 0.88 | 0.25 | yes |

#### CO₂

| Started | Ended | Energy (eV) | E_slab (eV) | Adsorption energy (eV) | Its bonds (Å) | Closest contacts (Å) | Height (Å) | Face's largest move (Å) | Counts |
| --- | --- | --- | --- | --- | --- | --- | --- | --- | --- |
| whole | whole | −867.2826 | −842.0824 | −0.443 | C–O 1.16, C–O 1.16 | O–F 2.91, C–F 3.45 | 2.17 | 0.11 | yes |
| whole | whole | −867.2764 | −842.0824 | −0.437 | C–O 1.16, C–O 1.16 | O–F 2.97, C–F 3.16 | 2.39 | 0.08 | yes |
| whole | whole | −867.2736 | −842.0824 | −0.434 | C–O 1.16, C–O 1.16 | O–F 2.94, C–F 3.15 | 2.37 | 0.09 | yes |
| whole | whole | −867.2417 | −842.0824 | −0.402 | C–O 1.16, C–O 1.16 | O–F 2.91, C–F 2.96 | 1.68 | 0.17 | yes |
| whole | whole | −867.2318 | −842.0824 | −0.392 | C–O 1.16, C–O 1.16 | C–F 2.92, O–F 3.02 | 2.45 | 0.19 | yes |
| whole | whole | −867.2122 | −842.0824 | −0.373 | C–O 1.16, C–O 1.16 | O–F 2.94, C–F 2.97 | 1.68 | 0.17 | yes |
| whole | whole | −867.1901 | −842.0824 | −0.351 | C–O 1.16, C–O 1.16 | O–F 2.87, C–F 2.88 | 1.99 | 0.10 | yes |

#### CO

| Started | Ended | Energy (eV) | E_slab (eV) | Adsorption energy (eV) | Its bonds (Å) | Closest contacts (Å) | Height (Å) | Face's largest move (Å) | Counts |
| --- | --- | --- | --- | --- | --- | --- | --- | --- | --- |
| whole | whole | −858.4557 | −842.0824 | −0.334 | O–C 1.13 | C–F 2.95, O–F 3.16 | 2.16 | 0.07 | yes |
| whole | whole | −858.4530 | −842.0824 | −0.331 | O–C 1.13 | O–F 3.12, C–F 3.27 | 2.20 | 0.07 | yes |
| whole | whole | −858.4500 | −842.0824 | −0.328 | O–C 1.12 | O–F 3.25, C–F 3.33 | 3.04 | 0.16 | yes |
| whole | whole | −858.3956 | −842.0824 | −0.274 | O–C 1.12 | O–F 2.96, C–F 3.18 | 2.15 | 0.10 | yes |
| whole | whole | −858.3831 | −842.0824 | −0.261 | O–C 1.13 | C–F 2.97, O–F 3.22 | 2.27 | 0.04 | yes |
| whole | whole | −858.3716 | −842.0824 | −0.250 | O–C 1.12 | C–F 3.03, O–F 3.10 | 1.56 | 0.11 | yes |
| whole | whole | −858.3528 | −842.0824 | −0.231 | O–C 1.13 | O–F 3.11, C–F 3.38 | 1.65 | 0.15 | yes |

#### NH₃

| Started | Ended | Energy (eV) | E_slab (eV) | Adsorption energy (eV) | Its bonds (Å) | Closest contacts (Å) | Height (Å) | Face's largest move (Å) | Counts |
| --- | --- | --- | --- | --- | --- | --- | --- | --- | --- |
| whole | whole | −863.6227 | −842.0824 | −0.763 | N–H 1.00, N–H 1.01, N–H 1.01 | H–F 2.45, N–F 2.76 | 0.77 | 0.23 | yes |
| whole | whole | −863.5822 | −842.0824 | −0.723 | N–H 1.00, N–H 1.01, N–H 1.01 | H–F 2.06, N–F 2.78 | 1.20 | 0.26 | yes |
| whole | whole | −863.5417 | −842.0824 | −0.682 | N–H 1.00, N–H 1.01, N–H 1.01 | H–F 1.97, N–F 2.94 | 1.67 | 0.11 | yes |
| whole | whole | −863.5301 | −842.0824 | −0.671 | N–H 1.00, N–H 1.01, N–H 1.01 | H–F 2.25, N–F 2.94 | 1.77 | 0.08 | yes |
| whole | whole | −863.5218 | −842.0824 | −0.663 | N–H 1.00, N–H 1.01, N–H 1.01 | H–F 2.07, N–F 2.72 | 1.17 | 0.14 | yes |
| whole | whole | −863.5055 | −842.0824 | −0.646 | N–H 1.01, N–H 1.01, N–H 1.01 | H–F 2.36, N–F 2.92 | 1.81 | 0.12 | yes |
| whole | whole | −863.4602 | −842.0824 | −0.601 | N–H 1.00, N–H 1.00, N–H 1.01 | H–F 2.49, N–F 2.89 | 1.75 | 0.09 | yes |

For the most strongly bound try, NH₃, E = −863.6227 − (−842.0824) − (−20.7768) = −0.763 eV.

### Result

| Molecule | PET-MAD (eV) | Closest contacts (Å) |
| --- | --- | --- |
| NH₃ | −0.76 | H–F 2.45, N–F 2.76 |
| H₂O | −0.50 | H–F 2.19, O–F 3.02 |
| CO₂ | −0.44 | O–F 2.91, C–F 3.45 |
| CO | −0.33 | C–F 2.95, O–F 3.16 |
| H₂O, split | 0.61 | H–F 0.94, O–F 1.43 |

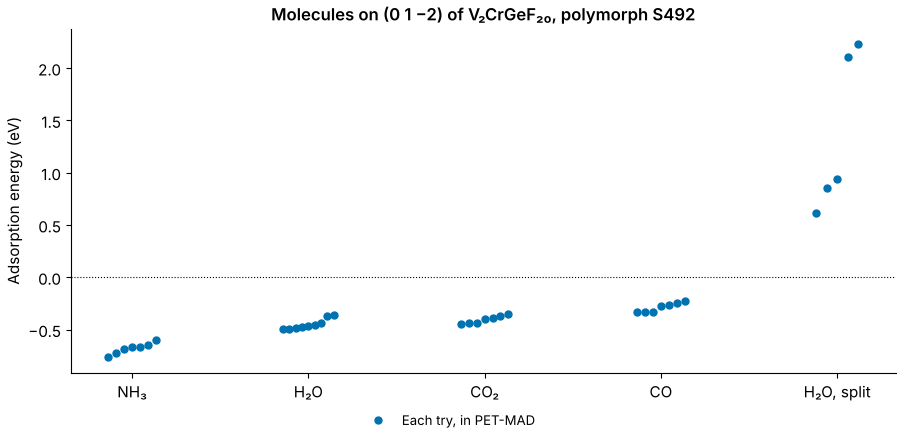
The adsorption energy at the end of each try that counts. Below zero the molecule is bound.

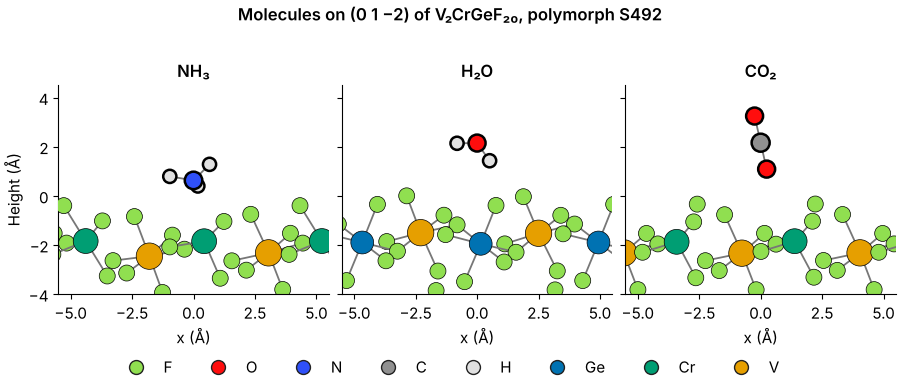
The geometries of the most strongly bound molecules in PET-MAD, seen along y, with a slice of the slab 7.2 Å deep. The molecule's atoms have heavy outlines and are drawn in front, and heights are from the face's outermost atom, which can lie outside the slice.

### Limits

These are static energies at 0 K for one molecule in each cell, with no zero-point energy or entropy. No barrier to splitting was calculated, and a search from random starts can miss the lowest site. Molecules with a spin, such as O₂, were left out, as PET-MAD has none. CO₂ was only started straight, and its lowest try stayed nearly so. Bent and bonded to the face, it might bind far more strongly. No try has a value in DFT, so these have no error bar.
